# Simulated properties of Pd2SCl6, polymorph S2

The nominal charges in Pd2SCl6 are Pd +4, S -2 and Cl -1. A structure search gave the polymorphs and their orderings their names. “The learned potential” is the interatomic potential of that search. PET-MAD and PET-OMat are open learned potentials, and are named wherever they're used. Our DFT code, like VASP, is a plane-wave DFT code. These logs supplement a report on the compound, whose other calculations supply the inputs that aren't derived here.

S2, an ordered state, as relaxed in r²SCAN+rVV10 with no U, in fractional coordinates:
P-1; a 7.394, b 7.835, c 8.751, α 115.6, β 97.8, γ 96.2
Pd 2i 0.631 0.075 0.701
Pd 1c 0.000 0.500 0.000
Pd 1e 0.500 0.500 0.000
S 2i 0.338 0.206 0.306
Cl 2i 0.900 0.718 0.619
Cl 2i 0.678 0.048 0.333
Cl 2i 0.720 0.878 0.953
Cl 2i 0.243 0.594 0.896
Cl 2i 0.444 0.631 0.278
Cl 2i 0.947 0.202 0.759
Pd has 4 S/Cl at 2.20–2.37 Å; S–Cl contacts of 2.02–2.04 Å.
By those neighbours, the Pd polyhedra share corners with one another and form chains. All the bonds between cations and anions together form isolated groups and chains.

A calculation below may use another cell or other axes, or relax the structure again.

## Magnetism of Pd2SCl6, polymorph S2

The report has this polymorph's magnetic study, which fixed its Hubbard U as follows.

Our DFT code, linear response in r²SCAN+U, polymorph S2, in a first state, with U in = Pd 4.0 eV, cell repeated 1×1×1
Crystal: 18 atoms, lattice volume = 444.814 Å³
Pd (atom 14 and its equivalents): n₀ = 9.0385, χ₀ = -0.1690 eV⁻¹, χ = -0.0949 eV⁻¹, U = 4.614 eV
Pd (atom 16 and its equivalents): n₀ = 8.9803, χ₀ = -0.1614 eV⁻¹, χ = -0.0969 eV⁻¹, U = 4.112 eV
Pd (atom 17 and its equivalents): n₀ = 8.9789, χ₀ = -0.1615 eV⁻¹, χ = -0.0970 eV⁻¹, U = 4.114 eV

U by element, polymorph S2. The U used comes from the state before the last search, as the mean over that element's sites, and the last column is how far it moves when recalculated in that search's lowest state
element  U used (eV)  from             change (eV)
Pd       4.36         linear response  no usable value

## Elastic constants of Pd2SCl6, polymorph S2

The elastic tensor says how hard the crystal is to deform in each way, and so whether it is mechanically stable, how stiff a polycrystal or a film of it would be, and how fast sound travels in it. It is found here by straining the cell a little, relaxing the atoms and reading the stress.

### The set-up

The calculations are in VASP, with the projector augmented-wave method, plane waves up to 600 eV and r²SCAN+rVV10. The cell has 18 atoms, and its k-mesh is 4×4×4, centred on Γ. There is no spin polarisation or spin–orbit coupling. Every distorted cell keeps that mesh and the same Fourier grids, of which the finer is 108×120×128, so that the errors of the grids cancel between cells. VASP calculates one fixed geometry at a time, which is called a point, and a quasi-Newton optimiser outside it moves the atoms between points, with a first guess at the curvatures that it corrects as it goes. The first point of a run starts from rough orbitals in PBE.

These settings move the minimum a little, so the cell was relaxed again, from where an earlier relaxation had ended, and then the atoms alone. The points' volumes were 444.81, 453.77, 444.13, 444.13, 444.13, 444.13, 444.13, 444.13 and 444.13 Å³. The second is a deliberate change, which tests the stress against the energy. A soft crystal's stress depends strongly on where its atoms sit, so the limit on forces is 3 meV/Å, or 6 after eight points. VASP's input for the last of these points was:

```
ENCUT = 600
PREC = Normal
LASPH = True
GGA_COMPAT = False
LMAXMIX = 6
LREAL = False
ISIF = 2
ALGO = Normal
EDIFF = 9e-07
NELM = 100
NELMIN = 14
NBANDS = 101
ISMEAR = 0
SIGMA = 0.03
NGXF = 108
NGYF = 120
NGZF = 128
NGX = 48
NGY = 50
NGZ = 60
AMIX = 0.4
AMIX_MAG = 0.6
BMIX_MAG = 0.3
AMIN = 0.1
METAGGA = R2SCAN
LUSE_VDW = True
IVDW_NL = 2
BPARAM = 11.95
CPARAM = 0.0093
```

At the first point the electrons settled in these cycles, whose columns are the step, the energy in eV, its change, the change of the band energy, the number of evaluations, and the residuals of the orbitals and of the density:

```
DAV:   1    -0.178904333546E+03   -0.17890E+03   -0.36911E+00  7292   0.106E+01    0.291E+00
DAV:   2    -0.178915435584E+03   -0.11102E-01   -0.29235E-01 12672   0.363E+00    0.211E+00
DAV:   3    -0.178915740118E+03   -0.30453E-03   -0.29380E-02 11172   0.153E+00    0.982E-01
DAV:   4    -0.178916442738E+03   -0.70262E-03   -0.96116E-03 11504   0.106E+00    0.214E-01
DAV:   5    -0.178916445199E+03   -0.24613E-05   -0.12883E-03 11370   0.325E-01    0.102E-01
DAV:   6    -0.178916436777E+03    0.84221E-05   -0.23282E-04 11744   0.138E-01    0.441E-02
DAV:   7    -0.178916445074E+03   -0.82968E-05   -0.47982E-05 11788   0.653E-02    0.184E-02
DAV:   8    -0.178916446553E+03   -0.14788E-05   -0.82359E-06  9808   0.204E-02    0.756E-03
DAV:   9    -0.178916445162E+03    0.13902E-05   -0.97557E-07  5019   0.130E-02    0.319E-03
DAV:  10    -0.178916444971E+03    0.19110E-06   -0.10897E-06  5040   0.949E-03
```

For each point the next listing has VASP's last cycle, its energy in eV and its stress, and then the largest force. The stress is in kbar, in the order xx, yy, zz, xy, yz, zx, and is positive in compression. Below, stresses are multiplied by −0.1, to be in GPa and positive in tension, and are put in the order xx, yy, zz, yz, xz, xy.

```
point 1
DAV:  10    -0.178916444971E+03    0.19110E-06   -0.10897E-06  5040   0.949E-03
   1 F= -.17891644E+03 E0= -.17891644E+03  d E =-.131057E-62
  in kB      -2.27942    -2.02049    -2.11224    -0.11309     0.01852    -0.04294
  largest force 10.8 meV/Å
point 2
DAV:  12    -0.178908929825E+03   -0.43191E-06   -0.68302E-07  4696   0.868E-03
   1 F= -.17890893E+03 E0= -.17890893E+03  d E =-.130796E-60
  in kB      -4.94196    -4.40737    -4.74220    -0.10830     0.05966    -0.00227
  largest force 14.7 meV/Å
point 3
DAV:  12    -0.178916615611E+03   -0.34181E-06   -0.74892E-07  4736   0.965E-03
   1 F= -.17891662E+03 E0= -.17891662E+03  d E =-.126700E-62
  in kB      -1.88063    -1.83817    -1.89366    -0.01359    -0.00595    -0.01999
  largest force 3.7 meV/Å
point 4
DAV:   5    -0.178916615667E+03   -0.44343E-07   -0.13482E-07  4166   0.443E-03
   1 F= -.17891662E+03 E0= -.17891662E+03  d E =-.142577E-62
  in kB      -1.88728    -1.84775    -1.89759    -0.01567    -0.00566    -0.02115
  largest force 4.2 meV/Å
point 5
DAV:   7    -0.178916644640E+03   -0.57626E-06   -0.17684E-06  5424   0.101E-02
   1 F= -.17891664E+03 E0= -.17891664E+03  d E =-.418808E-62
  in kB      -1.78562    -1.70117    -1.80507    -0.05141    -0.00528    -0.06329
  largest force 2.2 meV/Å
point 6
DAV:   9    -0.178916610002E+03   -0.29983E-06   -0.24496E-06  5712   0.812E-03
   1 F= -.17891661E+03 E0= -.17891661E+03  d E =-.455468E-61
  in kB      -1.62751    -1.50387    -1.71551    -0.10453     0.04055    -0.15016
  largest force 5.6 meV/Å
point 7
DAV:   9    -0.178916646700E+03   -0.30486E-08   -0.58036E-06  8416   0.114E-02
   1 F= -.17891665E+03 E0= -.17891665E+03  d E =-.107445E-61
  in kB      -1.73815    -1.65597    -1.77057    -0.06197     0.00845    -0.08223
  largest force 3.9 meV/Å
point 8
DAV:  14    -0.178916647403E+03   -0.67339E-08   -0.31041E-08  3906   0.146E-03
   1 F= -.17891665E+03 E0= -.17891665E+03  d E =-.184058E-61
  in kB      -1.73430    -1.62998    -1.79492    -0.04721     0.02854    -0.07846
  largest force 1.8 meV/Å
point 9
DAV:  14    -0.178916647416E+03    0.98225E-10   -0.30585E-10  3761   0.134E-04
   1 F= -.17891665E+03 E0= -.17891665E+03  d E =-.208903E-61
  in kB      -1.73217    -1.62782    -1.79258    -0.04727     0.02842    -0.07844
  largest force 2.2 meV/Å
```

The last point's cell, and its atoms' positions in Å and forces in eV/Å, follow. The atoms are in the order 2 S, 12 Cl and 4 Pd.

```
  volume of cell :      444.13
      direct lattice vectors                 reciprocal lattice vectors
     7.392172459 -0.005320150 -0.003297202     0.135301468  0.014685542  0.028404377
    -0.844810347  7.784652279 -0.000625105     0.000121688  0.128476356  0.065517822
    -1.193423951 -3.935494204  7.719474914     0.000057801  0.000016676  0.129559928

 POSITION                                       TOTAL-FORCE (eV/Angst)
 -----------------------------------------------------------------------------------
      1.97386      0.39666      2.35762         0.000061      0.000018     -0.000044
      3.38008      3.44718      5.35793        -0.000061     -0.000018      0.000044
      5.29895      3.14293      4.78908        -0.000025      0.000214     -0.000007
      4.58501     -0.94208      2.56717        -0.000174      0.000165      0.000175
      3.42466      3.08235      7.36375         0.000254     -0.000056     -0.000259
      1.92928      0.76149      0.35180        -0.000254      0.000056      0.000259
      0.22554      1.09705      6.91413         0.000030      0.000104      0.000387
      5.12840      2.74679      0.80143        -0.000030     -0.000104     -0.000387
      0.76892      4.78592      5.14838         0.000174     -0.000165     -0.000175
      0.05499      0.70091      2.92648         0.000025     -0.000214      0.000007
      2.41291      3.81132      2.14550         0.000240      0.000524      0.000016
      5.91766     -1.42328      5.85952        -0.000054      0.000306     -0.000229
      2.94103      0.03251      5.57005        -0.000240     -0.000524     -0.000016
     -0.56372      5.26712      1.85603         0.000054     -0.000306      0.000229
      3.75668     -2.18255      5.41199         0.002144     -0.000589     -0.000164
      1.59726      6.02639      2.30356        -0.002144      0.000589      0.000164
     -0.42241      3.89233     -0.00031         0.000000     -0.000000      0.000000
      3.27368      3.88967     -0.00196         0.000000     -0.000000      0.000000
 -----------------------------------------------------------------------------------
    total drift:                               -0.000000     -0.000000      0.000000
```

This is the unstrained structure of polymorph S2. Reduced by its symmetry, with the conventional cell in Å and degrees and one atom of each site, it is:

```
P-1; a 7.392, b 7.830, c 8.747, α 115.6, β 97.8, γ 96.2
Pd 2i 0.630 0.075 0.701
Pd 1c 0.000 0.500 0.000
Pd 1e 0.500 0.500 0.000
S 2i 0.340 0.206 0.306
Cl 2i 0.899 0.718 0.621
Cl 2i 0.679 0.048 0.333
Cl 2i 0.718 0.879 0.954
Cl 2i 0.243 0.594 0.896
Cl 2i 0.443 0.631 0.278
Cl 2i 0.946 0.202 0.759
Pd has 4 S/Cl at 2.21–2.37 Å; S–Cl contacts of 2.02–2.04 Å.
```

Tensors and directions refer to the frame that has x along a and y in the plane of a and b. In it the conventional cell's vectors, in Å, are:

```
a = 7.3922 -0.0053 -0.0033
b = -0.8448 7.7847 -0.0006
c = -1.1934 -3.9355 7.7195
```

### The strained cells

Hooke's law in Voigt's notation is σ = C ε, where the indices 1 to 6 stand for xx, yy, zz, yz, xz and xy, and a shear is the engineering strain, twice the tensor's entry. The symmetry of this cell leaves 21 independent constants. Each strain gives six stresses, and 6 strains fix them all. Each is taken with both signs, and half the difference of the two stresses is used, which cancels the stress at rest and the term of second order. In each run the first point has the atoms carried along by the strain, and the later ones relax them at a fixed cell. The last geometry is calculated again, from its own orbitals, since the stress settles later than the energy. The forces' change between such repeats is their noise, and can take them a little over the limit.

Strain 1 is ε₁ = 1%.

```
point 1
DAV:  10    -0.178897664655E+03    0.17126E-06   -0.11823E-06  5008   0.992E-03
   1 F= -.17889766E+03 E0= -.17889766E+03  d E =-.108860E-10
  in kB     -15.51365    -5.30235    -4.75245    -0.30938     0.15622     0.58237
  largest force 243.7 meV/Å
point 2
DAV:  10    -0.178912916755E+03   -0.23699E-06   -0.50966E-07  4950   0.805E-03
   1 F= -.17891292E+03 E0= -.17891292E+03  d E =-.467347E-70
  in kB      -3.73998    -2.00827    -2.29650     0.30715     0.07222     0.04980
  largest force 23.9 meV/Å
point 3
DAV:   7    -0.178913084611E+03   -0.37660E-07   -0.15518E-06  5896   0.124E-02
   1 F= -.17891308E+03 E0= -.17891308E+03  d E =-.221156E-68
  in kB      -4.60754    -2.13146    -2.30260     0.21815     0.10022     0.04953
  largest force 2.8 meV/Å
point 4
DAV:   5    -0.178913083613E+03   -0.83906E-07   -0.53790E-07  4146   0.671E-03
   1 F= -.17891308E+03 E0= -.17891308E+03  d E =-.540921E-68
  in kB      -4.61407    -2.14285    -2.31427     0.22152     0.09851     0.04750
  largest force 6.3 meV/Å
```

The last point's cell, positions and forces are:

```
  volume of cell :      448.57
      direct lattice vectors                 reciprocal lattice vectors
     7.466094200 -0.005320200 -0.003297200     0.133961849  0.014685541  0.028404377
    -0.853258400  7.784652300 -0.000625100     0.000120484  0.128476356  0.065517822
    -1.205358200 -3.935494200  7.719474900     0.000057229  0.000016676  0.129559928

 POSITION                                       TOTAL-FORCE (eV/Angst)
 -----------------------------------------------------------------------------------
      1.99462      0.39056      2.35144         0.002811     -0.000453      0.000780
      3.41286      3.45328      5.36411        -0.002811      0.000453     -0.000780
      5.33751      3.15655      4.81005         0.000713     -0.000281     -0.000669
      4.61764     -0.94659      2.56636        -0.002728      0.000861     -0.002444
      3.44194      3.08638      7.37026        -0.001159     -0.001178     -0.000184
      1.96554      0.75746      0.34530         0.001159      0.001178      0.000184
      0.22848      1.06601      6.90872         0.000082      0.000511     -0.001104
      5.17900      2.77783      0.80683        -0.000082     -0.000511      0.001104
      0.78984      4.79043      5.14919         0.002728     -0.000861      0.002444
      0.06997      0.68728      2.90550        -0.000713      0.000281      0.000669
      2.43774      3.80740      2.14213         0.001069      0.002500      0.000915
      5.95249     -1.42264      5.85929        -0.002392      0.000401     -0.001966
      2.96974      0.03644      5.57342        -0.001069     -0.002500     -0.000915
     -0.54501      5.26648      1.85626         0.002392     -0.000401      0.001966
      3.78860     -2.17844      5.41672        -0.001497     -0.000791      0.006095
      1.61888      6.02228      2.29883         0.001497      0.000791     -0.006095
     -0.42663      3.89233     -0.00031         0.000000     -0.000000     -0.000000
      3.30642      3.88967     -0.00196         0.000000     -0.000000     -0.000000
 -----------------------------------------------------------------------------------
    total drift:                               -0.000000      0.000000      0.000000
```

Strain 1 reversed is ε₁ = −1%.

```
point 1
DAV:   8    -0.178895639305E+03   -0.87855E-06   -0.75649E-06  9984   0.203E-02
   1 F= -.17889564E+03 E0= -.17889564E+03  d E =-.618960E-69
  in kB      13.37724     2.41028     1.40445     0.30581    -0.10053    -0.75826
  largest force 270.2 meV/Å
point 2
DAV:  10    -0.178912003622E+03   -0.40688E-06   -0.46333E-06  7110   0.136E-02
   1 F= -.17891200E+03 E0= -.17891200E+03  d E =-.265794E-64
  in kB       1.12082    -1.20021    -1.15144    -0.38898    -0.05875    -0.15736
  largest force 9.7 meV/Å
point 3
DAV:   7    -0.178912061230E+03   -0.18758E-06   -0.88201E-07  5235   0.632E-03
   1 F= -.17891206E+03 E0= -.17891206E+03  d E =-.512842E-65
  in kB       1.24488    -1.17009    -1.14273    -0.31944    -0.08394    -0.15052
  largest force 2.6 meV/Å
point 4
DAV:   9    -0.178912051204E+03   -0.13465E-06   -0.15306E-06  4849   0.712E-03
   1 F= -.17891205E+03 E0= -.17891205E+03  d E =-.890777E-65
  in kB       1.32138    -1.16937    -1.14852    -0.30461    -0.11782    -0.11434
  largest force 3.8 meV/Å
point 5
DAV:  14    -0.178912067729E+03   -0.74142E-08   -0.34453E-08  4021   0.144E-03
   1 F= -.17891207E+03 E0= -.17891207E+03  d E =-.373522E-64
  in kB       1.34775    -1.14166    -1.14621    -0.32378    -0.10338    -0.12139
  largest force 1.3 meV/Å
point 6
DAV:  14    -0.178912067737E+03    0.50932E-09   -0.52595E-10  3906   0.228E-04
   1 F= -.17891207E+03 E0= -.17891207E+03  d E =-.626905E-64
  in kB       1.34945    -1.14011    -1.14407    -0.32413    -0.10313    -0.12141
  largest force 1.7 meV/Å
```

The last point's cell, positions and forces are:

```
  volume of cell :      439.69
      direct lattice vectors                 reciprocal lattice vectors
     7.318250800 -0.005320200 -0.003297200     0.136668148  0.014685541  0.028404378
    -0.836362200  7.784652300 -0.000625100     0.000122918  0.128476356  0.065517822
    -1.181489800 -3.935494200  7.719474900     0.000058385  0.000016676  0.129559928

 POSITION                                       TOTAL-FORCE (eV/Angst)
 -----------------------------------------------------------------------------------
      1.94749      0.40437      2.36580         0.000359     -0.000096      0.000057
      3.35291      3.43947      5.34975        -0.000359      0.000096     -0.000057
      5.26544      3.12736      4.76543        -0.000334     -0.000050      0.000517
      4.54586     -0.93031      2.56742         0.001366     -0.000329      0.000950
      3.41359      3.07638      7.35479         0.000471     -0.000007      0.000375
      1.88681      0.76746      0.36076        -0.000471      0.000007     -0.000375
      0.22292      1.12907      6.92249         0.000064      0.000644      0.000051
      5.07748      2.71477      0.79306        -0.000064     -0.000644     -0.000051
      0.75454      4.77415      5.14813        -0.001366      0.000329     -0.000950
      0.03496      0.71648      2.95012         0.000334      0.000050     -0.000517
      2.39023      3.81891      2.14963         0.000218     -0.000472      0.000151
      5.88560     -1.42030      5.85741         0.000073     -0.000324     -0.000394
      2.91017      0.02492      5.56592        -0.000218      0.000472     -0.000151
     -0.58520      5.26414      1.85815        -0.000073      0.000324      0.000394
      3.72914     -2.18853      5.40552        -0.000081      0.000387     -0.000201
      1.57126      6.03237      2.31003         0.000081     -0.000387      0.000201
     -0.41818      3.89233     -0.00031        -0.000000     -0.000000      0.000000
      3.24094      3.88967     -0.00196        -0.000000     -0.000000      0.000000
 -----------------------------------------------------------------------------------
    total drift:                               -0.000000     -0.000000      0.000000
```

Strain 2 is ε₂ = 1%.

```
point 1
DAV:  10    -0.178904472485E+03    0.26059E-06   -0.10656E-06  5040   0.916E-03
   1 F= -.17890447E+03 E0= -.17890447E+03  d E =-.897596E-61
  in kB      -5.45117   -10.62520    -4.08135     0.71799    -0.71254    -0.34171
  largest force 200.6 meV/Å
point 2
DAV:  10    -0.178914357913E+03   -0.59492E-06   -0.82606E-06  8299   0.137E-02
   1 F= -.17891436E+03 E0= -.17891436E+03  d E =-.811379E-59
  in kB      -2.17059    -3.45394    -2.48064    -0.09622     0.00286    -0.04771
  largest force 10.8 meV/Å
point 3
DAV:   9    -0.178914424359E+03   -0.30213E-06   -0.29185E-06  6112   0.768E-03
   1 F= -.17891442E+03 E0= -.17891442E+03  d E =-.179551E-57
  in kB      -2.22464    -3.62646    -2.28211    -0.05529    -0.01718    -0.06255
  largest force 5.6 meV/Å
point 4
DAV:   7    -0.178914438174E+03   -0.30915E-06   -0.12387E-06  5310   0.756E-03
   1 F= -.17891444E+03 E0= -.17891444E+03  d E =-.954335E-56
  in kB      -2.21535    -3.63749    -2.34065    -0.03065    -0.02767    -0.06208
  largest force 1.6 meV/Å
point 5
DAV:  14    -0.178914423838E+03   -0.21064E-08   -0.27344E-08  4081   0.160E-03
   1 F= -.17891442E+03 E0= -.17891442E+03  d E =-.280336E-54
  in kB      -2.16145    -3.54933    -2.33952    -0.05100     0.00313    -0.08247
  largest force 3.0 meV/Å
point 6
DAV:  14    -0.178914439481E+03    0.34670E-08   -0.12707E-08  3941   0.949E-04
   1 F= -.17891444E+03 E0= -.17891444E+03  d E =-.247802E-53
  in kB      -2.17130    -3.55862    -2.32907    -0.05369     0.00129    -0.07137
  largest force 1.6 meV/Å
point 7
DAV:  14    -0.178914439484E+03   -0.34925E-09   -0.38106E-10  3846   0.153E-04
   1 F= -.17891444E+03 E0= -.17891444E+03  d E =-.661582E-53
  in kB      -2.17329    -3.56036    -2.33068    -0.05355     0.00125    -0.07107
  largest force 1.6 meV/Å
```

The last point's cell, positions and forces are:

```
  volume of cell :      448.57
      direct lattice vectors                 reciprocal lattice vectors
     7.392172500 -0.005373400 -0.003297200     0.135301467  0.014540139  0.028404377
    -0.844810300  7.862498800 -0.000625100     0.000121689  0.127204313  0.065517821
    -1.193424000 -3.974849100  7.719474900     0.000057801  0.000016511  0.129559928

 POSITION                                       TOTAL-FORCE (eV/Angst)
 -----------------------------------------------------------------------------------
      1.98606      0.37410      2.35250        -0.000271     -0.000011      0.000017
      3.36788      3.50818      5.36306         0.000271      0.000011     -0.000017
      5.29037      3.19823      4.80888         0.000025      0.000145     -0.000857
      4.58842     -0.98398      2.56899         0.000166     -0.000474      0.000351
      3.39403      3.12405      7.36611         0.000801      0.000314     -0.000382
      1.95991      0.75822      0.34944        -0.000801     -0.000314      0.000382
      0.22589      1.08871      6.90156         0.000113     -0.000091      0.000102
      5.12805      2.79357      0.81399        -0.000113      0.000091     -0.000102
      0.76551      4.86625      5.14657        -0.000166      0.000474     -0.000351
      0.06357      0.68405      2.90667        -0.000025     -0.000145      0.000857
      2.39684      3.85271      2.13928         0.000096     -0.000672     -0.000066
      5.92024     -1.44959      5.87943        -0.000044      0.000064     -0.000036
      2.95710      0.02957      5.57628        -0.000096      0.000672      0.000066
     -0.56630      5.33187      1.83612         0.000044     -0.000064      0.000036
      3.75713     -2.19507      5.42379        -0.000088      0.001005     -0.001251
      1.59681      6.07734      2.29176         0.000088     -0.001005      0.001251
     -0.42241      3.93125     -0.00031        -0.000000      0.000000      0.000000
      3.27368      3.92856     -0.00196        -0.000000      0.000000      0.000000
 -----------------------------------------------------------------------------------
    total drift:                               -0.000000     -0.000000      0.000000
```

Strain 2 reversed is ε₂ = −1%.

```
point 1
DAV:  10    -0.178902341628E+03    0.13694E-06   -0.99948E-07  5040   0.979E-03
   1 F= -.17890234E+03 E0= -.17890234E+03  d E =-.303107E-74
  in kB       2.27920     8.37300     0.69173    -1.00634     0.86121     0.18718
  largest force 227.8 meV/Å
point 2
DAV:  11    -0.178912750782E+03    0.26565E-07   -0.12789E-06  5360   0.830E-03
   1 F= -.17891275E+03 E0= -.17891275E+03  d E =-.255912E-73
  in kB      -1.41379     0.44181    -1.19274    -0.12590     0.05259    -0.11352
  largest force 14.9 meV/Å
point 3
DAV:   9    -0.178912913221E+03   -0.92728E-07   -0.64600E-06  8016   0.161E-02
   1 F= -.17891291E+03 E0= -.17891291E+03  d E =-.467871E-72
  in kB      -1.13776     0.62163    -1.16904     0.04261     0.05497    -0.06213
  largest force 8.7 meV/Å
point 4
DAV:   7    -0.178912980113E+03   -0.33101E-06   -0.21428E-06  5918   0.100E-02
   1 F= -.17891298E+03 E0= -.17891298E+03  d E =-.152552E-72
  in kB      -1.12421     0.63317    -1.09995    -0.05262     0.07278    -0.08951
  largest force 2.6 meV/Å
point 5
DAV:  14    -0.178912927895E+03    0.75161E-08   -0.39803E-08  4146   0.173E-03
   1 F= -.17891293E+03 E0= -.17891293E+03  d E =-.343217E-72
  in kB      -1.19637     0.53536    -1.10606    -0.06132     0.07853    -0.09168
  largest force 4.9 meV/Å
point 6
DAV:  14    -0.178912973323E+03    0.27248E-08   -0.17025E-08  4041   0.127E-03
   1 F= -.17891297E+03 E0= -.17891297E+03  d E =-.171369E-71
  in kB      -1.18714     0.54461    -1.13173    -0.04644     0.06631    -0.08430
  largest force 2.8 meV/Å
point 7
DAV:  14    -0.178912986208E+03    0.58135E-08   -0.37395E-08  3936   0.161E-03
   1 F= -.17891299E+03 E0= -.17891299E+03  d E =-.460409E-71
  in kB      -1.18631     0.54916    -1.12247    -0.03343     0.04907    -0.06371
  largest force 0.9 meV/Å
point 8
DAV:  14    -0.178912943172E+03   -0.43328E-08   -0.57106E-08  4156   0.221E-03
   1 F= -.17891294E+03 E0= -.17891294E+03  d E =-.699465E-71
  in kB      -1.17922     0.54860    -1.13737    -0.00045    -0.01770    -0.01614
  largest force 5.7 meV/Å
point 9
DAV:  14    -0.178912991323E+03    0.92041E-08   -0.33099E-08  4061   0.169E-03
   1 F= -.17891299E+03 E0= -.17891299E+03  d E =-.161645E-70
  in kB      -1.17411     0.55760    -1.12841    -0.02175     0.02541    -0.05215
  largest force 3.8 meV/Å
point 10
DAV:  14    -0.178912861911E+03    0.40563E-08   -0.18224E-07  4151   0.349E-03
   1 F= -.17891286E+03 E0= -.17891286E+03  d E =-.278705E-70
  in kB      -1.16362     0.56510    -1.13092    -0.03978     0.14296    -0.11595
  largest force 7.3 meV/Å
point 11
DAV:  14    -0.178912989346E+03   -0.88585E-08   -0.60184E-08  4131   0.220E-03
   1 F= -.17891299E+03 E0= -.17891299E+03  d E =-.322574E-70
  in kB      -1.17762     0.55724    -1.14157    -0.02594     0.06364    -0.07083
  largest force 4.6 meV/Å
point 12
DAV:  14    -0.178912989362E+03   -0.31650E-09   -0.35575E-10  3741   0.169E-04
   1 F= -.17891299E+03 E0= -.17891299E+03  d E =-.380957E-70
  in kB      -1.16960     0.56520    -1.13280    -0.02592     0.06363    -0.07086
  largest force 2.1 meV/Å
```

The last point's cell, positions and forces are:

```
  volume of cell :      439.69
      direct lattice vectors                 reciprocal lattice vectors
     7.392172500 -0.005267000 -0.003297200     0.135301467  0.014833880  0.028404377
    -0.844810300  7.706805800 -0.000625100     0.000121689  0.129774096  0.065517822
    -1.193424000 -3.896139300  7.719474900     0.000057801  0.000016845  0.129559928

 POSITION                                       TOTAL-FORCE (eV/Angst)
 -----------------------------------------------------------------------------------
      1.95553      0.41968      2.36402         0.000079     -0.000129     -0.000022
      3.39840      3.38572      5.35154        -0.000079      0.000129      0.000022
      5.31388      3.08859      4.76888         0.000125     -0.000151      0.000399
      4.57610     -0.89326      2.56344         0.000016      0.000490     -0.000011
      3.46130      3.03838      7.35927        -0.000168     -0.000093      0.000018
      1.89264      0.76702      0.35629         0.000168      0.000093     -0.000018
      0.22540      1.10676      6.92904        -0.000013      0.000058     -0.000070
      5.12853      2.69864      0.78651         0.000013     -0.000058      0.000070
      0.77784      4.69866      5.15211        -0.000016     -0.000490      0.000011
      0.04006      0.71681      2.94668        -0.000125      0.000151     -0.000399
      2.43219      3.77429      2.15280         0.000085      0.000021      0.000034
      5.91673     -1.39336      5.83755         0.000065     -0.000429      0.000216
      2.92174      0.03111      5.56275        -0.000085     -0.000021     -0.000034
     -0.56279      5.19876      1.87800        -0.000065      0.000429     -0.000216
      3.75958     -2.17155      5.39969         0.001286     -0.001368      0.000991
      1.59436      5.97695      2.31586        -0.001286      0.001368     -0.000991
     -0.42241      3.85340     -0.00031        -0.000000      0.000000     -0.000000
      3.27368      3.85077     -0.00196         0.000000      0.000000     -0.000000
 -----------------------------------------------------------------------------------
    total drift:                                0.000000     -0.000000      0.000000
```

Strain 3 is ε₃ = 1%.

```
point 1
DAV:  10    -0.178902254082E+03    0.34364E-07   -0.15052E-06  5024   0.102E-02
   1 F= -.17890225E+03 E0= -.17890225E+03  d E =-.729026E-12
  in kB      -4.68840    -3.90667   -12.03662     0.22104     0.06317     1.39439
  largest force 226.1 meV/Å
point 2
DAV:  10    -0.178912490417E+03   -0.21459E-06   -0.21192E-06  5395   0.859E-03
   1 F= -.17891249E+03 E0= -.17891249E+03  d E =-.120395E-71
  in kB      -2.34895    -2.29479    -3.90750    -0.15226     0.11900    -0.08886
  largest force 34.9 meV/Å
point 3
DAV:   7    -0.178912711609E+03    0.43942E-06   -0.55524E-06  7067   0.154E-02
   1 F= -.17891271E+03 E0= -.17891271E+03  d E =-.289230E-71
  in kB      -2.27589    -2.20386    -4.76710    -0.04875     0.25970     0.02226
  largest force 6.1 meV/Å
point 4
DAV:   7    -0.178912698040E+03    0.31420E-06   -0.35684E-06  7264   0.127E-02
   1 F= -.17891270E+03 E0= -.17891270E+03  d E =-.191092E-70
  in kB      -2.20419    -2.10985    -4.69809    -0.04841     0.31661     0.00799
  largest force 4.0 meV/Å
point 5
DAV:  14    -0.178912657618E+03   -0.11012E-07   -0.36665E-08  4116   0.173E-03
   1 F= -.17891266E+03 E0= -.17891266E+03  d E =-.427971E-69
  in kB      -2.17738    -2.04326    -4.60977    -0.05799     0.36525    -0.02011
  largest force 5.3 meV/Å
point 6
DAV:  14    -0.178912693466E+03    0.25102E-08   -0.33883E-08  4016   0.158E-03
   1 F= -.17891269E+03 E0= -.17891269E+03  d E =-.103409E-68
  in kB      -2.21404    -2.08530    -4.60819    -0.05880     0.32505    -0.00014
  largest force 4.9 meV/Å
point 7
DAV:  14    -0.178912693710E+03   -0.19652E-07   -0.42531E-08  4166   0.197E-03
   1 F= -.17891269E+03 E0= -.17891269E+03  d E =-.120668E-69
  in kB      -2.36516    -2.30155    -4.71621    -0.08103     0.20549     0.04733
  largest force 6.0 meV/Å
point 8
DAV:  14    -0.178912718680E+03   -0.81891E-08   -0.48235E-08  4076   0.209E-03
   1 F= -.17891272E+03 E0= -.17891272E+03  d E =-.143431E-68
  in kB      -2.28341    -2.18629    -4.66431    -0.05826     0.26104     0.03271
  largest force 2.0 meV/Å
point 9
DAV:  14    -0.178912718680E+03   -0.76398E-10   -0.39304E-10  3761   0.174E-04
   1 F= -.17891272E+03 E0= -.17891272E+03  d E =-.383446E-68
  in kB      -2.28207    -2.18523    -4.66344    -0.05827     0.26114     0.03225
  largest force 1.2 meV/Å
```

The last point's cell, positions and forces are:

```
  volume of cell :      448.57
      direct lattice vectors                 reciprocal lattice vectors
     7.392172500 -0.005320200 -0.003330200     0.135301467  0.014685541  0.028123146
    -0.844810300  7.784652300 -0.000631400     0.000121689  0.128476356  0.064869131
    -1.193424000 -3.935494200  7.796669600     0.000057801  0.000016677  0.128277157

 POSITION                                       TOTAL-FORCE (eV/Angst)
 -----------------------------------------------------------------------------------
      1.97086      0.39054      2.36887        -0.000111      0.000363     -0.000228
      3.38308      3.45329      5.42383         0.000111     -0.000363      0.000228
      5.30054      3.15244      4.84862         0.000329     -0.000214     -0.000146
      4.58103     -0.94230      2.59466        -0.000151      0.000059      0.000049
      3.43704      3.08559      7.42948        -0.000163      0.000135     -0.000288
      1.91690      0.75825      0.36323         0.000163     -0.000135      0.000288
      0.22555      1.10141      6.99879         0.000043      0.000046      0.000131
      5.12839      2.74243      0.79392        -0.000043     -0.000046     -0.000131
      0.77291      4.78613      5.19804         0.000151     -0.000059     -0.000049
      0.05340      0.69140      2.94409        -0.000329      0.000214      0.000146
      2.42441      3.81202      2.15343        -0.000326      0.000405     -0.000063
      5.91397     -1.41029      5.92531         0.000091      0.000254      0.000058
      2.92953      0.03182      5.63928         0.000326     -0.000405      0.000063
     -0.56004      5.25413      1.86740        -0.000091     -0.000254     -0.000058
      3.75576     -2.17782      5.47577        -0.000634      0.000812      0.000603
      1.59817      6.02166      2.31694         0.000634     -0.000812     -0.000603
     -0.42241      3.89233     -0.00032        -0.000000      0.000000     -0.000000
      3.27368      3.88967     -0.00198         0.000000      0.000000     -0.000000
 -----------------------------------------------------------------------------------
    total drift:                                0.000000      0.000000      0.000000
```

Strain 3 reversed is ε₃ = −1%.

```
point 1
DAV:   8    -0.178901224456E+03   -0.38750E-06   -0.68767E-06  9128   0.192E-02
   1 F= -.17890122E+03 E0= -.17890122E+03  d E =-.184275E-14
  in kB       1.48407     0.87671     9.60379    -0.33362    -0.02052    -1.71908
  largest force 251.8 meV/Å
point 2
DAV:  10    -0.178912042609E+03    0.77684E-06   -0.43449E-06  7328   0.172E-02
   1 F= -.17891204E+03 E0= -.17891204E+03  d E =-.102492E-54
  in kB      -1.14678    -0.88865     1.45648     0.07063    -0.16468    -0.07251
  largest force 11.0 meV/Å
point 3
DAV:   9    -0.178912049558E+03    0.25341E-06   -0.66881E-06  8864   0.106E-02
   1 F= -.17891205E+03 E0= -.17891205E+03  d E =-.588873E-57
  in kB      -1.13769    -1.03881     1.67852    -0.09499    -0.21780    -0.19014
  largest force 9.3 meV/Å
point 4
DAV:   7    -0.178912121656E+03   -0.53431E-06   -0.44548E-06  8062   0.140E-02
   1 F= -.17891212E+03 E0= -.17891212E+03  d E =-.114529E-55
  in kB      -1.12164    -0.98853     1.63534     0.00139    -0.21890    -0.14238
  largest force 5.8 meV/Å
point 5
DAV:  14    -0.178903998742E+03   -0.41753E-07   -0.37860E-07  4240   0.644E-03
   1 F= -.17890400E+03 E0= -.17890400E+03  d E =-.157212E-42
  in kB      -1.41660    -0.57334     0.97572     1.03310    -0.24326     0.73813
  largest force 58.7 meV/Å
point 6
DAV:  14    -0.178912057527E+03    0.40698E-07   -0.21929E-07  4224   0.386E-03
   1 F= -.17891206E+03 E0= -.17891206E+03  d E =-.874467E-55
  in kB      -1.11756    -0.95407     1.60082     0.07604    -0.25231    -0.03069
  largest force 11.2 meV/Å
point 7
DAV:  14    -0.178912118332E+03    0.70686E-08   -0.30665E-08  4146   0.166E-03
   1 F= -.17891212E+03 E0= -.17891212E+03  d E =-.148297E-55
  in kB      -1.14127    -0.97878     1.60000     0.02067    -0.23121    -0.08825
  largest force 4.2 meV/Å
point 8
DAV:  14    -0.178912121964E+03    0.12806E-08   -0.27957E-08  3941   0.137E-03
   1 F= -.17891212E+03 E0= -.17891212E+03  d E =-.150714E-55
  in kB      -1.12572    -0.97559     1.57376     0.00550    -0.23959    -0.10714
  largest force 1.1 meV/Å
point 9
DAV:  14    -0.178912121963E+03    0.47294E-10   -0.31649E-10  3741   0.147E-04
   1 F= -.17891212E+03 E0= -.17891212E+03  d E =-.177421E-55
  in kB      -1.12700    -0.97638     1.57271     0.00535    -0.23941    -0.10711
  largest force 1.0 meV/Å
```

The last point's cell, positions and forces are:

```
  volume of cell :      439.69
      direct lattice vectors                 reciprocal lattice vectors
     7.392172500 -0.005320200 -0.003264200     0.135301467  0.014685541  0.028691290
    -0.844810300  7.784652300 -0.000618800     0.000121689  0.128476355  0.066179617
    -1.193424000 -3.935494200  7.642280200     0.000057800  0.000016675  0.130868612

 POSITION                                       TOTAL-FORCE (eV/Angst)
 -----------------------------------------------------------------------------------
      1.97227      0.40369      2.34575         0.000698     -0.000114      0.000211
      3.38166      3.44015      5.29264        -0.000698      0.000114     -0.000211
      5.30289      3.13222      4.73360        -0.000538     -0.000147     -0.000032
      4.58412     -0.93974      2.54036         0.000226      0.000321      0.000761
      3.41334      3.07840      7.29856         0.000891      0.000188      0.000355
      1.94060      0.76544      0.33984        -0.000891     -0.000188     -0.000355
      0.22582      1.09332      6.82997         0.000050     -0.000065      0.000060
      5.12811      2.75052      0.80843        -0.000050      0.000065     -0.000060
      0.76981      4.78357      5.09804        -0.000226     -0.000321     -0.000761
      0.05105      0.71161      2.90480         0.000538      0.000147      0.000032
      2.39959      3.81210      2.13627         0.000058     -0.000192      0.000280
      5.92489     -1.43677      5.79471        -0.000266      0.000008     -0.000403
      2.95434      0.03173      5.50212        -0.000058      0.000192     -0.000280
     -0.57095      5.28061      1.84369         0.000266     -0.000008      0.000403
      3.76198     -2.18842      5.34860        -0.000535     -0.000315      0.000553
      1.59196      6.03226      2.28980         0.000535      0.000315     -0.000553
     -0.42241      3.89233     -0.00031         0.000000      0.000000     -0.000000
      3.27368      3.88967     -0.00194         0.000000      0.000000     -0.000000
 -----------------------------------------------------------------------------------
    total drift:                                0.000000      0.000000      0.000000
```

Strain 4 is ε₄ = 1.5%.

```
point 1
DAV:  10    -0.178910919976E+03    0.26466E-06   -0.90741E-07  5040   0.911E-03
   1 F= -.17891092E+03 E0= -.17891092E+03  d E =-.241278E-65
  in kB      -1.49199    -2.73732    -1.62164    -0.23519    -2.86086     0.24888
  largest force 128.4 meV/Å
point 2
DAV:  11    -0.178916080668E+03   -0.21219E-06   -0.98690E-07  4728   0.109E-02
   1 F= -.17891608E+03 E0= -.17891608E+03  d E =-.169237E-50
  in kB      -1.66707    -1.63796    -1.51560    -0.04273    -0.22247    -0.03829
  largest force 10.6 meV/Å
point 3
DAV:   7    -0.178916121586E+03   -0.29699E-06   -0.93115E-07  4902   0.816E-03
   1 F= -.17891612E+03 E0= -.17891612E+03  d E =-.290081E-50
  in kB      -1.57341    -1.62657    -1.33398    -0.07878    -0.31764    -0.03464
  largest force 3.0 meV/Å
point 4
DAV:   7    -0.178916089913E+03   -0.55299E-06   -0.14796E-06  5360   0.957E-03
   1 F= -.17891609E+03 E0= -.17891609E+03  d E =-.174785E-50
  in kB      -1.57286    -1.64995    -1.31522    -0.08753    -0.34007    -0.03233
  largest force 2.5 meV/Å
point 5
DAV:  14    -0.178915882304E+03   -0.63192E-08   -0.44601E-08  4176   0.213E-03
   1 F= -.17891588E+03 E0= -.17891588E+03  d E =-.670811E-51
  in kB      -1.59031    -1.67774    -1.32221    -0.10424    -0.31946    -0.04935
  largest force 5.8 meV/Å
point 6
DAV:  14    -0.178916074086E+03   -0.23574E-08   -0.30661E-08  4136   0.180E-03
   1 F= -.17891607E+03 E0= -.17891607E+03  d E =-.615948E-50
  in kB      -1.57150    -1.64631    -1.34449    -0.07939    -0.31474    -0.03880
  largest force 3.5 meV/Å
point 7
DAV:  14    -0.178916091968E+03    0.16371E-08   -0.26318E-08  4001   0.139E-03
   1 F= -.17891609E+03 E0= -.17891609E+03  d E =-.742899E-50
  in kB      -1.57939    -1.65002    -1.36681    -0.07493    -0.31609    -0.03841
  largest force 1.3 meV/Å
point 8
DAV:  14    -0.178916109782E+03   -0.21464E-08   -0.11756E-08  4001   0.832E-04
   1 F= -.17891611E+03 E0= -.17891611E+03  d E =-.170228E-49
  in kB      -1.58957    -1.64151    -1.36438    -0.07560    -0.30264    -0.03505
  largest force 1.6 meV/Å
point 9
DAV:  14    -0.178916119577E+03   -0.87748E-08   -0.51285E-08  4126   0.200E-03
   1 F= -.17891612E+03 E0= -.17891612E+03  d E =-.445088E-49
  in kB      -1.57863    -1.63483    -1.36291    -0.06913    -0.32625    -0.03059
  largest force 2.0 meV/Å
point 10
DAV:  14    -0.178916119602E+03   -0.26193E-09   -0.59396E-10  3831   0.226E-04
   1 F= -.17891612E+03 E0= -.17891612E+03  d E =-.466343E-49
  in kB      -1.57789    -1.63387    -1.36252    -0.06927    -0.32658    -0.03053
  largest force 1.8 meV/Å
```

The last point's cell, positions and forces are:

```
  volume of cell :      444.10
      direct lattice vectors                 reciprocal lattice vectors
     7.392172500 -0.005344900 -0.003337100     0.135301467  0.014473322  0.028295827
    -0.844810300  7.784647600  0.057759800     0.000121688  0.127992172  0.064557880
    -1.193424000 -3.877598100  7.689958700     0.000057801 -0.000955077  0.129567091

 POSITION                                       TOTAL-FORCE (eV/Angst)
 -----------------------------------------------------------------------------------
      1.97307      0.39116      2.35157        -0.000193      0.000033     -0.000295
      3.38086      3.51054      5.39281         0.000193     -0.000033      0.000295
      5.29962      3.20911      4.82380         0.000102      0.000566     -0.000770
      4.58533     -0.94938      2.55997         0.000941     -0.000531     -0.000404
      3.42263      3.13748      7.39718         0.000133     -0.000454     -0.000973
      1.93131      0.76422      0.34720        -0.000133      0.000454      0.000973
      0.22565      1.15743      6.91749         0.000145     -0.000962      0.000567
      5.12829      2.74427      0.82690        -0.000145      0.000962     -0.000567
      0.76860      4.85109      5.18441        -0.000941      0.000531      0.000404
      0.05432      0.69259      2.92058        -0.000102     -0.000566      0.000770
      2.41418      3.80729      2.17584         0.000377     -0.000988     -0.000388
      5.91663     -1.36086      5.85610        -0.000430     -0.001159     -0.001324
      2.93976      0.09441      5.56854        -0.000377      0.000988      0.000388
     -0.56269      5.26256      1.88829         0.000430      0.001159      0.001324
      3.75650     -2.11943      5.40030         0.000486     -0.001592      0.000255
      1.59743      6.02113      2.34408        -0.000486      0.001592     -0.000255
     -0.42241      3.89232      0.02888        -0.000000      0.000000     -0.000000
      3.27368      3.88965      0.02721        -0.000000     -0.000000      0.000000
 -----------------------------------------------------------------------------------
    total drift:                               -0.000000     -0.000000      0.000000
```

Strain 4 reversed is ε₄ = −1.5%.

```
point 1
DAV:  10    -0.178910355047E+03    0.20490E-06   -0.10236E-06  5040   0.873E-03
   1 F= -.17891036E+03 E0= -.17891036E+03  d E =-.405139E-11
  in kB      -1.86334    -0.37279    -1.72781     0.14050     3.00194    -0.39059
  largest force 143.2 meV/Å
point 2
DAV:  11    -0.178915646579E+03    0.22034E-06   -0.11410E-06  4608   0.123E-02
   1 F= -.17891565E+03 E0= -.17891565E+03  d E =-.227554E-11
  in kB      -1.81236    -1.38795    -1.92770    -0.00961     0.50856    -0.05016
  largest force 8.6 meV/Å
point 3
DAV:   7    -0.178915764322E+03   -0.12236E-06   -0.27088E-06  6136   0.127E-02
   1 F= -.17891576E+03 E0= -.17891576E+03  d E =-.736757E-12
  in kB      -1.80785    -1.53065    -2.12914     0.05002     0.44613    -0.10553
  largest force 3.3 meV/Å
point 4
DAV:  10    -0.178915648655E+03    0.10670E-06   -0.52094E-07  4350   0.703E-03
   1 F= -.17891565E+03 E0= -.17891565E+03  d E =-.279487E-12
  in kB      -1.87741    -1.74347    -2.29872     0.03523     0.28973    -0.13006
  largest force 8.2 meV/Å
point 5
DAV:  14    -0.178915787345E+03   -0.65556E-08   -0.25898E-08  4136   0.165E-03
   1 F= -.17891579E+03 E0= -.17891579E+03  d E =-.123461E-11
  in kB      -1.85333    -1.62852    -2.13849     0.00617     0.38963    -0.12155
  largest force 2.1 meV/Å
point 6
DAV:  14    -0.178915787346E+03   -0.21464E-09   -0.28970E-10  3936   0.183E-04
   1 F= -.17891579E+03 E0= -.17891579E+03  d E =-.203611E-11
  in kB      -1.85188    -1.62708    -2.13653     0.00591     0.38970    -0.12158
  largest force 1.7 meV/Å
```

The last point's cell, positions and forces are:

```
  volume of cell :      444.10
      direct lattice vectors                 reciprocal lattice vectors
     7.392172500 -0.005295500 -0.003257300     0.135301467  0.014899412  0.028516123
    -0.844810300  7.784657000 -0.059010000     0.000121689  0.128974994  0.066485135
    -1.193424000 -3.993390300  7.748991100     0.000057801  0.000988431  0.129567341

 POSITION                                       TOTAL-FORCE (eV/Angst)
 -----------------------------------------------------------------------------------
      1.97190      0.40317      2.36124         0.000530      0.000991     -0.000355
      3.38204      3.38280      5.32548        -0.000530     -0.000991      0.000355
      5.30259      3.07262      4.76404         0.000632      0.000180     -0.000421
      4.58075     -0.93069      2.57395         0.000115     -0.000261      0.000520
      3.42251      3.02746      7.33318         0.000501      0.000280     -0.000963
      1.93143      0.75851      0.35354        -0.000501     -0.000280      0.000963
      0.22554      1.03755      6.91175        -0.000121     -0.000473      0.000579
      5.12840      2.74842      0.77497         0.000121      0.000473     -0.000579
      0.77319      4.71667      5.11277        -0.000115      0.000261     -0.000520
      0.05135      0.71335      2.92268        -0.000632     -0.000180      0.000421
      2.41291      3.81758      2.11576        -0.000313      0.000267      0.000323
      5.92056     -1.48399      5.86178        -0.000068      0.000121      0.000520
      2.94103     -0.03161      5.57097         0.000313     -0.000267     -0.000323
     -0.56662      5.26996      1.82495         0.000068     -0.000121     -0.000520
      3.75980     -2.24652      5.42376        -0.000660      0.001121      0.001153
      1.59414      6.03249      2.26297         0.000660     -0.001121     -0.001153
     -0.42241      3.89233     -0.02950        -0.000000      0.000000      0.000000
      3.27368      3.88968     -0.03113        -0.000000      0.000000     -0.000000
 -----------------------------------------------------------------------------------
    total drift:                               -0.000000     -0.000000      0.000000
```

Strain 5 is ε₅ = 1.5%.

```
point 1
DAV:  10    -0.178908678163E+03    0.28606E-06   -0.85912E-07  5040   0.940E-03
   1 F= -.17890868E+03 E0= -.17890868E+03  d E =-.112266E-68
  in kB      -0.61773    -1.98499     0.64564    -0.12579     0.32822    -3.79919
  largest force 136.8 meV/Å
point 2
DAV:  11    -0.178915088591E+03    0.17307E-06   -0.47549E-06  8080   0.161E-02
   1 F= -.17891509E+03 E0= -.17891509E+03  d E =-.740542E-63
  in kB      -1.59210    -1.66241    -1.77385    -0.22895     0.01017    -0.60633
  largest force 5.6 meV/Å
point 3
DAV:   9    -0.178915111567E+03    0.61227E-08   -0.13709E-06  4472   0.817E-03
   1 F= -.17891511E+03 E0= -.17891511E+03  d E =-.277847E-62
  in kB      -1.57817    -1.58881    -1.61755    -0.22263     0.04021    -0.72200
  largest force 2.5 meV/Å
point 4
DAV:   5    -0.178915111623E+03   -0.20333E-07   -0.52979E-08  4131   0.222E-03
   1 F= -.17891511E+03 E0= -.17891511E+03  d E =-.150446E-61
  in kB      -1.59508    -1.61074    -1.62961    -0.22191     0.04502    -0.72361
  largest force 2.1 meV/Å
```

The last point's cell, positions and forces are:

```
  volume of cell :      444.10
      direct lattice vectors                 reciprocal lattice vectors
     7.392147800 -0.005320200  0.052144100     0.135096033  0.014685541  0.027391157
    -0.844815000  7.784652300 -0.006961200    -0.000369716  0.128476356  0.065520595
    -1.135527900 -3.935494200  7.710524200    -0.000913950  0.000016677  0.129566783

 POSITION                                       TOTAL-FORCE (eV/Angst)
 -----------------------------------------------------------------------------------
      1.97061      0.39404      2.37223        -0.000646      0.000195      0.000240
      3.44119      3.44980      5.38347         0.000646     -0.000195     -0.000240
      5.35980      3.14379      4.81454        -0.000138      0.000097     -0.000209
      4.58079     -0.95126      2.59789        -0.000388     -0.000408     -0.000405
      3.48452      3.08373      7.38914         0.000056      0.000120     -0.000064
      1.92728      0.76010      0.36656        -0.000056     -0.000120      0.000064
      0.28873      1.09582      6.91505         0.000228      0.000269      0.000150
      5.12308      2.74802      0.84066        -0.000228     -0.000269     -0.000150
      0.83101      4.79510      5.15781         0.000388      0.000408      0.000405
      0.05200      0.70005      2.94116         0.000138     -0.000097      0.000209
      2.40228      3.80737      2.16446        -0.000111     -0.000066     -0.000058
      5.98032     -1.42192      5.90075        -0.000137      0.000148      0.000026
      3.00953      0.03647      5.59125         0.000111      0.000066      0.000058
     -0.56851      5.26576      1.85495         0.000137     -0.000148     -0.000026
      3.82093     -2.18024      5.44117        -0.000843      0.001721      0.000776
      1.59088      6.02408      2.31454         0.000843     -0.001721     -0.000776
     -0.42241      3.89233     -0.00348        -0.000000     -0.000000      0.000000
      3.27367      3.88967      0.02259        -0.000000     -0.000000      0.000000
 -----------------------------------------------------------------------------------
    total drift:                               -0.000000     -0.000000     -0.000000
```

Strain 5 reversed is ε₅ = −1.5%.

```
point 1
DAV:  10    -0.178909376829E+03    0.19079E-06   -0.11627E-06  5024   0.932E-03
   1 F= -.17890938E+03 E0= -.17890938E+03  d E =-.765983E-62
  in kB      -2.60775    -1.17495    -4.00969     0.01348    -0.31196     3.58332
  largest force 127.7 meV/Å
point 2
DAV:  11    -0.178915355427E+03    0.37327E-06   -0.56375E-07  4632   0.114E-02
   1 F= -.17891536E+03 E0= -.17891536E+03  d E =-.130367E-67
  in kB      -1.90147    -1.72534    -1.78535     0.14407    -0.05912     0.52613
  largest force 8.8 meV/Å
point 3
DAV:   9    -0.178915396441E+03   -0.37980E-06   -0.51093E-06  7184   0.118E-02
   1 F= -.17891540E+03 E0= -.17891540E+03  d E =-.215054E-65
  in kB      -1.93632    -1.61147    -1.90489     0.19707    -0.00650     0.74121
  largest force 5.8 meV/Å
point 4
DAV:   9    -0.178915417412E+03   -0.14824E-06   -0.22384E-06  5099   0.795E-03
   1 F= -.17891542E+03 E0= -.17891542E+03  d E =-.693929E-66
  in kB      -1.92032    -1.62737    -1.92422     0.13683    -0.03694     0.71140
  largest force 6.0 meV/Å
point 5
DAV:  14    -0.178915412652E+03   -0.32269E-08   -0.32614E-08  3996   0.188E-03
   1 F= -.17891541E+03 E0= -.17891541E+03  d E =-.952975E-66
  in kB      -1.90008    -1.62191    -1.86328     0.15101    -0.02890     0.68558
  largest force 1.7 meV/Å
point 6
DAV:  14    -0.178915412661E+03    0.33833E-09   -0.34563E-10  3911   0.145E-04
   1 F= -.17891541E+03 E0= -.17891541E+03  d E =-.100004E-65
  in kB      -1.90072    -1.62280    -1.86412     0.15094    -0.02898     0.68575
  largest force 1.5 meV/Å
```

The last point's cell, positions and forces are:

```
  volume of cell :      444.10
      direct lattice vectors                 reciprocal lattice vectors
     7.392197200 -0.005320200 -0.058738500     0.135522124  0.014685541  0.029420794
    -0.844805600  7.784652300  0.005711000     0.000613107  0.128476356  0.065522420
    -1.251320100 -3.935494200  7.728425600     0.001029558  0.000016676  0.129567649

 POSITION                                       TOTAL-FORCE (eV/Angst)
 -----------------------------------------------------------------------------------
      1.97363      0.39980      2.34283        -0.000343      0.000163     -0.000084
      3.32244      3.44404      5.33257         0.000343     -0.000163      0.000084
      5.24235      3.13985      4.76701        -0.000151     -0.000090      0.000105
      4.58508     -0.93151      2.53548         0.000451     -0.000214      0.000020
      3.36546      3.08048      7.33845        -0.000681     -0.000168      0.000311
      1.93061      0.76336      0.33695         0.000681      0.000168     -0.000311
      0.16270      1.09875      6.91367         0.000050     -0.000117     -0.000163
      5.13337      2.74508      0.76172        -0.000050      0.000117      0.000163
      0.71099      4.77534      5.13992        -0.000451      0.000214     -0.000020
      0.05372      0.70399      2.90839         0.000151      0.000090     -0.000105
      2.42134      3.81622      2.12570        -0.000113      0.000008      0.000021
      5.85836     -1.42458      5.81848        -0.000057     -0.000286      0.000317
      2.87473      0.02762      5.54970         0.000113     -0.000008     -0.000021
     -0.56229      5.26842      1.85692         0.000057      0.000286     -0.000317
      3.69654     -2.18540      5.38281        -0.001189     -0.000869      0.000069
      1.59953      6.02924      2.29259         0.001189      0.000869     -0.000069
     -0.42240      3.89233      0.00286        -0.000000      0.000000      0.000000
      3.27370      3.88967     -0.02651        -0.000000      0.000000     -0.000000
 -----------------------------------------------------------------------------------
    total drift:                               -0.000000      0.000000      0.000000
```

Strain 6 is ε₆ = 1.5%.

```
point 1
DAV:  10    -0.178905383392E+03    0.17684E-06   -0.93704E-07  5032   0.925E-03
   1 F= -.17890538E+03 E0= -.17890538E+03  d E =-.414357E-74
  in kB      -1.96114    -0.21371    -1.33870    -5.38001    -0.16677    -0.13206
  largest force 196.2 meV/Å
point 2
DAV:  10    -0.178914705663E+03    0.27029E-06   -0.32083E-06  6582   0.177E-02
   1 F= -.17891471E+03 E0= -.17891471E+03  d E =-.294089E-65
  in kB      -1.15832    -1.66455    -2.03206    -0.35734    -0.00899    -0.19779
  largest force 15.5 meV/Å
point 3
DAV:  10    -0.178914792837E+03    0.13019E-06   -0.49468E-07  4691   0.629E-03
   1 F= -.17891479E+03 E0= -.17891479E+03  d E =-.360167E-67
  in kB      -1.24546    -1.76830    -1.72976    -0.89431    -0.12821    -0.33005
  largest force 10.0 meV/Å
point 4
DAV:   9    -0.178914972206E+03   -0.25310E-06   -0.39615E-06  6656   0.117E-02
   1 F= -.17891497E+03 E0= -.17891497E+03  d E =-.166453E-65
  in kB      -1.32276    -1.65492    -1.78944    -0.90805    -0.04370    -0.23078
  largest force 3.1 meV/Å
point 5
DAV:  14    -0.178914974578E+03    0.42746E-08   -0.19456E-08  4041   0.114E-03
   1 F= -.17891497E+03 E0= -.17891497E+03  d E =-.370666E-64
  in kB      -1.29600    -1.67266    -1.78682    -0.81504    -0.04252    -0.23058
  largest force 2.1 meV/Å
point 6
DAV:  14    -0.178914974582E+03    0.20118E-08   -0.42727E-10  3921   0.193E-04
   1 F= -.17891497E+03 E0= -.17891497E+03  d E =-.300504E-62
  in kB      -1.29822    -1.67465    -1.78863    -0.81505    -0.04241    -0.23040
  largest force 2.3 meV/Å
```

The last point's cell, positions and forces are:

```
  volume of cell :      444.10
      direct lattice vectors                 reciprocal lattice vectors
     7.392132600  0.050121100 -0.003297200     0.135198931  0.013671549  0.028404377
    -0.786425400  7.778316200 -0.000625100    -0.000841931  0.128482671  0.065517822
    -1.222940200 -3.944444900  7.719474900     0.000057679  0.000016244  0.129559928

 POSITION                                       TOTAL-FORCE (eV/Angst)
 -----------------------------------------------------------------------------------
      1.94846      0.40364      2.36103         0.000571     -0.000039      0.000136
      3.43431      3.48035      5.35453        -0.000571      0.000039     -0.000136
      5.35849      3.17763      4.80185         0.001040      0.000389      0.000539
      4.55786     -0.92647      2.55674        -0.000448      0.000341     -0.000427
      3.45829      3.10308      7.35819        -0.000761     -0.000012      0.000592
      1.92448      0.78091      0.35736         0.000761      0.000012     -0.000592
      0.21684      1.09732      6.91469         0.000056      0.000273      0.000206
      5.16593      2.78667      0.80086        -0.000056     -0.000273     -0.000206
      0.82491      4.81046      5.15881         0.000448     -0.000341      0.000427
      0.02427      0.70636      2.91370        -0.001040     -0.000389     -0.000539
      2.44614      3.81462      2.14606         0.000177      0.000088      0.000034
      5.91242     -1.37213      5.85180         0.000315      0.000560     -0.000525
      2.93662      0.06938      5.56949        -0.000177     -0.000088     -0.000034
     -0.52965      5.25612      1.86375        -0.000315     -0.000560      0.000525
      3.75341     -2.14353      5.41285         0.001850      0.001331     -0.000201
      1.62936      6.02752      2.30270        -0.001850     -0.001331      0.000201
     -0.39321      3.88916     -0.00031         0.000000      0.000000     -0.000000
      3.30285      3.91422     -0.00196         0.000000      0.000000     -0.000000
 -----------------------------------------------------------------------------------
    total drift:                               -0.000000      0.000000      0.000000
```

Strain 6 reversed is ε₆ = −1.5%.

```
point 1
DAV:  10    -0.178905666724E+03    0.22564E-06   -0.10106E-06  5040   0.942E-03
   1 F= -.17890567E+03 E0= -.17890567E+03  d E =-.112761E-58
  in kB      -1.02042    -2.77727    -2.15636     5.33093     0.20476     0.00558
  largest force 197.2 meV/Å
point 2
DAV:  10    -0.178915082109E+03    0.20966E-06   -0.63063E-06  7584   0.212E-02
   1 F= -.17891508E+03 E0= -.17891508E+03  d E =-.156973E-66
  in kB      -2.16416    -1.65511    -1.71611     0.34972    -0.04618     0.18663
  largest force 17.4 meV/Å
point 3
DAV:  10    -0.178915220415E+03    0.60887E-06   -0.11037E-06  4740   0.105E-02
   1 F= -.17891522E+03 E0= -.17891522E+03  d E =-.314445E-62
  in kB      -2.08808    -1.56169    -1.68723     0.75911     0.14201     0.17414
  largest force 6.0 meV/Å
point 4
DAV:   9    -0.178915296651E+03   -0.27942E-06   -0.44984E-06  6344   0.118E-02
   1 F= -.17891530E+03 E0= -.17891530E+03  d E =-.792813E-63
  in kB      -2.12672    -1.61591    -1.72964     0.75502     0.07959     0.13608
  largest force 3.0 meV/Å
point 5
DAV:  14    -0.178915294709E+03   -0.48421E-08   -0.21151E-08  3981   0.115E-03
   1 F= -.17891529E+03 E0= -.17891529E+03  d E =-.909624E-63
  in kB      -2.10223    -1.59042    -1.72475     0.71058     0.08882     0.14315
  largest force 4.2 meV/Å
point 6
DAV:  14    -0.178915300387E+03    0.54788E-08   -0.22105E-08  3906   0.177E-03
   1 F= -.17891530E+03 E0= -.17891530E+03  d E =-.708084E-63
  in kB      -2.09705    -1.58543    -1.72506     0.68419     0.07922     0.13741
  largest force 3.7 meV/Å
point 7
DAV:  14    -0.178915305108E+03    0.62682E-08   -0.35903E-08  3866   0.164E-03
   1 F= -.17891531E+03 E0= -.17891531E+03  d E =-.391712E-63
  in kB      -2.09934    -1.61735    -1.72233     0.66479     0.05368     0.11127
  largest force 1.2 meV/Å
point 8
DAV:  14    -0.178915281632E+03   -0.23028E-08   -0.35236E-08  4101   0.220E-03
   1 F= -.17891528E+03 E0= -.17891528E+03  d E =-.226363E-64
  in kB      -2.11834    -1.67772    -1.73705     0.60855    -0.01226     0.05648
  largest force 5.6 meV/Å
point 9
DAV:  14    -0.178915305598E+03   -0.19681E-08   -0.21675E-08  3886   0.132E-03
   1 F= -.17891531E+03 E0= -.17891531E+03  d E =-.291223E-63
  in kB      -2.12074    -1.63926    -1.73574     0.65392     0.02798     0.09716
  largest force 4.3 meV/Å
point 10
DAV:  14    -0.178914616767E+03   -0.23367E-07   -0.51138E-07  4200   0.551E-03
   1 F= -.17891462E+03 E0= -.17891462E+03  d E =-.567214E-60
  in kB      -2.10652    -1.40193    -1.70218     0.90625     0.36020     0.35865
  largest force 29.4 meV/Å
point 11
DAV:  14    -0.178915304045E+03   -0.13719E-07   -0.52035E-07  4200   0.502E-03
   1 F= -.17891530E+03 E0= -.17891530E+03  d E =-.650499E-63
  in kB      -2.11437    -1.60046    -1.73304     0.67505     0.06877     0.12704
  largest force 2.9 meV/Å
point 12
DAV:  14    -0.178915303995E+03    0.61227E-08   -0.13509E-09  3926   0.450E-04
   1 F= -.17891530E+03 E0= -.17891530E+03  d E =-.677152E-63
  in kB      -2.11073    -1.60361    -1.72894     0.67851     0.06823     0.12629
  largest force 1.6 meV/Å
```

The last point's cell, positions and forces are:

```
  volume of cell :      444.10
      direct lattice vectors                 reciprocal lattice vectors
     7.392212400 -0.060761500 -0.003297200     0.135419226  0.015701185  0.028404378
    -0.903195200  7.790988400 -0.000625100     0.001085323  0.128484495  0.065517821
    -1.163907800 -3.926543500  7.719474900     0.000057929  0.000017111  0.129559928

 POSITION                                       TOTAL-FORCE (eV/Angst)
 -----------------------------------------------------------------------------------
      1.99778      0.38903      2.35504         0.000020     -0.000051      0.000037
      3.32733      3.41465      5.36052        -0.000020      0.000051     -0.000037
      5.23887      3.11022      4.76914         0.000047     -0.000165     -0.000057
      4.61153     -0.95729      2.57762        -0.000137      0.000114     -0.000109
      3.39923      3.06195      7.36766        -0.000076     -0.000068     -0.000071
      1.92588      0.74173      0.34789         0.000076      0.000068      0.000071
      0.23452      1.09732      6.91495        -0.000013      0.000046     -0.000038
      5.09059      2.70637      0.80060         0.000013     -0.000046      0.000038
      0.71358      4.76097      5.13793         0.000137     -0.000114      0.000109
      0.08624      0.69347      2.94641        -0.000047      0.000165      0.000057
      2.38040      3.80808      2.14507         0.000200     -0.000216      0.000120
      5.92312     -1.47303      5.86619         0.000105     -0.000112      0.000070
      2.94470     -0.00439      5.57049        -0.000200      0.000216     -0.000120
     -0.59801      5.27671      1.84936        -0.000105      0.000112     -0.000070
      3.76043     -2.22135      5.41044        -0.000692     -0.001311      0.000708
      1.56468      6.02504      2.30511         0.000692      0.001311     -0.000708
     -0.45160      3.89549     -0.00031        -0.000000     -0.000000     -0.000000
      3.24451      3.86511     -0.00196        -0.000000     -0.000000     -0.000000
 -----------------------------------------------------------------------------------
    total drift:                                0.000000     -0.000000      0.000000
```

### From the stresses to their changes

With a finite basis, VASP's normal stresses carry an offset, which its energies don't, and which falls as one over the volume. It can be read from any strain that changes the volume, provided that both its cells settled and stayed in the same state. Between the two signs, Simpson's rule gives the work per volume as (σ₊ + 4σ₀ + σ₋)·ε/3, and the excess of that over the rise in energy per volume, divided by the change in relative volume, is the offset.

| strain | work (MPa) | rise in energy (MPa) | change in relative volume | offset (GPa) |
| --- | --- | --- | --- | --- |
| 1 | 3.40 | -0.37 | 0.020 | 0.188 |
| 2 | 3.17 | -0.52 | 0.020 | 0.185 |
| 3 | 3.42 | -0.22 | 0.020 | 0.182 |

Their median, 0.185 GPa, times the unstrained volume over the cell's own, is taken off every normal stress from here on. The values span 0.006 GPa. That leaves the unstrained cell with a stress of -0.011 -0.022 -0.005 -0.003 0.008 0.005 GPa.

Strain 1. Less the offset, the relaxed stress is 0.279 0.032 0.049 -0.010 -0.005 -0.022 GPa, and the opposite strain's -0.321 -0.072 -0.072 0.010 0.012 0.032. Half their difference is 0.300 0.052 0.060 -0.010 -0.008 -0.027 GPa. From the first points, with the atoms clamped, it is 1.446 0.387 0.310 -0.013 -0.067 0.031 GPa. The atoms relaxed away from where the strain put them. Taking half the difference between the two signs, the root mean square and the largest shift of each element are, in mÅ: S 10.7 and 10.7; Cl 23.8 and 32.3; Pd 7.7 and 10.9.

Strain 2. Less the offset, the relaxed stress is 0.035 0.173 0.050 0.000 0.007 0.005 GPa, and the opposite strain's -0.070 -0.243 -0.073 -0.006 0.007 0.003. Half their difference is 0.052 0.208 0.062 0.003 0.000 0.001 GPa. From the first points, with the atoms clamped, it is 0.388 0.952 0.241 0.079 0.026 -0.086 GPa. The atoms relaxed away from where the strain put them. Taking half the difference between the two signs, the root mean square and the largest shift of each element are, in mÅ: S 31.3 and 31.3; Cl 29.7 and 36.6; Pd 11.1 and 15.7.

Strain 3. Less the offset, the relaxed stress is 0.045 0.036 0.284 -0.026 -0.003 0.006 GPa, and the opposite strain's -0.074 -0.089 -0.344 0.024 0.011 -0.001. Half their difference is 0.060 0.062 0.314 -0.025 -0.007 0.003 GPa. From the first points, with the atoms clamped, it is 0.310 0.241 1.084 -0.004 -0.156 -0.028 GPa. The atoms relaxed away from where the strain put them. Taking half the difference between the two signs, the root mean square and the largest shift of each element are, in mÅ: S 13.7 and 13.7; Cl 14.4 and 17.9; Pd 8.0 and 11.3.

Strain 4. Less the offset, the relaxed stress is -0.027 -0.021 -0.048 0.033 0.003 0.007 GPa, and the opposite strain's 0.001 -0.022 0.029 -0.039 0.012 -0.001. Half their difference is -0.014 0.000 -0.039 0.036 -0.005 0.004 GPa. From the first points, with the atoms clamped, it is -0.019 0.118 -0.005 0.293 -0.032 0.019 GPa. The atoms relaxed away from where the strain put them. Taking half the difference between the two signs, the root mean square and the largest shift of each element are, in mÅ: S 24.9 and 24.9; Cl 22.0 and 33.0; Pd 16.6 and 23.5.

Strain 5. Less the offset, the relaxed stress is -0.025 -0.024 -0.022 -0.005 0.072 0.022 GPa, and the opposite strain's 0.005 -0.022 0.002 0.003 -0.069 -0.015. Half their difference is -0.015 -0.001 -0.012 -0.004 0.070 0.019 GPa. From the first points, with the atoms clamped, it is -0.100 0.041 -0.233 -0.032 0.369 0.007 GPa. The atoms relaxed away from where the strain put them. Taking half the difference between the two signs, the root mean square and the largest shift of each element are, in mÅ: S 19.4 and 19.4; Cl 20.3 and 27.9; Pd 15.4 and 21.8.

Strain 6. Less the offset, the relaxed stress is -0.055 -0.017 -0.006 0.004 0.023 0.082 GPa, and the opposite strain's 0.026 -0.024 -0.012 -0.007 -0.013 -0.068. Half their difference is -0.041 0.004 0.003 0.006 0.018 0.075 GPa. From the first points, with the atoms clamped, it is 0.047 -0.128 -0.041 0.019 0.007 0.536 GPa. The atoms relaxed away from where the strain put them. Taking half the difference between the two signs, the root mean square and the largest shift of each element are, in mÅ: S 28.8 and 28.8; Cl 23.2 and 40.2; Pd 11.9 and 16.8.

### Checks

The energies give a second estimate of each strain's stiffness, ε·Cε/|ε|², which owes nothing to the stresses. It can be much noisier, since the number of plane waves changes in steps with the cell, and so is only a check against gross errors. The sag is the work done on a cell, by the trapezoid rule, less its rise in energy, as a mean over the two signs. It is near zero if the response is linear, and large if the atoms or electrons fell into another state.

| strain | stiffness from the stresses (GPa) | from the energies (GPa) | mean sag (meV/atom) | largest shift of an atom (mÅ) | largest stress that the fit misses (GPa) |
| --- | --- | --- | --- | --- | --- |
| 1 | 30.0 | 29.4 | 0.005 | 34.4 | 0.001 |
| 2 | 20.8 | 21.2 | -0.003 | 40.6 | 0.002 |
| 3 | 31.4 | 30.5 | 0.007 | 18.1 | 0.001 |
| 4 | 2.4 | 2.2 | 0.003 | 34.6 | 0.001 |
| 5 | 4.7 | 4.4 | 0.004 | 28.7 | 0.001 |
| 6 | 5.0 | 4.8 | 0.002 | 42.2 | 0.001 |

To test the k-mesh, strain 1's relaxed cells were calculated again on a 5×5×5 mesh, without relaxing further. Less the offset, the stress came out, in GPa, as:

```
strain 1          0.2794 0.0322 0.0488 -0.0099 -0.0049 -0.0221
strain 1 reversed -0.3205 -0.0716 -0.0720 0.0103 0.0121 0.0324
```

Divided by the strain's smallest component, 1%, the change in half their difference moves a constant by at most 0.01 GPa.

To test the strain's size, strain 6 was repeated at half of it.

For ε₆ = 0.75%, the points were:

```
point 1
DAV:  10    -0.178913822047E+03    0.24343E-06   -0.88465E-07  5024   0.925E-03
   1 F= -.17891382E+03 E0= -.17891382E+03  d E =-.126696E-11
  in kB      -1.89345    -0.93951    -1.56382    -2.72223    -0.06907    -0.10949
  largest force 98.1 meV/Å
point 2
DAV:  10    -0.178916189030E+03    0.17443E-06   -0.59564E-07  4568   0.943E-03
   1 F= -.17891619E+03 E0= -.17891619E+03  d E =-.374084E-61
  in kB      -1.53509    -1.71940    -1.92309    -0.22219    -0.00095    -0.13596
  largest force 7.3 meV/Å
point 3
DAV:   9    -0.178916208137E+03   -0.10063E-06   -0.19855E-06  5640   0.961E-03
   1 F= -.17891621E+03 E0= -.17891621E+03  d E =-.317053E-61
  in kB      -1.52997    -1.69529    -1.78654    -0.46266    -0.04885    -0.18552
  largest force 6.1 meV/Å
point 4
DAV:   7    -0.178916244586E+03    0.32208E-06   -0.38007E-06  7568   0.120E-02
   1 F= -.17891624E+03 E0= -.17891624E+03  d E =-.628591E-61
  in kB      -1.54860    -1.65289    -1.78523    -0.45289    -0.01627    -0.15426
  largest force 3.5 meV/Å
point 5
DAV:  14    -0.178916140689E+03   -0.78326E-08   -0.71869E-08  4166   0.265E-03
   1 F= -.17891614E+03 E0= -.17891614E+03  d E =-.312840E-59
  in kB      -1.57020    -1.54051    -1.80224    -0.28878     0.05848    -0.00006
  largest force 5.6 meV/Å
point 6
DAV:  14    -0.178916237318E+03   -0.11645E-07   -0.57288E-08  4096   0.233E-03
   1 F= -.17891624E+03 E0= -.17891624E+03  d E =-.496058E-60
  in kB      -1.54433    -1.63538    -1.79117    -0.36739     0.01148    -0.10035
  largest force 4.9 meV/Å
point 7
DAV:  14    -0.178916242923E+03    0.55697E-08   -0.20336E-08  3911   0.132E-03
   1 F= -.17891624E+03 E0= -.17891624E+03  d E =-.361458E-60
  in kB      -1.53413    -1.64105    -1.78267    -0.37322     0.00487    -0.11492
  largest force 0.6 meV/Å
point 8
DAV:  14    -0.178916242928E+03   -0.41837E-09   -0.24778E-10  3771   0.134E-04
   1 F= -.17891624E+03 E0= -.17891624E+03  d E =-.417317E-60
  in kB      -1.53732    -1.64420    -1.78593    -0.37327     0.00494    -0.11484
  largest force 0.7 meV/Å
```

For ε₆ = −0.75%, the points were:

```
point 1
DAV:  10    -0.178913887240E+03    0.22541E-06   -0.10426E-06  5040   0.930E-03
   1 F= -.17891389E+03 E0= -.17891389E+03  d E =-.399894E-68
  in kB      -1.42214    -2.22365    -1.96951     2.63281     0.11762    -0.03840
  largest force 98.5 meV/Å
point 2
DAV:  10    -0.178916216415E+03    0.64407E-07   -0.11842E-06  5072   0.929E-03
   1 F= -.17891622E+03 E0= -.17891622E+03  d E =-.335922E-64
  in kB      -2.03780    -1.72204    -1.76901     0.13896    -0.02581     0.05898
  largest force 8.5 meV/Å
point 3
DAV:  10    -0.178916250215E+03    0.16869E-06   -0.52104E-07  4372   0.557E-03
   1 F= -.17891625E+03 E0= -.17891625E+03  d E =-.466217E-62
  in kB      -1.94578    -1.59523    -1.75364     0.36032     0.09535     0.07136
  largest force 3.5 meV/Å
point 4
DAV:   9    -0.178916280798E+03   -0.99484E-07   -0.25548E-06  5064   0.987E-03
   1 F= -.17891628E+03 E0= -.17891628E+03  d E =-.199744E-62
  in kB      -1.95282    -1.64675    -1.76540     0.37486     0.04805     0.03987
  largest force 3.7 meV/Å
point 5
DAV:  14    -0.178916278198E+03   -0.99062E-08   -0.33268E-08  4026   0.156E-03
   1 F= -.17891628E+03 E0= -.17891628E+03  d E =-.291524E-62
  in kB      -1.95110    -1.63566    -1.75700     0.35103     0.05888     0.04995
  largest force 3.3 meV/Å
point 6
DAV:  14    -0.178916281395E+03    0.33251E-08   -0.15542E-08  3906   0.100E-03
   1 F= -.17891628E+03 E0= -.17891628E+03  d E =-.284559E-62
  in kB      -1.94787    -1.63349    -1.76303     0.33766     0.05414     0.04321
  largest force 2.5 meV/Å
point 7
DAV:  14    -0.178916281395E+03    0.72396E-09   -0.22537E-10  3786   0.165E-04
   1 F= -.17891628E+03 E0= -.17891628E+03  d E =-.321587E-62
  in kB      -1.94910    -1.63462    -1.76440     0.33776     0.05412     0.04310
  largest force 2.4 meV/Å
```

Less the offset, the relaxed stress is -0.031 -0.020 -0.006 0.000 0.011 0.037 GPa, and the opposite strain's 0.010 -0.021 -0.008 -0.005 -0.004 -0.034. Half their difference is -0.021 0.000 0.001 0.002 0.008 0.036 GPa. Doubled, that is -0.041 0.001 0.002 0.005 0.016 0.071 GPa, against the whole strain's -0.041 0.004 0.003 0.006 0.018 0.075. The difference has a part of 0.0013 GPa that is common to the three normal stresses, and at most 0.0036 GPa besides. The first is read as noise in the pressure, which any strain would have, and over a normal strain of 1% it is 0.13 GPa in a constant. The second holds noise as well as any curvature, and over the whole strain's smallest component, 1.5%, it is 0.24 GPa.

### The tensor

A least-squares fit of a tensor with the crystal's symmetry to all these stresses has 15 to spare. It leaves at most 0.20 GPa unexplained in a constant, and a standard deviation of 0.08 GPa. With the atoms relaxed it is, in GPa:

```
    30.0      5.2      6.0     -0.9     -1.0     -2.7
     5.2     20.8      6.2      0.1      0.0      0.2
     6.0      6.2     31.4     -2.6     -0.8      0.2
    -0.9      0.1     -2.6      2.4     -0.3      0.3
    -1.0      0.0     -0.8     -0.3      4.7      1.2
    -2.7      0.2      0.2      0.3      1.2      5.0
```

With the atoms clamped it is:

```
   144.6     38.8     31.0     -1.3     -6.7      3.1
    38.8     95.2     24.1      7.9      2.7     -8.6
    31.0     24.1    108.4     -0.4    -15.5     -2.7
    -1.3      7.9     -0.4     19.5     -2.1      1.2
    -6.7      2.7    -15.5     -2.1     24.6      0.5
     3.1     -8.6     -2.7      1.2      0.5     35.7
```

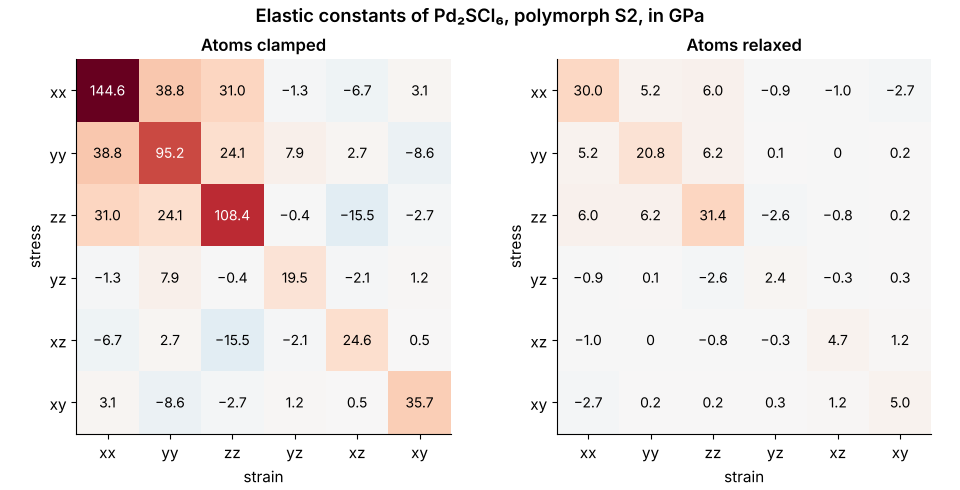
The elastic constants of polymorph S2 in GPa, with the atoms carried along by the strain (left) and after they relax (right). The atoms' own relaxation lowers the six diagonal constants by 71 to 88%.

The error bar of a constant is taken as the root of the summed squares of the fit's scatter, the change with the mesh and the change with the size of the strain, which is √(0.08² + 0.01² + 0.24²) = 0.25 GPa. A constant with an index of 1, 2 or 3 also has the noise in the pressure, which makes √(0.25² + 0.13²) = 0.29 GPa. It covers those alone, as far as the runs here test them. It leaves out the cutoff, the Fourier grids, the limit on forces, the stress left in the unstrained cell, the functional's error and the effect of temperature.

A crystal is mechanically stable if every strain costs energy, which needs all six eigenvalues to be positive in Kelvin's form, where each shear's row and column is multiplied by √2. They are 4.0, 7.3, 11.2, 17.8, 25.4 and 40.6 GPa. It is mechanically stable, since the tensor's least eigenvalue is 4.0 GPa, for a strain in the proportions ε₃ = 0.11, ε₄ = 1, ε₅ = 0.22, ε₆ = −0.19. This tests uniform strains only. The atoms relax within each strained cell's own size and symmetry, so an unstable vibration need not show.

### A polycrystal's moduli

The compliance is the tensor's inverse. In 1/TPa it is:

```
   37.91    -8.19    -5.12     7.48     2.11    20.27
   -8.19    53.31   -10.36   -16.57    -2.85    -4.46
   -5.12   -10.36    38.66    42.20     9.97    -9.25
    7.48   -16.57    42.20   478.01    46.11   -38.23
    2.11    -2.85     9.97    46.11   232.84   -58.94
   20.27    -4.46    -9.25   -38.23   -58.94   229.31
```

Voigt's bound gives every grain the same strain. With A = C₁₁ + C₂₂ + C₃₃ = 82.2, B = C₁₂ + C₁₃ + C₂₃ = 17.4 and D = C₄₄ + C₅₅ + C₆₆ = 12.1 GPa, the bulk modulus is (A + 2B)/9 = 13.0 GPa and the shear modulus (A − B + 3D)/15 = 6.7 GPa. Reuss's bound gives every grain the same stress. The same sums of the compliance are A′ = 129.88, B′ = -23.67 and D′ = 940.16 per TPa, so the bulk modulus is 1/(A′ + 2B′) = 12.1 GPa and the shear modulus 15/(4A′ − 4B′ + 3D′) = 4.4 GPa.

Hill's means of the two bounds are K = 12.6 GPa and G = 5.5 GPa. Young's modulus is then 9KG/(3K + G) = 14.5 GPa, and Poisson's ratio (3K − 2G)/(6K + 2G) = 0.307. The universal index of anisotropy comes from the ratios of the bounds, as 5 × 6.731/4.367 + 12.998/12.115 − 6 = 2.78, where an isotropic solid has 0. The bounds are so far apart that the means are only a rough guide.

Pugh's ratio K/G is 2.26. The larger it is, the more easily the crystal shears for its resistance to compression.

### How it depends on direction

Written with four indices, C_ijkl is the entry of Voigt's matrix, and S_ijkl is that of the compliance above, halved for each of its two pairs of indices that is a shear. Along a unit vector n, Young's modulus is 1/(S_ijkl n_i n_j n_k n_l), and the linear compressibility, by which a pressure shortens that direction, is S_ijkk n_i n_j. The shear modulus and Poisson's ratio also depend on a second direction at right angles, so the table has their ranges. The squares of the three sound speeds are the eigenvalues of C_ijkl n_j n_l over the density. The directions are those of the conventional cell.

| direction | Young's modulus (GPa) | linear compressibility (1/TPa) | shear modulus (GPa) | Poisson's ratio | sound speeds (km/s) |
| --- | --- | --- | --- | --- | --- |
| [1 0 0] | 26.4 | 24.59 | 3.4 to 5.8 | 0.07 to 0.28 | 1.02, 1.30, 2.98 |
| [0 1 0] | 18.0 | 33.94 | 2.1 to 4.8 | 0.16 to 0.23 | 0.85, 1.30, 2.46 |
| [0 0 1] | 12.1 | 11.69 | 3.3 to 3.9 | 0.14 to 0.71 | 1.08, 1.18, 2.89 |
| [1 1 0] | 12.2 | 33.77 | 2.4 to 8.4 | 0.15 to 0.44 | 0.94, 1.67, 2.27 |
| [1 −1 0] | 14.9 | 26.13 | 3.3 to 9.1 | -0.04 to 0.65 | 1.06, 1.61, 2.67 |
| [1 0 1] | 11.6 | 18.85 | 3.3 to 10.5 | 0.27 to 0.51 | 1.14, 1.83, 2.55 |
| [1 0 −1] | 9.5 | 15.71 | 3.7 to 9.3 | 0.29 to 0.56 | 1.21, 1.81, 2.55 |
| [0 1 1] | 8.7 | 35.46 | 3.9 to 7.5 | 0.03 to 0.66 | 1.24, 1.52, 2.62 |
| [0 1 −1] | 7.9 | 16.06 | 3.5 to 7.9 | 0.08 to 0.79 | 1.04, 1.68, 2.36 |
| [1 1 1] | 8.7 | 39.79 | 4.3 to 7.9 | -0.07 to 0.73 | 1.30, 1.64, 2.38 |
| [1 1 −1] | 7.2 | 18.21 | 4.7 to 7.6 | 0.21 to 0.66 | 1.40, 1.62, 2.24 |
| [1 −1 1] | 9.3 | 17.61 | 4.4 to 7.4 | 0.24 to 0.60 | 1.48, 1.64, 2.32 |
| [1 −1 −1] | 14.3 | 25.47 | 3.1 to 9.2 | -0.03 to 0.67 | 1.11, 1.80, 2.70 |

Over all directions, given as Cartesian unit vectors, Young's modulus runs from 6.6 GPa along (0.02, 0.67, 0.75) to 29.5 GPa along (-0.03, -0.10, 0.99), and the linear compressibility runs from 11.16 per TPa along (-0.15, -0.55, 0.82) to 47.75 per TPa along (0.23, 0.79, 0.57). The shear modulus runs from 2.0 to 12.7 GPa, and Poisson's ratio from -0.16 to 0.82. For some directions of pull it widens sideways, with a negative Poisson's ratio.

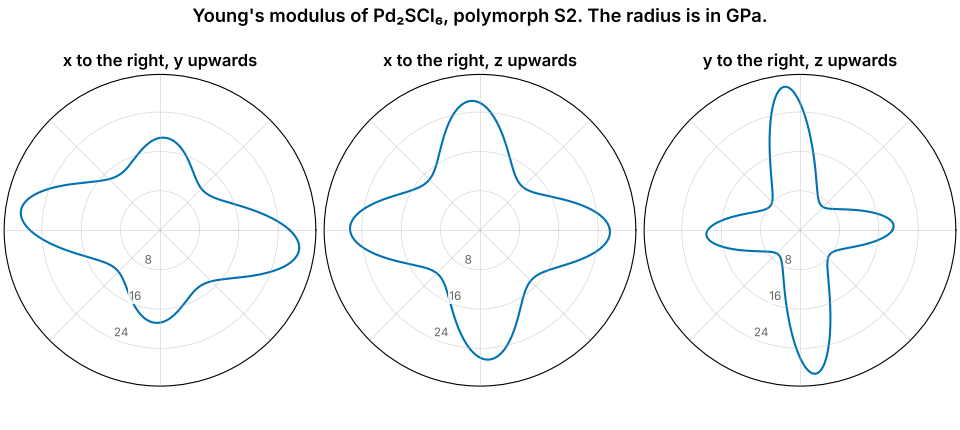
Young's modulus of polymorph S2 along each direction in the three Cartesian planes. An isotropic solid would give three equal circles. Over all directions, in these planes or not, it runs from 6.6 to 29.5 GPa.

### Sound and the Debye temperature

With the standard atomic masses, the cell's 915.20 u in 444.13 Å³ make a density ρ of 3.422 g/cm³. In a polycrystal the longitudinal speed is √((K + 4G/3)/ρ) = 2.415 km/s and the transverse √(G/ρ) = 1.273 km/s. With these as v_l and v_t, Debye's mean speed is v = [(2/v_t³ + 1/v_l³)/3]^(−1/3) = 1.424 km/s. Averaging the single crystal's own 1/v³ over directions gives 1.371 km/s instead. With 18 atoms in the cell, Debye's wave number is k_D = (6π² N/V)^(1/3) = 1.3389 per Å, and the Debye temperature is ħ k_D v/k_B = 146 K. It governs the lattice's heat capacity at low temperatures, and ignores the optical branches.

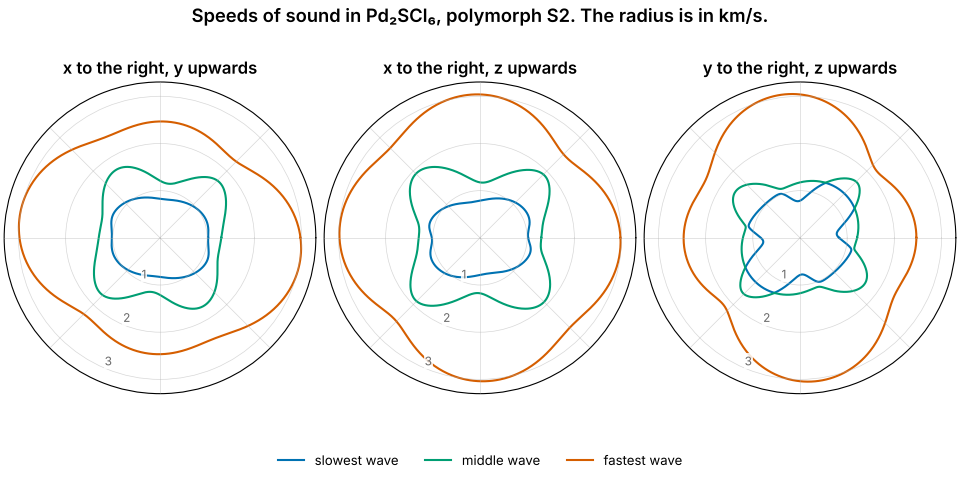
The phase speeds of the three sound waves of polymorph S2 along each direction in the three Cartesian planes. In these planes the slowest falls to 0.77 km/s, and the fastest reaches 3.06 km/s.

For error bars, the working above was repeated on 1,000 tensors. In each, every independent constant was shifted by a Gaussian draw with a standard deviation of 0.25 GPa. The noise in the pressure, 0.13 GPa, was drawn once for all the constants whose indices are both at most 3, and separately for each that has one such index. Half the range that holds the middle 68% of the results gives K = 12.6 ± 0.2 GPa, G = 5.5 ± 0.2 GPa, a Young's modulus of 14.5 ± 0.4 GPa, a Poisson's ratio of 0.307 ± 0.006, a longitudinal speed of 2.41 ± 0.02 km/s, a transverse speed of 1.27 ± 0.02 km/s and a Debye temperature of 146 ± 2 K. These leave out the uncertainty of Hill's mean itself, which the bounds put within ±0.4 GPa for K and ±1.2 GPa for G.

### Films

A film that is held to a substrate has an equal strain e in its plane and no stress on its faces. Its energy per volume is M e², where M is the plane's biaxial modulus, and its strain along the normal is proportional to e. The tensor gives these for the low-index planes:

| plane | biaxial modulus (GPa) | normal strain over e | energy at a misfit of 2% (meV/atom) |
| --- | --- | --- | --- |
| (1 0 0) | 27.7 | -0.57 | 1.7 |
| (0 1 0) | 23.6 | -1.04 | 1.5 |
| (0 0 1) | 28.2 | -0.39 | 1.7 |
| (1 1 0) | 23.6 | -1.03 | 1.5 |
| (1 0 1) | 20.1 | -0.90 | 1.2 |
| (1 0 −1) | 17.4 | -0.88 | 1.1 |
| (1 −1 0) | 25.0 | -0.73 | 1.5 |
| (0 1 1) | 20.8 | -1.07 | 1.3 |
| (0 1 −1) | 18.3 | -1.00 | 1.1 |
| (1 1 1) | 21.3 | -1.07 | 1.3 |
| (1 1 −1) | 16.0 | -1.15 | 1.0 |
| (1 −1 1) | 14.9 | -1.11 | 0.9 |
| (1 −1 −1) | 17.8 | -1.03 | 1.1 |

### How far to trust it

These are the constants of a perfect crystal at 0 K without vibrations. Warming usually softens a crystal, and pores soften a polycrystal much more. No error bar here covers the functional's own error.

## Compression and biaxial strain of Pd2SCl6, polymorph S2

The elastic constants hold for small strains. These calculations go further, to see how the crystal stiffens under pressure, which of its bonds give way, and what it would cost to hold it to a substrate. They also follow its gap.

### The set-up

The settings and the unstrained structure are those of the elastic constants: VASP with plane waves up to 600 eV and r²SCAN+rVV10, in a cell of 18 atoms with a 4×4×4 k-mesh. There is no spin polarisation or spin–orbit coupling. Normal stresses first have the finite basis's offset taken off, which the strained cells put at 0.185 GPa, with tension positive, times the unstrained volume over the cell's own. The unstrained cell keeps a stress of -0.011 -0.022 -0.005 -0.003 0.008 0.005 GPa, with tension positive and in the order xx, yy, zz, yz, xz, xy. All pressures, stresses and energies here are counted from the unstrained cell's. A gap is the least over the k-mesh and the two k-points at which an earlier k-mesh had its band edges, so an edge that moved elsewhere, or to another k-point that was equivalent before the strain, would be missed. The k-points are in the calculated cell's reciprocal vectors. A relaxation starts from a guess in the open learned potential PET-OMat, as far as that stays near the start, and DFT takes it to forces under 10 meV/Å, or 20 after eight points. One that doesn't get there may end by repeating its best geometry. For each point the listings have VASP's last cycle, its energy in eV and its stress, and then the largest force. The stress is in kbar, in the order xx, yy, zz, xy, yz, zx, and is positive in compression, so a tenth of the mean of the first three is a pressure in GPa. The unstrained cell's last point was:

```
DAV:  14    -0.178916647416E+03    0.98225E-10   -0.30585E-10  3761   0.134E-04
   1 F= -.17891665E+03 E0= -.17891665E+03  d E =-.208903E-61
  in kB      -1.73217    -1.62782    -1.79258    -0.04727     0.02842    -0.07844
```

The levels, in eV, are:

```
on the mesh  k = 0.5000 0.5000 0.0000  highest filled 1.8671  lowest empty 3.2742
on the mesh  k = 0.0000 0.5000 0.5000  highest filled 1.7144  lowest empty 3.2166
at an edge   k = 0.5000 -0.5000 0.0000  highest filled 1.8671  lowest empty 3.2742
at an edge   k = 0.3333 -0.2500 0.3333  highest filled 1.8121  lowest empty 3.2060
```

The gap is 3.2060 − 1.8671 = 1.3389 eV.

### Under pressure

At each pressure the cell and the atoms relax to the least enthalpy, E + PV. The cell keeps its atoms and whatever symmetry it has, so a transition that needs a larger or less symmetric one would not show. Space groups are those found within 0.01 Å.

At a target of 0.75 GPa the points were:

```
point 1
DAV:   9    -0.178882561472E+03    0.80153E-06   -0.79882E-07  5040   0.112E-02
   1 F= -.17888256E+03 E0= -.17888256E+03  d E =-.697763E-70
  in kB       4.91058     4.78177     4.46460    -0.11748    -0.14089    -0.22334
  largest force 20.4 meV/Å
point 2
DAV:  11    -0.178872547723E+03   -0.46724E-06   -0.27999E-06  6459   0.115E-02
   1 F= -.17887255E+03 E0= -.17887255E+03  d E =-.480762E-11
  in kB       5.71474     5.78130     5.59832    -0.22325    -0.16224    -0.19975
  largest force 8.4 meV/Å
point 3
DAV:  11    -0.178865541534E+03   -0.71470E-06   -0.74644E-07  5024   0.102E-02
   1 F= -.17886554E+03 E0= -.17886554E+03  d E =-.201032E-17
  in kB       5.92555     6.14987     6.04211    -0.15492    -0.10538    -0.10942
  largest force 7.9 meV/Å
point 4
DAV:   9    -0.178868615414E+03    0.89894E-06   -0.11569E-06  4248   0.834E-03
   1 F= -.17886862E+03 E0= -.17886862E+03  d E =-.418322E-17
  in kB       5.76817     5.91024     5.78611    -0.05808    -0.02372    -0.10631
  largest force 2.9 meV/Å
```

The last point's cell, positions and forces are:

```
  volume of cell :      422.85
      direct lattice vectors                 reciprocal lattice vectors
     7.276167579 -0.033814398 -0.022992112     0.137600203  0.015669214  0.029240197
    -0.861635902  7.634423318 -0.036393031     0.000822538  0.131398154  0.067056771
    -1.180342877 -3.891502117  7.639900708     0.000418023  0.000673078  0.131299179

 POSITION                                       TOTAL-FORCE (eV/Angst)
 -----------------------------------------------------------------------------------
      1.92252      0.46400      2.35217         0.000449      0.002390      0.001399
      3.31167      3.24511      5.22835        -0.000449     -0.002390     -0.001399
      5.21238      2.92950      4.61245         0.001336      0.000254     -0.000685
      4.52883     -0.83473      2.52750        -0.001175     -0.001410      0.001271
      3.41626      2.93601      7.23751         0.001032     -0.000620      0.001269
      1.81793      0.77310      0.34300        -0.001032      0.000620     -0.001269
      0.20295      1.11558      6.83529         0.000696     -0.000271      0.000205
      5.03124      2.59353      0.74522        -0.000696      0.000271     -0.000205
      0.70536      4.54384      5.05301         0.001175      0.001410     -0.001271
      0.02181      0.77961      2.96806        -0.001336     -0.000254      0.000685
      2.38072      3.75050      2.12497        -0.001462     -0.000795      0.000473
      5.85147     -1.45366      5.72475         0.001525     -0.001586      0.001834
      2.85347     -0.04139      5.45554         0.001462      0.000795     -0.000473
     -0.61729      5.16277      1.85577        -0.001525      0.001586     -0.001834
      3.69783     -2.23976      5.29806         0.001415      0.001006     -0.000296
      1.53636      5.94887      2.28246        -0.001415     -0.001006      0.000296
     -0.43082      3.81721     -0.01820         0.000000     -0.000000      0.000000
      3.20727      3.80030     -0.02969         0.000000     -0.000000      0.000000
 -----------------------------------------------------------------------------------
    total drift:                               -0.000000      0.000000     -0.000000
```

The levels, in eV, are:

```
on the mesh  k = 0.5000 0.5000 0.0000  highest filled 2.3267  lowest empty 3.7119
on the mesh  k = 0.5000 0.0000 0.2500  highest filled 2.2796  lowest empty 3.6606
at an edge   k = 0.5000 -0.5000 0.0000  highest filled 2.3267  lowest empty 3.7120
at an edge   k = 0.3333 -0.2500 0.3333  highest filled 2.2781  lowest empty 3.6544
```

The gap is 3.6544 − 2.3267 = 1.3277 eV.

At a target of 1.50 GPa the points were:

```
point 1
DAV:   8    -0.178803270165E+03   -0.74589E-06   -0.59895E-06  9112   0.206E-02
   1 F= -.17880327E+03 E0= -.17880327E+03  d E =-.986640E-14
  in kB      11.97530    11.44858    11.23627    -0.10365    -0.24325    -0.44785
  largest force 27.6 meV/Å
point 2
DAV:  11    -0.178772803019E+03   -0.22972E-06   -0.81561E-07  4960   0.103E-02
   1 F= -.17877280E+03 E0= -.17877280E+03  d E =-.163635E-18
  in kB      13.03004    13.21432    13.03618    -0.15883    -0.20355    -0.23971
  largest force 11.7 meV/Å
point 3
DAV:  10    -0.178768984478E+03   -0.47352E-06   -0.17576E-06  5736   0.180E-02
   1 F= -.17876898E+03 E0= -.17876898E+03  d E =-.275822E-89
  in kB      13.11522    13.42302    13.22874    -0.10617    -0.07529    -0.09451
  largest force 6.1 meV/Å
```

The last point's cell, positions and forces are:

```
  volume of cell :      408.76
      direct lattice vectors                 reciprocal lattice vectors
     7.188921027 -0.058299118 -0.035907342     0.139384282  0.016349237  0.029783686
    -0.877468258  7.543922196 -0.034652798     0.001417039  0.133032886  0.067709845
    -1.167103522 -3.840530062  7.570104871     0.000667629  0.000686519  0.132549787

 POSITION                                       TOTAL-FORCE (eV/Angst)
 -----------------------------------------------------------------------------------
      1.89507      0.49808      2.34378        -0.001888      0.002028      0.001929
      3.24928      3.14701      5.15576         0.001888     -0.002028     -0.001929
      5.13340      2.82204      4.50141         0.000226      0.003422      0.001466
      4.49185     -0.78463      2.49657        -0.001045     -0.000181     -0.001722
      3.40143      2.86568      7.16262         0.000265     -0.000363      0.002549
      1.74292      0.77941      0.33693        -0.000265      0.000363     -0.002549
      0.18876      1.15346      6.77815         0.000688     -0.002063      0.001597
      4.95559      2.49164      0.72140        -0.000688      0.002063     -0.001597
      0.65250      4.42972      5.00298         0.001045      0.000181      0.001722
      0.01095      0.82305      2.99813        -0.000226     -0.003422     -0.001466
      2.34730      3.70786      2.12064         0.001402     -0.003800      0.001049
      5.80365     -1.45526      5.63521         0.000042      0.001004      0.000614
      2.79705     -0.06277      5.37891        -0.001402      0.003800     -0.001049
     -0.65930      5.10035      1.86434        -0.000042     -0.001004     -0.000614
      3.65367     -2.25051      5.21800        -0.001613      0.005850     -0.000632
      1.49067      5.89560      2.28154         0.001613     -0.005850      0.000632
     -0.43873      3.77196     -0.01733         0.000000      0.000000      0.000000
      3.15573      3.74281     -0.03528         0.000000      0.000000      0.000000
 -----------------------------------------------------------------------------------
    total drift:                                0.000000      0.000000     -0.000000
```

The levels, in eV, are:

```
on the mesh  k = 0.5000 0.5000 0.0000  highest filled 2.6785  lowest empty 4.0302
on the mesh  k = 0.5000 0.0000 0.2500  highest filled 2.6296  lowest empty 3.9781
at an edge   k = 0.5000 -0.5000 0.0000  highest filled 2.6785  lowest empty 4.0301
at an edge   k = 0.3333 -0.2500 0.3333  highest filled 2.6327  lowest empty 3.9803
```

The gap is 3.9781 − 2.6785 = 1.2996 eV.

At a target of 3.00 GPa the points were:

```
point 1
DAV:   8    -0.178554595266E+03   -0.29635E-06   -0.49720E-06  8728   0.194E-02
   1 F= -.17855460E+03 E0= -.17855460E+03  d E =-.186520E-21
  in kB      26.24587    25.25789    24.98896     0.17405    -0.25123    -0.49995
  largest force 40.0 meV/Å
point 2
DAV:  11    -0.178494978966E+03    0.12132E-06   -0.66000E-07  5000   0.775E-03
   1 F= -.17849498E+03 E0= -.17849498E+03  d E =-.132909E-23
  in kB      27.66672    28.24698    28.07843    -0.00997    -0.19202    -0.25785
  largest force 16.9 meV/Å
point 3
DAV:   9    -0.178495867254E+03    0.68503E-08   -0.97096E-07  5264   0.144E-02
   1 F= -.17849587E+03 E0= -.17849587E+03  d E =-.309016E-19
  in kB      28.04200    28.18698    28.00432    -0.11581    -0.05462    -0.11412
  largest force 4.5 meV/Å
```

The last point's cell, positions and forces are:

```
  volume of cell :      389.11
      direct lattice vectors                 reciprocal lattice vectors
     7.044567644 -0.102079834 -0.052007784     0.142431732  0.017461514  0.030524269
    -0.907295714  7.436474568 -0.020456120     0.002461035  0.134960885  0.068454015
    -1.137857225 -3.764581156  7.462988286     0.000999318  0.000491614  0.134394932

 POSITION                                       TOTAL-FORCE (eV/Angst)
 -----------------------------------------------------------------------------------
      1.86307      0.53035      2.32337         0.000567      0.001696      0.002318
      3.13634      3.03946      5.06715        -0.000567     -0.001696     -0.002318
      4.99114      2.69224      4.35651         0.003468     -0.000290      0.000242
      4.43471     -0.74302      2.45334         0.000058     -0.000196     -0.003035
      3.35955      2.78955      7.06556         0.000316     -0.000024      0.004472
      1.63986      0.78026      0.32496        -0.000316      0.000024     -0.004472
      0.17231      1.22127      6.69442         0.000841     -0.001319      0.000341
      4.82711      2.34855      0.69611        -0.000841      0.001319     -0.000341
      0.56471      4.31284      4.93719        -0.000058      0.000196      0.003035
      0.00827      0.87757      3.03402        -0.003468      0.000290     -0.000242
      2.27884      3.64740      2.11729        -0.000329     -0.003552      0.001172
      5.73171     -1.45437      5.51407        -0.002209      0.000788      0.000617
      2.72058     -0.07759      5.27323         0.000329      0.003552     -0.001172
     -0.73229      5.02419      1.87645         0.002209     -0.000788     -0.000617
      3.58618     -2.25317      5.10874        -0.003500      0.001136     -0.000003
      1.41324      5.82298      2.28179         0.003500     -0.001136      0.000003
     -0.45365      3.71824     -0.01023        -0.000000      0.000000     -0.000000
      3.06864      3.66720     -0.03623        -0.000000      0.000000     -0.000000
 -----------------------------------------------------------------------------------
    total drift:                               -0.000000      0.000000      0.000000
```

The levels, in eV, are:

```
on the mesh  k = 0.5000 0.5000 0.0000  highest filled 3.2284  lowest empty 4.5176
on the mesh  k = 0.5000 0.0000 0.0000  highest filled 3.1481  lowest empty 4.4662
at an edge   k = 0.5000 -0.5000 0.0000  highest filled 3.2283  lowest empty 4.5177
at an edge   k = 0.3333 -0.2500 0.3333  highest filled 3.1847  lowest empty 4.4771
```

The gap is 4.4662 − 3.2284 = 1.2378 eV.

At a target of 4.00 GPa the points were:

```
point 1
DAV:   8    -0.178352664464E+03    0.77471E-07   -0.48657E-06  7944   0.174E-02
   1 F= -.17835266E+03 E0= -.17835266E+03  d E =-.455944E-27
  in kB      36.02429    34.43391    34.47364     0.04340    -0.18529    -0.60939
  largest force 49.7 meV/Å
point 2
DAV:  11    -0.178273960982E+03    0.29229E-06   -0.11299E-06  4960   0.102E-02
   1 F= -.17827396E+03 E0= -.17827396E+03  d E =-.138119E-35
  in kB      37.72176    38.17211    37.95166     0.05317    -0.15085    -0.33203
  largest force 15.2 meV/Å
point 3
DAV:   9    -0.178276679935E+03   -0.91448E-07   -0.36974E-06  6304   0.131E-02
   1 F= -.17827668E+03 E0= -.17827668E+03  d E =-.387650E-34
  in kB      37.88734    38.04664    37.85792    -0.10821    -0.06998    -0.12901
  largest force 5.8 meV/Å
```

The last point's cell, positions and forces are:

```
  volume of cell :      379.07
      direct lattice vectors                 reciprocal lattice vectors
     6.964159600 -0.127109689 -0.059109285     0.144185009  0.018100537  0.030903086
    -0.924702268  7.387798142 -0.012778904     0.003064183  0.135860967  0.068859125
    -1.119061591 -3.727668370  7.404590785     0.001156287  0.000378963  0.135416883

 POSITION                                       TOTAL-FORCE (eV/Angst)
 -----------------------------------------------------------------------------------
      1.85113      0.54362      2.30858         0.001192      0.000978      0.002039
      3.06927      2.98940      5.02412        -0.001192     -0.000978     -0.002039
      4.90757      2.62381      4.28761         0.005405      0.001824      0.000717
      4.40544     -0.73200      2.43273        -0.000561     -0.001447     -0.004482
      3.32598      2.75549      7.01695        -0.001148     -0.000776      0.004845
      1.59442      0.77753      0.31575         0.001148      0.000776     -0.004845
      0.16552      1.25543      6.64629         0.001812     -0.000854     -0.000316
      4.75487      2.27759      0.68641        -0.001812      0.000854      0.000316
      0.51496      4.26502      4.89998         0.000561      0.001447      0.004482
      0.01283      0.90921      3.04509        -0.005405     -0.001824     -0.000717
      2.23605      3.61748      2.11417         0.000727     -0.003813      0.000740
      5.69305     -1.45694      5.45288        -0.000356      0.001648     -0.000057
      2.68434     -0.08446      5.21854        -0.000727      0.003813     -0.000740
     -0.77265      4.98996      1.87982         0.000356     -0.001648      0.000057
      3.55011     -2.25491      5.05370        -0.000504      0.003816      0.000953
      1.37028      5.78793      2.27900         0.000504     -0.003816     -0.000953
     -0.46235      3.69390     -0.00639        -0.000000     -0.000000      0.000000
      3.01973      3.63034     -0.03594        -0.000000     -0.000000      0.000000
 -----------------------------------------------------------------------------------
    total drift:                                0.000000      0.000000     -0.000000
```

The levels, in eV, are:

```
on the mesh  k = 0.5000 0.5000 0.0000  highest filled 3.5336  lowest empty 4.7895
on the mesh  k = 0.5000 0.0000 0.0000  highest filled 3.4450  lowest empty 4.7387
at an edge   k = 0.5000 -0.5000 0.0000  highest filled 3.5337  lowest empty 4.7895
at an edge   k = 0.3333 -0.2500 0.3333  highest filled 3.4919  lowest empty 4.7512
```

The gap is 4.7387 − 3.5337 = 1.2050 eV.

Together, the points are:

| pressure (GPa) | volume (Å³/atom) | energy (meV/atom) | a, b, c (Å) | space group | gap (eV) | Pd–Cl (Å) | Pd–S (Å) |
| --- | --- | --- | --- | --- | --- | --- | --- |
| 0.000 | 24.674 | 0.00 | 7.3922, 7.8304, 8.7466 | P-1 | 1.339 | 2.3242 | 2.2058 |
| 0.763 | 23.492 | 2.67 | 7.2763, 7.6830, 8.6548 | P-1 | 1.328 | 2.3210 | 2.2018 |
| 1.513 | 22.709 | 8.20 | 7.1892, 7.5949, 8.5684 | P-1 | 1.300 | 2.3179 | 2.1981 |
| 3.006 | 21.617 | 23.38 | 7.0455, 7.4916, 8.4358 | P-1 | 1.238 | 2.3123 | 2.1922 |
| 3.996 | 21.059 | 35.55 | 6.9656, 7.4455, 8.3652 | P-1 | 1.205 | 2.3088 | 2.1890 |

By 4.00 GPa the crystal's lengths have changed by -5.14% on average, and its mean bond lengths by -0.66% for Pd–Cl and -0.76% for Pd–S. The columns of bonds follow the same pairs of atoms at every pressure, those that at rest are within 1.2 times an atom's nearest distance and under 1 Å longer than the sum of the covalent radii, or else under 1.1 times that sum, counting only a cation's distances to anions. No kind of bond shortens nearly as much as the cell, so the volume is lost largely by bending or from the spaces between the polyhedra.

The Birch–Murnaghan equation of third order is P = (3K/2)(x⁷ − x⁵)[1 + (3/4)(K′ − 4)(x² − 1)], with x = (V₀/V)^(1/3). With V₀ held at 24.674 Å³/atom, a fit to 5 points gives K = 12.4 ± 0.2 GPa and K′ = 9.77 ± 0.26, where the error bars are the standard errors of the fit. It returns the pressures 0.000 0.769 1.516 2.994 4.003 GPa, and misses none by more than 0.012. The same equation fitted to the energies, with V₀ free, gives V₀ = 24.679 Å³/atom, K = 12.6 GPa and K′ = 9.60. A single crystal under pressure has the same stress everywhere, so K should equal Reuss's bound from the elastic tensor, which is 12.1 GPa.

The parabola through the three points nearest to zero pressure gives the gap a slope of -3.2 ± 22.4 meV/GPa. Against the logarithm of the volume the slope, which is the gap's deformation potential, is -0.13 ± 0.19 eV. The error bar is the largest change as further points join the fit.

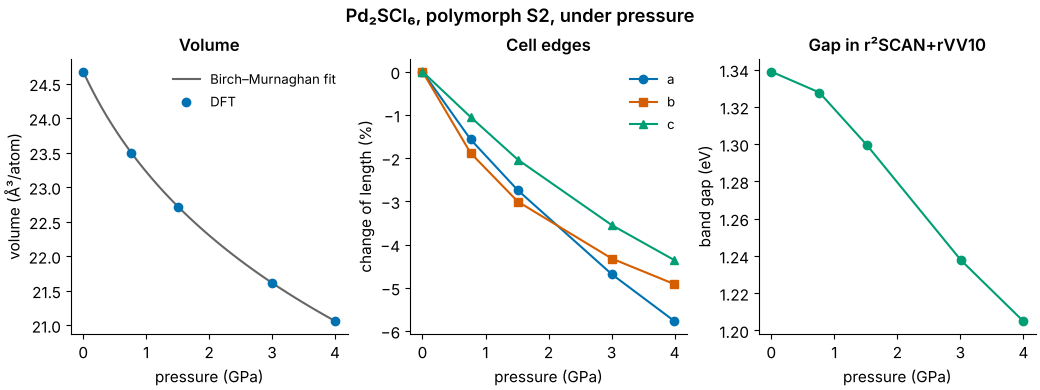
The volume of polymorph S2 against pressure (left), and the change in its cell's edges (middle) and its gap in DFT (right). That is the conventional P-1 cell of these runs, whose a, b and c at rest are 7.39, 7.83 and 8.75 Å. At 4.00 GPa the volume is 14.6% smaller than at rest.

### As a strained film

The (0 0 1) planes are the lattice's most widely spaced, with the normal (0.00, 0.00, 1.00), and are the one orientation tried for a film. That plane is stretched or squeezed equally in all directions, as a substrate would hold it, with a positive misfit for a stretch, while the atoms, the thickness and the tilt of the cell's third axis relax. The cell is bulk crystal, with no surface or interface.

At a misfit of -3.0% the points were:

```
point 1
DAV:  10    -0.178818205414E+03    0.13682E-06   -0.11030E-06  5008   0.101E-02
   1 F= -.17881821E+03 E0= -.17881821E+03  d E =-.267742E-11
  in kB       8.14389     5.37518    -3.83221    -1.19646    -0.02883    -0.14469
  largest force 52.7 meV/Å
point 2
DAV:  11    -0.178831855219E+03   -0.31019E-06   -0.16497E-06  5312   0.133E-02
   1 F= -.17883186E+03 E0= -.17883186E+03  d E =-.227126E-16
  in kB       9.23206     7.13277    -2.03557    -0.38969    -0.15451    -0.10102
  largest force 50.3 meV/Å
point 3
DAV:   9    -0.178833351192E+03   -0.57476E-06   -0.70009E-06  8328   0.221E-02
   1 F= -.17883335E+03 E0= -.17883335E+03  d E =-.466876E-17
  in kB       9.61070     7.50957    -1.89566    -0.85185    -0.11139    -0.09799
  largest force 6.8 meV/Å
point 4
DAV:   9    -0.178833538368E+03    0.26342E-06   -0.18520E-06  5584   0.125E-02
   1 F= -.17883354E+03 E0= -.17883354E+03  d E =-.526844E-19
  in kB       9.64050     7.55316    -1.94090    -0.85420    -0.02983    -0.11302
  largest force 4.2 meV/Å
```

The last point's cell, positions and forces are:

```
  volume of cell :      424.99
      direct lattice vectors                 reciprocal lattice vectors
     7.170407164 -0.005128205 -0.019523425     0.139549360  0.014928324  0.028128870
    -0.819648123  7.550116993  0.059397169     0.000267048  0.131978400  0.063412534
    -1.175414600 -3.757601123  7.825520419     0.000346126 -0.000964497  0.127375892

 POSITION                                       TOTAL-FORCE (eV/Angst)
 -----------------------------------------------------------------------------------
      1.86508      0.47318      2.41359        -0.000350      0.001660     -0.000634
      3.31027      3.31421      5.45180         0.000350     -0.001660      0.000634
      5.18547      3.00528      4.76396         0.000179     -0.000067     -0.000291
      4.45888     -0.79161      2.59648        -0.000925     -0.000278     -0.002079
      3.49541      2.98278      7.45299         0.000471      0.000293      0.001035
      1.67994      0.80461      0.41241        -0.000471     -0.000293     -0.001035
      0.19772      1.27833      7.12349        -0.000748      0.000362     -0.000166
      4.97762      2.50906      0.74191         0.000748     -0.000362      0.000166
      0.71646      4.57899      5.26891         0.000925      0.000278      0.002079
     -0.01012      0.78211      3.10144        -0.000179      0.000067      0.000291
      2.42792      3.71688      2.21494        -0.000676     -0.002219      0.000634
      5.77932     -1.25394      5.89974         0.001303     -0.001147     -0.000183
      2.74742      0.07050      5.65046         0.000676      0.002219     -0.000634
     -0.60398      5.04132      1.96565        -0.001303      0.001147      0.000183
      3.64418     -2.09258      5.45011        -0.002827     -0.000687     -0.002999
      1.53117      5.87996      2.41528         0.002827      0.000687      0.002999
     -0.40982      3.77506      0.02970        -0.000000     -0.000000     -0.000000
      3.17538      3.77249      0.01994        -0.000000      0.000000     -0.000000
 -----------------------------------------------------------------------------------
    total drift:                                0.000000      0.000000      0.000000
```

The levels, in eV, are:

```
on the mesh  k = 0.5000 0.5000 0.0000  highest filled 2.2640  lowest empty 3.6400
on the mesh  k = 0.5000 0.0000 0.0000  highest filled 2.2040  lowest empty 3.5640
at an edge   k = 0.5000 -0.5000 0.0000  highest filled 2.2640  lowest empty 3.6401
at an edge   k = 0.3333 -0.2500 0.3333  highest filled 2.2163  lowest empty 3.5919
```

The gap is 3.5640 − 2.2640 = 1.3000 eV.

At a misfit of -1.5% the points were:

```
point 1
DAV:  10    -0.178893361395E+03    0.15042E-06   -0.10137E-06  5032   0.938E-03
   1 F= -.17889336E+03 E0= -.17889336E+03  d E =-.518086E-15
  in kB       2.97571     1.38967    -2.84265    -0.56560    -0.02054    -0.10539
  largest force 31.4 meV/Å
point 2
DAV:  10    -0.178896171454E+03   -0.68165E-06   -0.11413E-06  5128   0.116E-02
   1 F= -.17889617E+03 E0= -.17889617E+03  d E =-.408825E-13
  in kB       3.37757     2.18187    -1.98515    -0.16114    -0.04620    -0.07248
  largest force 15.9 meV/Å
point 3
DAV:   8    -0.178896386273E+03    0.82787E-06   -0.45061E-06  7592   0.149E-02
   1 F= -.17889639E+03 E0= -.17889639E+03  d E =-.193405E-13
  in kB       3.56575     2.38462    -1.81636    -0.43266    -0.04038    -0.10164
  largest force 3.1 meV/Å
```

The last point's cell, positions and forces are:

```
  volume of cell :      433.95
      direct lattice vectors                 reciprocal lattice vectors
     7.281288912 -0.005237008 -0.006065910     0.137372463  0.014804076  0.028200903
    -0.832131479  7.667795218  0.028273125     0.000147435  0.130193488  0.064573039
    -1.178443687 -3.847561636  7.760223521     0.000106842 -0.000462767  0.128649050

 POSITION                                       TOTAL-FORCE (eV/Angst)
 -----------------------------------------------------------------------------------
      1.91535      0.43455      2.38203         0.000906      0.000426     -0.001993
      3.35536      3.38044      5.40040        -0.000906     -0.000426      0.001993
      5.25625      3.07569      4.77942         0.001460     -0.000672     -0.000881
      4.51985     -0.86701      2.57916         0.000537      0.002394     -0.001223
      3.46118      3.03699      7.40651         0.000340     -0.000906     -0.002482
      1.80954      0.77800      0.37592        -0.000340      0.000906      0.002482
      0.21798      1.18892      7.00686         0.000976     -0.000409      0.000014
      5.05273      2.62608      0.77557        -0.000976      0.000409     -0.000014
      0.75086      4.68201      5.20327        -0.000537     -0.002394      0.001223
      0.01446      0.73930      3.00301        -0.001460      0.000672      0.000881
      2.41524      3.76150      2.18116         0.000196     -0.001171     -0.000230
      5.85802     -1.33952      5.87125        -0.000394      0.001543     -0.000322
      2.85547      0.05350      5.60127        -0.000196      0.001171      0.000230
     -0.58731      5.15452      1.91118         0.000394     -0.001543      0.000322
      3.70949     -2.13809      5.42381         0.002439      0.001938      0.000118
      1.56123      5.95309      2.35862        -0.002439     -0.001938     -0.000118
     -0.41607      3.83390      0.01414         0.000000      0.000000      0.000000
      3.22458      3.83128      0.01110         0.000000      0.000000      0.000000
 -----------------------------------------------------------------------------------
    total drift:                                0.000000     -0.000000      0.000000
```

The levels, in eV, are:

```
on the mesh  k = 0.5000 0.5000 0.0000  highest filled 2.0800  lowest empty 3.4662
on the mesh  k = 0.5000 0.0000 0.0000  highest filled 2.0297  lowest empty 3.4083
at an edge   k = 0.5000 -0.5000 0.0000  highest filled 2.0800  lowest empty 3.4660
at an edge   k = 0.3333 -0.2500 0.3333  highest filled 2.0259  lowest empty 3.4107
```

The gap is 3.4083 − 2.0800 = 1.3283 eV.

At a misfit of +1.5% the points were:

```
point 1
DAV:  10    -0.178900619711E+03    0.20840E-06   -0.10133E-06  5024   0.916E-03
   1 F= -.17890062E+03 E0= -.17890062E+03  d E =-.160805E-58
  in kB      -6.04580    -4.42099    -0.88286     0.49391     0.05617    -0.03457
  largest force 22.1 meV/Å
point 2
DAV:  10    -0.178901679760E+03    0.41551E-06   -0.89851E-07  4816   0.108E-02
   1 F= -.17890168E+03 E0= -.17890168E+03  d E =-.129467E-56
  in kB      -6.32042    -4.80119    -1.71106     0.28803     0.04897    -0.03859
  largest force 7.5 meV/Å
```

The last point's cell, positions and forces are:

```
  volume of cell :      454.98
      direct lattice vectors                 reciprocal lattice vectors
     7.503058884 -0.005394239  0.003365303     0.133276640  0.014513577  0.028470016
    -0.857491140  7.901402944 -0.013842060     0.000061434  0.126682248  0.066088997
    -1.204528911 -4.006684210  7.681305285    -0.000058280  0.000221929  0.130292829

 POSITION                                       TOTAL-FORCE (eV/Angst)
 -----------------------------------------------------------------------------------
      2.03412      0.35561      2.33995        -0.005657     -0.004045      0.002747
      3.40692      3.53372      5.33088         0.005657      0.004045     -0.002747
      5.33568      3.22724      4.79313        -0.000957      0.001789      0.002001
      4.64652     -1.02086      2.55949        -0.001609     -0.001518     -0.002341
      3.41289      3.13781      7.33184        -0.000913     -0.000683      0.004087
      2.02815      0.75152      0.33899         0.000913      0.000683     -0.004087
      0.23798      1.02046      6.83661        -0.001198     -0.002086      0.004270
      5.20306      2.86887      0.83422         0.001198      0.002086     -0.004270
      0.79452      4.91018      5.11134         0.001609      0.001518      0.002341
      0.10536      0.66209      2.87770         0.000957     -0.001789     -0.002001
      2.41479      3.86190      2.12066        -0.001615      0.003767     -0.002734
      5.98132     -1.48594      5.86084        -0.000477      0.000836      0.002668
      3.02625      0.02742      5.55017         0.001615     -0.003767      0.002734
     -0.54028      5.37527      1.80998         0.000477     -0.000836     -0.002668
      3.80942     -2.20741      5.40734        -0.005014      0.001128     -0.000970
      1.63162      6.09674      2.26349         0.005014     -0.001128      0.000970
     -0.42875      3.95070     -0.00692        -0.000000     -0.000000     -0.000000
      3.32278      3.94800     -0.00524        -0.000000     -0.000000     -0.000000
 -----------------------------------------------------------------------------------
    total drift:                                0.000000      0.000000     -0.000000
```

The levels, in eV, are:

```
on the mesh  k = 0.5000 0.5000 0.0000  highest filled 1.6583  lowest empty 3.0768
on the mesh  k = 0.0000 0.5000 0.5000  highest filled 1.5112  lowest empty 2.9960
at an edge   k = 0.5000 -0.5000 0.0000  highest filled 1.6583  lowest empty 3.0767
at an edge   k = 0.3333 -0.2500 0.3333  highest filled 1.6031  lowest empty 2.9948
```

The gap is 2.9948 − 1.6583 = 1.3365 eV.

At a misfit of +3.0% the points were:

```
point 1
DAV:  10    -0.178854868984E+03    0.18037E-06   -0.10632E-06  5008   0.934E-03
   1 F= -.17885487E+03 E0= -.17885487E+03  d E =-.890751E-56
  in kB      -9.60989    -6.34187     0.19802     1.08286    -0.12954     0.06156
  largest force 32.4 meV/Å
point 2
DAV:  11    -0.178858592882E+03   -0.46513E-06   -0.15916E-06  5112   0.910E-03
   1 F= -.17885859E+03 E0= -.17885859E+03  d E =-.339225E-47
  in kB      -9.85821    -6.86110    -1.64747     0.48496     0.04656     0.00344
  largest force 15.2 meV/Å
point 3
DAV:  10    -0.178858919365E+03   -0.42361E-07   -0.60256E-07  4675   0.699E-03
   1 F= -.17885892E+03 E0= -.17885892E+03  d E =-.414525E-45
  in kB      -9.75194    -6.83622    -1.80500     0.55902     0.09678    -0.03218
  largest force 4.7 meV/Å
point 4
DAV:  10    -0.178859168760E+03   -0.43948E-06   -0.13202E-06  5094   0.109E-02
   1 F= -.17885917E+03 E0= -.17885917E+03  d E =-.322542E-43
  in kB      -9.60111    -6.59366    -1.69145     0.64735     0.12461    -0.09119
  largest force 6.9 meV/Å
point 5
DAV:  10    -0.178859136924E+03   -0.31330E-06   -0.45313E-07  4279   0.716E-03
   1 F= -.17885914E+03 E0= -.17885914E+03  d E =-.907524E-44
  in kB      -9.69576    -6.70651    -1.68653     0.57903     0.04455    -0.09491
  largest force 5.0 meV/Å
```

The last point's cell, positions and forces are:

```
  volume of cell :      466.87
      direct lattice vectors                 reciprocal lattice vectors
     7.613926627 -0.005491708  0.016889244     0.131285749  0.014224086  0.028305238
    -0.870183484  8.018169741  0.006767503    -0.000056431  0.124654934  0.065972947
    -1.209191263 -4.044470692  7.640934842    -0.000290139 -0.000141846  0.130753042

 POSITION                                       TOTAL-FORCE (eV/Angst)
 -----------------------------------------------------------------------------------
      2.09664      0.30369      2.32788         0.001294     -0.000634     -0.001276
      3.43792      3.66451      5.33671        -0.001294      0.000634      0.001276
      5.37090      3.36115      4.81389         0.001195      0.000985     -0.000051
      4.71115     -1.11076      2.55110        -0.001044     -0.001833      0.000158
      3.41981      3.22540      7.32984         0.000754      0.000093     -0.000742
      2.11474      0.74281      0.33475        -0.000754     -0.000093      0.000742
      0.25736      0.97469      6.78186         0.000916      0.000543     -0.001324
      5.27719      2.99352      0.88273        -0.000916     -0.000543      0.001324
      0.82340      5.07897      5.11349         0.001044      0.001833     -0.000158
      0.16365      0.60706      2.85070        -0.001195     -0.000985      0.000051
      2.42417      3.90857      2.11867         0.000009     -0.001287      0.000142
      6.04490     -1.50454      5.87752         0.001552     -0.000295     -0.001006
      3.11039      0.05964      5.54592        -0.000009      0.001287     -0.000142
     -0.51035      5.47275      1.78707        -0.001552      0.000295      0.001006
      3.86327     -2.19005      5.41246         0.003218      0.003687      0.001056
      1.67128      6.15826      2.25213        -0.003218     -0.003687     -0.001056
     -0.43509      4.00908      0.00338        -0.000000      0.000000     -0.000000
      3.37187      4.00634      0.01183        -0.000000      0.000000     -0.000000
 -----------------------------------------------------------------------------------
    total drift:                               -0.000000     -0.000000      0.000000
```

The levels, in eV, are:

```
on the mesh  k = 0.5000 0.5000 0.0000  highest filled 1.4533  lowest empty 2.8695
on the mesh  k = 0.0000 0.5000 0.5000  highest filled 1.3118  lowest empty 2.7634
at an edge   k = 0.5000 -0.5000 0.0000  highest filled 1.4534  lowest empty 2.8694
at an edge   k = 0.3333 -0.2500 0.3333  highest filled 1.3970  lowest empty 2.7743
```

The gap is 2.7634 − 1.4534 = 1.3100 eV.

The stress that the unstrained cell keeps does work on any strain, which would favour one sign. So the strain energy is the energy less V₀ σ₀:ε, where ε is the whole strain of the relaxed cell. Together, the points are:

| misfit (%) | energy (meV/atom) | strain energy (meV/atom) | from the elastic tensor (meV/atom) | mean tension in the plane (GPa) | strain along the normal (%) | space group | gap (eV) |
| --- | --- | --- | --- | --- | --- | --- | --- |
| -3.0 | 4.62 | 4.49 | 3.91 | -1.036 | 1.70 | P-1 | 1.300 |
| -1.5 | 1.13 | 1.06 | 0.98 | -0.470 | 0.71 | P-1 | 1.328 |
| 0.0 | 0.00 | 0.00 | 0.00 | 0.000 | 0.00 | P-1 | 1.339 |
| 1.5 | 0.83 | 0.90 | 0.98 | 0.392 | -0.56 | P-1 | 1.337 |
| 3.0 | 3.20 | 3.34 | 3.91 | 0.661 | -0.91 | P-1 | 1.310 |

The elastic tensor gives this plane a biaxial modulus M of 28.2 GPa, an energy of M e² per volume, and a strain along the normal of -0.39 e. The strain energies depart from that as the response stops being linear.

A strain can split a band edge or change which band it is, so the gap's slope is given for each side, from the unstrained point and the nearest other. For each 1% by which the misfit rises it is +7 ± 6 meV when squeezed and -2 ± 8 meV when stretched. The error bar is the change when the further point is used instead.

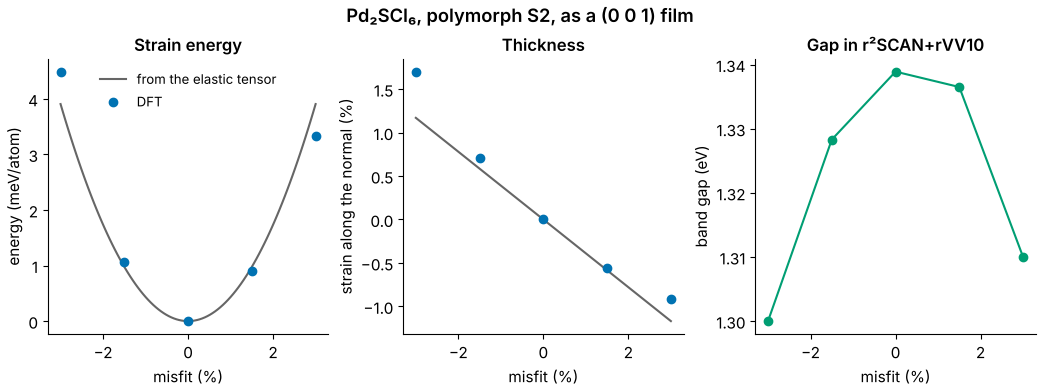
The strain energy of polymorph S2 when its (0 0 1) plane is stretched or squeezed equally in all directions (left), and its strain along the normal (middle) and its gap in DFT (right). The grey lines are what the elastic tensor predicts.

### Runs that are left out

The relaxation at -0.75 GPa is left out, since under that tension the cell had swollen by 14%. Its last point was:

```
DAV:   9    -0.178781106819E+03   -0.58140E-06   -0.21205E-06  5568   0.163E-02
   1 F= -.17878111E+03 E0= -.17878111E+03  d E =-.415588E-33
  in kB      -9.09071    -8.90159    -8.71838    -0.25648    -0.09224    -0.16187
```

The last point's cell, positions and forces are:

```
  volume of cell :      504.81
      direct lattice vectors                 reciprocal lattice vectors
     7.613524463  0.148019733  0.104951107     0.130865033  0.008008250  0.023539479
    -0.707849816  8.156345827  1.160379692    -0.002872398  0.115981456  0.044797331
    -1.197097485 -2.993516921  7.673535557    -0.001355484 -0.017648058  0.123221895

 POSITION                                       TOTAL-FORCE (eV/Angst)
 -----------------------------------------------------------------------------------
      1.92781     -0.05688      2.40884         0.001438      0.007859      0.005565
      3.78076      5.36773      6.53002        -0.001438     -0.007859     -0.005565
      5.76824      5.10052      6.25336         0.002118      0.003437     -0.001657
      3.83254      6.69853      3.67476        -0.010830     -0.003530     -0.004109
      3.53037      4.54202      8.38710        -0.002470     -0.007479      0.011992
      2.17821      0.76883      0.55177         0.002470      0.007479     -0.011992
      0.33826      2.21814      7.53170        -0.004805     -0.005975      0.001543
      5.37032      3.09271      1.40716         0.004805      0.005975     -0.001543
      1.87603     -1.38768      5.26410         0.010830      0.003530      0.004109
     -0.05966      0.21033      2.68550        -0.002118     -0.003437      0.001657
      2.50168      3.79502      2.71767        -0.000314      0.001687      0.002925
      6.15390     -0.00695      6.40597        -0.003628      0.000870      0.002993
      3.20689      1.51583      6.22120         0.000314     -0.001687     -0.002925
     -0.44532      5.31780      2.53289         0.003628     -0.000870     -0.002993
      4.00682     -0.66581      5.81576        -0.009194      0.008041     -0.005797
      1.70176      5.97666      3.12311         0.009194     -0.008041      0.005797
     -0.35392      4.07817      0.58019        -0.000000     -0.000000      0.000000
      3.45284      4.15218      0.63267        -0.000000     -0.000000     -0.000000
 -----------------------------------------------------------------------------------
    total drift:                                0.000000      0.000000     -0.000000
```

### How far to trust it

The error bars are those of the fits, and leave out the functional's error and the effect of temperature. These runs follow this polymorph alone, in its own cell and symmetry, so they would miss most transitions. These gaps are those of r²SCAN+rVV10, which are usually too small, so their changes mean more than their sizes.

## Ideal strength of Pd2SCl6, polymorph S2

The ideal strength is the highest stress that a perfect crystal bears before it gives way. A real one fails at its flaws far sooner, but the ideal strength sets the limit, and shows which bonds go first and whether shear or tension is the easier way to fail.

The settings and the unstrained structure are those of the elastic constants: VASP with plane waves up to 600 eV and r²SCAN+rVV10, in a cell of 18 atoms with a 4×4×4 k-mesh. There is no spin polarisation or spin–orbit coupling. A load is applied in steps, each to the last one's relaxed cell. One strain is imposed, and the other five and the atoms relax until those stresses match the unstrained cell's, to forces under 10 meV/Å, or 20 after eight points. A relaxation starts from a guess in the open learned potential PET-OMat, where that stays near the start. That guess could break a bond too soon, so where the stress falls by over 3% straight after its highest, the step is done again without it. A load ends once its stress has fallen by about 2% from its highest, or after twelve steps, or at a step that doesn't settle. So only the first peak is found, which may be a slip or a change of structure rather than a fracture. The first pull is across the most widely spaced planes. The shear slides the most widely spaced planes along their shortest repeat, in one sense only. The cell keeps whatever symmetry the load leaves it, so a weaker way of failing that breaks that symmetry, or needs a larger cell, would be missed. The numbers of k-points and of points in the Fourier grids stay as they were, so along a stretch the k-mesh gets finer and the grids coarser.

For each point the listings have VASP's last cycle, its energy in eV and its stress, and then the largest force. The stress is in kbar, in the order xx, yy, zz, xy, yz, zx, and is positive in compression. In the tables it is multiplied by −0.1 and resolved on the load. It is the true stress, and the strain is the engineering one. Normal stresses first have the finite basis's offset taken off, which is 0.185 GPa, with tension positive, times the unstrained volume over the cell's own. The unstrained cell keeps a stress of -0.011 -0.022 -0.005 -0.003 0.008 0.005 GPa, with tension positive and in the order xx, yy, zz, yz, xz, xy. Indices are the conventional cell's, and Cartesian directions refer to the frame that has x along a and y in the plane of a and b. The unstrained cell's last point was:

```
DAV:  14    -0.178916647416E+03    0.98225E-10   -0.30585E-10  3761   0.134E-04
   1 F= -.17891665E+03 E0= -.17891665E+03  d E =-.208903E-61
  in kB      -1.73217    -1.62782    -1.79258    -0.04727     0.02842    -0.07844
```

Gaps are followed on the k-mesh alone, whose points are in the calculated cell's reciprocal vectors, so the true one may be smaller.

The levels, in eV, are:

```
on the mesh  k = 0.5000 0.5000 0.0000  highest filled 1.8671  lowest empty 3.2742
on the mesh  k = 0.0000 0.5000 0.5000  highest filled 1.7144  lowest empty 3.2166
```

The gap is 3.2166 − 1.8671 = 1.3495 eV.

### The pull across (0 0 1)

In Cartesian axes the pull is along (0.00, 0.00, 1.00). Each step adds a strain of 3% to the last cell.

Step 1:

```
point 1
DAV:  10    -0.178878576840E+03    0.12160E-06   -0.12463E-06  5024   0.100E-02
   1 F= -.17887858E+03 E0= -.17887858E+03  d E =-.110128E-59
  in kB      -1.32968    -0.61086    -6.47350    -0.15004     0.02824     0.02254
  largest force 40.6 meV/Å
point 2
DAV:  10    -0.178884326844E+03   -0.10015E-06   -0.26614E-06  6168   0.130E-02
   1 F= -.17888433E+03 E0= -.17888433E+03  d E =-.197311E-64
  in kB      -1.90261    -1.61732    -8.19615     0.25713     0.08638    -0.01089
  largest force 30.8 meV/Å
point 3
DAV:  10    -0.178887046671E+03    0.11641E-06   -0.28777E-06  6400   0.146E-02
   1 F= -.17888705E+03 E0= -.17888705E+03  d E =-.327031E-73
  in kB      -2.21829    -1.91887    -9.11809     0.25306     0.26651     0.13099
  largest force 54.4 meV/Å
point 4
DAV:   9    -0.178888105518E+03    0.64472E-06   -0.77723E-06  8824   0.185E-02
   1 F= -.17888811E+03 E0= -.17888811E+03  d E =-.246129E-72
  in kB      -1.79663    -1.75148    -8.42306    -0.06280     0.19728    -0.05230
  largest force 12.3 meV/Å
point 5
DAV:   9    -0.178888260490E+03   -0.39531E-06   -0.81046E-07  4680   0.104E-02
   1 F= -.17888826E+03 E0= -.17888826E+03  d E =-.216004E-66
  in kB      -1.54695    -1.46572    -7.87100    -0.14496     0.06429    -0.12406
  largest force 14.4 meV/Å
point 6
DAV:   9    -0.178888555085E+03   -0.69129E-07   -0.23601E-06  5680   0.129E-02
   1 F= -.17888856E+03 E0= -.17888856E+03  d E =-.127766E-64
  in kB      -1.58545    -1.38750    -7.87916    -0.09847     0.05806    -0.09091
  largest force 11.2 meV/Å
point 7
DAV:  10    -0.178889011793E+03   -0.50441E-06   -0.14860E-06  5246   0.144E-02
   1 F= -.17888901E+03 E0= -.17888901E+03  d E =-.180249E-60
  in kB      -1.61001    -1.45332    -7.86225    -0.01442     0.01305    -0.09995
  largest force 6.5 meV/Å
```

The last point's cell, positions and forces are:

```
  volume of cell :      452.34
      direct lattice vectors                 reciprocal lattice vectors
     7.364862229 -0.038363379  0.031756263     0.135742939  0.015001729  0.026686786
    -0.876648846  7.731924610  0.112664432     0.000403438  0.128481352  0.061648068
    -1.132624846 -3.780437545  7.886259653    -0.000552371 -0.001895915  0.125814648

 POSITION                                       TOTAL-FORCE (eV/Angst)
 -----------------------------------------------------------------------------------
      1.96354      0.38212      2.39094         0.004900      0.000048      0.002930
      3.39205      3.53100      5.63974        -0.004900     -0.000048     -0.002930
      5.29705      3.24252      5.02479         0.004523     -0.001565     -0.003192
      4.57512     -0.94201      2.66266        -0.002502     -0.001159      0.000024
      3.48955      3.16000      7.64331         0.003509     -0.000176      0.005513
      1.86604      0.75312      0.38737        -0.003509      0.000176     -0.005513
      0.27187      1.24975      7.18417        -0.002447     -0.000198      0.000229
      5.08371      2.66337      0.84651         0.002447      0.000198     -0.000229
      0.78047      4.85513      5.36802         0.002502      0.001159     -0.000024
      0.05854      0.67060      3.00589        -0.004523      0.001565      0.003192
      2.42448      3.77333      2.24493        -0.000677      0.000068      0.001210
      5.93264     -1.26904      6.07127        -0.000081     -0.002699      0.000418
      2.93111      0.13979      5.78575         0.000677     -0.000068     -0.001210
     -0.57705      5.18216      1.95941         0.000081      0.002699     -0.000418
      3.78342     -2.05297      5.59159        -0.001181      0.001009      0.001365
      1.57217      5.96609      2.43909         0.001181     -0.001009     -0.001365
     -0.43832      3.86596      0.05633        -0.000000      0.000000     -0.000000
      3.24411      3.84678      0.07221         0.000000      0.000000     -0.000000
 -----------------------------------------------------------------------------------
    total drift:                                0.000000     -0.000000      0.000000
```

The levels, in eV, are:

```
on the mesh  k = 0.5000 0.5000 0.0000  highest filled 1.6916  lowest empty 3.1081
on the mesh  k = 0.5000 0.0000 0.0000  highest filled 1.6507  lowest empty 3.0478
```

The gap is 3.0478 − 1.6916 = 1.3562 eV.

Step 2:

```
point 1
DAV:  10    -0.178721220817E+03    0.13537E-07   -0.56622E-07  5032   0.104E-02
   1 F= -.17872122E+03 E0= -.17872122E+03  d E =-.413555E-12
  in kB      -9.83044    -7.66046   -33.93414     0.75680    -0.05871     3.47989
  largest force 618.9 meV/Å
point 2
DAV:  13    -0.178811450833E+03   -0.52731E-06   -0.22636E-06  6480   0.990E-03
   1 F= -.17881145E+03 E0= -.17881145E+03  d E =-.428124E-50
  in kB      -1.00593    -1.18216    -6.16319    -0.44770     0.00000    -0.39435
  largest force 232.4 meV/Å
point 3
DAV:  11    -0.178820571462E+03   -0.64397E-06   -0.17749E-06  4992   0.131E-02
   1 F= -.17882057E+03 E0= -.17882057E+03  d E =-.678883E-58
  in kB      -1.53453    -1.27202   -12.34705    -0.12879     0.44751    -0.05544
  largest force 50.8 meV/Å
point 4
DAV:  11    -0.178822894047E+03    0.41778E-06   -0.19763E-06  5360   0.216E-02
   1 F= -.17882289E+03 E0= -.17882289E+03  d E =-.564565E-49
  in kB      -1.59463    -1.54548   -12.13998    -0.11872     0.21392    -0.06966
  largest force 25.6 meV/Å
point 5
DAV:  13    -0.178827033577E+03   -0.20383E-06   -0.67884E-07  4728   0.946E-03
   1 F= -.17882703E+03 E0= -.17882703E+03  d E =-.960108E-34
  in kB      -1.75791    -1.61419    -9.69188    -0.11418    -0.13971    -0.47130
  largest force 32.7 meV/Å
point 6
DAV:  13    -0.178830204846E+03   -0.39110E-06   -0.12490E-06  4928   0.109E-02
   1 F= -.17883020E+03 E0= -.17883020E+03  d E =-.156969E-35
  in kB      -1.32213    -1.31163    -7.66952    -0.11800    -0.22079    -0.73520
  largest force 70.5 meV/Å
point 7
DAV:  13    -0.178833178864E+03   -0.30978E-06   -0.82444E-07  4864   0.899E-03
   1 F= -.17883318E+03 E0= -.17883318E+03  d E =-.250008E-45
  in kB      -1.22755    -1.54691    -7.28547    -0.07978    -0.25766    -0.36967
  largest force 74.8 meV/Å
point 8
DAV:  11    -0.178837661526E+03   -0.88782E-06   -0.31815E-06  6424   0.190E-02
   1 F= -.17883766E+03 E0= -.17883766E+03  d E =-.369429E-53
  in kB      -1.22707    -1.93992    -8.89882     0.25871    -0.08436     0.27923
  largest force 44.6 meV/Å
point 9
DAV:  12    -0.178841440460E+03   -0.53046E-06   -0.14624E-06  5240   0.100E-02
   1 F= -.17884144E+03 E0= -.17884144E+03  d E =-.485795E-52
  in kB      -1.81643    -1.83786   -10.00324     0.23032    -0.06915     0.67110
  largest force 85.9 meV/Å
point 10
DAV:  12    -0.178844154028E+03    0.18893E-06   -0.31578E-06  6400   0.148E-02
   1 F= -.17884415E+03 E0= -.17884415E+03  d E =-.910747E-60
  in kB      -2.21183    -1.38075    -8.56018    -0.22692    -0.07436     0.65011
  largest force 112.9 meV/Å
point 11
DAV:  12    -0.178851474232E+03   -0.59262E-06   -0.14664E-06  5216   0.121E-02
   1 F= -.17885147E+03 E0= -.17885147E+03  d E =-.116769E-58
  in kB      -1.80593    -1.02131    -4.26033    -0.63582    -0.33216    -0.27346
  largest force 94.4 meV/Å
point 12
DAV:  13    -0.178868104485E+03   -0.36681E-06   -0.13186E-06  4915   0.128E-02
   1 F= -.17886810E+03 E0= -.17886810E+03  d E =-.474757E-43
  in kB      -2.14112    -1.67390    -1.05553    -0.36653    -0.09968    -1.21332
  largest force 182.2 meV/Å
point 13
DAV:  12    -0.178886096333E+03   -0.41358E-06   -0.43222E-06  7352   0.154E-02
   1 F= -.17888610E+03 E0= -.17888610E+03  d E =-.123847E-42
  in kB      -2.55104    -2.19940     0.64902     0.29482     0.23239    -1.39674
  largest force 268.5 meV/Å
point 14
DAV:  12    -0.178893125577E+03   -0.73761E-06   -0.60407E-06  8840   0.140E-02
   1 F= -.17889313E+03 E0= -.17889313E+03  d E =-.401982E-43
  in kB      -1.68091    -2.40576    -0.29484     0.33303     0.46618    -0.92824
  largest force 232.9 meV/Å
point 15
DAV:  11    -0.178900034164E+03   -0.41041E-06   -0.13694E-06  5112   0.924E-03
   1 F= -.17890003E+03 E0= -.17890003E+03  d E =-.207424E-45
  in kB       0.46346    -1.93411    -1.78295    -0.24047     0.16742    -0.40704
  largest force 144.7 meV/Å
point 16
DAV:  13    -0.178903297281E+03   -0.55018E-06   -0.44080E-07  5032   0.566E-03
   1 F= -.17890330E+03 E0= -.17890330E+03  d E =-.220171E-68
  in kB      -0.16192    -0.70484     1.01847    -0.60159    -0.99184    -0.98758
  largest force 85.0 meV/Å
point 17
DAV:  10    -0.178907166826E+03   -0.67197E-06   -0.12038E-06  5035   0.139E-02
   1 F= -.17890717E+03 E0= -.17890717E+03  d E =-.648336E-56
  in kB      -1.66713    -1.65494    -1.81560    -0.30118    -0.04806     0.22891
  largest force 36.5 meV/Å
point 18
DAV:   9    -0.178907872102E+03    0.59394E-06   -0.39857E-06  6864   0.175E-02
   1 F= -.17890787E+03 E0= -.17890787E+03  d E =-.298801E-57
  in kB      -1.63078    -1.35169    -1.41295     0.05051     0.18263    -0.14161
  largest force 52.0 meV/Å
```

The last point's cell, positions and forces are:

```
  volume of cell :      458.94
      direct lattice vectors                 reciprocal lattice vectors
     7.491395494  0.077879837  0.129665049     0.132995197  0.009646620  0.022589743
    -0.773626702  7.673262777  1.277906737    -0.001993956  0.123266116  0.041164287
    -1.095692871 -2.533197210  7.532563845    -0.001951094 -0.021078272  0.125384504

 POSITION                                       TOTAL-FORCE (eV/Angst)
 -----------------------------------------------------------------------------------
      1.86583      0.03541      2.38565         0.032445      0.031651      0.025495
      3.75625      5.18254      6.55449        -0.032445     -0.031651     -0.025495
      5.73575      4.91799      6.25127         0.023697      0.001676     -0.000322
      3.73418      6.36437      3.77591        -0.000252      0.001970      0.002364
      3.56243      4.47089      8.46547         0.002550     -0.000013      0.015374
      2.05965      0.74705      0.47466        -0.002550      0.000013     -0.015374
      0.38420      2.53146      7.57905         0.000453     -0.003158      0.000978
      5.23787      2.68649      1.36108        -0.000453      0.003158     -0.000978
      1.88790     -1.14642      5.16422         0.000252     -0.001970     -0.002364
     -0.11367      0.29996      2.68886        -0.023697     -0.001676      0.000322
      2.48653      3.45437      2.81731         0.000688     -0.000683     -0.000761
      6.13645      0.35786      6.22859         0.001840      0.009311      0.011983
      3.13554      1.76357      6.12283        -0.000688      0.000683      0.000761
     -0.51437      4.86009      2.71154        -0.001840     -0.009311     -0.011983
      4.00795     -0.37099      5.67149        -0.001807      0.026298      0.008158
      1.61413      5.58894      3.26864         0.001807     -0.026298     -0.008158
     -0.38681      3.83663      0.63895         0.000000      0.000000     -0.000000
      3.35888      3.87557      0.70379         0.000000      0.000000     -0.000000
 -----------------------------------------------------------------------------------
    total drift:                                0.000000     -0.000000      0.000000
```

The levels, in eV, are:

```
on the mesh  k = 0.5000 0.0000 0.0000  highest filled 1.4199  lowest empty 2.9661
on the mesh  k = -0.2500 0.2500 0.5000  highest filled 1.3034  lowest empty 2.9424
```

The gap is 2.9424 − 1.4199 = 1.5225 eV.

The table follows the longest of each kind of bond that the unstrained crystal has, which are the contacts within 1.2 times an atom's nearest distance and under 1 Å longer than the sum of the covalent radii, or else under 1.1 times that sum, counting only a cation's distances to anions. Together, the steps are:

| strain (%) | stress (GPa) | energy (meV/atom) | volume (Å³/atom) | space group | gap on the mesh (eV) | longest Pd–Cl (Å) | longest Pd–S (Å) |
| --- | --- | --- | --- | --- | --- | --- | --- |
| 0.00 | -0.005 | 0.00 | 24.674 | P-1 | 1.349 | 2.366 | 2.206 |
| 3.00 | 0.605 | 1.54 | 25.130 | P-1 | 1.356 | 2.361 | 2.203 |
| 6.34 | -0.037 | 0.49 | 25.497 | P-1 | 1.522 | 2.350 | 2.218 |

At step 2 the atoms were still moving when the relaxation stopped, with a force of 52 meV/Å, so that row is no relaxed state. In the relaxed steps the other five stresses stay within 0.014 GPa of the unstrained cell's. The first step's rise in stress over its strain is 20.3 GPa, where the elastic tensor, calculated separately, gives 25.9 for a very small one. The work of a step is the mean of stress times volume at its two ends, times its logarithmic strain, summed over the components. Up to step 1 that comes to 1.4 meV per atom, against a rise in energy of 1.5.

The stress was at its highest in the last relaxed step, and the next step did not settle, so that stress, 0.60 GPa at a strain of 3.0%, is only a lower bound on this path's strength.

### The pull along [0 1 0]

In Cartesian axes the pull is along (-0.11, 0.99, 0.00). Each step adds a strain of 3% to the last cell. At step 5 the stress fell when the relaxation started from the guess, so that run is set aside, and from that step on the listings are of runs without one.

Step 1:

```
point 1
DAV:   9    -0.178897259163E+03    0.89546E-06   -0.84085E-07  5040   0.115E-02
   1 F= -.17889726E+03 E0= -.17889726E+03  d E =-.334995E-54
  in kB      -1.17011    -5.80540    -1.02376     0.35620    -0.04709    -0.09802
  largest force 21.8 meV/Å
point 2
DAV:  10    -0.178898239685E+03    0.84392E-06   -0.96731E-07  4864   0.113E-02
   1 F= -.17889824E+03 E0= -.17889824E+03  d E =-.114232E-49
  in kB      -1.69670    -6.17087    -1.65365     0.42717     0.01568    -0.03683
  largest force 5.1 meV/Å
```

The last point's cell, positions and forces are:

```
  volume of cell :      452.52
      direct lattice vectors                 reciprocal lattice vectors
     7.356159626 -0.062488514 -0.002096926     0.136079337  0.015385983  0.028554612
    -0.901765358  8.014784542 -0.021142261     0.001081251  0.125065546  0.066141146
    -1.155528935 -4.058894403  7.693807737     0.000040059  0.000347868  0.130164190

 POSITION                                       TOTAL-FORCE (eV/Angst)
 -----------------------------------------------------------------------------------
      2.02070      0.32854      2.34480        -0.002479     -0.001193      0.004246
      3.27816      3.56486      5.32577         0.002479      0.001193     -0.004246
      5.19484      3.24481      4.75728        -0.002640      0.000948      0.001970
      4.60668     -1.06940      2.57344        -0.001194     -0.000839     -0.001031
      3.31666      3.15916      7.32427         0.004144      0.000826      0.001642
      1.98221      0.73424      0.34629        -0.004144     -0.000826     -0.001642
      0.23573      1.06791      6.84425         0.000307     -0.003465      0.002621
      5.06313      2.82549      0.82632        -0.000307      0.003465     -0.002621
      0.69219      4.96280      5.09713         0.001194      0.000839      0.001031
      0.10403      0.64859      2.91328         0.002640     -0.000948     -0.001970
      2.32029      3.93191      2.11639        -0.001367      0.000164     -0.001241
      5.91542     -1.57164      5.89267        -0.000609      0.001183      0.003869
      2.97858     -0.03851      5.55418         0.001367     -0.000164      0.001241
     -0.61655      5.46504      1.77790         0.000609     -0.001183     -0.003869
      3.74752     -2.28301      5.41482        -0.002781      0.003300     -0.001077
      1.55135      6.17641      2.25575         0.002781     -0.003300      0.001077
     -0.45088      4.00739     -0.01057         0.000000      0.000000      0.000000
      3.22720      3.97615     -0.01162         0.000000      0.000000      0.000000
 -----------------------------------------------------------------------------------
    total drift:                               -0.000019     -0.000081      0.000060
```

The levels, in eV, are:

```
on the mesh  k = 0.5000 0.5000 0.0000  highest filled 1.7085  lowest empty 3.1266
on the mesh  k = 0.5000 0.0000 0.2500  highest filled 1.6689  lowest empty 3.0796
```

The gap is 3.0796 − 1.7085 = 1.3711 eV.

Step 2:

```
point 1
DAV:  10    -0.178847901507E+03    0.16299E-06   -0.10102E-06  5040   0.955E-03
   1 F= -.17884790E+03 E0= -.17884790E+03  d E =-.311816E-40
  in kB      -0.97128    -8.69906    -0.88744     0.81787    -0.11963     0.04063
  largest force 9.2 meV/Å
point 2
DAV:  11    -0.178849462434E+03   -0.49985E-06   -0.94166E-07  4336   0.855E-03
   1 F= -.17884946E+03 E0= -.17884946E+03  d E =-.172543E-37
  in kB      -1.71890    -8.80061    -1.68703     0.75741     0.08149    -0.01760
  largest force 7.5 meV/Å
point 3
DAV:  11    -0.178849590600E+03   -0.28540E-06   -0.19705E-06  5760   0.931E-03
   1 F= -.17884959E+03 E0= -.17884959E+03  d E =-.356478E-31
  in kB      -1.92017    -8.66266    -1.95582     0.74174     0.17998    -0.05579
  largest force 6.5 meV/Å
point 4
DAV:   9    -0.178849828218E+03   -0.81931E-06   -0.90638E-07  4384   0.904E-03
   1 F= -.17884983E+03 E0= -.17884983E+03  d E =-.328606E-30
  in kB      -1.80534    -8.65911    -1.79579     0.72251     0.11016    -0.07028
  largest force 2.7 meV/Å
```

The last point's cell, positions and forces are:

```
  volume of cell :      464.09
      direct lattice vectors                 reciprocal lattice vectors
     7.346834001 -0.125336639  0.014696242     0.136328857  0.015956925  0.028205036
    -0.968442756  8.251016316  0.012971014     0.001938313  0.121321411  0.065700803
    -1.101510282 -4.131429368  7.661487911    -0.000264787 -0.000236007  0.130357614

 POSITION                                       TOTAL-FORCE (eV/Angst)
 -----------------------------------------------------------------------------------
      2.07067      0.23118      2.33954         0.001053     -0.001574      0.000298
      3.20621      3.76307      5.34961        -0.001053      0.001574     -0.000298
      5.11421      3.45195      4.75331         0.000887     -0.000771      0.000089
      4.64495     -1.21822      2.58158         0.001515      0.000513     -0.000087
      3.26709      3.29754      7.33514         0.000617      0.000076      0.000450
      2.00980      0.69671      0.35402        -0.000617     -0.000076     -0.000450
      0.26704      1.08219      6.80691        -0.001100      0.000901     -0.000623
      5.00984      2.91206      0.88224         0.001100     -0.000901      0.000623
      0.63193      5.21247      5.10757        -0.001515     -0.000513      0.000087
      0.16267      0.54230      2.93585        -0.000887      0.000771     -0.000089
      2.24444      4.04501      2.12558        -0.000849      0.001071      0.000973
      5.93548     -1.65204      5.95174        -0.000178     -0.001044     -0.002490
      3.03244     -0.05076      5.56358         0.000849     -0.001071     -0.000973
     -0.65860      5.64629      1.73741         0.000178      0.001044      0.002490
      3.76213     -2.31635      5.43497        -0.000756     -0.001013      0.001059
      1.51475      6.31060      2.25418         0.000756      0.001013     -0.001059
     -0.48422      4.12551      0.00649         0.000000      0.000000      0.000000
      3.18920      4.06284      0.01383         0.000000      0.000000     -0.000000
 -----------------------------------------------------------------------------------
    total drift:                                0.000000      0.000000     -0.000000
```

The levels, in eV, are:

```
on the mesh  k = 0.5000 0.5000 0.0000  highest filled 1.5229  lowest empty 2.9302
on the mesh  k = 0.5000 0.5000 0.5000  highest filled 1.4490  lowest empty 2.8823
```

The gap is 2.8823 − 1.5229 = 1.3594 eV.

Step 3:

```
point 1
DAV:  10    -0.178782856068E+03   -0.71956E-07   -0.12418E-06  5040   0.100E-02
   1 F= -.17878286E+03 E0= -.17878286E+03  d E =-.187476E-31
  in kB      -0.79592    -9.33764    -1.44010     0.96373    -0.18624     0.17707
  largest force 26.1 meV/Å
point 2
DAV:   9    -0.178784706324E+03    0.26239E-06   -0.30236E-06  6032   0.191E-02
   1 F= -.17878471E+03 E0= -.17878471E+03  d E =-.201056E-31
  in kB      -1.83988    -9.55576    -1.65481     0.99434     0.04066    -0.06781
  largest force 12.4 meV/Å
point 3
DAV:   9    -0.178784926206E+03    0.65171E-06   -0.10851E-06  4832   0.958E-03
   1 F= -.17878493E+03 E0= -.17878493E+03  d E =-.103011E-29
  in kB      -1.68014    -9.51197    -1.64954     0.85849     0.02733    -0.11929
  largest force 3.6 meV/Å
```

The last point's cell, positions and forces are:

```
  volume of cell :      474.92
      direct lattice vectors                 reciprocal lattice vectors
     7.327921824 -0.240159559  0.064651758     0.136795282  0.017399432  0.027122298
    -1.093988558  8.488495524  0.072172208     0.003285180  0.117679103  0.064781249
    -0.980515538 -4.166355947  7.618164324    -0.001192040 -0.001262517  0.130421326

 POSITION                                       TOTAL-FORCE (eV/Angst)
 -----------------------------------------------------------------------------------
      2.15019      0.12560      2.33279        -0.002353     -0.001929      0.000340
      3.10323      3.95638      5.42219         0.002353      0.001929     -0.000340
      4.98525      3.66443      4.74645         0.000883     -0.000767      0.000332
      4.71115     -1.38544      2.62225         0.001615      0.000717     -0.001968
      3.24196      3.44164      7.39201        -0.001357     -0.001437      0.000576
      2.01146      0.64034      0.36298         0.001357      0.001437     -0.000576
      0.34502      1.12277      6.77972         0.000103     -0.000656     -0.000556
      4.90840      2.95921      0.97527        -0.000103      0.000656      0.000556
      0.54226      5.46742      5.13274        -0.001615     -0.000717      0.001968
      0.26817      0.41755      3.00854        -0.000883      0.000767     -0.000332
      2.13703      4.15701      2.16427        -0.001665     -0.001083     -0.000368
      5.98002     -1.74882      6.05029        -0.000986     -0.001848      0.002881
      3.11639     -0.07503      5.59071         0.001665      0.001083      0.000368
     -0.72660      5.83080      1.70470         0.000986      0.001848     -0.002881
      3.80319     -2.35888      5.47597        -0.001548     -0.000051     -0.001412
      1.45023      6.44086      2.27902         0.001548      0.000051      0.001412
     -0.54699      4.24425      0.03609         0.000000     -0.000000     -0.000000
      3.11697      4.12417      0.06841         0.000000     -0.000000      0.000000
 -----------------------------------------------------------------------------------
    total drift:                                0.000000      0.000000     -0.000000
```

The levels, in eV, are:

```
on the mesh  k = 0.5000 0.5000 0.0000  highest filled 1.3658  lowest empty 2.7589
on the mesh  k = 0.5000 0.5000 0.5000  highest filled 1.2877  lowest empty 2.7000
```

The gap is 2.7000 − 1.3658 = 1.3342 eV.

Step 4:

```
point 1
DAV:  10    -0.178704004077E+03   -0.31869E-06   -0.14200E-06  4968   0.100E-02
   1 F= -.17870400E+03 E0= -.17870400E+03  d E =-.243743E-33
  in kB      -0.72787    -9.43432    -1.52850     1.00081    -0.18179    -0.10456
  largest force 34.5 meV/Å
point 2
DAV:  11    -0.178709420321E+03   -0.79199E-06   -0.22903E-06  5760   0.118E-02
   1 F= -.17870942E+03 E0= -.17870942E+03  d E =-.620282E-24
  in kB      -2.12164    -9.28067    -1.95261     1.34765     0.26589     0.04322
  largest force 49.7 meV/Å
point 3
DAV:  10    -0.178711518025E+03    0.35454E-06   -0.11411E-06  4955   0.805E-03
   1 F= -.17871152E+03 E0= -.17871152E+03  d E =-.175087E-23
  in kB      -1.83431    -9.27350    -1.74266     1.03273     0.23764    -0.12045
  largest force 19.9 meV/Å
point 4
DAV:  10    -0.178712794353E+03   -0.80045E-06   -0.73267E-07  4918   0.101E-02
   1 F= -.17871279E+03 E0= -.17871279E+03  d E =-.316476E-25
  in kB      -1.62854    -9.15575    -1.60787     0.80237     0.16286    -0.17179
  largest force 12.1 meV/Å
point 5
DAV:   9    -0.178713503578E+03   -0.74771E-06   -0.13712E-06  5392   0.136E-02
   1 F= -.17871350E+03 E0= -.17871350E+03  d E =-.996110E-26
  in kB      -1.42982    -9.25488    -1.50365     0.63631     0.02646    -0.23714
  largest force 17.1 meV/Å
point 6
DAV:  11    -0.178714613555E+03   -0.12211E-06   -0.62679E-07  5040   0.562E-03
   1 F= -.17871461E+03 E0= -.17871461E+03  d E =-.705765E-28
  in kB      -1.62041    -9.50104    -1.59148     0.67263    -0.03802    -0.08901
  largest force 14.1 meV/Å
point 7
DAV:  12    -0.178714617802E+03   -0.33939E-07   -0.48790E-07  4939   0.701E-03
   1 F= -.17871462E+03 E0= -.17871462E+03  d E =-.257764E-27
  in kB      -1.68436    -9.87257    -1.80615     0.79138     0.01280     0.05206
  largest force 27.8 meV/Å
point 8
DAV:   9    -0.178714894020E+03   -0.43549E-06   -0.84693E-07  5008   0.114E-02
   1 F= -.17871489E+03 E0= -.17871489E+03  d E =-.415908E-26
  in kB      -1.61162    -9.81316    -1.54025     0.78156    -0.03851    -0.07496
  largest force 5.7 meV/Å
```

The last point's cell, positions and forces are:

```
  volume of cell :      486.19
      direct lattice vectors                 reciprocal lattice vectors
     7.311218102 -0.287412242  0.085360656     0.137154144  0.017525192  0.026629342
    -1.139346689  8.736680004  0.118445324     0.003734475  0.114076091  0.064236867
    -0.929602975 -4.235173183  7.575145010    -0.001603916 -0.001981182  0.130706190

 POSITION                                       TOTAL-FORCE (eV/Angst)
 -----------------------------------------------------------------------------------
      2.17261      0.03037      2.31885        -0.003667     -0.001218      0.004238
      3.06966      4.18373      5.46011         0.003667      0.001218     -0.004238
      4.94406      3.90882      4.75926        -0.003227      0.001700     -0.000295
      4.72436     -1.50903      2.62474        -0.002409     -0.000644     -0.000099
      3.22845      3.61100      7.41226        -0.002777     -0.002769      0.002843
      2.01381      0.60310      0.36669         0.002777      0.002769     -0.002843
      0.38020      1.15029      6.73881         0.000874     -0.000856      0.001468
      4.86207      3.06380      1.04014        -0.000874      0.000856     -0.001468
      0.51791      5.72312      5.15421         0.002409      0.000644      0.000099
      0.29821      0.30528      3.01969         0.003227     -0.001700      0.000295
      2.08551      4.30231      2.18645        -0.000006      0.000808     -0.000956
      5.99811     -1.79719      6.10803        -0.001813      0.000361     -0.000185
      3.15676     -0.08821      5.59250         0.000006     -0.000808      0.000956
     -0.75584      6.01129      1.67092         0.001813     -0.000361      0.000185
      3.82345     -2.38005      5.49657         0.001405      0.000583     -0.001886
      1.41882      6.59414      2.28238        -0.001405     -0.000583      0.001886
     -0.56967      4.36834      0.05922         0.000000      0.000000      0.000000
      3.08594      4.22463      0.10190         0.000000      0.000000     -0.000000
 -----------------------------------------------------------------------------------
    total drift:                                0.000000      0.000000      0.000000
```

The levels, in eV, are:

```
on the mesh  k = 0.5000 0.5000 0.0000  highest filled 1.1977  lowest empty 2.5926
on the mesh  k = 0.5000 0.5000 0.5000  highest filled 1.1192  lowest empty 2.5241
```

The gap is 2.5241 − 1.1977 = 1.3264 eV.

Step 5:

```
point 1
DAV:   9    -0.178535728568E+03   -0.23823E-06   -0.39014E-06  7368   0.213E-02
   1 F= -.17853573E+03 E0= -.17853573E+03  d E =-.275764E-19
  in kB     -10.51625   -30.80345    -8.19993     4.32625    -2.25172    -0.61932
  largest force 509.7 meV/Å
point 2
DAV:  11    -0.178629419355E+03   -0.14093E-06   -0.24805E-06  6240   0.951E-03
   1 F= -.17862942E+03 E0= -.17862942E+03  d E =-.108802E-30
  in kB      -0.41318    -3.33549    -1.33169    -0.61308     0.78922     0.18695
  largest force 223.2 meV/Å
point 3
DAV:  11    -0.178639615567E+03    0.12406E-07   -0.94688E-07  4840   0.788E-03
   1 F= -.17863962E+03 E0= -.17863962E+03  d E =-.547331E-20
  in kB      -1.34031   -10.65534    -1.10035     1.14512     0.14334     0.00648
  largest force 58.5 meV/Å
point 4
DAV:   9    -0.178640815118E+03    0.72435E-06   -0.12901E-06  5040   0.155E-02
   1 F= -.17864082E+03 E0= -.17864082E+03  d E =-.472189E-19
  in kB      -1.67016   -10.03843    -1.55147     0.88991     0.05820    -0.03273
  largest force 15.8 meV/Å
point 5
DAV:   9    -0.178641284216E+03   -0.85142E-06   -0.20866E-06  6200   0.184E-02
   1 F= -.17864128E+03 E0= -.17864128E+03  d E =-.283676E-18
  in kB      -1.66105    -9.20899    -1.59286     0.69636     0.08272    -0.02146
  largest force 15.6 meV/Å
point 6
DAV:   9    -0.178641407609E+03   -0.19715E-06   -0.67605E-07  4707   0.858E-03
   1 F= -.17864141E+03 E0= -.17864141E+03  d E =-.475256E-17
  in kB      -1.56583    -9.40739    -1.55154     0.78594    -0.00608    -0.04695
  largest force 7.5 meV/Å
```

The last point's cell, positions and forces are:

```
  volume of cell :      497.79
      direct lattice vectors                 reciprocal lattice vectors
     7.297353461 -0.374180916  0.133326809     0.137512165  0.018437576  0.025682145
    -1.232120255  8.994125100  0.140239743     0.004513565  0.110805130  0.063933762
    -0.829775070 -4.318671694  7.543373125    -0.002514398 -0.002385870  0.130924165

 POSITION                                       TOTAL-FORCE (eV/Angst)
 -----------------------------------------------------------------------------------
      2.21642     -0.07562      2.31579        -0.001655      0.005700     -0.002048
      3.01904      4.37690      5.50115         0.001655     -0.005700      0.002048
      4.87655      4.12406      4.75362         0.000191      0.000308     -0.001026
      4.75952     -1.63913      2.64854        -0.000895     -0.000185     -0.000362
      3.22464      3.76051      7.43667        -0.001250      0.000124     -0.001454
      2.01081      0.54076      0.38027         0.001250     -0.000124      0.001454
      0.45049      1.15853      6.70964         0.001012      0.000218     -0.000211
      4.78497      3.14274      1.10730        -0.001012     -0.000218      0.000211
      0.47594      5.94040      5.16840         0.000895      0.000185      0.000362
      0.35891      0.17721      3.06332        -0.000191     -0.000308      0.001026
      2.01531      4.45020      2.20963         0.002819     -0.006656     -0.001861
      6.04181     -1.88877      6.18811        -0.000691     -0.000620     -0.000561
      3.22015     -0.14893      5.60731        -0.002819      0.006656      0.001861
     -0.80635      6.19005      1.62883         0.000691      0.000620      0.000561
      3.87074     -2.44590      5.53541        -0.001101      0.000031     -0.000804
      1.36472      6.74718      2.28153         0.001101     -0.000031      0.000804
     -0.61606      4.49706      0.07012        -0.000000      0.000000     -0.000000
      3.03262      4.30997      0.13678        -0.000000      0.000000     -0.000000
 -----------------------------------------------------------------------------------
    total drift:                                0.000000      0.000000     -0.000000
```

The levels, in eV, are:

```
on the mesh  k = 0.5000 0.5000 0.0000  highest filled 1.0197  lowest empty 2.4299
on the mesh  k = 0.5000 0.5000 0.5000  highest filled 0.9412  lowest empty 2.3496
```

The gap is 2.3496 − 1.0197 = 1.3299 eV.

The table follows the longest of each kind of bond that the unstrained crystal has, which are the contacts within 1.2 times an atom's nearest distance and under 1 Å longer than the sum of the covalent radii, or else under 1.1 times that sum, counting only a cation's distances to anions. Together, the steps are:

| strain (%) | stress (GPa) | energy (meV/atom) | volume (Å³/atom) | space group | gap on the mesh (eV) | longest Pd–Cl (Å) | longest Pd–S (Å) |
| --- | --- | --- | --- | --- | --- | --- | --- |
| 0.00 | -0.023 | 0.00 | 24.674 | P-1 | 1.349 | 2.366 | 2.206 |
| 3.00 | 0.440 | 1.02 | 25.140 | P-1 | 1.371 | 2.377 | 2.211 |
| 6.09 | 0.697 | 3.71 | 25.783 | P-1 | 1.359 | 2.384 | 2.213 |
| 9.28 | 0.788 | 7.32 | 26.385 | P-1 | 1.334 | 2.388 | 2.212 |
| 12.49 | 0.820 | 11.21 | 27.011 | P-1 | 1.326 | 2.389 | 2.212 |
| 15.89 | 0.784 | 15.29 | 27.655 | P-1 | 1.330 | 2.388 | 2.211 |

In the relaxed steps the other five stresses stay within 0.010 GPa of the unstrained cell's. The first step's rise in stress over its strain is 15.4 GPa, where the elastic tensor, calculated separately, gives 18.0 for a very small one. The work of a step is the mean of stress times volume at its two ends, times its logarithmic strain, summed over the components. Up to step 4 that comes to 11.1 meV per atom, against a rise in energy of 11.2.

The highest stress is 0.82 GPa, at step 4, so the peak lies at a strain between 9.3 and 15.9%. If the curve bends downwards, no step rises by more than the one before it, so the peak is at most 2 × 0.788 − 0.697 = 0.88 GPa. The strength is then 0.82 to 0.88 GPa. At step 5 the bond that has stretched most in proportion, which need not be the longest, is Pd–Cl, from 2.37 Å at rest to 2.39.

### The pull along [1 0 0]

In Cartesian axes the pull is along (1.00, 0.00, 0.00). Each step adds a strain of 3% to the last cell.

Step 1:

```
point 1
DAV:  10    -0.178885693980E+03    0.25892E-06   -0.10177E-06  4992   0.922E-03
   1 F= -.17888569E+03 E0= -.17888569E+03  d E =-.112146E-10
  in kB      -7.84706    -0.80386    -1.42260     0.08468     0.02328    -0.03316
  largest force 19.7 meV/Å
point 2
DAV:  10    -0.178887099111E+03    0.62418E-06   -0.97011E-07  4752   0.709E-03
   1 F= -.17888710E+03 E0= -.17888710E+03  d E =-.259328E-67
  in kB      -8.72756    -1.51457    -1.72539    -0.06527    -0.03269    -0.03758
  largest force 6.1 meV/Å
point 3
DAV:  10    -0.178887285815E+03    0.41253E-06   -0.71589E-07  4459   0.848E-03
   1 F= -.17888729E+03 E0= -.17888729E+03  d E =-.459121E-64
  in kB      -8.81164    -1.65216    -1.82037    -0.02174     0.02440    -0.04945
  largest force 5.7 meV/Å
point 4
DAV:  10    -0.178887391310E+03    0.84429E-06   -0.53232E-07  4651   0.743E-03
   1 F= -.17888739E+03 E0= -.17888739E+03  d E =-.210543E-60
  in kB      -8.74115    -1.73582    -1.83533     0.01921     0.09442    -0.08102
  largest force 5.9 meV/Å
```

The last point's cell, positions and forces are:

```
  volume of cell :      453.44
      direct lattice vectors                 reciprocal lattice vectors
     7.613988903  0.067173105  0.013529624     0.131168592  0.013438606  0.028166633
    -0.796589989  7.733732568  0.019775223    -0.001254288  0.129007346  0.065361154
    -1.249382451 -3.903514352  7.680631580    -0.000227827 -0.000355826  0.129979726

 POSITION                                       TOTAL-FORCE (eV/Angst)
 -----------------------------------------------------------------------------------
      1.99865      0.39650      2.34059         0.002846      0.000998     -0.000803
      3.56936      3.50089      5.37334        -0.002846     -0.000998      0.000803
      5.50633      3.21890      4.85171        -0.000178     -0.000690     -0.000186
      4.64568     -0.92358      2.54911        -0.002528      0.003555      0.000052
      3.55899      3.12391      7.37773        -0.004069     -0.003584     -0.002284
      2.00903      0.77348      0.33620         0.004069      0.003584      0.002284
      0.24221      1.02648      6.87685         0.000184      0.000348     -0.000017
      5.32580      2.87091      0.83708        -0.000184     -0.000348      0.000017
      0.92233      4.82097      5.16483         0.002528     -0.003555     -0.000052
      0.06169      0.67849      2.86223         0.000178      0.000690      0.000186
      2.53089      3.77540      2.15326        -0.000113     -0.000442      0.001647
      6.03330     -1.31929      5.82933        -0.001505      0.001515     -0.001487
      3.03713      0.12200      5.56068         0.000113      0.000442     -0.001647
     -0.46528      5.21669      1.88461         0.001505     -0.001515      0.001487
      3.86777     -2.08633      5.40757        -0.001929      0.001939     -0.000523
      1.70024      5.98372      2.30637         0.001929     -0.001939      0.000523
     -0.39829      3.86687      0.00989         0.000000     -0.000000      0.000000
      3.40870      3.90045      0.01665         0.000000     -0.000000     -0.000000
 -----------------------------------------------------------------------------------
    total drift:                                0.000000      0.000000      0.000000
```

The levels, in eV, are:

```
on the mesh  k = 0.0000 0.5000 0.0000  highest filled 1.6952  lowest empty 3.0559
on the mesh  k = 0.0000 0.5000 0.5000  highest filled 1.5528  lowest empty 2.9764
```

The gap is 2.9764 − 1.6952 = 1.2812 eV.

Step 2:

```
point 1
DAV:  10    -0.178805625129E+03    0.24289E-06   -0.10578E-06  5008   0.940E-03
   1 F= -.17880563E+03 E0= -.17880563E+03  d E =-.356722E-67
  in kB     -13.42297    -0.91294    -1.62676     0.20963     0.05102    -0.12766
  largest force 13.8 meV/Å
point 2
DAV:   9    -0.178806889503E+03    0.19306E-06   -0.14700E-06  5264   0.136E-02
   1 F= -.17880689E+03 E0= -.17880689E+03  d E =-.242242E-68
  in kB     -13.64006    -1.59768    -1.65786     0.02640    -0.08154    -0.08994
  largest force 6.9 meV/Å
point 3
DAV:   8    -0.178807107270E+03    0.34577E-06   -0.15194E-06  5288   0.166E-02
   1 F= -.17880711E+03 E0= -.17880711E+03  d E =-.304023E-70
  in kB     -13.47608    -1.58072    -1.71410    -0.05551     0.00511    -0.06592
  largest force 3.0 meV/Å
```

The last point's cell, positions and forces are:

```
  volume of cell :      459.20
      direct lattice vectors                 reciprocal lattice vectors
     7.843478960  0.154933867 -0.003926170     0.127270934  0.012035244  0.028413781
    -0.733998508  7.604362620  0.066739200    -0.002549177  0.130689900  0.064662418
    -1.347834045 -3.812330518  7.652006229     0.000087535 -0.001133675  0.130135289

 POSITION                                       TOTAL-FORCE (eV/Angst)
 -----------------------------------------------------------------------------------
      1.96179      0.42598      2.33170         0.000168      0.002093     -0.001007
      3.79985      3.52098      5.38312        -0.000168     -0.002093      0.001007
      5.75120      3.29518      4.88452        -0.001100      0.000047      0.000569
      4.65509     -0.77933      2.50122        -0.000455     -0.000666     -0.000993
      3.77130      3.13075      7.38218         0.002500      0.001144     -0.001141
      1.99035      0.81622      0.33264        -0.002500     -0.001144      0.001141
      0.22143      0.99515      6.88798         0.000868     -0.001172     -0.000246
      5.54022      2.95182      0.82684        -0.000868      0.001172      0.000246
      1.10656      4.72629      5.21360         0.000455      0.000666      0.000993
      0.01045      0.65179      2.83030         0.001100     -0.000047     -0.000569
      2.72423      3.73532      2.18312        -0.001398     -0.000367      0.000766
      6.10582     -1.10527      5.73946         0.001817      0.000933     -0.000839
      3.03741      0.21165      5.53170         0.001398      0.000367     -0.000766
     -0.34417      5.05223      1.97536        -0.001817     -0.000933      0.000839
      3.95889     -1.95763      5.37680         0.001420     -0.000548      0.000239
      1.80276      5.90459      2.33802        -0.001420      0.000548     -0.000239
     -0.36700      3.80218      0.03337         0.000000     -0.000000     -0.000000
      3.55474      3.87965      0.03141         0.000000     -0.000000      0.000000
 -----------------------------------------------------------------------------------
    total drift:                                0.000000      0.000000      0.000000
```

The levels, in eV, are:

```
on the mesh  k = 0.0000 0.5000 0.0000  highest filled 1.6082  lowest empty 2.8461
on the mesh  k = 0.0000 0.5000 0.5000  highest filled 1.4510  lowest empty 2.7767
```

The gap is 2.7767 − 1.6082 = 1.1685 eV.

Step 3:

```
point 1
DAV:   9    -0.178544328501E+03    0.26784E-06   -0.12070E-06  5040   0.109E-02
   1 F= -.17854433E+03 E0= -.17854433E+03  d E =-.500297E-11
  in kB     -49.56460   -10.81930    -9.87075    -1.00672     0.47663     2.01327
  largest force 697.7 meV/Å
point 2
DAV:  11    -0.178684443308E+03    0.11289E-06   -0.13917E-06  5456   0.941E-03
   1 F= -.17868444E+03 E0= -.17868444E+03  d E =-.176180E-55
  in kB     -12.19192    -0.65634    -1.43869     0.87169    -0.14864    -0.52270
  largest force 169.3 meV/Å
point 3
DAV:  10    -0.178694057971E+03   -0.84694E-06   -0.12133E-06  5096   0.101E-02
   1 F= -.17869406E+03 E0= -.17869406E+03  d E =-.754397E-61
  in kB     -17.77532    -1.66960    -1.64243     0.01627    -0.13077    -0.15799
  largest force 23.4 meV/Å
point 4
DAV:  10    -0.178700264261E+03    0.47144E-06   -0.24997E-06  5720   0.196E-02
   1 F= -.17870026E+03 E0= -.17870026E+03  d E =-.363764E-68
  in kB     -18.86517    -2.07115    -2.05043    -0.41696    -0.18022     0.05641
  largest force 77.1 meV/Å
point 5
DAV:  12    -0.178710227182E+03   -0.81193E-06   -0.15331E-06  4856   0.102E-02
   1 F= -.17871023E+03 E0= -.17871023E+03  d E =-.199498E-13
  in kB     -19.63692    -2.80867    -2.75836    -0.90372    -0.22220     0.33559
  largest force 163.6 meV/Å
point 6
DAV:  13    -0.178720379760E+03   -0.12707E-07   -0.64945E-07  4368   0.776E-03
   1 F= -.17872038E+03 E0= -.17872038E+03  d E =-.435591E-19
  in kB     -18.75740    -3.44493    -3.64600    -1.04531    -0.06291     0.47259
  largest force 213.1 meV/Å
point 7
DAV:  11    -0.178732507056E+03   -0.88973E-06   -0.39932E-06  6968   0.107E-02
   1 F= -.17873251E+03 E0= -.17873251E+03  d E =-.367991E-82
  in kB     -12.61006    -3.09613    -3.39046    -0.06026     0.63148    -0.18437
  largest force 125.2 meV/Å
point 8
DAV:  12    -0.178737782634E+03   -0.18837E-06   -0.13280E-06  5454   0.101E-02
   1 F= -.17873778E+03 E0= -.17873778E+03  d E =-.997074E-18
  in kB     -12.45543    -3.92948    -2.80825    -0.62929    -0.63706     0.28770
  largest force 118.8 meV/Å
point 9
DAV:  10    -0.178745903556E+03   -0.25408E-07   -0.74145E-06  9376   0.200E-02
   1 F= -.17874590E+03 E0= -.17874590E+03  d E =-.140929E-87
  in kB     -10.06218    -1.93831    -1.23841     0.41239    -0.55897     0.19162
  largest force 89.2 meV/Å
point 10
DAV:  10    -0.178750792525E+03   -0.30691E-06   -0.14285E-06  5368   0.155E-02
   1 F= -.17875079E+03 E0= -.17875079E+03  d E =-.581916E-14
  in kB     -11.45698    -2.24806    -1.84699     0.55981    -0.06554     0.27769
  largest force 37.4 meV/Å
point 11
DAV:  11    -0.178753231049E+03    0.11535E-06   -0.84080E-07  4576   0.113E-02
   1 F= -.17875323E+03 E0= -.17875323E+03  d E =-.319987E-19
  in kB     -11.68895    -1.88418    -2.38624    -0.54277    -0.17470    -0.11425
  largest force 36.0 meV/Å
point 12
DAV:  12    -0.178755629207E+03   -0.29408E-06   -0.16851E-06  5312   0.110E-02
   1 F= -.17875563E+03 E0= -.17875563E+03  d E =-.642369E-33
  in kB     -12.06976    -1.76697    -2.70265    -0.52997    -0.65939     0.08413
  largest force 73.0 meV/Å
point 13
DAV:  13    -0.178761855183E+03   -0.27783E-06   -0.91454E-07  4840   0.111E-02
   1 F= -.17876186E+03 E0= -.17876186E+03  d E =-.205629E-39
  in kB     -12.01377    -1.83888    -2.13950    -0.64156    -0.85066     0.10064
  largest force 90.3 meV/Å
point 14
DAV:  13    -0.178772421913E+03    0.10323E-06   -0.13365E-06  5384   0.994E-03
   1 F= -.17877242E+03 E0= -.17877242E+03  d E =-.167399E-37
  in kB      -9.88337    -0.65548     0.93281    -0.29431    -0.28355    -0.09027
  largest force 82.1 meV/Å
point 15
DAV:  12    -0.178783462161E+03   -0.78555E-06   -0.17178E-06  5000   0.129E-02
   1 F= -.17878346E+03 E0= -.17878346E+03  d E =-.246585E-32
  in kB      -9.03336    -1.98765    -0.86782     0.91064    -0.62667    -0.56926
  largest force 93.1 meV/Å
point 16
DAV:  13    -0.178792951328E+03   -0.12487E-06   -0.14765E-06  5504   0.123E-02
   1 F= -.17879295E+03 E0= -.17879295E+03  d E =-.510112E-39
  in kB     -10.02195    -2.84545    -0.27054     0.80425    -0.23348    -0.28356
  largest force 101.7 meV/Å
point 17
DAV:  13    -0.178796571108E+03   -0.31749E-06   -0.18843E-06  6080   0.105E-02
   1 F= -.17879657E+03 E0= -.17879657E+03  d E =-.163502E-43
  in kB     -10.93375    -2.10046    -2.01300     1.15171     0.17638     0.26075
  largest force 74.0 meV/Å
point 18
DAV:  10    -0.178797927744E+03    0.61740E-07   -0.60760E-06  9408   0.246E-02
   1 F= -.17879793E+03 E0= -.17879793E+03  d E =-.273170E-44
  in kB     -11.47728    -2.10665    -2.05444    -0.83617     0.27287     0.27059
  largest force 48.7 meV/Å
```

The last point's cell, positions and forces are:

```
  volume of cell :      438.95
      direct lattice vectors                 reciprocal lattice vectors
     8.074902680 -0.039704611 -0.348770032     0.125408272  0.018647993  0.034174905
    -0.930109129  6.986231571 -0.399000979     0.003884609  0.147831301  0.073109073
    -1.619206724 -3.966269759  8.106091092     0.005586985  0.008078949  0.128433022

 POSITION                                       TOTAL-FORCE (eV/Angst)
 -----------------------------------------------------------------------------------
      1.57010      0.54397      2.37960        -0.032853      0.005153     -0.035541
      3.95549      2.43628      4.97872         0.032853     -0.005153      0.035541
      5.91718      2.70694      4.54689        -0.020329     -0.006024     -0.000602
      4.42106      0.12220      2.27302        -0.032323     -0.030412      0.005442
      4.01949      2.09699      6.99057         0.004941      0.005998     -0.031069
      1.50610      0.88326      0.36775        -0.004941     -0.005998      0.031069
     -0.09573      0.47597      7.15103        -0.003475     -0.005965      0.007680
      5.62131      2.50429      0.20729         0.003475      0.005965     -0.007680
      1.10452      2.85806      5.08530         0.032323      0.030412     -0.005442
     -0.39159      0.27332      2.81143         0.020329      0.006024      0.000602
      3.23658      3.78091      1.89470         0.003626     -0.000984     -0.003070
      5.60497     -1.16413      5.37252        -0.010033     -0.019590     -0.020634
      2.28901     -0.80065      5.46362        -0.003626      0.000984      0.003070
     -0.07938      4.14439      1.98580         0.010033      0.019590      0.020634
      3.78155     -2.62542      5.37853        -0.034670     -0.030766      0.010996
      1.74403      5.60568      1.97979         0.034670      0.030766     -0.010996
     -0.46505      3.49312     -0.19950        -0.000000      0.000000      0.000000
      3.57240      3.47326     -0.37389        -0.000000      0.000000      0.000000
 -----------------------------------------------------------------------------------
    total drift:                                0.000000      0.000000     -0.000000
```

The levels, in eV, are:

```
on the mesh  k = 0.0000 0.0000 0.5000  highest filled 1.8484  lowest empty 3.2523
on the mesh  k = 0.0000 0.5000 0.5000  highest filled 1.6988  lowest empty 3.0281
```

The gap is 3.0281 − 1.8484 = 1.1797 eV.

The table follows the longest of each kind of bond that the unstrained crystal has, which are the contacts within 1.2 times an atom's nearest distance and under 1 Å longer than the sum of the covalent radii, or else under 1.1 times that sum, counting only a cation's distances to anions. Together, the steps are:

| strain (%) | stress (GPa) | energy (meV/atom) | volume (Å³/atom) | space group | gap on the mesh (eV) | longest Pd–Cl (Å) | longest Pd–S (Å) |
| --- | --- | --- | --- | --- | --- | --- | --- |
| 0.00 | -0.011 | 0.00 | 24.674 | P-1 | 1.349 | 2.366 | 2.206 |
| 3.00 | 0.693 | 1.63 | 25.191 | P-1 | 1.281 | 2.364 | 2.204 |
| 6.10 | 1.169 | 6.09 | 25.511 | P-1 | 1.169 | 2.362 | 2.203 |
| 9.24 | 0.961 | 6.60 | 24.386 | P-1 | 1.180 | 2.359 | 2.219 |

At step 3 the atoms were still moving when the relaxation stopped, with a force of 49 meV/Å, so that row is no relaxed state. In the relaxed steps the other five stresses stay within 0.015 GPa of the unstrained cell's. The first step's rise in stress over its strain is 23.5 GPa, where the elastic tensor, calculated separately, gives 26.4 for a very small one. The work of a step is the mean of stress times volume at its two ends, times its logarithmic strain, summed over the components. Up to step 2 that comes to 6.0 meV per atom, against a rise in energy of 6.1.

The stress was at its highest in the last relaxed step, and the next step did not settle, so that stress, 1.17 GPa at a strain of 6.1%, is only a lower bound on this path's strength.

### The shear on (0 0 1) along [1 0 0]

In Cartesian axes the plane's normal is (0.00, 0.00, 1.00), and the side that it faces slides along (1.00, 0.00, 0.00). Each step adds a strain of 4% to the last cell. At step 5 the stress fell when the relaxation started from the guess, so that run is set aside, and from that step on the listings are of runs without one.

Step 1:

```
point 1
DAV:   8    -0.178905578740E+03   -0.75679E-06   -0.78362E-06  9728   0.210E-02
   1 F= -.17890558E+03 E0= -.17890558E+03  d E =-.725265E-69
  in kB      -1.60684    -1.37694    -2.02104    -0.09443     0.12996    -1.59995
  largest force 13.3 meV/Å
point 2
DAV:  10    -0.178907013479E+03    0.14403E-06   -0.12558E-06  5264   0.965E-03
   1 F= -.17890701E+03 E0= -.17890701E+03  d E =-.155428E-51
  in kB      -1.77859    -1.64530    -1.91836     0.11169     0.04420    -1.64208
  largest force 14.7 meV/Å
point 3
DAV:   9    -0.178907228443E+03    0.70143E-06   -0.14929E-06  5496   0.991E-03
   1 F= -.17890723E+03 E0= -.17890723E+03  d E =-.124407E-44
  in kB      -1.72280    -1.61365    -1.79880     0.00454     0.03637    -1.67911
  largest force 3.1 meV/Å
```

The last point's cell, positions and forces are:

```
  volume of cell :      445.22
      direct lattice vectors                 reciprocal lattice vectors
     7.390072029 -0.052526502 -0.003311770     0.135437035  0.015489204  0.022902215
    -0.894164583  7.793362787  0.017029369     0.000940938  0.128280085  0.065070593
    -0.859285499 -3.914152088  7.728780016     0.000055961 -0.000276012  0.129252965

 POSITION                                       TOTAL-FORCE (eV/Angst)
 -----------------------------------------------------------------------------------
      2.04035      0.37986      2.35389        -0.002469     -0.001069     -0.001645
      3.59628      3.44682      5.38861         0.002469      0.001069      0.001645
      5.49550      3.13850      4.76047        -0.000689     -0.000184      0.001567
      4.65358     -0.98958      2.57297        -0.000428      0.000670     -0.001531
      3.70252      3.08612      7.39334         0.000470      0.000124     -0.001013
      1.93410      0.74056      0.34916        -0.000470     -0.000124      0.001013
      0.53944      1.10880      6.92950         0.001681     -0.000117      0.000218
      5.09718      2.71789      0.81300        -0.001681      0.000117     -0.000218
      0.98304      4.81626      5.16952         0.000428     -0.000670      0.001531
      0.14112      0.68819      2.98203         0.000689      0.000184     -0.001567
      2.40016      3.79663      2.15770        -0.000749      0.000192     -0.000530
      6.20055     -1.44950      5.87681        -0.001262     -0.000051      0.000450
      3.23646      0.03006      5.58480         0.000749     -0.000192      0.000530
     -0.56393      5.27619      1.86568         0.001262      0.000051     -0.000450
      4.03216     -2.19180      5.42639         0.000654      0.001504     -0.000152
      1.60447      6.01848      2.31611        -0.000654     -0.001504      0.000152
     -0.44708      3.89668      0.00851        -0.000000      0.000000      0.000000
      3.24795      3.87042      0.00686        -0.000000     -0.000000      0.000000
 -----------------------------------------------------------------------------------
    total drift:                               -0.000000     -0.000000      0.000000
```

The levels, in eV, are:

```
on the mesh  k = 0.5000 0.5000 0.0000  highest filled 1.8658  lowest empty 3.2844
on the mesh  k = 0.2500 0.5000 0.5000  highest filled 1.7571  lowest empty 3.2318
```

The gap is 3.2318 − 1.8658 = 1.3660 eV.

Step 2:

```
point 1
DAV:  10    -0.178869360685E+03    0.11910E-06   -0.16736E-06  5056   0.982E-03
   1 F= -.17886936E+03 E0= -.17886936E+03  d E =-.160239E-59
  in kB      -1.41398    -1.21658    -1.90870    -0.16148    -0.02652    -2.70407
  largest force 28.2 meV/Å
point 2
DAV:  11    -0.178875979654E+03   -0.86369E-06   -0.24039E-06  6056   0.790E-03
   1 F= -.17887598E+03 E0= -.17887598E+03  d E =-.757970E-59
  in kB      -2.12383    -1.68592    -2.56793     0.52709     0.00281    -2.76398
  largest force 53.1 meV/Å
point 3
DAV:  10    -0.178878586706E+03   -0.24301E-06   -0.37685E-06  6896   0.202E-02
   1 F= -.17887859E+03 E0= -.17887859E+03  d E =-.311220E-54
  in kB      -2.41993    -1.71167    -2.75554     0.56296     0.13782    -2.68383
  largest force 77.4 meV/Å
point 4
DAV:  11    -0.178881285583E+03   -0.57073E-06   -0.10989E-06  5024   0.129E-02
   1 F= -.17888129E+03 E0= -.17888129E+03  d E =-.251256E-51
  in kB      -1.94674    -1.72800    -2.06851     0.09685     0.18173    -2.83088
  largest force 34.4 meV/Å
point 5
DAV:  11    -0.178881868177E+03   -0.41405E-06   -0.14788E-06  5048   0.131E-02
   1 F= -.17888187E+03 E0= -.17888187E+03  d E =-.374859E-56
  in kB      -2.08065    -1.59904    -2.11010    -0.09474     0.14269    -2.68545
  largest force 29.4 meV/Å
point 6
DAV:   9    -0.178882072156E+03   -0.71320E-06   -0.86797E-07  4824   0.956E-03
   1 F= -.17888207E+03 E0= -.17888207E+03  d E =-.258791E-51
  in kB      -1.62946    -1.60758    -1.58976    -0.18782    -0.03439    -2.83855
  largest force 17.5 meV/Å
point 7
DAV:   7    -0.178882142577E+03   -0.30864E-06   -0.87358E-07  4953   0.123E-02
   1 F= -.17888214E+03 E0= -.17888214E+03  d E =-.128896E-49
  in kB      -1.73935    -1.59213    -1.78530    -0.04938     0.01719    -2.78959
  largest force 3.6 meV/Å
```

The last point's cell, positions and forces are:

```
  volume of cell :      448.19
      direct lattice vectors                 reciprocal lattice vectors
     7.398744346 -0.068303343 -0.002920629     0.135309628  0.015675181  0.017352207
    -0.910836129  7.812934988  0.044705059     0.001204904  0.127765030  0.064368423
    -0.541425715 -3.894242810  7.739826390     0.000044100 -0.000732053  0.128836622

 POSITION                                       TOTAL-FORCE (eV/Angst)
 -----------------------------------------------------------------------------------
      2.09096      0.35885      2.34542        -0.001544     -0.001286      0.000755
      3.85552      3.49154      5.43619         0.001544      0.001286     -0.000755
      5.74712      3.17328      4.78987        -0.001022     -0.000494      0.000807
      4.70200     -1.04384      2.57023        -0.000254     -0.000234     -0.000611
      3.98015      3.12318      7.43899        -0.000145      0.000513      0.000121
      1.96633      0.72721      0.34262         0.000145     -0.000513     -0.000121
      0.85226      1.12213      6.94324        -0.000276      0.000592      0.000083
      5.09422      2.72826      0.83837         0.000276     -0.000592     -0.000083
      1.24449      4.89423      5.21138         0.000254      0.000234      0.000611
      0.19936      0.67711      2.99174         0.001022      0.000494     -0.000807
      2.39347      3.78600      2.16898         0.000604      0.000994      0.000307
      6.49718     -1.44756      5.90835         0.000868      0.001719      0.000363
      3.55301      0.06439      5.61263        -0.000604     -0.000994     -0.000307
     -0.55069      5.29795      1.87326        -0.000868     -0.001719     -0.000363
      4.32332     -2.16509      5.44997        -0.003532     -0.000847      0.000053
      1.62317      6.01548      2.33164         0.003532      0.000847     -0.000053
     -0.45542      3.90647      0.02235        -0.000000      0.000000     -0.000000
      3.24395      3.87232      0.02089        -0.000000      0.000000     -0.000000
 -----------------------------------------------------------------------------------
    total drift:                                0.000000      0.000000      0.000000
```

The levels, in eV, are:

```
on the mesh  k = 0.5000 0.5000 0.0000  highest filled 1.8200  lowest empty 3.2613
on the mesh  k = -0.2500 0.2500 0.5000  highest filled 1.7664  lowest empty 3.1948
```

The gap is 3.1948 − 1.8200 = 1.3748 eV.

Step 3:

```
point 1
DAV:  10    -0.178845133131E+03    0.12981E-06   -0.14183E-06  5040   0.974E-03
   1 F= -.17884513E+03 E0= -.17884513E+03  d E =-.241684E-43
  in kB      -1.39020    -1.37769    -1.74602    -0.14449    -0.01115    -3.47164
  largest force 25.2 meV/Å
point 2
DAV:  10    -0.178845920566E+03   -0.34371E-06   -0.13689E-06  5232   0.153E-02
   1 F= -.17884592E+03 E0= -.17884592E+03  d E =-.114216E-41
  in kB      -1.69955    -1.58214    -1.81151    -0.09358    -0.02872    -3.37381
  largest force 7.6 meV/Å
point 3
DAV:   9    -0.178845999070E+03    0.23849E-06   -0.42458E-06  6952   0.140E-02
   1 F= -.17884600E+03 E0= -.17884600E+03  d E =-.100733E-40
  in kB      -1.67956    -1.54937    -1.74589    -0.04535     0.02467    -3.41655
  largest force 5.1 meV/Å
```

The last point's cell, positions and forces are:

```
  volume of cell :      451.52
      direct lattice vectors                 reciprocal lattice vectors
     7.406700738 -0.050763174 -0.003286963     0.135122652  0.015250353  0.011831953
    -0.891314438  7.834594900  0.080834855     0.000899199  0.127085855  0.063528002
    -0.241495539 -3.871081621  7.747400479     0.000047946 -0.001319519  0.128417734

 POSITION                                       TOTAL-FORCE (eV/Angst)
 -----------------------------------------------------------------------------------
      2.10376      0.33766      2.33998        -0.001477     -0.001068     -0.000006
      4.17013      3.57509      5.48497         0.001477      0.001068      0.000006
      6.07091      3.24197      4.87270        -0.003561     -0.000689     -0.001624
      4.71114     -1.08280      2.55316         0.000166      0.000805      0.000165
      4.26281      3.18890      7.48680        -0.002856     -0.000685     -0.000500
      2.01108      0.72385      0.33814         0.002856      0.000685      0.000500
      1.16047      1.15023      6.95920         0.000584     -0.000902      0.000576
      5.11342      2.76252      0.86574        -0.000584      0.000902     -0.000576
      1.56275      4.99555      5.27179        -0.000166     -0.000805     -0.000165
      0.20298      0.67078      2.95225         0.003561      0.000689      0.001624
      2.39798      3.78117      2.18190        -0.001046      0.001227      0.000628
      6.80586     -1.40218      5.93692        -0.000819     -0.001117      0.000450
      3.87591      0.13158      5.64305         0.001046     -0.001227     -0.000628
     -0.53197      5.31493      1.88803         0.000819      0.001117     -0.000450
      4.63086     -2.10095      5.47017        -0.001259     -0.004820      0.000954
      1.64303      6.01370      2.35478         0.001259      0.004820     -0.000954
     -0.44566      3.91730      0.04042        -0.000000     -0.000000      0.000000
      3.25769      3.89192      0.03877        -0.000000      0.000000      0.000000
 -----------------------------------------------------------------------------------
    total drift:                                0.000000      0.000000      0.000000
```

The levels, in eV, are:

```
on the mesh  k = 0.5000 0.5000 0.0000  highest filled 1.7420  lowest empty 3.2230
on the mesh  k = -0.2500 0.2500 0.5000  highest filled 1.6961  lowest empty 3.1342
```

The gap is 3.1342 − 1.7420 = 1.3922 eV.

Step 4:

```
point 1
DAV:  10    -0.178801178576E+03    0.16237E-06   -0.13506E-06  5040   0.986E-03
   1 F= -.17880118E+03 E0= -.17880118E+03  d E =-.138958E-60
  in kB      -1.57212    -1.40148    -1.49295     0.01811    -0.08511    -3.24407
  largest force 24.7 meV/Å
point 2
DAV:  11    -0.178803086938E+03   -0.28451E-06   -0.16122E-06  5048   0.139E-02
   1 F= -.17880309E+03 E0= -.17880309E+03  d E =-.678101E-52
  in kB      -1.74969    -1.58636    -1.82768    -0.21090    -0.01394    -3.29820
  largest force 9.0 meV/Å
point 3
DAV:  10    -0.178803638198E+03    0.87479E-07   -0.61267E-07  4680   0.967E-03
   1 F= -.17880364E+03 E0= -.17880364E+03  d E =-.194271E-52
  in kB      -1.76029    -1.59528    -1.83678    -0.14261     0.02870    -3.39007
  largest force 8.7 meV/Å
point 4
DAV:  13    -0.178803257615E+03    0.34039E-06   -0.96238E-07  4864   0.103E-02
   1 F= -.17880326E+03 E0= -.17880326E+03  d E =-.712860E-52
  in kB      -2.18204    -1.52447    -2.16027     0.24282     0.21244    -3.67097
  largest force 51.9 meV/Å
point 5
DAV:  12    -0.178804273425E+03   -0.50489E-06   -0.15986E-06  5360   0.901E-03
   1 F= -.17880427E+03 E0= -.17880427E+03  d E =-.550349E-52
  in kB      -1.58381    -1.56923    -1.63478    -0.00868     0.07315    -3.59024
  largest force 11.3 meV/Å
point 6
DAV:   9    -0.178804347495E+03   -0.45678E-07   -0.56226E-07  4432   0.828E-03
   1 F= -.17880435E+03 E0= -.17880435E+03  d E =-.295974E-51
  in kB      -1.70283    -1.60312    -1.79024     0.02741     0.08304    -3.56971
  largest force 10.7 meV/Å
point 7
DAV:  10    -0.178804515615E+03   -0.58011E-07   -0.78961E-07  4800   0.118E-02
   1 F= -.17880452E+03 E0= -.17880452E+03  d E =-.252638E-50
  in kB      -1.92567    -1.59700    -1.97053     0.06618     0.08357    -3.59971
  largest force 18.7 meV/Å
point 8
DAV:  11    -0.178804710302E+03   -0.72298E-07   -0.18552E-06  5352   0.120E-02
   1 F= -.17880471E+03 E0= -.17880471E+03  d E =-.136093E-49
  in kB      -2.03430    -1.57300    -2.09501     0.11192     0.09480    -3.70239
  largest force 25.0 meV/Å
point 9
DAV:   9    -0.178804837271E+03   -0.85252E-06   -0.28550E-06  6072   0.108E-02
   1 F= -.17880484E+03 E0= -.17880484E+03  d E =-.560969E-49
  in kB      -1.76718    -1.54110    -1.77032     0.02345     0.05815    -3.71180
  largest force 5.0 meV/Å
```

The last point's cell, positions and forces are:

```
  volume of cell :      453.75
      direct lattice vectors                 reciprocal lattice vectors
     7.409530552 -0.036101156 -0.003945613     0.135037364  0.014909712  0.006391092
    -0.873026132  7.862568673  0.103662475     0.000649567  0.126425363  0.063079611
     0.060122751 -3.863185609  7.742051353     0.000060122 -0.001685178  0.128323384

 POSITION                                       TOTAL-FORCE (eV/Angst)
 -----------------------------------------------------------------------------------
      2.10145      0.31886      2.34547        -0.004174      0.001767     -0.001682
      4.49518      3.64442      5.49630         0.004174     -0.001767      0.001682
      6.41183      3.29869      4.94227        -0.003101      0.001469     -0.001755
      4.70422     -1.10486      2.52358         0.000097     -0.000151      0.001845
      4.53493      3.23901      7.49695         0.000537      0.000302     -0.002626
      2.06169      0.72427      0.34482        -0.000537     -0.000302      0.002626
      1.46949      1.17079      6.95882        -0.000890     -0.002454      0.001173
      5.12714      2.79249      0.88295         0.000890      0.002454     -0.001173
      1.89241      5.06814      5.31818        -0.000097      0.000151     -0.001845
      0.18479      0.66459      2.89950         0.003101     -0.001469      0.001755
      2.39573      3.78663      2.18708        -0.001742      0.000467      0.000671
      7.12192     -1.37250      5.94605        -0.002834     -0.000011      0.002076
      4.20090      0.17665      5.65469         0.001742     -0.000467     -0.000671
     -0.52529      5.33578      1.89572         0.002834      0.000011     -0.002076
      4.94718     -2.05705      5.47149        -0.004433     -0.002275     -0.000697
      1.64944      6.02033      2.37028         0.004433      0.002275      0.000697
     -0.43651      3.93128      0.05183        -0.000000      0.000000     -0.000000
      3.26825      3.91323      0.04986        -0.000000      0.000000     -0.000000
 -----------------------------------------------------------------------------------
    total drift:                                0.000000      0.000000     -0.000000
```

The levels, in eV, are:

```
on the mesh  k = 0.5000 0.2500 0.0000  highest filled 1.6532  lowest empty 3.1905
on the mesh  k = -0.2500 0.2500 0.5000  highest filled 1.6067  lowest empty 3.0879
```

The gap is 3.0879 − 1.6532 = 1.4347 eV.

Step 5:

```
point 1
DAV:  10    -0.178708185896E+03    0.16177E-06   -0.10910E-06  5040   0.999E-03
   1 F= -.17870819E+03 E0= -.17870819E+03  d E =-.121732E-10
  in kB       0.94022    -2.11885     5.10086    -0.29002     0.36748   -13.36702
  largest force 369.8 meV/Å
point 2
DAV:  12    -0.178758768581E+03    0.16734E-06   -0.18297E-06  5936   0.224E-02
   1 F= -.17875877E+03 E0= -.17875877E+03  d E =-.430407E-51
  in kB      -1.30561    -1.16587    -1.54854     0.20850    -0.35047    -3.83825
  largest force 38.4 meV/Å
point 3
DAV:  11    -0.178760228770E+03   -0.21377E-06   -0.16767E-06  5048   0.161E-02
   1 F= -.17876023E+03 E0= -.17876023E+03  d E =-.400842E-47
  in kB      -1.65708    -1.54534    -2.01581     0.09548     0.16689    -4.05779
  largest force 12.7 meV/Å
point 4
DAV:  10    -0.178760950793E+03    0.15922E-06   -0.46238E-07  4912   0.697E-03
   1 F= -.17876095E+03 E0= -.17876095E+03  d E =-.134815E-46
  in kB      -1.90290    -1.73140    -2.02341     0.07983     0.22933    -4.12736
  largest force 19.6 meV/Å
point 5
DAV:  11    -0.178762770693E+03   -0.88924E-06   -0.15475E-06  5088   0.110E-02
   1 F= -.17876277E+03 E0= -.17876277E+03  d E =-.562557E-48
  in kB      -2.28297    -1.80809    -1.98181    -0.12199     0.15159    -3.90887
  largest force 29.8 meV/Å
point 6
DAV:  12    -0.178762137735E+03   -0.73635E-06   -0.16028E-06  5032   0.176E-02
   1 F= -.17876214E+03 E0= -.17876214E+03  d E =-.273132E-60
  in kB      -3.09352    -1.82508    -2.80204    -0.13964    -0.03808    -2.65975
  largest force 86.7 meV/Å
point 7
DAV:  11    -0.178763572591E+03    0.12096E-06   -0.65706E-06  9779   0.220E-02
   1 F= -.17876357E+03 E0= -.17876357E+03  d E =-.167678E-47
  in kB      -1.64323    -1.60696    -1.55330    -0.07058    -0.04768    -3.56116
  largest force 10.9 meV/Å
point 8
DAV:  11    -0.178763760308E+03   -0.69201E-06   -0.20802E-06  5736   0.113E-02
   1 F= -.17876376E+03 E0= -.17876376E+03  d E =-.243417E-55
  in kB      -1.58219    -1.49593    -1.75125    -0.00081    -0.09518    -2.94071
  largest force 9.5 meV/Å
```

The last point's cell, positions and forces are:

```
  volume of cell :      453.79
      direct lattice vectors                 reciprocal lattice vectors
     7.407785884  0.047058106 -0.004098289     0.134908858  0.013342578  0.000930151
    -0.780306573  7.880020719  0.140273797    -0.000763927  0.125712262  0.062653697
     0.326291773 -3.836034194  7.700835262     0.000085712 -0.002282798  0.128715276

 POSITION                                       TOTAL-FORCE (eV/Angst)
 -----------------------------------------------------------------------------------
      1.99896      0.30625      2.36540         0.002000     -0.000248      0.005165
      4.95481      3.78480      5.47161        -0.002000      0.000248     -0.005165
      6.91177      3.45285      5.07108         0.000952      0.000454      0.000581
      4.61113     -1.06133      2.45973         0.004457      0.001075      0.002300
      4.85205      3.33560      7.46098         0.000359     -0.000095      0.004464
      2.10172      0.75544      0.37603        -0.000359      0.000095     -0.004464
      1.77113      1.24009      6.95515        -0.005362      0.007416     -0.002428
      5.18264      2.85096      0.88186         0.005362     -0.007416      0.002428
      2.34264      5.15238      5.37728        -0.004457     -0.001075     -0.002300
      0.04200      0.63820      2.76593        -0.000952     -0.000454     -0.000581
      2.44285      3.80731      2.20617         0.001996      0.000640     -0.001209
      7.45423     -1.21419      5.89216         0.001796      0.002871      0.003736
      4.51092      0.28374      5.63084        -0.001996     -0.000640      0.001209
     -0.50045      5.30523      1.94485        -0.001796     -0.002871     -0.003736
      5.29129     -1.93618      5.43799        -0.000026      0.002045     -0.003441
      1.66248      6.02723      2.39902         0.000026     -0.002045      0.003441
     -0.39015      3.94001      0.07014         0.000000      0.000000      0.000000
      3.31374      3.96354      0.06809         0.000000      0.000000      0.000000
 -----------------------------------------------------------------------------------
    total drift:                                0.000000     -0.000000      0.000000
```

The levels, in eV, are:

```
on the mesh  k = 0.0000 0.0000 0.0000  highest filled 1.6409  lowest empty 3.1142
on the mesh  k = -0.2500 0.2500 0.5000  highest filled 1.5269  lowest empty 3.0646
```

The gap is 3.0646 − 1.6409 = 1.4237 eV.

The table follows the longest of each kind of bond that the unstrained crystal has, which are the contacts within 1.2 times an atom's nearest distance and under 1 Å longer than the sum of the covalent radii, or else under 1.1 times that sum, counting only a cation's distances to anions. Together, the steps are:

| strain (%) | stress (GPa) | energy (meV/atom) | volume (Å³/atom) | space group | gap on the mesh (eV) | longest Pd–Cl (Å) | longest Pd–S (Å) |
| --- | --- | --- | --- | --- | --- | --- | --- |
| 0.00 | 0.008 | 0.00 | 24.674 | P-1 | 1.349 | 2.366 | 2.206 |
| 4.00 | 0.168 | 0.52 | 24.735 | P-1 | 1.366 | 2.365 | 2.204 |
| 8.03 | 0.279 | 1.92 | 24.900 | P-1 | 1.375 | 2.364 | 2.202 |
| 12.07 | 0.342 | 3.92 | 25.084 | P-1 | 1.392 | 2.363 | 2.202 |
| 16.10 | 0.371 | 6.21 | 25.208 | P-1 | 1.435 | 2.362 | 2.203 |
| 20.15 | 0.294 | 8.49 | 25.211 | P-1 | 1.424 | 2.361 | 2.207 |

In the relaxed steps the other five stresses stay within 0.013 GPa of the unstrained cell's. The first step's rise in stress over its strain is 4.0 GPa, where the elastic tensor, calculated separately, gives 4.3 for a very small one. The work of a step is the mean of stress times volume at its two ends, times its logarithmic strain, summed over the components. Up to step 4 that comes to 6.0 meV per atom, against a rise in energy of 6.2.

The highest stress is 0.37 GPa, at step 4, so the peak lies at a strain between 12.1 and 20.2%. If the curve bends downwards, no step rises by more than the one before it, so the peak is at most 2 × 0.342 − 0.279 = 0.40 GPa. The strength is then 0.37 to 0.40 GPa. At step 5 the bond that has stretched most in proportion, which need not be the longest, is Pd–Cl, from 2.31 Å at rest to 2.32.

### All the loads

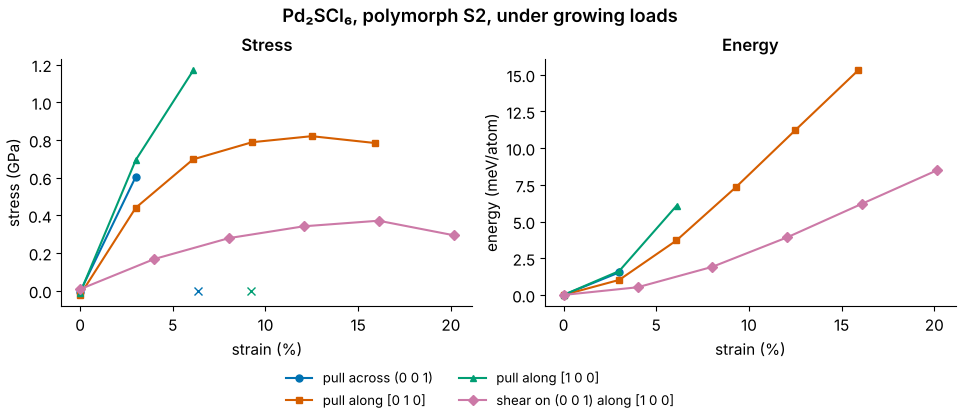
The stress (left) and the energy (right) of polymorph S2 along each load, with the other strains and the atoms relaxed at every step. A curve's peak, which lies near its highest point, is its ideal strength. A curve that ends without a peak gives only a lower bound on its strength. A cross at zero stress marks the strain of a further step, which isn't drawn since its atoms didn't settle.

In the pull across (0 0 1), the atoms were still moving when the last step stopped, with a force of 52 meV/Å. In the pull along [1 0 0], the atoms were still moving when the last step stopped, with a force of 49 meV/Å. By then the volume had changed by -4.4% in that step, so the structure may have been changing into another. These strengths are for a perfect crystal at 0 K, with its symmetry kept, and along these loads alone. The weakest direction may be another, and vibrations and flaws would lower them all. Their ranges come from the steps' size alone, and leave out the k-mesh and the functional's error.

## Vibrations at the zone centre, in DFT: polymorph S2 of Pd2SCl6

### The relaxed cell

Frequencies are curvatures of the energy at its minimum, and a low one moves a lot with a small error in the structure. So the cell and the atoms were relaxed again with the settings that give the forces: r²SCAN+rVV10 in our DFT code, with projector-augmented waves up to 500 eV and a mesh of 4×4×4 k-points through Γ. All the runs here are without spin polarisation or spin–orbit coupling. Our DFT code's steps follow, between which the energy can also shift slightly as the basis follows the cell. The aim was forces under 0.004 eV/Å and stresses under 0.01 GPa.

| Step | Energy above the lowest (meV/atom) | Largest force component (eV/Å) | Pressure (GPa) |
| --- | --- | --- | --- |
| 1 | 0.029 | 0.0219 | 0.023 |
| 2 | 0.018 | 0.0267 | -0.014 |
| 3 | 0.004 | 0.0074 | 0.007 |
| 4 | 0.001 | 0.0034 | -0.001 |
| 5 | 0.000 | 0.0006 | 0.000 |

The volume went from 24.712 to 24.725 Å³ per atom. The total energy at rest is -2375.0347 eV per atom, which compares only with runs of the same build and settings. The space group is P-1 and the point group -1. The gap on this mesh is 1.34 eV. The primitive cell that it returned, averaged over that symmetry, has these vectors, as rows in Å. They fix the Cartesian axes x, y and z of every tensor below:

```
 7.3982  -0.0060  -0.0036
-0.8462   7.7971   0.0115
-1.1944  -3.9296   7.7107
```

| Atom | Fractional coordinates in the primitive cell |
| --- | --- |
| S1 | 0.33996 0.20432 0.30532 |
| S2 | 0.66004 0.79568 0.69468 |
| Cl1 | 0.89940 0.71992 0.62192 |
| Cl2 | 0.67911 0.04636 0.33290 |
| Cl3 | 0.71667 0.87951 0.95487 |
| Cl4 | 0.28333 0.12049 0.04513 |
| Cl5 | 0.24299 0.59356 0.89551 |
| Cl6 | 0.75701 0.40644 0.10449 |
| Cl7 | 0.32089 0.95364 0.66710 |
| Cl8 | 0.10060 0.28008 0.37808 |
| Cl9 | 0.44276 0.62983 0.27813 |
| Cl10 | 0.94651 0.20225 0.75998 |
| Cl11 | 0.55724 0.37017 0.72187 |
| Cl12 | 0.05349 0.79775 0.24002 |
| Pd1 | 0.63036 0.07562 0.70157 |
| Pd2 | 0.36964 0.92438 0.29843 |
| Pd3 | 0.00000 0.50000 0.00000 |
| Pd4 | 0.50000 0.50000 0.00000 |

### Displaced cells and force constants

Each atom that symmetry doesn't relate to an earlier one was moved by 0.015 Å, in as many directions as its site's symmetry needs, and in both senses unless symmetry turns one into the other. That takes 54 cells, where there would be 108 without symmetry. Our DFT code returned these energies in eV (at zero smearing) and forces along x, y and z in eV/Å, with the shifts in Å:

```
at rest; energy -42750.624403
S1 0.00002 -0.00029 -0.00046
S2 -0.00002 0.00029 0.00046
Cl1 -0.00025 0.00009 -0.00017
Cl2 0.00034 0.00006 -0.00031
Cl3 0.00014 -0.00002 0.00013
Cl4 -0.00014 0.00002 -0.00013
Cl5 0.00001 0.00019 0.00043
Cl6 -0.00001 -0.00019 -0.00043
Cl7 -0.00034 -0.00006 0.00031
Cl8 0.00025 -0.00009 0.00017
Cl9 -0.00001 -0.00063 -0.00013
Cl10 -0.00051 -0.00038 0.00025
Cl11 0.00001 0.00063 0.00013
Cl12 0.00051 0.00038 -0.00025
Pd1 0.00059 -0.00046 0.00044
Pd2 -0.00059 0.00046 -0.00044
Pd3 0.00000 0.00000 0.00000
Pd4 0.00000 0.00000 0.00000

S1 moved by 0.01500 -0.00001 -0.00001; energy -42750.622639
S1 -0.23280 0.02263 0.00628
S2 0.00097 0.00010 0.00104
Cl1 -0.00192 -0.00092 -0.00003
Cl2 0.00816 0.00057 -0.00014
Cl3 0.00204 0.00054 -0.00337
Cl4 0.02713 -0.00095 0.01919
Cl5 -0.00014 -0.00027 0.00158
Cl6 -0.00090 0.00007 -0.00029
Cl7 0.00048 0.00031 -0.00401
Cl8 0.16695 -0.00889 -0.02508
Cl9 -0.00350 -0.00593 -0.00084
Cl10 -0.00026 -0.00121 0.00034
Cl11 0.00136 0.00079 -0.00070
Cl12 -0.00272 0.00483 -0.00202
Pd1 0.00004 -0.00135 0.00397
Pd2 0.03510 -0.01101 0.00298
Pd3 0.00131 0.00018 0.00126
Pd4 -0.00129 0.00050 -0.00016

S1 moved by -0.01500 0.00001 0.00001; energy -42750.622567
S1 0.24722 -0.02530 -0.01187
S2 -0.00103 0.00049 -0.00015
Cl1 0.00143 0.00108 -0.00030
Cl2 -0.00741 0.00001 -0.00050
Cl3 -0.00171 -0.00057 0.00356
Cl4 -0.02738 0.00095 -0.01885
Cl5 0.00016 0.00064 -0.00073
Cl6 0.00089 -0.00046 -0.00056
Cl7 -0.00109 -0.00042 0.00455
Cl8 -0.18052 0.01116 0.02966
Cl9 0.00350 0.00460 0.00052
Cl10 -0.00076 0.00044 0.00013
Cl11 -0.00133 0.00048 0.00092
Cl12 0.00368 -0.00403 0.00152
Pd1 0.00111 0.00043 -0.00304
Pd2 -0.03669 0.01125 -0.00381
Pd3 -0.00129 -0.00017 -0.00125
Pd4 0.00124 -0.00056 0.00021

S1 moved by -0.00162 0.01491 0.00002; energy -42750.622958
S1 0.04872 -0.18617 0.00540
S2 -0.00029 0.00165 0.00025
Cl1 0.00018 -0.00006 -0.00059
Cl2 -0.01274 -0.00034 -0.00129
Cl3 -0.00057 -0.00066 0.00183
Cl4 -0.00263 0.02081 -0.02678
Cl5 -0.00033 0.00105 -0.00031
Cl6 -0.00006 -0.00075 -0.00004
Cl7 -0.00179 -0.00203 0.00368
Cl8 -0.03615 0.02373 0.00961
Cl9 -0.00902 0.02009 -0.00230
Cl10 -0.00018 -0.00108 -0.00096
Cl11 0.00001 0.00086 -0.00133
Cl12 0.00666 0.00597 0.00041
Pd1 0.00006 -0.00046 -0.00206
Pd2 0.00984 0.11516 0.01108
Pd3 -0.00088 0.00160 0.00181
Pd4 -0.00083 0.00065 0.00159

S1 moved by 0.00162 -0.01491 -0.00002; energy -42750.622905
S1 -0.05039 0.19784 -0.00585
S2 0.00031 -0.00109 0.00069
Cl1 -0.00071 0.00022 0.00025
Cl2 0.01405 0.00034 0.00068
Cl3 0.00084 0.00064 -0.00160
Cl4 0.00232 -0.02118 0.02674
Cl5 0.00035 -0.00066 0.00119
Cl6 0.00004 0.00039 -0.00083
Cl7 0.00119 0.00195 -0.00329
Cl8 0.03595 -0.02437 -0.00919
Cl9 0.00929 -0.02158 0.00201
Cl10 -0.00086 0.00034 0.00149
Cl11 -0.00001 0.00040 0.00165
Cl12 -0.00582 -0.00538 -0.00092
Pd1 0.00112 -0.00043 0.00298
Pd2 -0.00942 -0.12506 -0.01247
Pd3 0.00088 -0.00167 -0.00189
Pd4 0.00087 -0.00070 -0.00164

S1 moved by -0.00205 -0.00675 0.01324; energy -42750.622839
S1 0.03072 0.08777 -0.18429
S2 0.00050 -0.00045 0.00440
Cl1 -0.00034 0.00065 -0.00004
Cl2 0.00335 0.00171 0.00060
Cl3 -0.00004 0.00049 -0.00351
Cl4 0.01830 -0.02469 0.14234
Cl5 0.00059 -0.00013 0.00190
Cl6 0.00135 -0.00005 -0.00141
Cl7 -0.00194 0.00051 0.00257
Cl8 -0.04282 -0.00707 0.02578
Cl9 0.00297 -0.00309 -0.00486
Cl10 -0.00164 0.00041 0.00056
Cl11 0.00076 0.00170 0.00160
Cl12 -0.00193 -0.00183 0.00139
Pd1 0.00049 -0.00192 0.00197
Pd2 -0.00929 -0.04882 0.01285
Pd3 0.00081 -0.00159 -0.00135
Pd4 -0.00184 -0.00361 -0.00049

S1 moved by 0.00205 0.00675 -0.01324; energy -42750.622786
S1 -0.02916 -0.08934 0.19688
S2 -0.00046 0.00101 -0.00353
Cl1 -0.00021 -0.00049 -0.00029
Cl2 -0.00270 -0.00159 -0.00119
Cl3 0.00030 -0.00052 0.00381
Cl4 -0.01925 0.02668 -0.15570
Cl5 -0.00058 0.00057 -0.00102
Cl6 -0.00139 -0.00034 0.00056
Cl7 0.00129 -0.00062 -0.00190
Cl8 0.04233 0.00715 -0.02558
Cl9 -0.00289 0.00172 0.00449
Cl10 0.00063 -0.00121 -0.00005
Cl11 -0.00072 -0.00044 -0.00124
Cl12 0.00293 0.00259 -0.00194
Pd1 0.00068 0.00100 -0.00110
Pd2 0.00815 0.04872 -0.01413
Pd3 -0.00082 0.00157 0.00139
Pd4 0.00186 0.00354 0.00056

Cl1 moved by 0.01500 -0.00001 -0.00001; energy -42750.622981
S1 -0.00168 -0.00003 -0.00066
S2 0.16683 -0.01578 -0.02752
Cl1 -0.18708 0.02572 0.05153
Cl2 0.00062 -0.00008 -0.00226
Cl3 0.00048 0.00198 -0.01999
Cl4 -0.00075 -0.00053 0.00101
Cl5 0.00146 -0.00062 0.00086
Cl6 0.00006 0.00000 -0.00081
Cl7 0.00733 -0.00385 -0.00065
Cl8 0.00172 0.00078 0.00023
Cl9 0.00033 -0.00071 0.00042
Cl10 -0.00184 0.00094 0.00090
Cl11 -0.00055 -0.00343 0.00042
Cl12 0.00098 0.00080 -0.00077
Pd1 0.01369 -0.00587 -0.00060
Pd2 -0.00068 0.00036 -0.00182
Pd3 -0.00049 0.00039 -0.00067
Pd4 -0.00042 -0.00004 0.00037

Cl1 moved by -0.01500 0.00001 0.00001; energy -42750.622919
S1 0.00167 -0.00057 -0.00027
S2 -0.18063 0.01912 0.03308
Cl1 0.20037 -0.02829 -0.05679
Cl2 0.00005 0.00019 0.00168
Cl3 -0.00017 -0.00203 0.02043
Cl4 0.00049 0.00057 -0.00126
Cl5 -0.00140 0.00098 0.00002
Cl6 -0.00009 -0.00038 -0.00003
Cl7 -0.00808 0.00385 0.00125
Cl8 -0.00118 -0.00094 0.00011
Cl9 -0.00037 -0.00057 -0.00068
Cl10 0.00089 -0.00176 -0.00042
Cl11 0.00050 0.00484 -0.00017
Cl12 0.00004 -0.00002 0.00025
Pd1 -0.01252 0.00476 0.00152
Pd2 -0.00050 0.00057 0.00097
Pd3 0.00052 -0.00038 0.00069
Pd4 0.00040 0.00006 -0.00039

Cl1 moved by -0.00162 0.01491 0.00002; energy -42750.624137
S1 -0.00080 -0.00057 -0.00007
S2 -0.02868 0.02491 0.00598
Cl1 0.04760 -0.03051 -0.01522
Cl2 0.00036 -0.00007 0.00011
Cl3 0.00164 -0.00342 0.00457
Cl4 0.00000 0.00026 -0.00028
Cl5 -0.00078 0.00059 0.00002
Cl6 -0.00009 -0.00035 -0.00036
Cl7 -0.00064 0.00130 0.00079
Cl8 0.00095 0.00003 0.00014
Cl9 -0.00028 -0.00071 -0.00019
Cl10 -0.00065 0.00430 0.00425
Cl11 0.00217 0.00455 -0.00075
Cl12 0.00042 0.00070 0.00022
Pd1 -0.02228 -0.00137 0.00218
Pd2 -0.00021 0.00071 -0.00025
Pd3 0.00105 -0.00002 -0.00108
Pd4 0.00022 -0.00034 -0.00005

Cl1 moved by 0.00162 -0.01491 -0.00002; energy -42750.624134
S1 0.00082 -0.00001 -0.00083
S2 0.02865 -0.02481 -0.00494
Cl1 -0.04788 0.03074 0.01467
Cl2 0.00033 0.00018 -0.00075
Cl3 -0.00130 0.00340 -0.00446
Cl4 -0.00028 -0.00023 0.00003
Cl5 0.00083 -0.00022 0.00086
Cl6 0.00006 -0.00003 -0.00051
Cl7 -0.00004 -0.00147 -0.00017
Cl8 -0.00044 -0.00020 0.00018
Cl9 0.00026 -0.00056 -0.00007
Cl10 -0.00040 -0.00471 -0.00353
Cl11 -0.00218 -0.00331 0.00104
Cl12 0.00060 0.00007 -0.00071
Pd1 0.02319 0.00059 -0.00127
Pd2 -0.00097 0.00020 -0.00063
Pd3 -0.00103 0.00003 0.00104
Pd4 -0.00022 0.00034 0.00004

Cl1 moved by -0.00205 -0.00675 0.01324; energy -42750.624066
S1 0.00079 -0.00057 -0.00063
S2 -0.04360 -0.00183 0.02837
Cl1 0.06228 0.00071 -0.04069
Cl2 0.00000 0.00013 0.00203
Cl3 -0.02145 0.00137 0.01117
Cl4 -0.00003 0.00026 0.00012
Cl5 0.00035 0.00001 0.00089
Cl6 -0.00009 -0.00002 0.00012
Cl7 -0.00179 -0.00028 0.00019
Cl8 -0.00026 -0.00030 0.00001
Cl9 0.00077 -0.00079 0.00013
Cl10 -0.00096 -0.00164 -0.00123
Cl11 -0.00082 0.00075 0.00065
Cl12 0.00010 0.00002 -0.00019
Pd1 0.00511 0.00107 -0.00136
Pd2 -0.00040 0.00074 -0.00044
Pd3 -0.00057 0.00022 0.00090
Pd4 0.00057 0.00012 -0.00005

Cl1 moved by 0.00205 0.00675 -0.01324; energy -42750.624071
S1 -0.00080 -0.00001 -0.00028
S2 0.04303 0.00282 -0.02765
Cl1 -0.06182 -0.00091 0.04020
Cl2 0.00068 -0.00002 -0.00267
Cl3 0.02111 -0.00129 -0.01050
Cl4 -0.00024 -0.00022 -0.00036
Cl5 -0.00032 0.00036 -0.00002
Cl6 0.00006 -0.00036 -0.00102
Cl7 0.00115 0.00011 0.00043
Cl8 0.00080 0.00015 0.00032
Cl9 -0.00082 -0.00048 -0.00042
Cl10 -0.00005 0.00086 0.00173
Cl11 0.00080 0.00047 -0.00037
Cl12 0.00094 0.00076 -0.00034
Pd1 -0.00376 -0.00203 0.00224
Pd2 -0.00077 0.00017 -0.00044
Pd3 0.00055 -0.00024 -0.00089
Pd4 -0.00055 -0.00012 0.00006

Cl2 moved by 0.01500 -0.00001 -0.00001; energy -42750.623335
S1 0.00763 -0.01259 -0.00225
S2 0.00075 -0.00113 -0.00203
Cl1 0.00003 0.00013 -0.00048
Cl2 -0.14142 -0.03879 -0.01397
Cl3 -0.00078 0.00108 0.00310
Cl4 0.00081 -0.00073 0.00244
Cl5 0.00013 0.00007 0.00062
Cl6 -0.00005 -0.00022 -0.00015
Cl7 0.00018 0.00084 -0.00071
Cl8 0.00802 0.00048 -0.00005
Cl9 -0.00268 0.00236 -0.00062
Cl10 -0.00054 0.00027 0.00294
Cl11 0.00093 0.00014 -0.00175
Cl12 0.01165 0.00451 0.00005
Pd1 0.00008 0.00192 -0.00263
Pd2 0.11439 0.04080 0.01495
Pd3 0.00101 0.00013 -0.00035
Pd4 -0.00013 0.00073 0.00087

Cl2 moved by -0.01500 0.00001 0.00001; energy -42750.623284
S1 -0.00793 0.01267 0.00137
S2 -0.00081 0.00169 0.00283
Cl1 -0.00054 0.00004 0.00016
Cl2 0.15023 0.04210 0.01438
Cl3 0.00112 -0.00112 -0.00266
Cl4 -0.00110 0.00079 -0.00272
Cl5 -0.00010 0.00031 0.00023
Cl6 0.00002 -0.00017 -0.00072
Cl7 -0.00088 -0.00096 0.00135
Cl8 -0.00740 -0.00059 0.00036
Cl9 0.00282 -0.00368 0.00037
Cl10 -0.00050 -0.00105 -0.00247
Cl11 -0.00091 0.00114 0.00202
Cl12 -0.01087 -0.00402 -0.00077
Pd1 0.00113 -0.00283 0.00356
Pd2 -0.12339 -0.04347 -0.01683
Pd3 -0.00103 -0.00011 0.00040
Pd4 0.00015 -0.00074 -0.00088

Cl2 moved by -0.00162 0.01491 0.00002; energy -42750.624181
S1 -0.00040 0.00083 0.00152
S2 0.00025 -0.00151 0.00043
Cl1 -0.00043 -0.00006 -0.00013
Cl2 -0.02399 -0.03231 -0.00454
Cl3 0.00057 0.00265 -0.00210
Cl4 -0.00065 -0.00009 -0.00072
Cl5 0.00011 0.00043 0.00047
Cl6 0.00030 0.00013 -0.00086
Cl7 0.00050 0.00055 -0.00075
Cl8 -0.00451 0.00080 -0.00012
Cl9 0.00672 0.00561 0.00158
Cl10 -0.00125 -0.00100 -0.00106
Cl11 -0.00036 0.00048 0.00105
Cl12 0.00305 -0.00195 -0.00037
Pd1 0.00106 0.00027 0.00028
Pd2 0.02001 0.02592 0.00550
Pd3 -0.00124 -0.00051 0.00037
Pd4 0.00025 -0.00025 -0.00054

Cl2 moved by 0.00162 -0.01491 -0.00002; energy -42750.624180
S1 0.00072 -0.00127 -0.00236
S2 -0.00030 0.00208 0.00050
Cl1 -0.00009 0.00023 -0.00019
Cl2 0.02500 0.03265 0.00391
Cl3 -0.00025 -0.00269 0.00234
Cl4 0.00035 0.00011 0.00044
Cl5 -0.00009 -0.00006 0.00040
Cl6 -0.00031 -0.00049 0.00000
Cl7 -0.00117 -0.00067 0.00135
Cl8 0.00481 -0.00102 0.00047
Cl9 -0.00702 -0.00720 -0.00192
Cl10 0.00022 0.00024 0.00156
Cl11 0.00038 0.00077 -0.00078
Cl12 -0.00204 0.00278 -0.00015
Pd1 0.00010 -0.00116 0.00061
Pd2 -0.02129 -0.02503 -0.00636
Pd3 0.00124 0.00052 -0.00038
Pd4 -0.00025 0.00023 0.00054

Cl2 moved by -0.00205 -0.00675 0.01324; energy -42750.624161
S1 -0.00098 0.00069 -0.00054
S2 -0.00403 0.00402 0.00390
Cl1 -0.00193 0.00033 0.00202
Cl2 0.02576 0.01715 -0.02329
Cl3 0.00379 -0.00381 0.00686
Cl4 0.00053 -0.00052 -0.00051
Cl5 -0.00008 0.00033 0.00036
Cl6 -0.00012 -0.00019 -0.00020
Cl7 -0.00175 -0.00153 0.00197
Cl8 0.00011 -0.00027 0.00026
Cl9 -0.00213 -0.00388 -0.00051
Cl10 0.00244 0.00044 0.00538
Cl11 -0.00202 0.00174 0.00462
Cl12 0.00091 0.00200 -0.00491
Pd1 0.00099 -0.00532 0.00146
Pd2 -0.02165 -0.01125 0.00400
Pd3 0.00042 -0.00056 -0.00014
Pd4 -0.00025 0.00065 -0.00072

Cl2 moved by 0.00205 0.00675 -0.01324; energy -42750.624170
S1 0.00108 -0.00134 -0.00043
S2 0.00406 -0.00348 -0.00308
Cl1 0.00150 -0.00016 -0.00243
Cl2 -0.02545 -0.01709 0.02298
Cl3 -0.00354 0.00380 -0.00693
Cl4 -0.00085 0.00056 0.00028
Cl5 0.00011 0.00005 0.00050
Cl6 0.00010 -0.00017 -0.00067
Cl7 0.00102 0.00141 -0.00133
Cl8 0.00043 0.00009 0.00007
Cl9 0.00206 0.00262 0.00020
Cl10 -0.00334 -0.00117 -0.00469
Cl11 0.00196 -0.00039 -0.00421
Cl12 0.00009 -0.00120 0.00435
Pd1 0.00010 0.00422 -0.00046
Pd2 0.02082 0.01232 -0.00500
Pd3 -0.00039 0.00056 0.00013
Pd4 0.00023 -0.00063 0.00069

Cl3 moved by 0.01500 -0.00001 -0.00001; energy -42750.624178
S1 0.00191 -0.00079 -0.00061
S2 0.02725 0.00071 0.02652
Cl1 0.00012 0.00163 -0.02360
Cl2 -0.00072 0.00036 0.00389
Cl3 -0.03006 0.00269 -0.00793
Cl4 0.00075 -0.00015 0.00007
Cl5 0.00186 0.00117 0.00026
Cl6 -0.00015 -0.00026 -0.00090
Cl7 0.00060 -0.00045 0.00102
Cl8 -0.00038 -0.00001 0.00023
Cl9 -0.00018 -0.00087 0.00089
Cl10 -0.00031 -0.00037 0.00042
Cl11 -0.00032 0.00150 0.00138
Cl12 0.00063 -0.00043 0.00109
Pd1 -0.00243 -0.00659 -0.00103
Pd2 0.00089 0.00135 -0.00133
Pd3 -0.00003 -0.00069 0.00015
Pd4 0.00058 0.00119 -0.00051

Cl3 moved by -0.01500 0.00001 0.00001; energy -42750.624173
S1 -0.00184 0.00022 -0.00030
S2 -0.02727 -0.00015 -0.02475
Cl1 -0.00052 -0.00146 0.02295
Cl2 0.00119 -0.00025 -0.00442
Cl3 0.03048 -0.00259 0.00747
Cl4 -0.00106 0.00022 -0.00030
Cl5 -0.00190 -0.00084 0.00060
Cl6 0.00012 -0.00012 0.00004
Cl7 -0.00131 0.00034 -0.00044
Cl8 0.00086 -0.00016 0.00010
Cl9 0.00016 -0.00041 -0.00115
Cl10 -0.00072 -0.00038 0.00007
Cl11 0.00034 -0.00025 -0.00112
Cl12 0.00038 0.00120 -0.00158
Pd1 0.00370 0.00556 0.00198
Pd2 -0.00207 -0.00042 0.00049
Pd3 0.00003 0.00068 -0.00016
Pd4 -0.00055 -0.00120 0.00052

Cl3 moved by -0.00162 0.01491 0.00002; energy -42750.624083
S1 0.00037 -0.00084 -0.00009
S2 -0.00379 0.02089 -0.02035
Cl1 0.00160 -0.00325 0.00259
Cl2 0.00149 0.00283 -0.00336
Cl3 0.00612 -0.04215 0.03644
Cl4 -0.00042 0.00050 -0.00068
Cl5 0.00165 0.00068 0.00038
Cl6 -0.00060 0.00268 -0.00011
Cl7 -0.00122 -0.00021 -0.00060
Cl8 -0.00023 0.00009 0.00044
Cl9 -0.00005 -0.00070 0.00006
Cl10 0.00119 -0.00025 -0.00047
Cl11 0.00058 0.00353 0.00566
Cl12 -0.00028 0.00131 -0.00155
Pd1 -0.00598 0.01141 -0.01714
Pd2 -0.00085 0.00047 -0.00064
Pd3 -0.00043 0.00029 0.00061
Pd4 0.00084 0.00271 -0.00120

Cl3 moved by 0.00162 -0.01491 -0.00002; energy -42750.624083
S1 -0.00031 0.00024 -0.00082
S2 0.00391 -0.02078 0.02150
Cl1 -0.00226 0.00347 -0.00282
Cl2 -0.00091 -0.00269 0.00289
Cl3 -0.00561 0.04245 -0.03644
Cl4 0.00013 -0.00046 0.00043
Cl5 -0.00167 -0.00031 0.00047
Cl6 0.00056 -0.00294 -0.00070
Cl7 0.00049 0.00007 0.00119
Cl8 0.00072 -0.00026 -0.00011
Cl9 0.00002 -0.00057 -0.00031
Cl10 -0.00216 -0.00047 0.00094
Cl11 -0.00057 -0.00250 -0.00552
Cl12 0.00132 -0.00057 0.00109
Pd1 0.00706 -0.01210 0.01779
Pd2 -0.00032 0.00047 -0.00023
Pd3 0.00045 -0.00030 -0.00060
Pd4 -0.00086 -0.00274 0.00125

Cl3 moved by -0.00205 -0.00675 0.01324; energy -42750.623089
S1 -0.00365 0.00127 -0.00412
S2 0.01328 -0.03040 0.13881
Cl1 -0.01877 0.00336 0.01174
Cl2 0.00260 -0.00303 0.00677
Cl3 -0.00378 0.04940 -0.17145
Cl4 0.00000 -0.00065 0.00308
Cl5 -0.00165 -0.00031 0.00100
Cl6 0.00000 -0.00038 -0.00067
Cl7 0.00211 -0.00020 0.00040
Cl8 0.00163 -0.00020 0.00041
Cl9 -0.00036 -0.00076 0.00035
Cl10 -0.00206 -0.00010 -0.00014
Cl11 0.00073 -0.00124 -0.00374
Cl12 0.00350 -0.00111 0.00218
Pd1 0.00674 -0.01567 0.01577
Pd2 -0.00096 -0.00061 -0.00097
Pd3 -0.00021 0.00072 -0.00030
Pd4 0.00086 -0.00009 0.00086

Cl3 moved by 0.00205 0.00675 -0.01324; energy -42750.623016
S1 0.00348 -0.00180 0.00320
S2 -0.01381 0.03297 -0.15148
Cl1 0.01878 -0.00324 -0.01270
Cl2 -0.00176 0.00300 -0.00736
Cl3 0.00404 -0.05171 0.18635
Cl4 -0.00025 0.00067 -0.00335
Cl5 0.00167 0.00069 -0.00014
Cl6 -0.00001 -0.00005 -0.00018
Cl7 -0.00287 0.00006 0.00022
Cl8 -0.00104 0.00005 -0.00008
Cl9 0.00033 -0.00050 -0.00068
Cl10 0.00113 -0.00066 0.00065
Cl11 -0.00073 0.00269 0.00404
Cl12 -0.00234 0.00186 -0.00260
Pd1 -0.00572 0.01508 -0.01544
Pd2 -0.00023 0.00143 0.00014
Pd3 0.00021 -0.00070 0.00027
Pd4 -0.00088 0.00015 -0.00087

Cl5 moved by 0.01500 -0.00001 -0.00001; energy -42750.623193
S1 -0.00013 -0.00065 0.00000
S2 -0.00090 0.00014 0.00180
Cl1 0.00115 -0.00056 0.00008
Cl2 0.00045 0.00017 -0.00035
Cl3 0.00205 0.00189 -0.00051
Cl4 -0.00027 -0.00059 -0.00045
Cl5 -0.16145 0.00056 0.00639
Cl6 0.01394 0.00007 -0.00064
Cl7 -0.00038 0.00024 0.00034
Cl8 0.00033 -0.00015 0.00006
Cl9 -0.00278 -0.00092 0.00232
Cl10 0.00010 0.00499 0.00371
Cl11 0.00869 -0.00319 -0.00435
Cl12 0.00182 -0.00033 -0.00476
Pd1 0.00125 -0.00079 0.00006
Pd2 -0.00303 0.00138 0.00058
Pd3 0.06790 0.03422 -0.02287
Pd4 0.07127 -0.03651 0.01858

Cl5 moved by -0.01500 0.00001 0.00001; energy -42750.623193
S1 0.00017 0.00008 -0.00091
S2 0.00089 0.00044 -0.00088
Cl1 -0.00170 0.00076 -0.00045
Cl2 0.00023 -0.00005 -0.00028
Cl3 -0.00171 -0.00186 0.00076
Cl4 0.00000 0.00061 0.00019
Cl5 0.16123 0.00616 -0.00949
Cl6 -0.01396 -0.00114 0.00027
Cl7 -0.00031 -0.00036 0.00029
Cl8 0.00018 -0.00002 0.00028
Cl9 0.00261 -0.00026 -0.00257
Cl10 -0.00104 -0.00585 -0.00330
Cl11 -0.00839 0.00429 0.00447
Cl12 -0.00078 0.00114 0.00437
Pd1 -0.00007 -0.00013 0.00082
Pd2 0.00181 -0.00049 -0.00148
Pd3 -0.07214 -0.03706 0.02489
Pd4 -0.06700 0.03375 -0.01698

Cl5 moved by -0.00162 0.01491 0.00002; energy -42750.623760
S1 -0.00042 0.00056 -0.00058
S2 0.00036 -0.00025 0.00024
Cl1 -0.00122 0.00048 -0.00035
Cl2 0.00022 0.00028 -0.00005
Cl3 0.00094 0.00039 0.00009
Cl4 -0.00020 0.00294 0.00118
Cl5 0.01409 -0.08464 0.03438
Cl6 -0.00088 -0.00396 -0.00413
Cl7 -0.00036 0.00023 0.00045
Cl8 0.00043 -0.00022 0.00033
Cl9 0.00021 -0.00083 -0.00347
Cl10 0.00566 0.00608 0.00309
Cl11 -0.00434 0.00006 0.00429
Cl12 -0.00387 -0.00210 0.00152
Pd1 0.00008 0.00033 0.00009
Pd2 -0.00027 -0.00004 -0.00113
Pd3 0.02376 0.03945 -0.01339
Pd4 -0.03418 0.04121 -0.02257

Cl5 moved by 0.00162 -0.01491 -0.00002; energy -42750.623749
S1 0.00044 -0.00112 -0.00037
S2 -0.00036 0.00081 0.00068
Cl1 0.00068 -0.00029 0.00001
Cl2 0.00048 -0.00016 -0.00058
Cl3 -0.00064 -0.00042 0.00015
Cl4 -0.00009 -0.00279 -0.00135
Cl5 -0.01509 0.08616 -0.03527
Cl6 0.00094 0.00370 0.00328
Cl7 -0.00033 -0.00033 0.00018
Cl8 0.00007 0.00005 0.00001
Cl9 -0.00020 -0.00045 0.00318
Cl10 -0.00692 -0.00699 -0.00268
Cl11 0.00440 0.00125 -0.00409
Cl12 0.00496 0.00285 -0.00202
Pd1 0.00112 -0.00126 0.00079
Pd2 -0.00092 0.00094 0.00021
Pd3 -0.02449 -0.03981 0.01396
Pd4 0.03597 -0.04212 0.02391

Cl5 moved by -0.00205 -0.00675 0.01324; energy -42750.623578
S1 0.00124 -0.00115 0.00085
S2 0.00011 0.00090 -0.00048
Cl1 0.00027 -0.00029 0.00021
Cl2 0.00055 -0.00001 -0.00044
Cl3 -0.00071 -0.00060 0.00078
Cl4 -0.00050 -0.00096 -0.00084
Cl5 0.03128 0.07242 -0.08381
Cl6 -0.00265 -0.00188 -0.00430
Cl7 -0.00007 -0.00058 0.00032
Cl8 -0.00018 0.00000 0.00063
Cl9 0.00565 -0.00541 0.00691
Cl10 0.00247 -0.00117 -0.00360
Cl11 -0.00573 0.00501 -0.00329
Cl12 -0.00459 0.00020 0.00455
Pd1 -0.00037 -0.00041 0.00099
Pd2 0.00091 0.00560 0.00502
Pd3 -0.04529 -0.04078 0.03876
Pd4 0.01761 -0.03091 0.03774

Cl5 moved by 0.00205 0.00675 -0.01324; energy -42750.623583
S1 -0.00124 0.00060 -0.00175
S2 -0.00013 -0.00036 0.00138
Cl1 -0.00081 0.00048 -0.00055
Cl2 0.00013 0.00013 -0.00018
Cl3 0.00100 0.00057 -0.00053
Cl4 0.00023 0.00097 0.00059
Cl5 -0.02941 -0.06952 0.08297
Cl6 0.00253 0.00153 0.00333
Cl7 -0.00060 0.00049 0.00028
Cl8 0.00070 -0.00020 -0.00033
Cl9 -0.00545 0.00398 -0.00690
Cl10 -0.00338 0.00043 0.00406
Cl11 0.00574 -0.00378 0.00349
Cl12 0.00538 0.00058 -0.00488
Pd1 0.00154 -0.00047 -0.00009
Pd2 -0.00204 -0.00458 -0.00577
Pd3 0.04275 0.03901 -0.03780
Pd4 -0.01694 0.03013 -0.03732

Cl9 moved by 0.01500 -0.00001 -0.00001; energy -42750.623887
S1 -0.00340 -0.00984 -0.00257
S2 0.00133 0.00045 0.00158
Cl1 0.00011 -0.00015 0.00068
Cl2 -0.00237 0.00670 0.00026
Cl3 -0.00004 -0.00007 -0.00033
Cl4 -0.00047 0.00058 0.00092
Cl5 -0.00268 0.00012 0.00626
Cl6 0.00866 -0.00372 -0.00751
Cl7 0.00056 -0.00032 -0.00191
Cl8 -0.00027 0.00201 0.00025
Cl9 -0.06869 0.03162 0.03591
Cl10 -0.00016 -0.00037 0.00013
Cl11 -0.00244 0.00059 -0.00692
Cl12 0.00737 -0.00646 -0.00016
Pd1 0.00009 -0.00029 0.00021
Pd2 0.02803 -0.01832 0.00143
Pd3 0.00054 0.00041 0.00121
Pd4 0.03382 -0.00294 -0.02947

Cl9 moved by -0.01500 0.00001 0.00001; energy -42750.623887
S1 0.00360 0.00936 0.00166
S2 -0.00137 0.00013 -0.00066
Cl1 -0.00058 0.00031 -0.00099
Cl2 0.00312 -0.00651 -0.00088
Cl3 0.00030 0.00004 0.00058
Cl4 0.00019 -0.00050 -0.00119
Cl5 0.00270 0.00031 -0.00538
Cl6 -0.00841 0.00320 0.00637
Cl7 -0.00127 0.00022 0.00260
Cl8 0.00076 -0.00225 0.00008
Cl9 0.06875 -0.03351 -0.03508
Cl10 -0.00086 -0.00039 0.00036
Cl11 0.00241 0.00069 0.00707
Cl12 -0.00665 0.00753 -0.00035
Pd1 0.00108 -0.00063 0.00065
Pd2 -0.02961 0.01966 -0.00220
Pd3 -0.00059 -0.00042 -0.00127
Pd4 -0.03357 0.00276 0.02864

Cl9 moved by -0.00162 0.01491 0.00002; energy -42750.623481
S1 -0.00499 0.02134 0.00661
S2 -0.00001 0.00051 0.00166
Cl1 -0.00036 0.00003 -0.00048
Cl2 0.00369 0.00617 -0.00013
Cl3 -0.00006 -0.00010 -0.00006
Cl4 0.00078 0.00296 -0.00073
Cl5 -0.00003 -0.00005 -0.00565
Cl6 -0.00461 -0.00077 0.00417
Cl7 -0.00095 -0.00022 0.00158
Cl8 -0.00385 0.00320 0.00147
Cl9 0.04113 -0.11979 -0.00297
Cl10 -0.00071 -0.00050 0.00014
Cl11 0.00023 -0.00609 0.00112
Cl12 -0.00372 0.00003 -0.00172
Pd1 0.00154 -0.00035 0.00049
Pd2 -0.01883 0.07436 -0.00209
Pd3 0.00030 -0.00012 -0.00058
Pd4 -0.00954 0.01938 -0.00283

Cl9 moved by 0.00162 -0.01491 -0.00002; energy -42750.623534
S1 0.00469 -0.02124 -0.00744
S2 -0.00003 0.00006 -0.00081
Cl1 -0.00014 0.00014 0.00015
Cl2 -0.00292 -0.00588 -0.00048
Cl3 0.00035 0.00007 0.00030
Cl4 -0.00104 -0.00316 0.00047
Cl5 0.00004 0.00037 0.00648
Cl6 0.00467 0.00047 -0.00505
Cl7 0.00025 0.00012 -0.00096
Cl8 0.00425 -0.00330 -0.00110
Cl9 -0.03842 0.11189 0.00204
Cl10 -0.00031 -0.00026 0.00037
Cl11 -0.00016 0.00734 -0.00095
Cl12 0.00466 0.00066 0.00119
Pd1 -0.00037 -0.00055 0.00042
Pd2 0.01559 -0.06752 0.00144
Pd3 -0.00030 0.00006 0.00055
Pd4 0.00920 -0.01928 0.00337

Cl9 moved by -0.00205 -0.00675 0.01324; energy -42750.623463
S1 0.00221 -0.01006 -0.00894
S2 -0.00102 -0.00127 0.00027
Cl1 0.00023 0.00015 0.00018
Cl2 -0.00109 -0.00239 -0.00014
Cl3 0.00120 0.00030 0.00113
Cl4 0.00062 0.00362 -0.00118
Cl5 0.00266 -0.00238 0.00780
Cl6 -0.00336 0.00402 -0.00345
Cl7 -0.00193 0.00073 0.00468
Cl8 0.00242 -0.00270 -0.00027
Cl9 0.02488 0.04676 -0.11330
Cl10 -0.00054 -0.00033 0.00018
Cl11 -0.00569 0.00384 0.01099
Cl12 0.00135 0.00115 -0.00024
Pd1 -0.00003 0.00037 0.00241
Pd2 0.00183 -0.02542 0.01220
Pd3 0.00286 -0.00047 0.00150
Pd4 -0.02659 -0.01590 0.08620

Cl9 moved by 0.00205 0.00675 -0.01324; energy -42750.623427
S1 -0.00225 0.00958 0.00819
S2 0.00092 0.00180 0.00061
Cl1 -0.00071 0.00002 -0.00050
Cl2 0.00175 0.00249 -0.00046
Cl3 -0.00086 -0.00032 -0.00078
Cl4 -0.00090 -0.00359 0.00092
Cl5 -0.00269 0.00285 -0.00723
Cl6 0.00339 -0.00444 0.00277
Cl7 0.00119 -0.00077 -0.00396
Cl8 -0.00196 0.00256 0.00061
Cl9 -0.02729 -0.04861 0.11951
Cl10 -0.00048 -0.00043 0.00033
Cl11 0.00593 -0.00273 -0.01114
Cl12 -0.00030 -0.00042 -0.00025
Pd1 0.00122 -0.00124 -0.00156
Pd2 -0.00294 0.02650 -0.01306
Pd3 -0.00290 0.00045 -0.00150
Pd4 0.02888 0.01630 -0.09248

Cl10 moved by 0.01500 -0.00001 -0.00001; energy -42750.623367
S1 0.00026 0.00008 -0.00153
S2 -0.00309 0.00608 0.00026
Cl1 -0.00163 -0.00020 -0.00103
Cl2 0.00034 -0.00069 0.00259
Cl3 0.00033 0.00169 -0.00079
Cl4 -0.00002 -0.00078 0.00283
Cl5 0.00061 0.00665 0.00712
Cl6 0.00126 -0.00448 -0.00799
Cl7 0.01085 0.00355 0.00435
Cl8 0.00072 -0.00012 -0.00026
Cl9 0.00034 -0.00080 -0.00020
Cl10 -0.13649 -0.02321 0.00009
Cl11 0.00689 -0.00277 0.00038
Cl12 -0.00749 0.00041 -0.00008
Pd1 0.09571 0.01215 0.00720
Pd2 -0.00017 -0.00050 -0.00177
Pd3 0.03238 0.00278 -0.01140
Pd4 -0.00080 0.00017 0.00023

Cl10 moved by -0.01500 0.00001 0.00001; energy -42750.623347
S1 -0.00024 -0.00067 0.00058
S2 0.00331 -0.00578 0.00072
Cl1 0.00112 0.00035 0.00070
Cl2 0.00037 0.00080 -0.00319
Cl3 -0.00008 -0.00173 0.00101
Cl4 -0.00027 0.00081 -0.00300
Cl5 -0.00053 -0.00609 -0.00619
Cl6 -0.00134 0.00409 0.00727
Cl7 -0.01168 -0.00401 -0.00392
Cl8 -0.00021 -0.00004 0.00059
Cl9 -0.00036 -0.00047 -0.00007
Cl10 0.14259 0.02485 0.00178
Cl11 -0.00714 0.00414 -0.00014
Cl12 0.00858 0.00044 -0.00033
Pd1 -0.10131 -0.01484 -0.00756
Pd2 -0.00107 0.00142 0.00087
Pd3 -0.03253 -0.00311 0.01109
Pd4 0.00078 -0.00016 -0.00021

Cl10 moved by -0.00162 0.01491 0.00002; energy -42750.623795
S1 -0.00083 -0.00113 0.00004
S2 0.00467 0.00575 0.00179
Cl1 0.00123 0.00463 0.00105
Cl2 0.00102 -0.00041 0.00014
Cl3 0.00012 -0.00010 0.00059
Cl4 -0.00094 0.00095 -0.00179
Cl5 0.00544 0.00670 0.00334
Cl6 -0.00088 -0.00230 -0.00128
Cl7 0.00263 -0.00237 0.00135
Cl8 0.00060 0.00028 0.00004
Cl9 -0.00003 -0.00074 -0.00013
Cl10 -0.00945 -0.08234 -0.06276
Cl11 -0.00776 -0.00004 -0.00062
Cl12 0.00137 0.00251 0.00915
Pd1 0.00963 0.02213 0.00573
Pd2 -0.00085 0.00094 -0.00036
Pd3 -0.00583 0.04537 0.04446
Pd4 -0.00014 0.00016 -0.00074

Cl10 moved by 0.00162 -0.01491 -0.00002; energy -42750.623810
S1 0.00087 0.00055 -0.00094
S2 -0.00484 -0.00527 -0.00093
Cl1 -0.00176 -0.00474 -0.00148
Cl2 -0.00031 0.00053 -0.00072
Cl3 0.00015 0.00005 -0.00035
Cl4 0.00070 -0.00092 0.00155
Cl5 -0.00525 -0.00616 -0.00234
Cl6 0.00087 0.00187 0.00032
Cl7 -0.00342 0.00226 -0.00071
Cl8 -0.00011 -0.00045 0.00029
Cl9 0.00002 -0.00053 -0.00014
Cl10 0.00838 0.08052 0.06064
Cl11 0.00766 0.00135 0.00091
Cl12 -0.00034 -0.00168 -0.00943
Pd1 -0.00829 -0.02315 -0.00493
Pd2 -0.00035 -0.00004 -0.00049
Pd3 0.00589 -0.04402 -0.04198
Pd4 0.00012 -0.00015 0.00073

Cl10 moved by -0.00205 -0.00675 0.01324; energy -42750.624021
S1 0.00045 -0.00105 -0.00071
S2 -0.00316 -0.00287 0.00150
Cl1 -0.00008 0.00155 -0.00016
Cl2 0.00240 -0.00050 0.00383
Cl3 0.00025 -0.00092 -0.00060
Cl4 0.00142 -0.00132 0.00214
Cl5 0.00059 -0.00103 -0.00397
Cl6 -0.00396 0.00273 0.00611
Cl7 -0.00346 0.00022 -0.00551
Cl8 -0.00044 0.00013 0.00048
Cl9 -0.00017 -0.00067 -0.00028
Cl10 0.02850 -0.01456 -0.06127
Cl11 0.00229 0.00029 -0.00019
Cl12 0.00175 0.00775 0.00199
Pd1 -0.01099 -0.00573 0.00937
Pd2 -0.00120 0.00143 -0.00038
Pd3 -0.01517 0.01471 0.04733
Pd4 0.00098 -0.00015 0.00032

Cl10 moved by 0.00205 0.00675 -0.01324; energy -42750.624007
S1 -0.00041 0.00048 -0.00020
S2 0.00308 0.00348 -0.00063
Cl1 -0.00041 -0.00134 -0.00014
Cl2 -0.00179 0.00062 -0.00459
Cl3 0.00001 0.00087 0.00085
Cl4 -0.00163 0.00133 -0.00237
Cl5 -0.00055 0.00134 0.00480
Cl6 0.00378 -0.00300 -0.00678
Cl7 0.00274 -0.00037 0.00617
Cl8 0.00096 -0.00028 -0.00017
Cl9 0.00015 -0.00060 0.00000
Cl10 -0.02968 0.01235 0.06101
Cl11 -0.00226 0.00095 0.00048
Cl12 -0.00070 -0.00688 -0.00246
Pd1 0.01269 0.00507 -0.00866
Pd2 0.00001 -0.00050 -0.00050
Pd3 0.01501 -0.01366 -0.04650
Pd4 -0.00100 0.00015 -0.00033

Pd1 moved by 0.01500 -0.00001 -0.00001; energy -42750.622231
S1 -0.00052 -0.00088 -0.00093
S2 0.03618 0.01332 0.00333
Cl1 0.01296 -0.02156 -0.00413
Cl2 -0.00017 0.00049 0.00032
Cl3 -0.00299 -0.00695 0.00315
Cl4 0.00133 -0.00008 -0.00039
Cl5 0.00068 -0.00026 -0.00080
Cl6 -0.00246 -0.00013 0.00090
Cl7 0.11478 0.03189 0.01126
Cl8 0.00016 0.00029 0.00056
Cl9 -0.00052 0.00027 -0.00043
Cl10 0.10164 0.02037 0.01296
Cl11 0.02847 -0.01302 0.00015
Cl12 0.00098 0.00022 -0.00093
Pd1 -0.29025 -0.02248 -0.02812
Pd2 -0.00097 0.00001 0.00129
Pd3 -0.00279 0.00200 0.00305
Pd4 0.00349 -0.00351 -0.00124

Pd1 moved by -0.01500 0.00001 0.00001; energy -42750.622211
S1 0.00055 0.00030 0.00006
S2 -0.03565 -0.01370 -0.00189
Cl1 -0.01322 0.02131 0.00361
Cl2 0.00088 -0.00036 -0.00097
Cl3 0.00314 0.00685 -0.00300
Cl4 -0.00163 0.00012 0.00008
Cl5 -0.00064 0.00064 0.00162
Cl6 0.00238 -0.00026 -0.00174
Cl7 -0.12298 -0.03545 -0.01174
Cl8 0.00033 -0.00046 -0.00021
Cl9 0.00047 -0.00155 0.00021
Cl10 -0.09540 -0.01901 -0.01077
Cl11 -0.02916 0.01541 0.00026
Cl12 0.00007 0.00063 0.00051
Pd1 0.29182 0.02322 0.02812
Pd2 -0.00024 0.00089 -0.00217
Pd3 0.00269 -0.00220 -0.00317
Pd4 -0.00342 0.00361 0.00120

Pd1 moved by -0.00162 0.01491 0.00002; energy -42750.622499
S1 -0.00081 -0.00034 -0.00222
S2 -0.01393 0.11212 0.00389
Cl1 -0.00668 0.00074 0.00034
Cl2 0.00276 0.00096 -0.00486
Cl3 -0.00550 0.01171 -0.01263
Cl4 0.00057 0.00012 -0.00105
Cl5 -0.00040 0.00101 0.00094
Cl6 0.00123 -0.00064 0.00515
Cl7 0.02837 0.02638 0.00758
Cl8 0.00016 0.00012 0.00055
Cl9 0.00018 -0.00062 0.00098
Cl10 0.00237 0.02176 0.00732
Cl11 -0.02305 0.07412 0.00345
Cl12 -0.00051 0.00079 0.00094
Pd1 0.00915 -0.25301 -0.01278
Pd2 -0.00099 0.00029 0.00065
Pd3 0.00751 0.00338 -0.00120
Pd4 -0.00042 0.00111 0.00296

Pd1 moved by 0.00162 -0.01491 -0.00002; energy -42750.622490
S1 0.00083 -0.00023 0.00134
S2 0.01580 -0.12281 -0.00343
Cl1 0.00672 -0.00079 -0.00077
Cl2 -0.00207 -0.00091 0.00428
Cl3 0.00591 -0.01197 0.01319
Cl4 -0.00087 -0.00009 0.00083
Cl5 0.00040 -0.00061 -0.00008
Cl6 -0.00116 0.00016 -0.00594
Cl7 -0.02979 -0.02639 -0.00697
Cl8 0.00036 -0.00029 -0.00023
Cl9 -0.00026 -0.00066 -0.00109
Cl10 -0.00324 -0.02218 -0.00671
Cl11 0.02085 -0.06671 -0.00245
Cl12 0.00150 -0.00003 -0.00148
Pd1 -0.00791 0.25714 0.01298
Pd2 -0.00021 0.00062 -0.00159
Pd3 -0.00731 -0.00331 0.00134
Pd4 0.00044 -0.00097 -0.00325

Pd1 moved by -0.00205 -0.00675 0.01324; energy -42750.623625
S1 0.00356 -0.00205 0.00150
S2 0.00309 -0.04514 0.01741
Cl1 -0.00055 0.00515 -0.00089
Cl2 -0.00335 -0.00088 0.00194
Cl3 0.00203 -0.01998 0.01301
Cl4 -0.00155 -0.00027 -0.00049
Cl5 -0.00027 -0.00044 0.00073
Cl6 0.00081 -0.00056 0.00207
Cl7 -0.02145 -0.01146 0.00495
Cl8 -0.00091 -0.00021 -0.00025
Cl9 -0.00022 -0.00081 0.00145
Cl10 -0.01368 -0.00861 0.00781
Cl11 0.00603 -0.02959 0.01118
Cl12 -0.00028 0.00017 -0.00081
Pd1 0.02596 0.10554 -0.06033
Pd2 0.00116 0.00175 -0.00032
Pd3 0.00405 0.00092 0.00084
Pd4 -0.00442 0.00649 0.00019

Pd1 moved by 0.00205 0.00675 -0.01324; energy -42750.623612
S1 -0.00358 0.00149 -0.00238
S2 -0.00304 0.04456 -0.01722
Cl1 0.00012 -0.00498 0.00061
Cl2 0.00410 0.00101 -0.00258
Cl3 -0.00160 0.01952 -0.01236
Cl4 0.00126 0.00032 0.00020
Cl5 0.00029 0.00082 0.00012
Cl6 -0.00084 0.00011 -0.00298
Cl7 0.02089 0.01134 -0.00446
Cl8 0.00143 0.00004 0.00059
Cl9 0.00017 -0.00046 -0.00165
Cl10 0.01236 0.00772 -0.00704
Cl11 -0.00634 0.03165 -0.01050
Cl12 0.00130 0.00060 0.00034
Pd1 -0.02460 -0.10557 0.06114
Pd2 -0.00239 -0.00088 -0.00059
Pd3 -0.00390 -0.00084 -0.00092
Pd4 0.00437 -0.00646 -0.00031

Pd3 moved by 0.01500 -0.00001 -0.00001; energy -42750.622775
S1 0.00132 -0.00103 0.00030
S2 0.00129 -0.00046 0.00120
Cl1 -0.00076 0.00108 -0.00037
Cl2 0.00136 -0.00107 -0.00027
Cl3 0.00011 -0.00045 -0.00035
Cl4 -0.00017 -0.00044 -0.00059
Cl5 0.07213 0.03369 -0.02349
Cl6 0.06789 0.03010 -0.02207
Cl7 0.00068 -0.00119 0.00035
Cl8 -0.00025 0.00091 -0.00005
Cl9 0.00059 -0.00027 0.00348
Cl10 0.03203 -0.00289 -0.01324
Cl11 0.00055 0.00098 0.00359
Cl12 0.03285 -0.00194 -0.01344
Pd1 -0.00220 0.00670 0.00815
Pd2 -0.00327 0.00760 0.00730
Pd3 -0.21711 -0.07620 0.05758
Pd4 0.01297 0.00489 -0.00805

Pd3 moved by -0.00162 0.01491 0.00002; energy -42750.623154
S1 0.00006 0.00144 -0.00143
S2 0.00002 0.00205 -0.00054
Cl1 0.00020 -0.00002 0.00018
Cl2 0.00039 -0.00031 -0.00120
Cl3 -0.00054 0.00026 0.00100
Cl4 -0.00082 0.00028 0.00072
Cl5 0.02852 0.04044 -0.01454
Cl6 0.02716 0.03963 -0.01499
Cl7 -0.00038 -0.00044 -0.00055
Cl8 0.00067 -0.00016 0.00053
Cl9 0.00033 -0.00075 -0.00101
Cl10 -0.00124 0.04416 0.03981
Cl11 0.00038 0.00057 -0.00070
Cl12 0.00018 0.04639 0.04199
Pd1 0.00307 0.00230 0.00268
Pd2 0.00171 0.00330 0.00192
Pd3 -0.05237 -0.17308 -0.06418
Pd4 -0.00734 -0.00603 0.01031

Pd3 moved by -0.00205 -0.00675 0.01324; energy -42750.623032
S1 0.00087 0.00083 -0.00043
S2 0.00083 0.00140 0.00045
Cl1 -0.00095 -0.00106 0.00000
Cl2 -0.00018 0.00074 0.00003
Cl3 0.00059 0.00049 -0.00015
Cl4 0.00031 0.00053 -0.00042
Cl5 -0.04506 -0.03756 0.03851
Cl6 -0.04829 -0.03946 0.03863
Cl7 -0.00087 0.00061 0.00066
Cl8 -0.00046 -0.00124 0.00033
Cl9 0.00081 -0.00105 0.00107
Cl10 -0.01598 0.01612 0.04801
Cl11 0.00085 0.00022 0.00134
Cl12 -0.01531 0.01824 0.04870
Pd1 0.00278 -0.00384 -0.00116
Pd2 0.00156 -0.00302 -0.00202
Pd3 0.11470 0.04126 -0.16836
Pd4 0.00379 0.00678 -0.00519

Pd4 moved by 0.01500 -0.00001 -0.00001; energy -42750.622742
S1 -0.00126 -0.00130 -0.00325
S2 -0.00128 -0.00068 -0.00234
Cl1 -0.00066 0.00026 0.00049
Cl2 0.00021 0.00029 -0.00051
Cl3 0.00069 0.00088 0.00168
Cl4 0.00044 0.00094 0.00139
Cl5 0.06692 -0.02613 0.01570
Cl6 0.07135 -0.02956 0.01655
Cl7 -0.00049 0.00018 0.00016
Cl8 -0.00015 0.00009 0.00083
Cl9 0.03346 -0.00625 -0.02867
Cl10 -0.00131 -0.00062 0.00111
Cl11 0.03391 -0.00523 -0.02961
Cl12 -0.00027 0.00018 0.00067
Pd1 0.00404 -0.00052 -0.00410
Pd2 0.00287 0.00041 -0.00485
Pd3 0.01297 -0.00598 0.00326
Pd4 -0.22143 0.07303 0.03150

Pd4 moved by -0.00162 0.01491 0.00002; energy -42750.623401
S1 0.00067 0.00054 -0.00367
S2 0.00066 0.00115 -0.00288
Cl1 -0.00026 -0.00028 -0.00028
Cl2 0.00109 -0.00013 0.00045
Cl3 0.00129 0.00276 0.00150
Cl4 0.00097 0.00275 0.00117
Cl5 -0.04350 0.04142 -0.02229
Cl6 -0.04112 0.04034 -0.02201
Cl7 0.00040 -0.00025 0.00107
Cl8 0.00025 -0.00045 0.00005
Cl9 -0.00649 0.01891 -0.00567
Cl10 -0.00025 -0.00019 0.00009
Cl11 -0.00650 0.02037 -0.00553
Cl12 0.00076 0.00059 -0.00039
Pd1 -0.00334 0.00017 0.00803
Pd2 -0.00447 0.00114 0.00708
Pd3 0.00345 -0.00485 0.00523
Pd4 0.09641 -0.12399 0.03803

Pd4 moved by -0.00205 -0.00675 0.01324; energy -42750.622461
S1 -0.00021 0.00100 0.00178
S2 -0.00025 0.00144 0.00257
Cl1 0.00017 0.00021 -0.00024
Cl2 0.00081 -0.00030 -0.00141
Cl3 -0.00091 -0.00253 -0.00050
Cl4 -0.00124 -0.00258 -0.00085
Cl5 0.02133 -0.03167 0.03742
Cl6 0.02270 -0.03298 0.03727
Cl7 0.00011 -0.00042 -0.00080
Cl8 0.00066 0.00005 0.00009
Cl9 -0.03020 -0.01404 0.09369
Cl10 -0.00029 -0.00106 0.00019
Cl11 -0.02773 -0.01291 0.08729
Cl12 0.00074 -0.00030 -0.00033
Pd1 0.00060 0.00199 -0.00073
Pd2 -0.00049 0.00271 -0.00160
Pd3 -0.01107 0.01170 -0.00499
Pd4 0.02526 0.07968 -0.24884
```

The force constants are Φ(iα, jβ) = −ΔF(jβ)/Δu(iα), with the forces at rest taken off. In the first cell the force on S1 changes by -0.23284 eV/Å along its shift, so its spring that way is 0.23284/0.015 = 15.523 eV/Å² from this one sense. The two senses are averaged, and symmetry supplies the other atoms.

An exact Φ is symmetric, and each row sums to zero over the atoms, since moving the whole crystal costs nothing. The raw one is asymmetric by 0.00087 eV/Å² in root mean square and 0.0074 at most, and its sums miss zero by up to 0.00017. Both faults were taken out. That repair, weighted by the masses and applied to a mode's eigenvector, measures the mode's noise, which is taken as no less than the root-mean-square asymmetry divided by the mode's mean mass, weighted by the squared displacements. For the lowest mode its size is 2.3e-05 eV/Å²/amu, which is worth 521.47 × √2.3e-05 = 2.5 cm⁻¹. A mode whose frequency is under its own noise can't be told from zero.

Each site's own block of Φ gives the springs that hold it when all other atoms stand still, and the frequencies at which it would rattle alone:

| Site | Atoms | Principal springs (eV/Å²) | Lone frequencies (cm⁻¹) |
| --- | --- | --- | --- |
| S1 | 2 | 11.87 14.21 16.70 | 317 347 376 |
| Cl1 | 2 | 1.56 1.66 14.35 | 109 113 332 |
| Cl2 | 2 | 1.57 1.98 10.74 | 110 123 287 |
| Cl3 | 2 | 1.98 2.26 12.97 | 123 132 315 |
| Cl5 | 2 | 2.93 7.72 10.84 | 150 243 288 |
| Cl9 | 2 | 2.62 7.96 9.91 | 142 247 276 |
| Cl10 | 2 | 1.82 8.75 11.10 | 118 259 292 |
| Pd1 | 2 | 5.11 16.47 20.51 | 114 205 229 |
| Pd3 | 1 | 4.90 17.11 18.72 | 112 209 219 |
| Pd4 | 1 | 4.35 16.95 18.29 | 105 208 216 |

### The modes

Dividing Φ by the square roots of the two masses gives the dynamical matrix, whose eigenvalues are the squared frequencies. Three are the crystal's rigid translations, which leaves 51 optical modes. The matrix was first split by the point group's representations, so that each mode has a label however close two frequencies lie. By symmetry the optical modes are 24Ag, allowed in Raman spectra alone; 27Au, allowed in infrared spectra alone.

For the highest mode the eigenvalue is 0.8304 eV/Å²/amu, and 521.47 × √0.8304 = 475.2 cm⁻¹. These are transverse frequencies, without the field of a long polar wave. The number of atoms that take part is the inverse of the sum of the squares of their shares of the kinetic energy.

| Mode | cm⁻¹ | THz | Symmetry | Allowed in | Atoms taking part | Kinetic energy and motion |
| --- | --- | --- | --- | --- | --- | --- |
| 1 | 35.9 | 1.08 | Ag | Raman | 12.8 | Cl 76% |
| 2 | 36.3 | 1.09 | Au | infrared | 5.5 | Cl 91% |
| 3 | 37.6 | 1.13 | Ag | Raman | 9.5 | Cl 71%, Pd 21% |
| 4 | 46.9 | 1.41 | Ag | Raman | 8.7 | Cl 74%, Pd 19% |
| 5 | 50.6 | 1.52 | Au | infrared | 10.7 | Cl 66%, Pd 26% |
| 6 | 61.5 | 1.84 | Ag | Raman | 9.2 | Cl 73%, Pd 26% |
| 7 | 63.2 | 1.89 | Au | infrared | 12.7 | Cl 56%, Pd 33% |
| 8 | 72.2 | 2.16 | Ag | Raman | 6.0 | Cl 66%, S 20% |
| 9 | 86.9 | 2.61 | Au | infrared | 7.3 | Pd 49%, Cl 49% |
| 10 | 87.4 | 2.62 | Ag | Raman | 6.8 | Cl 81% |
| 11 | 90.0 | 2.70 | Au | infrared | 8.8 | Cl 67%, Pd 30% |
| 12 | 93.7 | 2.81 | Au | infrared | 8.5 | Cl 56%, Pd 42% |
| 13 | 98.1 | 2.94 | Ag | Raman | 8.1 | Cl 57%, Pd 42% |
| 14 | 101.9 | 3.05 | Au | infrared | 5.1 | Pd 63%, Cl 37% |
| 15 | 110.8 | 3.32 | Au | infrared | 7.5 | Pd 54%, Cl 43% |
| 16 | 117.6 | 3.53 | Au | infrared | 6.5 | Cl 67%, Pd 29% |
| 17 | 118.1 | 3.54 | Ag | Raman | 6.4 | Cl 100% |
| 18 | 127.7 | 3.83 | Ag | Raman | 8.1 | Cl 80%, Pd 15% |
| 19 | 132.4 | 3.97 | Au | infrared | 8.1 | Cl 55%, Pd 44% |
| 20 | 137.9 | 4.13 | Au | infrared | 11.8 | Cl 81%, Pd 17% |
| 21 | 138.4 | 4.15 | Ag | Raman | 8.5 | Cl 99% |
| 22 | 145.8 | 4.37 | Au | infrared | 8.9 | Cl 60%, Pd 39% |
| 23 | 147.2 | 4.41 | Ag | Raman | 10.8 | Cl 76%, Pd 19% |
| 24 | 163.2 | 4.89 | Ag | Raman | 11.8 | Cl 81%, Pd 16% |
| 25 | 163.4 | 4.90 | Au | infrared | 12.4 | Cl 62%, Pd 32% |
| 26 | 165.7 | 4.97 | Au | infrared | 7.4 | Cl 67%, Pd 23% |
| 27 | 167.5 | 5.02 | Ag | Raman | 8.2 | Cl 72%, Pd 19% |
| 28 | 174.9 | 5.24 | Au | infrared | 5.5 | Cl 77%, Pd 22% |
| 29 | 184.8 | 5.54 | Au | infrared | 3.8 | Cl 79%, Pd 21% |
| 30 | 223.0 | 6.69 | Ag | Raman | 8.0 | Cl 76%, S 22% |
| 31 | 229.7 | 6.89 | Au | infrared | 7.6 | Cl 71%, S 23% |
| 32 | 235.9 | 7.07 | Ag | Raman | 3.0 | Cl 96% |
| 33 | 270.4 | 8.11 | Ag | Raman | 4.3 | Cl 84% |
| 34 | 272.9 | 8.18 | Ag | Raman | 3.9 | Cl 96% |
| 35 | 280.4 | 8.41 | Au | infrared | 5.2 | Cl 76%, Pd 23% |
| 36 | 284.2 | 8.52 | Ag | Raman | 6.3 | Cl 95% |
| 37 | 287.4 | 8.61 | Au | infrared | 7.3 | Cl 87% |
| 38 | 301.9 | 9.05 | Ag | Raman | 6.8 | Cl 92% |
| 39 | 304.3 | 9.12 | Au | infrared | 7.3 | Cl 63%, Pd 35% |
| 40 | 309.5 | 9.28 | Ag | Raman | 4.2 | Cl 97% |
| 41 | 317.6 | 9.52 | Au | infrared | 9.9 | Cl 57%, Pd 33% |
| 42 | 322.2 | 9.66 | Au | infrared | 4.3 | Cl 63%, Pd 37% |
| 43 | 328.7 | 9.85 | Ag | Raman | 8.1 | Cl 52%, S 25%, Pd 23% |
| 44 | 329.2 | 9.87 | Au | infrared | 6.2 | Cl 60%, Pd 26% |
| 45 | 336.1 | 10.08 | Au | infrared | 4.6 | Cl 62%, Pd 36% |
| 46 | 363.7 | 10.90 | Ag | Raman | 5.5 | S 52%, Pd 26%, Cl 23% |
| 47 | 364.0 | 10.91 | Au | infrared | 5.8 | S 49%, Pd 26%, Cl 25% |
| 48 | 441.6 | 13.24 | Au | infrared | 4.0 | S 56%, Cl 44%; stretches S–Cl |
| 49 | 451.2 | 13.53 | Ag | Raman | 4.0 | S 57%, Cl 43%; stretches S–Cl |
| 50 | 471.7 | 14.14 | Au | infrared | 4.0 | S 58%, Cl 42%; stretches S–Cl |
| 51 | 475.2 | 14.25 | Ag | Raman | 4.1 | S 57%, Cl 43%; stretches S–Cl |

The eigenvectors of the lowest and highest modes follow, weighted by mass and of unit length, with one partner of any degenerate set:

| Atom | 36 cm⁻¹ (Ag) | 36 cm⁻¹ (Au) | 38 cm⁻¹ (Ag) | 472 cm⁻¹ (Au) | 475 cm⁻¹ (Ag) |
| --- | --- | --- | --- | --- | --- |
| S1 | -0.236 0.010 0.104 | -0.066 -0.015 0.063 | 0.058 -0.168 0.102 | 0.521 -0.117 -0.072 | -0.519 0.127 0.015 |
| S2 | 0.236 -0.010 -0.104 | -0.066 -0.015 0.063 | -0.058 0.168 -0.102 | 0.521 -0.117 -0.072 | 0.519 -0.127 -0.015 |
| Cl1 | 0.255 0.100 -0.143 | 0.022 -0.166 0.438 | -0.120 0.232 -0.328 | -0.438 0.054 0.106 | -0.435 0.050 0.101 |
| Cl2 | -0.182 0.234 -0.076 | 0.024 0.024 -0.036 | 0.088 -0.229 -0.099 | -0.011 -0.008 0.004 | 0.007 0.004 0.008 |
| Cl3 | 0.291 -0.065 -0.127 | -0.435 0.070 0.105 | 0.134 0.093 -0.128 | -0.030 0.008 -0.038 | -0.028 0.020 -0.097 |
| Cl4 | -0.291 0.065 0.127 | -0.435 0.070 0.105 | -0.134 -0.093 0.128 | -0.030 0.008 -0.038 | 0.028 -0.020 0.097 |
| Cl5 | 0.005 0.090 0.113 | 0.060 0.005 -0.063 | -0.001 0.035 0.047 | 0.005 0.000 -0.003 | 0.004 -0.003 0.003 |
| Cl6 | -0.005 -0.090 -0.113 | 0.060 0.005 -0.063 | 0.001 -0.035 -0.047 | 0.005 0.000 -0.003 | -0.004 0.003 -0.003 |
| Cl7 | 0.182 -0.234 0.076 | 0.024 0.024 -0.036 | -0.088 0.229 0.099 | -0.011 -0.008 0.004 | -0.007 -0.004 -0.008 |
| Cl8 | -0.255 -0.100 0.143 | 0.022 -0.166 0.438 | 0.120 -0.232 0.328 | -0.438 0.054 0.106 | 0.435 -0.050 -0.101 |
| Cl9 | 0.098 0.103 0.038 | 0.076 0.027 -0.073 | -0.041 -0.199 -0.020 | 0.000 0.008 0.000 | -0.004 -0.007 0.003 |
| Cl10 | 0.071 0.155 -0.120 | 0.041 0.004 -0.082 | -0.018 0.114 -0.077 | 0.011 -0.002 0.002 | 0.007 -0.004 0.002 |
| Cl11 | -0.098 -0.103 -0.038 | 0.076 0.027 -0.073 | 0.041 0.199 0.020 | 0.000 0.008 0.000 | 0.004 0.007 -0.003 |
| Cl12 | -0.071 -0.155 0.120 | 0.041 0.004 -0.082 | 0.018 -0.114 0.077 | 0.011 -0.002 0.002 | -0.007 0.004 -0.002 |
| Pd1 | 0.202 -0.065 -0.093 | 0.056 0.017 -0.068 | -0.086 0.305 -0.069 | -0.016 0.030 -0.002 | -0.016 0.029 0.006 |
| Pd2 | -0.202 0.065 0.093 | 0.056 0.017 -0.068 | 0.086 -0.305 0.069 | -0.016 0.030 -0.002 | 0.016 -0.029 -0.006 |
| Pd3 | 0.000 0.000 0.000 | 0.089 0.017 -0.139 | 0.000 0.000 0.000 | -0.006 -0.001 -0.001 | 0.000 0.000 0.000 |
| Pd4 | 0.000 0.000 0.000 | 0.114 0.008 -0.129 | 0.000 0.000 0.000 | 0.000 -0.001 0.002 | 0.000 0.000 0.000 |

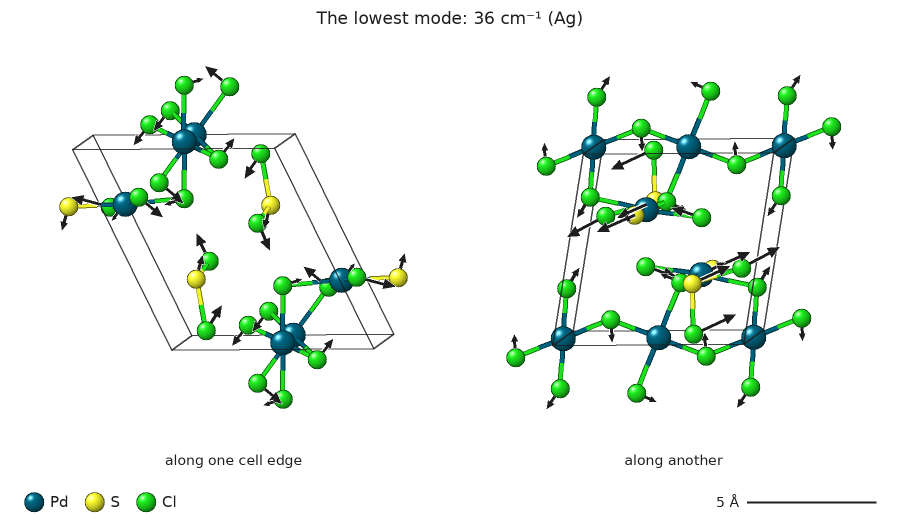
The lowest mode of polymorph S2 of Pd2SCl6, at 36 cm⁻¹ (Ag). Its kinetic energy and motion: Cl 76%. The arrows give the atoms' displacements, much enlarged and seen along two edges of the cell. Those under 15% of the largest are left out.

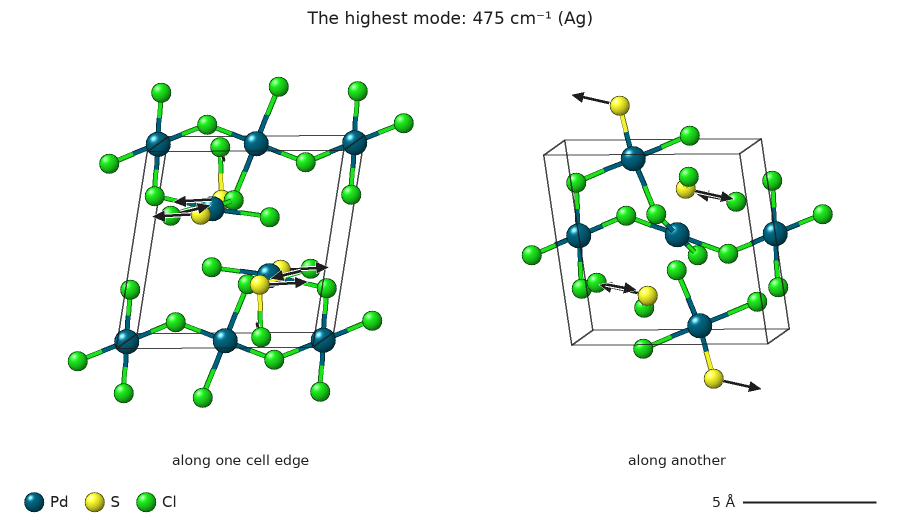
The highest mode of polymorph S2 of Pd2SCl6, at 475 cm⁻¹ (Ag). Its kinetic energy and motion: S 57%, Cl 43%; stretches S–Cl. The arrows give the atoms' displacements, much enlarged and seen along two edges of the cell. Those under 15% of the largest are left out.

### Convergence and error bars

To test the settings, a mode was frozen in, by 0.03 Å for the atom that moves most, in both senses. The table has its normal coordinate Q in Å √amu, and the returned forces projected on it, in eV/(Å √amu). The frequency is 521.47 times the root of (F₋ − F₊)/2Q.

| Mode | k-mesh | Cutoff (eV) | Q | F₊ | F₋ | cm⁻¹ |
| --- | --- | --- | --- | --- | --- | --- |
| 36 cm⁻¹ (Au) | 4×4×4 | 500 | 0.38107 | -0.001860 | 0.001860 | 36.43 |
| 36 cm⁻¹ (Au) | 6×6×6 | 500 | 0.38107 | -0.001860 | 0.001860 | 36.43 |
| 36 cm⁻¹ (Au) | 4×4×4 | 650 | 0.38107 | -0.001863 | 0.001863 | 36.46 |
| 475 cm⁻¹ (Ag) | 4×4×4 | 500 | 0.31761 | -0.300457 | 0.232292 | 477.56 |
| 475 cm⁻¹ (Ag) | 6×6×6 | 500 | 0.31761 | -0.300463 | 0.232283 | 477.56 |
| 475 cm⁻¹ (Ag) | 4×4×4 | 650 | 0.31761 | -0.300444 | 0.232234 | 477.53 |

So the mode at 36 cm⁻¹ (Au) moves by 0.00 for the finer mesh, 0.03 for the higher cutoff, 0.12 for freezing the mode in place of single atoms and 0.25 for the noise in the force constants, which add in quadrature to ±0.3 cm⁻¹.

So the mode at 475 cm⁻¹ (Ag) moves by 0.00 for the finer mesh, 0.03 for the higher cutoff, 2.38 for freezing the mode in place of single atoms and 0.07 for the noise in the force constants, which add in quadrature to ±2.4 cm⁻¹.

The error bars are numerical, and rounded up. They leave out the functional's own error, which is usually the larger, and all effects of temperature.

### Against the learned potential

The search for structures calculated the same modes in its learned interatomic potential, which is neither PET-MAD nor PET-OMat, and returned the frequencies in the last column.

| Place | DFT (cm⁻¹) | Potential (cm⁻¹) |
| --- | --- | --- |
| 1 | 36 | 27 |
| 2 | 36 | 28 |
| 3 | 38 | 38 |
| 4 | 47 | 44 |
| 5 | 51 | 52 |
| 6 | 61 | 62 |
| 7 | 63 | 63 |
| 8 | 72 | 72 |
| 9 | 87 | 88 |
| 10 | 87 | 89 |
| 11 | 90 | 92 |
| 12 | 94 | 95 |
| 13 | 98 | 97 |
| 14 | 102 | 104 |
| 15 | 111 | 112 |
| 16 | 118 | 117 |
| 17 | 118 | 117 |
| 18 | 128 | 132 |
| 19 | 132 | 136 |
| 20 | 138 | 140 |
| 21 | 138 | 141 |
| 22 | 146 | 150 |
| 23 | 147 | 150 |
| 24 | 163 | 165 |
| 25 | 163 | 166 |
| 26 | 166 | 167 |
| 27 | 168 | 169 |
| 28 | 175 | 179 |
| 29 | 185 | 190 |
| 30 | 223 | 231 |
| 31 | 230 | 236 |
| 32 | 236 | 247 |
| 33 | 270 | 280 |
| 34 | 273 | 284 |
| 35 | 280 | 293 |
| 36 | 284 | 302 |
| 37 | 287 | 302 |
| 38 | 302 | 321 |
| 39 | 304 | 324 |
| 40 | 309 | 324 |
| 41 | 318 | 334 |
| 42 | 322 | 339 |
| 43 | 329 | 340 |
| 44 | 329 | 342 |
| 45 | 336 | 349 |
| 46 | 364 | 375 |
| 47 | 364 | 376 |
| 48 | 442 | 502 |
| 49 | 451 | 506 |
| 50 | 472 | 512 |
| 51 | 475 | 516 |

Paired in order of frequency, the learned potential's 51 optical modes differ from DFT's by 16 cm⁻¹ in root mean square, and by 60 at most. Above 100 cm⁻¹ the potential is 3.4% higher at the median. Its lowest is 27 cm⁻¹ and its highest 516. Each method is on its own relaxed cell.

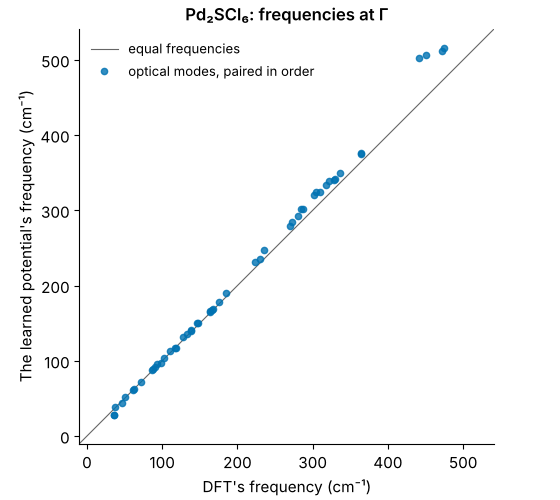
The optical frequencies at Γ of polymorph S2 of Pd2SCl6, in the learned potential against DFT, paired in order of frequency and not by symmetry. An imaginary frequency is drawn as negative.


```
Our DFT code, r²SCAN+rVV10, a relaxation of the cell and the atoms: 18 atoms (P-1 at rest), 4×4×4 k-points, 500 eV, 6 s on one NVIDIA H100 GPU
Our DFT code, r²SCAN+rVV10, the forces and stress at rest: 18 atoms (P-1 at rest), 4×4×4 k-points, 500 eV, 4 s on one NVIDIA H100 GPU
Our DFT code, r²SCAN+rVV10, the forces of a displaced cell: 18 atoms (P-1 at rest), 4×4×4 k-points, 500 eV, 4 s (median of 54 runs) on one NVIDIA H100 GPU
Our DFT code, r²SCAN+rVV10, the forces of a frozen mode: 18 atoms (P-1 at rest), 4×4×4 k-points, 500 eV, 4 s (median of 4 runs) on one NVIDIA H100 GPU
Our DFT code, r²SCAN+rVV10, the forces of a frozen mode: 18 atoms (P-1 at rest), 6×6×6 k-points, 500 eV, 4 s (median of 4 runs) on one NVIDIA H100 GPU
Our DFT code, r²SCAN+rVV10, the forces of a frozen mode: 18 atoms (P-1 at rest), 4×4×4 k-points, 650 eV, 4 s (median of 4 runs) on one NVIDIA H100 GPU
```

### Limits

Only Γ was calculated, so these modes say nothing of distortions that enlarge the cell. They are harmonic, at 0 K.

## The vibrations under pressure: polymorph S2 of Pd2SCl6

The modes are from r²SCAN+rVV10, in our DFT code.

Pressure shortens bonds and usually raises their frequencies, and a mode that falls instead may point to a coming distortion. The elastic constants and the atoms' shifts under strain, from strained cells, gave the cell and the atoms for a small pressure of each sign. Each of those cells then had its force constants calculated as the relaxed one had, by displacements of 0.015 Å in r²SCAN+rVV10, in our DFT code.

### The squeezed cell

Its vectors, as rows in Å, are:

```
 7.3719  -0.0099  -0.0086
-0.8473   7.7576  -0.0096
-1.1933  -3.9303   7.6968
```

It returned this stress in GPa, positive in tension:

```
-0.1422   0.0003  -0.0005
 0.0003  -0.1450  -0.0002
-0.0005  -0.0002  -0.1439
```

So its pressure is +0.1433 GPa from the relaxed cell's 0.0004, at a volume -1.20% from it. The largest force left on an atom is 2.3 meV/Å. Its displaced cells returned these forces in eV/Å, with the shifts in Å:

```
at rest
S1 -0.00032 -0.00121 -0.00198
S2 0.00032 0.00121 0.00198
Cl1 -0.00179 0.00047 0.00051
Cl2 -0.00102 -0.00021 -0.00089
Cl3 0.00054 -0.00006 -0.00159
Cl4 -0.00054 0.00006 0.00159
Cl5 0.00017 -0.00080 0.00079
Cl6 -0.00017 0.00080 -0.00079
Cl7 0.00102 0.00021 0.00089
Cl8 0.00179 -0.00047 -0.00051
Cl9 0.00044 0.00033 -0.00147
Cl10 -0.00076 -0.00025 0.00049
Cl11 -0.00044 -0.00033 0.00147
Cl12 0.00076 0.00025 -0.00049
Pd1 0.00014 -0.00023 0.00104
Pd2 -0.00014 0.00023 -0.00104
Pd3 0.00000 0.00000 0.00000
Pd4 0.00000 0.00000 0.00000

S1 moved by 0.01500 -0.00002 -0.00002
S1 -0.23251 0.02211 0.00484
S2 0.00147 0.00109 0.00254
Cl1 -0.00355 -0.00067 0.00060
Cl2 0.00696 0.00048 -0.00075
Cl3 0.00247 0.00046 -0.00507
Cl4 0.02675 -0.00073 0.02166
Cl5 0.00000 -0.00129 0.00197
Cl6 -0.00107 0.00111 -0.00064
Cl7 0.00193 0.00064 -0.00353
Cl8 0.16774 -0.00945 -0.02645
Cl9 -0.00297 -0.00504 -0.00222
Cl10 -0.00045 -0.00114 0.00064
Cl11 0.00096 -0.00015 0.00064
Cl12 -0.00251 0.00472 -0.00223
Pd1 -0.00051 -0.00114 0.00456
Pd2 0.03532 -0.01173 0.00236
Pd3 0.00132 0.00020 0.00123
Pd4 -0.00134 0.00052 -0.00015

S1 moved by -0.01500 0.00002 0.00002
S1 0.24618 -0.02663 -0.01353
S2 -0.00086 0.00134 0.00141
Cl1 -0.00002 0.00159 0.00042
Cl2 -0.00894 -0.00044 -0.00106
Cl3 -0.00135 -0.00057 0.00184
Cl4 -0.02779 0.00081 -0.01791
Cl5 0.00034 -0.00032 -0.00042
Cl6 0.00074 0.00049 -0.00091
Cl7 0.00019 -0.00021 0.00523
Cl8 -0.17817 0.01097 0.02974
Cl9 0.00386 0.00563 -0.00077
Cl10 -0.00106 0.00062 0.00031
Cl11 -0.00182 -0.00051 0.00225
Cl12 0.00395 -0.00419 0.00125
Pd1 0.00075 0.00067 -0.00242
Pd2 -0.03600 0.01151 -0.00439
Pd3 -0.00129 -0.00019 -0.00123
Pd4 0.00129 -0.00058 0.00020

S1 moved by -0.00163 0.01491 -0.00002
S1 0.04873 -0.18845 0.00390
S2 0.00010 0.00265 0.00191
Cl1 -0.00141 0.00033 0.00008
Cl2 -0.01413 -0.00059 -0.00181
Cl3 -0.00017 -0.00070 0.00008
Cl4 -0.00292 0.02048 -0.02446
Cl5 -0.00016 0.00009 0.00003
Cl6 -0.00020 0.00022 -0.00041
Cl7 -0.00051 -0.00181 0.00432
Cl8 -0.03452 0.02336 0.00902
Cl9 -0.00867 0.02161 -0.00363
Cl10 -0.00046 -0.00093 -0.00075
Cl11 -0.00054 -0.00014 -0.00002
Cl12 0.00687 0.00583 0.00014
Pd1 -0.00040 -0.00018 -0.00150
Pd2 0.01003 0.11591 0.00976
Pd3 -0.00089 0.00159 0.00181
Pd4 -0.00075 0.00071 0.00153

S1 moved by 0.00163 -0.01491 0.00002
S1 -0.05112 0.19827 -0.00749
S2 0.00060 -0.00024 0.00208
Cl1 -0.00220 0.00060 0.00094
Cl2 0.01271 0.00003 0.00003
Cl3 0.00124 0.00060 -0.00327
Cl4 0.00181 -0.02078 0.02787
Cl5 0.00050 -0.00168 0.00156
Cl6 -0.00015 0.00139 -0.00117
Cl7 0.00264 0.00228 -0.00276
Cl8 0.03740 -0.02475 -0.00993
Cl9 0.00983 -0.02116 0.00066
Cl10 -0.00108 0.00046 0.00175
Cl11 -0.00036 -0.00052 0.00301
Cl12 -0.00554 -0.00551 -0.00113
Pd1 0.00067 -0.00026 0.00364
Pd2 -0.00869 -0.12629 -0.01231
Pd3 0.00090 -0.00167 -0.00190
Pd4 0.00079 -0.00077 -0.00158

S1 moved by -0.00205 -0.00676 0.01323
S1 0.03016 0.08715 -0.18592
S2 0.00076 0.00055 0.00593
Cl1 -0.00183 0.00106 0.00067
Cl2 0.00200 0.00143 -0.00001
Cl3 0.00032 0.00041 -0.00519
Cl4 0.01840 -0.02371 0.14400
Cl5 0.00077 -0.00117 0.00228
Cl6 0.00121 0.00092 -0.00178
Cl7 -0.00050 0.00080 0.00295
Cl8 -0.04173 -0.00739 0.02528
Cl9 0.00349 -0.00246 -0.00618
Cl10 -0.00189 0.00056 0.00078
Cl11 0.00046 0.00078 0.00324
Cl12 -0.00166 -0.00203 0.00115
Pd1 0.00003 -0.00172 0.00251
Pd2 -0.00887 -0.04995 0.01205
Pd3 0.00085 -0.00161 -0.00134
Pd4 -0.00198 -0.00363 -0.00042

S1 moved by 0.00205 0.00676 -0.01323
S1 -0.02919 -0.09042 0.19537
S2 -0.00004 0.00185 -0.00201
Cl1 -0.00180 -0.00013 0.00034
Cl2 -0.00408 -0.00186 -0.00174
Cl3 0.00074 -0.00052 0.00207
Cl4 -0.02023 0.02565 -0.15388
Cl5 -0.00044 -0.00037 -0.00069
Cl6 -0.00158 0.00068 0.00022
Cl7 0.00258 -0.00036 -0.00112
Cl8 0.04429 0.00671 -0.02641
Cl9 -0.00251 0.00301 0.00313
Cl10 0.00039 -0.00108 0.00021
Cl11 -0.00131 -0.00144 -0.00020
Cl12 0.00316 0.00252 -0.00217
Pd1 0.00023 0.00125 -0.00043
Pd2 0.00865 0.04936 -0.01455
Pd3 -0.00086 0.00159 0.00138
Pd4 0.00199 0.00355 0.00049

Cl1 moved by 0.01500 -0.00002 -0.00002
S1 -0.00211 -0.00102 -0.00218
S2 0.16641 -0.01483 -0.02661
Cl1 -0.18861 0.02624 0.05272
Cl2 -0.00073 -0.00044 -0.00285
Cl3 0.00069 0.00175 -0.02165
Cl4 -0.00118 -0.00049 0.00269
Cl5 0.00172 -0.00171 0.00129
Cl6 -0.00009 0.00099 -0.00119
Cl7 0.00927 -0.00346 -0.00004
Cl8 0.00344 0.00042 -0.00048
Cl9 0.00084 0.00018 -0.00085
Cl10 -0.00205 0.00106 0.00112
Cl11 -0.00100 -0.00437 0.00180
Cl12 0.00121 0.00071 -0.00105
Pd1 0.01322 -0.00551 -0.00003
Pd2 -0.00014 0.00014 -0.00243
Pd3 -0.00047 0.00038 -0.00065
Pd4 -0.00042 -0.00002 0.00039

Cl1 moved by -0.01500 0.00002 0.00002
S1 0.00142 -0.00142 -0.00180
S2 -0.17947 0.02003 0.03527
Cl1 0.19874 -0.02806 -0.05669
Cl2 -0.00133 0.00001 0.00111
Cl3 0.00042 -0.00187 0.01867
Cl4 0.00012 0.00059 0.00048
Cl5 -0.00134 0.00008 0.00030
Cl6 -0.00025 0.00061 -0.00036
Cl7 -0.00728 0.00401 0.00181
Cl8 0.00019 -0.00134 -0.00053
Cl9 0.00002 0.00046 -0.00209
Cl10 0.00061 -0.00161 -0.00015
Cl11 0.00006 0.00385 0.00113
Cl12 0.00030 -0.00019 0.00005
Pd1 -0.01297 0.00486 0.00217
Pd2 -0.00013 0.00033 0.00037
Pd3 0.00049 -0.00038 0.00067
Pd4 0.00040 0.00004 -0.00041

Cl1 moved by -0.00163 0.01491 -0.00002
S1 -0.00126 -0.00149 -0.00159
S2 -0.02847 0.02581 0.00758
Cl1 0.04616 -0.03014 -0.01466
Cl2 -0.00100 -0.00031 -0.00045
Cl3 0.00198 -0.00341 0.00291
Cl4 -0.00039 0.00030 0.00144
Cl5 -0.00071 -0.00035 0.00032
Cl6 -0.00025 0.00064 -0.00069
Cl7 0.00085 0.00162 0.00142
Cl8 0.00250 -0.00025 -0.00046
Cl9 0.00014 0.00026 -0.00157
Cl10 -0.00086 0.00427 0.00437
Cl11 0.00174 0.00365 0.00055
Cl12 0.00069 0.00057 -0.00007
Pd1 -0.02263 -0.00131 0.00286
Pd2 0.00025 0.00050 -0.00085
Pd3 0.00104 0.00000 -0.00107
Pd4 0.00023 -0.00036 -0.00005

Cl1 moved by 0.00163 -0.01491 0.00002
S1 0.00061 -0.00093 -0.00236
S2 0.02911 -0.02386 -0.00347
Cl1 -0.04951 0.03116 0.01545
Cl2 -0.00104 -0.00013 -0.00135
Cl3 -0.00084 0.00331 -0.00622
Cl4 -0.00068 -0.00019 0.00173
Cl5 0.00109 -0.00128 0.00126
Cl6 -0.00009 0.00097 -0.00089
Cl7 0.00119 -0.00123 0.00037
Cl8 0.00110 -0.00069 -0.00056
Cl9 0.00073 0.00040 -0.00137
Cl10 -0.00068 -0.00442 -0.00318
Cl11 -0.00265 -0.00433 0.00241
Cl12 0.00082 -0.00006 -0.00090
Pd1 0.02263 0.00098 -0.00074
Pd2 -0.00052 -0.00005 -0.00124
Pd3 -0.00102 0.00000 0.00103
Pd4 -0.00024 0.00036 0.00004

Cl1 moved by -0.00205 -0.00676 0.01323
S1 0.00049 -0.00150 -0.00213
S2 -0.04370 -0.00087 0.03005
Cl1 0.06111 0.00099 -0.04060
Cl2 -0.00141 -0.00008 0.00152
Cl3 -0.02086 0.00142 0.00955
Cl4 -0.00043 0.00029 0.00182
Cl5 0.00061 -0.00103 0.00132
Cl6 -0.00025 0.00099 -0.00013
Cl7 -0.00060 0.00002 0.00075
Cl8 0.00121 -0.00068 -0.00069
Cl9 0.00128 0.00015 -0.00118
Cl10 -0.00122 -0.00150 -0.00096
Cl11 -0.00131 -0.00025 0.00200
Cl12 0.00030 -0.00015 -0.00037
Pd1 0.00474 0.00136 -0.00078
Pd2 0.00006 0.00052 -0.00103
Pd3 -0.00059 0.00019 0.00092
Pd4 0.00056 0.00013 -0.00007

Cl1 moved by 0.00205 0.00676 -0.01323
S1 -0.00118 -0.00093 -0.00183
S2 0.04379 0.00371 -0.02627
Cl1 -0.06371 -0.00044 0.04145
Cl2 -0.00063 -0.00036 -0.00331
Cl3 0.02131 -0.00141 -0.01230
Cl4 -0.00065 -0.00018 0.00135
Cl5 -0.00025 -0.00058 0.00026
Cl6 -0.00010 0.00062 -0.00149
Cl7 0.00268 0.00036 0.00104
Cl8 0.00240 -0.00024 -0.00033
Cl9 -0.00043 0.00051 -0.00179
Cl10 -0.00028 0.00099 0.00195
Cl11 0.00039 -0.00045 0.00095
Cl12 0.00123 0.00067 -0.00064
Pd1 -0.00430 -0.00186 0.00287
Pd2 -0.00032 -0.00006 -0.00106
Pd3 0.00057 -0.00021 -0.00091
Pd4 -0.00055 -0.00013 0.00007

Cl2 moved by 0.01500 -0.00002 -0.00002
S1 0.00745 -0.01352 -0.00374
S2 0.00118 -0.00029 -0.00046
Cl1 -0.00149 0.00052 0.00014
Cl2 -0.14393 -0.03979 -0.01359
Cl3 -0.00059 0.00115 0.00133
Cl4 0.00043 -0.00071 0.00417
Cl5 0.00029 -0.00091 0.00100
Cl6 -0.00022 0.00078 -0.00050
Cl7 0.00152 0.00110 -0.00005
Cl8 0.01014 0.00030 -0.00072
Cl9 -0.00226 0.00326 -0.00196
Cl10 -0.00074 0.00036 0.00331
Cl11 0.00058 -0.00087 -0.00071
Cl12 0.01206 0.00431 -0.00035
Pd1 -0.00042 0.00221 -0.00198
Pd2 0.11514 0.04125 0.01354
Pd3 0.00100 0.00013 -0.00034
Pd4 -0.00013 0.00072 0.00091

Cl2 moved by -0.01500 0.00002 0.00002
S1 -0.00842 0.01175 -0.00018
S2 -0.00056 0.00270 0.00430
Cl1 -0.00209 0.00042 0.00089
Cl2 0.14999 0.04260 0.01276
Cl3 0.00172 -0.00126 -0.00431
Cl4 -0.00152 0.00084 -0.00103
Cl5 0.00006 -0.00069 0.00057
Cl6 -0.00013 0.00082 -0.00108
Cl7 0.00051 -0.00067 0.00185
Cl8 -0.00643 -0.00116 -0.00032
Cl9 0.00330 -0.00266 -0.00096
Cl10 -0.00079 -0.00088 -0.00235
Cl11 -0.00146 0.00023 0.00366
Cl12 -0.01078 -0.00409 -0.00085
Pd1 0.00072 -0.00266 0.00412
Pd2 -0.12323 -0.04443 -0.01655
Pd3 -0.00102 -0.00011 0.00039
Pd4 0.00015 -0.00073 -0.00092

Cl2 moved by -0.00163 0.01491 -0.00002
S1 -0.00059 -0.00002 0.00004
S2 0.00065 -0.00063 0.00194
Cl1 -0.00205 0.00035 0.00062
Cl2 -0.02585 -0.03303 -0.00499
Cl3 0.00106 0.00252 -0.00380
Cl4 -0.00109 -0.00006 0.00097
Cl5 0.00028 -0.00054 0.00083
Cl6 0.00019 0.00121 -0.00127
Cl7 0.00185 0.00082 -0.00016
Cl8 -0.00293 0.00044 -0.00072
Cl9 0.00713 0.00663 0.00022
Cl10 -0.00156 -0.00090 -0.00097
Cl11 -0.00080 -0.00055 0.00239
Cl12 0.00316 -0.00200 -0.00060
Pd1 0.00060 0.00065 0.00089
Pd2 0.02098 0.02589 0.00483
Pd3 -0.00130 -0.00051 0.00035
Pd4 0.00026 -0.00028 -0.00056

Cl2 moved by 0.00163 -0.01491 0.00002
S1 0.00023 -0.00226 -0.00393
S2 -0.00001 0.00305 0.00204
Cl1 -0.00155 0.00059 0.00041
Cl2 0.02414 0.03281 0.00320
Cl3 0.00006 -0.00265 0.00063
Cl4 0.00000 0.00015 0.00217
Cl5 0.00007 -0.00107 0.00075
Cl6 -0.00053 0.00041 -0.00031
Cl7 0.00020 -0.00039 0.00192
Cl8 0.00631 -0.00143 -0.00027
Cl9 -0.00654 -0.00630 -0.00323
Cl10 0.00004 0.00041 0.00195
Cl11 -0.00007 -0.00013 0.00054
Cl12 -0.00166 0.00257 -0.00040
Pd1 -0.00035 -0.00109 0.00122
Pd2 -0.02137 -0.02545 -0.00690
Pd3 0.00129 0.00052 -0.00036
Pd4 -0.00026 0.00026 0.00056

Cl2 moved by -0.00205 -0.00676 0.01323
S1 -0.00145 -0.00020 -0.00210
S2 -0.00381 0.00503 0.00523
Cl1 -0.00344 0.00073 0.00274
Cl2 0.02581 0.01740 -0.02454
Cl3 0.00420 -0.00379 0.00547
Cl4 0.00019 -0.00049 0.00122
Cl5 0.00007 -0.00066 0.00071
Cl6 -0.00031 0.00070 -0.00052
Cl7 -0.00031 -0.00124 0.00249
Cl8 0.00155 -0.00066 -0.00045
Cl9 -0.00168 -0.00301 -0.00180
Cl10 0.00227 0.00049 0.00582
Cl11 -0.00264 0.00087 0.00636
Cl12 0.00111 0.00185 -0.00514
Pd1 0.00055 -0.00521 0.00211
Pd2 -0.02231 -0.01189 0.00333
Pd3 0.00045 -0.00058 -0.00014
Pd4 -0.00028 0.00067 -0.00081

Cl2 moved by 0.00205 0.00676 -0.01323
S1 0.00086 -0.00229 -0.00192
S2 0.00452 -0.00264 -0.00136
Cl1 -0.00007 0.00021 -0.00181
Cl2 -0.02821 -0.01788 0.02309
Cl3 -0.00314 0.00370 -0.00897
Cl4 -0.00131 0.00060 0.00197
Cl5 0.00028 -0.00094 0.00086
Cl6 -0.00003 0.00092 -0.00106
Cl7 0.00230 0.00167 -0.00069
Cl8 0.00208 -0.00029 -0.00057
Cl9 0.00250 0.00366 -0.00117
Cl10 -0.00365 -0.00096 -0.00464
Cl11 0.00168 -0.00144 -0.00328
Cl12 0.00039 -0.00131 0.00409
Pd1 -0.00038 0.00456 0.00009
Pd2 0.02236 0.01250 -0.00555
Pd3 -0.00043 0.00058 0.00013
Pd4 0.00026 -0.00065 0.00078

Cl3 moved by 0.01500 -0.00002 -0.00002
S1 0.00160 -0.00171 -0.00218
S2 0.02761 0.00184 0.02868
Cl1 -0.00162 0.00187 -0.02282
Cl2 -0.00229 0.00016 0.00332
Cl3 -0.02948 0.00250 -0.01076
Cl4 0.00032 -0.00001 0.00187
Cl5 0.00216 0.00024 0.00061
Cl6 -0.00032 0.00069 -0.00129
Cl7 0.00198 -0.00021 0.00165
Cl8 0.00113 -0.00040 -0.00044
Cl9 0.00027 0.00007 -0.00038
Cl10 -0.00057 -0.00023 0.00066
Cl11 -0.00078 0.00058 0.00279
Cl12 0.00087 -0.00057 0.00093
Pd1 -0.00284 -0.00645 -0.00031
Pd2 0.00136 0.00112 -0.00190
Pd3 -0.00001 -0.00079 0.00015
Pd4 0.00060 0.00128 -0.00058

Cl3 moved by -0.01500 0.00002 0.00002
S1 -0.00222 -0.00071 -0.00179
S2 -0.02695 0.00057 -0.02387
Cl1 -0.00187 -0.00093 0.02353
Cl2 0.00002 -0.00060 -0.00503
Cl3 0.03070 -0.00247 0.00690
Cl4 -0.00141 0.00015 0.00132
Cl5 -0.00189 -0.00190 0.00096
Cl6 -0.00003 0.00091 -0.00029
Cl7 0.00003 0.00066 0.00009
Cl8 0.00243 -0.00054 -0.00057
Cl9 0.00061 0.00058 -0.00254
Cl10 -0.00095 -0.00026 0.00031
Cl11 -0.00008 -0.00125 0.00014
Cl12 0.00063 0.00108 -0.00191
Pd1 0.00319 0.00588 0.00246
Pd2 -0.00164 -0.00065 -0.00015
Pd3 0.00001 0.00078 -0.00016
Pd4 -0.00057 -0.00129 0.00059

Cl3 moved by -0.00163 0.01491 -0.00002
S1 0.00000 -0.00176 -0.00165
S2 -0.00335 0.02147 -0.01836
Cl1 -0.00006 -0.00283 0.00332
Cl2 0.00025 0.00247 -0.00393
Cl3 0.00639 -0.04261 0.03431
Cl4 -0.00072 0.00052 0.00104
Cl5 0.00188 -0.00030 0.00075
Cl6 -0.00083 0.00401 -0.00038
Cl7 0.00012 0.00007 -0.00004
Cl8 0.00131 -0.00030 -0.00023
Cl9 0.00042 0.00027 -0.00138
Cl10 0.00096 -0.00010 -0.00026
Cl11 0.00024 0.00278 0.00712
Cl12 -0.00004 0.00122 -0.00189
Pd1 -0.00657 0.01165 -0.01654
Pd2 -0.00042 0.00020 -0.00126
Pd3 -0.00049 0.00038 0.00063
Pd4 0.00090 0.00285 -0.00124

Cl3 moved by 0.00163 -0.01491 0.00002
S1 -0.00062 -0.00068 -0.00231
S2 0.00415 -0.01951 0.02260
Cl1 -0.00368 0.00381 -0.00220
Cl2 -0.00240 -0.00287 0.00229
Cl3 -0.00508 0.04282 -0.03776
Cl4 -0.00037 -0.00040 0.00213
Cl5 -0.00157 -0.00132 0.00081
Cl6 0.00047 -0.00228 -0.00112
Cl7 0.00188 0.00035 0.00179
Cl8 0.00225 -0.00065 -0.00078
Cl9 0.00045 0.00038 -0.00154
Cl10 -0.00241 -0.00035 0.00121
Cl11 -0.00112 -0.00368 -0.00431
Cl12 0.00158 -0.00074 0.00095
Pd1 0.00674 -0.01189 0.01840
Pd2 0.00016 0.00029 -0.00082
Pd3 0.00051 -0.00039 -0.00063
Pd4 -0.00093 -0.00289 0.00129

Cl3 moved by -0.00205 -0.00676 0.01323
S1 -0.00397 0.00030 -0.00561
S2 0.01425 -0.02840 0.14038
Cl1 -0.02014 0.00381 0.01250
Cl2 0.00116 -0.00326 0.00650
Cl3 -0.00438 0.04870 -0.17407
Cl4 -0.00036 -0.00060 0.00475
Cl5 -0.00157 -0.00132 0.00135
Cl6 -0.00016 0.00056 -0.00105
Cl7 0.00349 0.00007 0.00100
Cl8 0.00314 -0.00057 -0.00026
Cl9 0.00005 0.00016 -0.00095
Cl10 -0.00233 0.00002 0.00014
Cl11 0.00026 -0.00227 -0.00249
Cl12 0.00385 -0.00137 0.00213
Pd1 0.00650 -0.01555 0.01668
Pd2 -0.00045 -0.00085 -0.00158
Pd3 -0.00019 0.00071 -0.00032
Pd4 0.00085 -0.00015 0.00091

Cl3 moved by 0.00205 0.00676 -0.01323
S1 0.00312 -0.00268 0.00164
S2 -0.01417 0.03268 -0.14993
Cl1 0.01706 -0.00292 -0.01211
Cl2 -0.00306 0.00268 -0.00824
Cl3 0.00553 -0.05093 0.18548
Cl4 -0.00069 0.00070 -0.00159
Cl5 0.00191 -0.00029 0.00022
Cl6 -0.00018 0.00098 -0.00051
Cl7 -0.00153 0.00034 0.00079
Cl8 0.00053 -0.00035 -0.00074
Cl9 0.00082 0.00051 -0.00205
Cl10 0.00092 -0.00052 0.00086
Cl11 -0.00116 0.00179 0.00546
Cl12 -0.00219 0.00185 -0.00303
Pd1 -0.00640 0.01540 -0.01515
Pd2 0.00017 0.00122 -0.00047
Pd3 0.00019 -0.00069 0.00029
Pd4 -0.00088 0.00021 -0.00091

Cl5 moved by 0.01500 -0.00002 -0.00002
S1 -0.00049 -0.00156 -0.00150
S2 -0.00057 0.00109 0.00337
Cl1 -0.00028 -0.00025 0.00084
Cl2 -0.00091 -0.00010 -0.00094
Cl3 0.00260 0.00193 -0.00225
Cl4 -0.00068 -0.00063 0.00123
Cl5 -0.16096 -0.00028 0.00689
Cl6 0.01370 0.00109 -0.00104
Cl7 0.00097 0.00057 0.00092
Cl8 0.00187 -0.00054 -0.00061
Cl9 -0.00232 0.00012 0.00099
Cl10 -0.00022 0.00507 0.00394
Cl11 0.00817 -0.00423 -0.00306
Cl12 0.00209 -0.00045 -0.00499
Pd1 0.00079 -0.00054 0.00066
Pd2 -0.00262 0.00110 -0.00002
Pd3 0.06776 0.03477 -0.02281
Pd4 0.07109 -0.03718 0.01839

Cl5 moved by -0.01500 0.00002 0.00002
S1 -0.00015 -0.00086 -0.00247
S2 0.00124 0.00134 0.00061
Cl1 -0.00335 0.00123 0.00014
Cl2 -0.00114 -0.00033 -0.00085
Cl3 -0.00145 -0.00198 -0.00093
Cl4 -0.00039 0.00072 0.00194
Cl5 0.16107 0.00507 -0.00923
Cl6 -0.01405 -0.00018 -0.00005
Cl7 0.00106 -0.00014 0.00088
Cl8 0.00171 -0.00040 -0.00040
Cl9 0.00304 0.00064 -0.00391
Cl10 -0.00122 -0.00566 -0.00305
Cl11 -0.00877 0.00340 0.00585
Cl12 -0.00057 0.00100 0.00412
Pd1 -0.00053 0.00007 0.00143
Pd2 0.00232 -0.00068 -0.00209
Pd3 -0.07196 -0.03764 0.02482
Pd4 -0.06686 0.03440 -0.01680

Cl5 moved by -0.00163 0.01491 -0.00002
S1 -0.00080 -0.00033 -0.00215
S2 0.00074 0.00066 0.00174
Cl1 -0.00288 0.00093 0.00026
Cl2 -0.00114 0.00002 -0.00062
Cl3 0.00140 0.00036 -0.00161
Cl4 -0.00063 0.00333 0.00302
Cl5 0.01439 -0.08756 0.03473
Cl6 -0.00101 -0.00266 -0.00466
Cl7 0.00101 0.00059 0.00097
Cl8 0.00197 -0.00061 -0.00033
Cl9 0.00069 0.00013 -0.00489
Cl10 0.00538 0.00628 0.00339
Cl11 -0.00485 -0.00084 0.00567
Cl12 -0.00357 -0.00227 0.00118
Pd1 -0.00038 0.00056 0.00069
Pd2 0.00020 -0.00032 -0.00173
Pd3 0.02431 0.03991 -0.01331
Pd4 -0.03483 0.04181 -0.02233

Cl5 moved by 0.00163 -0.01491 0.00002
S1 0.00013 -0.00208 -0.00185
S2 -0.00007 0.00174 0.00223
Cl1 -0.00075 0.00003 0.00075
Cl2 -0.00089 -0.00045 -0.00117
Cl3 -0.00030 -0.00046 -0.00156
Cl4 -0.00046 -0.00309 0.00024
Cl5 -0.01510 0.08718 -0.03493
Cl6 0.00075 0.00437 0.00311
Cl7 0.00103 -0.00013 0.00081
Cl8 0.00161 -0.00033 -0.00067
Cl9 0.00021 0.00051 0.00194
Cl10 -0.00713 -0.00692 -0.00250
Cl11 0.00402 0.00022 -0.00280
Cl12 0.00515 0.00276 -0.00216
Pd1 0.00066 -0.00104 0.00139
Pd2 -0.00048 0.00076 -0.00040
Pd3 -0.02506 -0.04030 0.01389
Pd4 0.03667 -0.04278 0.02368

Cl5 moved by -0.00205 -0.00676 0.01323
S1 0.00096 -0.00209 -0.00063
S2 0.00043 0.00180 0.00102
Cl1 -0.00119 0.00005 0.00096
Cl2 -0.00080 -0.00029 -0.00102
Cl3 -0.00037 -0.00065 -0.00093
Cl4 -0.00091 -0.00101 0.00083
Cl5 0.03144 0.07216 -0.08337
Cl6 -0.00285 -0.00121 -0.00455
Cl7 0.00130 -0.00039 0.00095
Cl8 0.00134 -0.00036 0.00006
Cl9 0.00608 -0.00450 0.00558
Cl10 0.00225 -0.00098 -0.00335
Cl11 -0.00618 0.00414 -0.00189
Cl12 -0.00434 0.00001 0.00430
Pd1 -0.00085 -0.00020 0.00161
Pd2 0.00136 0.00550 0.00459
Pd3 -0.04555 -0.04105 0.03850
Pd4 0.01786 -0.03094 0.03736

Cl5 moved by 0.00205 0.00676 -0.01323
S1 -0.00164 -0.00031 -0.00332
S2 0.00023 0.00058 0.00293
Cl1 -0.00244 0.00091 0.00005
Cl2 -0.00124 -0.00014 -0.00076
Cl3 0.00146 0.00054 -0.00224
Cl4 -0.00016 0.00109 0.00234
Cl5 -0.02924 -0.07122 0.08326
Cl6 0.00241 0.00284 0.00287
Cl7 0.00076 0.00086 0.00081
Cl8 0.00227 -0.00060 -0.00112
Cl9 -0.00498 0.00500 -0.00824
Cl10 -0.00366 0.00051 0.00430
Cl11 0.00529 -0.00483 0.00476
Cl12 0.00562 0.00050 -0.00511
Pd1 0.00111 -0.00023 0.00051
Pd2 -0.00158 -0.00492 -0.00655
Pd3 0.04302 0.03926 -0.03755
Pd4 -0.01720 0.03016 -0.03694

Cl9 moved by 0.01500 -0.00002 -0.00002
S1 -0.00366 -0.01086 -0.00406
S2 0.00171 0.00127 0.00324
Cl1 -0.00136 0.00021 0.00143
Cl2 -0.00376 0.00638 -0.00034
Cl3 0.00036 -0.00008 -0.00206
Cl4 -0.00089 0.00071 0.00266
Cl5 -0.00251 -0.00081 0.00663
Cl6 0.00843 -0.00283 -0.00793
Cl7 0.00203 -0.00003 -0.00150
Cl8 0.00127 0.00165 -0.00046
Cl9 -0.06830 0.03332 0.03476
Cl10 -0.00039 -0.00023 0.00037
Cl11 -0.00297 -0.00035 -0.00553
Cl12 0.00764 -0.00655 -0.00040
Pd1 -0.00043 -0.00008 0.00081
Pd2 0.02854 -0.01890 0.00078
Pd3 0.00060 0.00041 0.00127
Pd4 0.03370 -0.00323 -0.02966

Cl9 moved by -0.01500 0.00002 0.00002
S1 0.00319 0.00855 0.00010
S2 -0.00107 0.00115 0.00074
Cl1 -0.00218 0.00072 -0.00038
Cl2 0.00178 -0.00673 -0.00145
Cl3 0.00070 -0.00002 -0.00111
Cl4 -0.00019 -0.00056 0.00050
Cl5 0.00284 -0.00074 -0.00504
Cl6 -0.00851 0.00428 0.00608
Cl7 -0.00001 0.00049 0.00335
Cl8 0.00231 -0.00265 -0.00056
Cl9 0.06928 -0.03330 -0.03663
Cl10 -0.00112 -0.00027 0.00061
Cl11 0.00205 -0.00030 0.00836
Cl12 -0.00643 0.00735 -0.00059
Pd1 0.00069 -0.00039 0.00126
Pd2 -0.02921 0.01980 -0.00276
Pd3 -0.00065 -0.00042 -0.00133
Pd4 -0.03347 0.00304 0.02885

Cl9 moved by -0.00163 0.01491 -0.00002
S1 -0.00539 0.02099 0.00502
S2 0.00035 0.00141 0.00320
Cl1 -0.00198 0.00042 0.00015
Cl2 0.00228 0.00594 -0.00078
Cl3 0.00030 -0.00013 -0.00182
Cl4 0.00042 0.00319 0.00102
Cl5 0.00019 -0.00105 -0.00538
Cl6 -0.00483 0.00028 0.00396
Cl7 0.00036 -0.00001 0.00223
Cl8 -0.00228 0.00288 0.00080
Cl9 0.04222 -0.12013 -0.00445
Cl10 -0.00096 -0.00037 0.00038
Cl11 -0.00016 -0.00704 0.00243
Cl12 -0.00344 -0.00013 -0.00194
Pd1 0.00111 -0.00010 0.00125
Pd2 -0.01856 0.07451 -0.00270
Pd3 0.00028 -0.00015 -0.00060
Pd4 -0.00991 0.01948 -0.00279

Cl9 moved by 0.00163 -0.01491 0.00002
S1 0.00440 -0.02276 -0.00890
S2 0.00029 0.00100 0.00070
Cl1 -0.00161 0.00052 0.00087
Cl2 -0.00423 -0.00620 -0.00099
Cl3 0.00078 0.00002 -0.00136
Cl4 -0.00148 -0.00332 0.00214
Cl5 0.00014 -0.00061 0.00692
Cl6 0.00457 0.00140 -0.00555
Cl7 0.00167 0.00047 -0.00044
Cl8 0.00576 -0.00374 -0.00177
Cl9 -0.03859 0.11415 0.00085
Cl10 -0.00055 -0.00013 0.00060
Cl11 -0.00067 0.00637 0.00041
Cl12 0.00488 0.00055 0.00094
Pd1 -0.00085 -0.00034 0.00087
Pd2 0.01619 -0.06812 0.00083
Pd3 -0.00028 0.00010 0.00057
Pd4 0.00957 -0.01937 0.00332

Cl9 moved by -0.00205 -0.00676 0.01323
S1 0.00185 -0.01126 -0.01044
S2 -0.00069 -0.00034 0.00205
Cl1 -0.00122 0.00051 0.00088
Cl2 -0.00243 -0.00271 -0.00066
Cl3 0.00166 0.00017 -0.00055
Cl4 0.00027 0.00366 0.00049
Cl5 0.00280 -0.00343 0.00816
Cl6 -0.00351 0.00502 -0.00378
Cl7 -0.00082 0.00103 0.00563
Cl8 0.00398 -0.00315 -0.00093
Cl9 0.02510 0.04786 -0.11619
Cl10 -0.00079 -0.00020 0.00043
Cl11 -0.00608 0.00288 0.01235
Cl12 0.00159 0.00101 -0.00046
Pd1 -0.00041 0.00081 0.00321
Pd2 0.00226 -0.02569 0.01148
Pd3 0.00288 -0.00041 0.00149
Pd4 -0.02643 -0.01575 0.08682

Cl9 moved by 0.00205 0.00676 -0.01323
S1 -0.00257 0.00892 0.00663
S2 0.00127 0.00271 0.00188
Cl1 -0.00233 0.00043 0.00014
Cl2 0.00036 0.00227 -0.00111
Cl3 -0.00053 -0.00027 -0.00252
Cl4 -0.00135 -0.00355 0.00266
Cl5 -0.00251 0.00192 -0.00688
Cl6 0.00322 -0.00346 0.00239
Cl7 0.00281 -0.00052 -0.00373
Cl8 -0.00045 0.00224 -0.00007
Cl9 -0.02660 -0.04777 0.11974
Cl10 -0.00072 -0.00030 0.00055
Cl11 0.00543 -0.00370 -0.00983
Cl12 -0.00004 -0.00055 -0.00052
Pd1 0.00069 -0.00123 -0.00115
Pd2 -0.00246 0.02632 -0.01355
Pd3 -0.00292 0.00039 -0.00150
Pd4 0.02869 0.01614 -0.09315

Cl10 moved by 0.01500 -0.00002 -0.00002
S1 -0.00002 -0.00087 -0.00307
S2 -0.00278 0.00695 0.00178
Cl1 -0.00313 0.00021 -0.00036
Cl2 -0.00099 -0.00101 0.00207
Cl3 0.00072 0.00166 -0.00253
Cl4 -0.00042 -0.00075 0.00467
Cl5 0.00071 0.00564 0.00750
Cl6 0.00112 -0.00345 -0.00834
Cl7 0.01238 0.00372 0.00486
Cl8 0.00225 -0.00048 -0.00098
Cl9 0.00080 0.00016 -0.00154
Cl10 -0.13692 -0.02324 0.00081
Cl11 0.00647 -0.00369 0.00173
Cl12 -0.00718 0.00018 -0.00041
Pd1 0.09532 0.01281 0.00762
Pd2 0.00027 -0.00073 -0.00231
Pd3 0.03219 0.00271 -0.01172
Pd4 -0.00079 0.00020 0.00022

Cl10 moved by -0.01500 0.00002 0.00002
S1 -0.00064 -0.00156 -0.00093
S2 0.00367 -0.00481 0.00224
Cl1 -0.00046 0.00070 0.00137
Cl2 -0.00103 0.00057 -0.00383
Cl3 0.00034 -0.00178 -0.00066
Cl4 -0.00066 0.00085 -0.00141
Cl5 -0.00030 -0.00706 -0.00586
Cl6 -0.00152 0.00505 0.00690
Cl7 -0.01047 -0.00364 -0.00326
Cl8 0.00134 -0.00045 -0.00004
Cl9 0.00008 0.00049 -0.00140
Cl10 0.14251 0.02518 0.00152
Cl11 -0.00762 0.00313 0.00118
Cl12 0.00876 0.00041 -0.00048
Pd1 -0.10182 -0.01507 -0.00674
Pd2 -0.00059 0.00120 0.00020
Pd3 -0.03234 -0.00305 0.01141
Pd4 0.00077 -0.00018 -0.00020

Cl10 moved by -0.00163 0.01491 -0.00002
S1 -0.00123 -0.00204 -0.00148
S2 0.00504 0.00668 0.00325
Cl1 -0.00033 0.00484 0.00165
Cl2 -0.00040 -0.00071 -0.00059
Cl3 0.00053 -0.00012 -0.00111
Cl4 -0.00135 0.00103 -0.00022
Cl5 0.00555 0.00577 0.00380
Cl6 -0.00103 -0.00136 -0.00173
Cl7 0.00391 -0.00200 0.00196
Cl8 0.00218 -0.00010 -0.00067
Cl9 0.00042 0.00023 -0.00146
Cl10 -0.00983 -0.08177 -0.06166
Cl11 -0.00817 -0.00103 0.00070
Cl12 0.00153 0.00231 0.00888
Pd1 0.00946 0.02240 0.00630
Pd2 -0.00038 0.00071 -0.00099
Pd3 -0.00576 0.04500 0.04409
Pd4 -0.00014 0.00016 -0.00071

Cl10 moved by 0.00163 -0.01491 0.00002
S1 0.00059 -0.00039 -0.00248
S2 -0.00454 -0.00435 0.00067
Cl1 -0.00328 -0.00418 -0.00073
Cl2 -0.00162 0.00028 -0.00115
Cl3 0.00054 0.00000 -0.00207
Cl4 0.00031 -0.00093 0.00341
Cl5 -0.00504 -0.00721 -0.00208
Cl6 0.00070 0.00291 0.00006
Cl7 -0.00196 0.00245 -0.00016
Cl8 0.00139 -0.00084 -0.00035
Cl9 0.00046 0.00042 -0.00148
Cl10 0.00828 0.08024 0.06007
Cl11 0.00718 0.00042 0.00226
Cl12 -0.00001 -0.00175 -0.00964
Pd1 -0.00904 -0.02297 -0.00429
Pd2 0.00009 -0.00027 -0.00108
Pd3 0.00583 -0.04369 -0.04165
Pd4 0.00012 -0.00015 0.00069

Cl10 moved by -0.00205 -0.00676 0.01323
S1 0.00018 -0.00199 -0.00225
S2 -0.00281 -0.00197 0.00304
Cl1 -0.00163 0.00190 0.00051
Cl2 0.00116 -0.00086 0.00346
Cl3 0.00065 -0.00099 -0.00229
Cl4 0.00111 -0.00138 0.00405
Cl5 0.00077 -0.00202 -0.00364
Cl6 -0.00411 0.00366 0.00574
Cl7 -0.00224 0.00045 -0.00494
Cl8 0.00105 -0.00030 -0.00014
Cl9 0.00027 0.00029 -0.00159
Cl10 0.02878 -0.01388 -0.06170
Cl11 0.00182 -0.00065 0.00118
Cl12 0.00195 0.00763 0.00180
Pd1 -0.01185 -0.00564 0.00983
Pd2 -0.00072 0.00118 -0.00097
Pd3 -0.01538 0.01471 0.04760
Pd4 0.00100 -0.00015 0.00030

Cl10 moved by 0.00205 0.00676 -0.01323
S1 -0.00082 -0.00043 -0.00171
S2 0.00340 0.00442 0.00088
Cl1 -0.00193 -0.00092 0.00052
Cl2 -0.00328 0.00043 -0.00538
Cl3 0.00041 0.00087 -0.00088
Cl4 -0.00211 0.00145 -0.00086
Cl5 -0.00041 0.00035 0.00519
Cl6 0.00361 -0.00195 -0.00713
Cl7 0.00424 -0.00005 0.00676
Cl8 0.00255 -0.00061 -0.00090
Cl9 0.00061 0.00036 -0.00135
Cl10 -0.03043 0.01192 0.06191
Cl11 -0.00268 -0.00004 0.00178
Cl12 -0.00041 -0.00702 -0.00275
Pd1 0.01263 0.00544 -0.00791
Pd2 0.00044 -0.00071 -0.00112
Pd3 0.01520 -0.01366 -0.04675
Pd4 -0.00102 0.00015 -0.00031

Pd1 moved by 0.01500 -0.00002 -0.00002
S1 -0.00096 -0.00181 -0.00248
S2 0.03629 0.01390 0.00463
Cl1 0.01141 -0.02108 -0.00334
Cl2 -0.00158 0.00021 -0.00024
Cl3 -0.00254 -0.00711 0.00163
Cl4 0.00095 -0.00007 0.00137
Cl5 0.00085 -0.00125 -0.00047
Cl6 -0.00267 0.00087 0.00053
Cl7 0.11643 0.03280 0.01106
Cl8 0.00178 -0.00008 -0.00009
Cl9 -0.00013 0.00124 -0.00168
Cl10 0.10145 0.02090 0.01297
Cl11 0.02807 -0.01415 0.00138
Cl12 0.00120 0.00010 -0.00114
Pd1 -0.29091 -0.02270 -0.02659
Pd2 -0.00041 -0.00021 0.00064
Pd3 -0.00276 0.00195 0.00303
Pd4 0.00353 -0.00351 -0.00120

Pd1 moved by -0.01500 0.00002 0.00002
S1 0.00031 -0.00061 -0.00144
S2 -0.03508 -0.01244 -0.00014
Cl1 -0.01474 0.02160 0.00416
Cl2 -0.00044 -0.00063 -0.00156
Cl3 0.00348 0.00693 -0.00490
Cl4 -0.00205 0.00019 0.00174
Cl5 -0.00048 -0.00035 0.00200
Cl6 0.00227 0.00072 -0.00208
Cl7 -0.12190 -0.03585 -0.01030
Cl8 0.00179 -0.00085 -0.00091
Cl9 0.00098 -0.00060 -0.00120
Cl10 -0.09572 -0.01925 -0.01032
Cl11 -0.02968 0.01464 0.00171
Cl12 0.00034 0.00048 0.00024
Pd1 0.29160 0.02389 0.02774
Pd2 0.00011 0.00066 -0.00274
Pd3 0.00266 -0.00214 -0.00315
Pd4 -0.00345 0.00362 0.00116

Pd1 moved by -0.00163 0.01491 -0.00002
S1 -0.00117 -0.00120 -0.00375
S2 -0.01401 0.11396 0.00492
Cl1 -0.00811 0.00097 0.00101
Cl2 0.00147 0.00084 -0.00550
Cl3 -0.00519 0.01170 -0.01452
Cl4 0.00017 0.00011 0.00061
Cl5 -0.00021 0.00003 0.00128
Cl6 0.00103 0.00031 0.00489
Cl7 0.03028 0.02686 0.00807
Cl8 0.00170 -0.00024 -0.00011
Cl9 0.00062 0.00036 -0.00012
Cl10 0.00249 0.02194 0.00753
Cl11 -0.02387 0.07352 0.00489
Cl12 -0.00026 0.00065 0.00067
Pd1 0.00843 -0.25442 -0.01166
Pd2 -0.00055 0.00004 0.00004
Pd3 0.00747 0.00345 -0.00116
Pd4 -0.00030 0.00110 0.00292

Pd1 moved by 0.00163 -0.01491 0.00002
S1 0.00051 -0.00122 -0.00018
S2 0.01658 -0.12284 -0.00136
Cl1 0.00505 -0.00025 -0.00009
Cl2 -0.00350 -0.00133 0.00375
Cl3 0.00641 -0.01204 0.01166
Cl4 -0.00127 -0.00001 0.00258
Cl5 0.00053 -0.00160 0.00029
Cl6 -0.00129 0.00119 -0.00638
Cl7 -0.02899 -0.02632 -0.00629
Cl8 0.00189 -0.00069 -0.00091
Cl9 0.00019 0.00028 -0.00266
Cl10 -0.00384 -0.02210 -0.00644
Cl11 0.02074 -0.06803 -0.00122
Cl12 0.00174 -0.00016 -0.00170
Pd1 -0.00807 0.25901 0.01305
Pd2 0.00026 0.00042 -0.00219
Pd3 -0.00727 -0.00338 0.00131
Pd4 0.00032 -0.00096 -0.00321

Pd1 moved by -0.00205 -0.00676 0.01323
S1 0.00322 -0.00303 -0.00010
S2 0.00365 -0.04533 0.01868
Cl1 -0.00217 0.00565 -0.00023
Cl2 -0.00470 -0.00122 0.00143
Cl3 0.00258 -0.01996 0.01168
Cl4 -0.00192 -0.00022 0.00123
Cl5 -0.00012 -0.00144 0.00111
Cl6 0.00068 0.00047 0.00185
Cl7 -0.02125 -0.01156 0.00547
Cl8 0.00061 -0.00060 -0.00091
Cl9 0.00023 0.00029 0.00026
Cl10 -0.01433 -0.00863 0.00790
Cl11 0.00569 -0.03069 0.01236
Cl12 0.00002 0.00002 -0.00103
Pd1 0.02666 0.10720 -0.05987
Pd2 0.00157 0.00153 -0.00085
Pd3 0.00407 0.00098 0.00081
Pd4 -0.00449 0.00653 0.00020

Pd1 moved by 0.00205 0.00676 -0.01323
S1 -0.00392 0.00063 -0.00382
S2 -0.00293 0.04655 -0.01545
Cl1 -0.00133 -0.00472 0.00130
Cl2 0.00272 0.00080 -0.00324
Cl3 -0.00134 0.01942 -0.01444
Cl4 0.00083 0.00034 0.00190
Cl5 0.00046 -0.00017 0.00045
Cl6 -0.00103 0.00105 -0.00348
Cl7 0.02338 0.01199 -0.00384
Cl8 0.00299 -0.00033 -0.00009
Cl9 0.00061 0.00036 -0.00313
Cl10 0.01252 0.00799 -0.00665
Cl11 -0.00690 0.03083 -0.00901
Cl12 0.00149 0.00048 0.00007
Pd1 -0.02617 -0.10674 0.06193
Pd2 -0.00188 -0.00111 -0.00127
Pd3 -0.00392 -0.00089 -0.00089
Pd4 0.00443 -0.00650 -0.00032

Pd3 moved by 0.01500 -0.00002 -0.00002
S1 0.00098 -0.00197 -0.00119
S2 0.00163 0.00045 0.00277
Cl1 -0.00227 0.00145 0.00028
Cl2 -0.00002 -0.00141 -0.00084
Cl3 0.00053 -0.00055 -0.00206
Cl4 -0.00055 -0.00046 0.00112
Cl5 0.07212 0.03324 -0.02317
Cl6 0.06759 0.03160 -0.02247
Cl7 0.00203 -0.00098 0.00094
Cl8 0.00132 0.00052 -0.00074
Cl9 0.00110 0.00069 0.00218
Cl10 0.03160 -0.00277 -0.01332
Cl11 0.00016 0.00002 0.00496
Cl12 0.03290 -0.00209 -0.01399
Pd1 -0.00262 0.00690 0.00878
Pd2 -0.00277 0.00735 0.00671
Pd3 -0.21692 -0.07689 0.05812
Pd4 0.01319 0.00491 -0.00803

Pd3 moved by -0.00163 0.01491 -0.00002
S1 -0.00026 0.00050 -0.00298
S2 0.00037 0.00296 0.00096
Cl1 -0.00134 0.00039 0.00083
Cl2 -0.00097 -0.00059 -0.00181
Cl3 -0.00024 0.00031 -0.00070
Cl4 -0.00131 0.00040 0.00244
Cl5 0.02931 0.03994 -0.01417
Cl6 0.02758 0.04108 -0.01532
Cl7 0.00099 -0.00017 0.00000
Cl8 0.00220 -0.00052 -0.00017
Cl9 0.00077 0.00019 -0.00231
Cl10 -0.00147 0.04395 0.03983
Cl11 -0.00008 -0.00042 0.00067
Cl12 0.00043 0.04588 0.04149
Pd1 0.00255 0.00260 0.00338
Pd2 0.00211 0.00314 0.00140
Pd3 -0.05321 -0.17369 -0.06339
Pd4 -0.00742 -0.00596 0.00985

Pd3 moved by -0.00205 -0.00676 0.01323
S1 0.00050 -0.00009 -0.00194
S2 0.00114 0.00233 0.00199
Cl1 -0.00247 -0.00067 0.00071
Cl2 -0.00153 0.00046 -0.00054
Cl3 0.00103 0.00045 -0.00187
Cl4 -0.00005 0.00057 0.00127
Cl5 -0.04509 -0.03875 0.03865
Cl6 -0.04865 -0.03869 0.03806
Cl7 0.00051 0.00088 0.00126
Cl8 0.00109 -0.00162 -0.00030
Cl9 0.00130 -0.00008 -0.00029
Cl10 -0.01641 0.01615 0.04845
Cl11 0.00044 -0.00073 0.00265
Cl12 -0.01526 0.01800 0.04868
Pd1 0.00232 -0.00360 -0.00062
Pd2 0.00202 -0.00324 -0.00269
Pd3 0.11541 0.04220 -0.16857
Pd4 0.00370 0.00644 -0.00489

Pd4 moved by 0.01500 -0.00002 -0.00002
S1 -0.00165 -0.00216 -0.00491
S2 -0.00099 0.00030 -0.00095
Cl1 -0.00220 0.00066 0.00117
Cl2 -0.00115 0.00002 -0.00112
Cl3 0.00111 0.00092 0.00001
Cl4 0.00007 0.00105 0.00314
Cl5 0.06694 -0.02771 0.01600
Cl6 0.07101 -0.02920 0.01612
Cl7 0.00087 0.00046 0.00072
Cl8 0.00138 -0.00028 0.00015
Cl9 0.03381 -0.00573 -0.03013
Cl10 -0.00155 -0.00048 0.00138
Cl11 0.03335 -0.00664 -0.02839
Cl12 -0.00001 0.00005 0.00046
Pd1 0.00362 -0.00018 -0.00351
Pd2 0.00336 0.00029 -0.00547
Pd3 0.01319 -0.00602 0.00316
Pd4 -0.22116 0.07464 0.03219

Pd4 moved by -0.00163 0.01491 -0.00002
S1 0.00035 -0.00033 -0.00516
S2 0.00102 0.00212 -0.00132
Cl1 -0.00179 0.00009 0.00039
Cl2 -0.00028 -0.00043 -0.00011
Cl3 0.00178 0.00287 -0.00019
Cl4 0.00066 0.00294 0.00291
Cl5 -0.04410 0.04107 -0.02191
Cl6 -0.04197 0.04193 -0.02232
Cl7 0.00175 0.00000 0.00167
Cl8 0.00181 -0.00085 -0.00063
Cl9 -0.00626 0.01998 -0.00707
Cl10 -0.00048 -0.00006 0.00033
Cl11 -0.00716 0.01951 -0.00426
Cl12 0.00102 0.00046 -0.00063
Pd1 -0.00380 0.00039 0.00869
Pd2 -0.00402 0.00090 0.00653
Pd3 0.00346 -0.00477 0.00490
Pd4 0.09800 -0.12581 0.03814

Pd4 moved by -0.00205 -0.00676 0.01323
S1 -0.00054 -0.00001 0.00032
S2 0.00010 0.00228 0.00415
Cl1 -0.00137 0.00060 0.00042
Cl2 -0.00052 -0.00057 -0.00208
Cl3 -0.00061 -0.00269 -0.00222
Cl4 -0.00174 -0.00266 0.00086
Cl5 0.02167 -0.03252 0.03746
Cl6 0.02272 -0.03186 0.03660
Cl7 0.00151 -0.00014 -0.00031
Cl8 0.00221 -0.00033 -0.00059
Cl9 -0.02971 -0.01280 0.09305
Cl10 -0.00056 -0.00089 0.00043
Cl11 -0.02815 -0.01361 0.08928
Cl12 0.00097 -0.00041 -0.00057
Pd1 0.00018 0.00217 -0.00015
Pd2 0.00000 0.00244 -0.00223
Pd3 -0.01109 0.01125 -0.00473
Pd4 0.02493 0.07977 -0.24968
```

### The stretched cell

Its vectors, as rows in Å, are:

```
 7.4245  -0.0022   0.0013
-0.8451   7.8367   0.0326
-1.1955  -3.9290   7.7246
```

It returned this stress in GPa, positive in tension:

```
 0.1389   0.0004  -0.0006
 0.0004   0.1359   0.0001
-0.0006   0.0001   0.1365
```

So its pressure is -0.1374 GPa from the relaxed cell's 0.0004, at a volume +1.20% from it. The largest force left on an atom is 2.3 meV/Å. Its displaced cells returned these forces in eV/Å, with the shifts in Å:

```
at rest
S1 -0.00031 -0.00104 -0.00203
S2 0.00031 0.00104 0.00203
Cl1 -0.00150 0.00025 0.00028
Cl2 -0.00097 -0.00011 -0.00085
Cl3 0.00059 -0.00006 -0.00155
Cl4 -0.00059 0.00006 0.00155
Cl5 0.00019 -0.00067 0.00075
Cl6 -0.00019 0.00067 -0.00075
Cl7 0.00097 0.00011 0.00085
Cl8 0.00150 -0.00025 -0.00028
Cl9 0.00045 0.00021 -0.00134
Cl10 -0.00072 -0.00031 0.00034
Cl11 -0.00045 -0.00021 0.00134
Cl12 0.00072 0.00031 -0.00034
Pd1 0.00015 -0.00014 0.00092
Pd2 -0.00015 0.00014 -0.00092
Pd3 0.00000 0.00000 0.00000
Pd4 0.00000 0.00000 0.00000

S1 moved by 0.01500 0.00000 0.00000
S1 -0.23368 0.02145 0.00460
S2 0.00114 0.00079 0.00265
Cl1 -0.00307 -0.00065 0.00045
Cl2 0.00669 0.00022 -0.00065
Cl3 0.00246 0.00053 -0.00504
Cl4 0.02667 -0.00107 0.02009
Cl5 0.00006 -0.00110 0.00185
Cl6 -0.00107 0.00090 -0.00061
Cl7 0.00171 0.00043 -0.00336
Cl8 0.16886 -0.00888 -0.02481
Cl9 -0.00312 -0.00500 -0.00201
Cl10 -0.00052 -0.00109 0.00037
Cl11 0.00085 -0.00008 0.00051
Cl12 -0.00249 0.00474 -0.00213
Pd1 -0.00032 -0.00101 0.00447
Pd2 0.03576 -0.01084 0.00251
Pd3 0.00131 0.00016 0.00128
Pd4 -0.00124 0.00049 -0.00018

S1 moved by -0.01500 0.00000 0.00000
S1 0.24750 -0.02560 -0.01329
S2 -0.00055 0.00129 0.00139
Cl1 0.00008 0.00113 0.00012
Cl2 -0.00856 0.00000 -0.00106
Cl3 -0.00123 -0.00064 0.00189
Cl4 -0.02784 0.00115 -0.01640
Cl5 0.00031 -0.00026 -0.00037
Cl6 0.00071 0.00044 -0.00088
Cl7 0.00031 -0.00020 0.00497
Cl8 -0.17999 0.01081 0.02843
Cl9 0.00405 0.00537 -0.00072
Cl10 -0.00092 0.00046 0.00028
Cl11 -0.00174 -0.00035 0.00211
Cl12 0.00386 -0.00408 0.00146
Pd1 0.00058 0.00072 -0.00257
Pd2 -0.03647 0.01046 -0.00431
Pd3 -0.00129 -0.00015 -0.00128
Pd4 0.00119 -0.00054 0.00022

S1 moved by -0.00161 0.01491 0.00006
S1 0.04798 -0.18561 0.00377
S2 0.00000 0.00235 0.00169
Cl1 -0.00103 0.00010 -0.00012
Cl2 -0.01403 -0.00054 -0.00188
Cl3 -0.00011 -0.00071 0.00020
Cl4 -0.00318 0.02122 -0.02565
Cl5 -0.00017 0.00015 0.00003
Cl6 -0.00026 0.00011 -0.00034
Cl7 -0.00039 -0.00181 0.00414
Cl8 -0.03494 0.02356 0.00906
Cl9 -0.00846 0.02042 -0.00352
Cl10 -0.00036 -0.00101 -0.00085
Cl11 -0.00036 0.00005 -0.00012
Cl12 0.00691 0.00590 0.00035
Pd1 -0.00037 -0.00021 -0.00153
Pd2 0.01053 0.11385 0.01133
Pd3 -0.00087 0.00161 0.00179
Pd4 -0.00090 0.00058 0.00164

S1 moved by 0.00161 -0.01491 -0.00006
S1 -0.05030 0.19579 -0.00728
S2 0.00067 -0.00029 0.00239
Cl1 -0.00199 0.00039 0.00069
Cl2 0.01271 0.00019 0.00021
Cl3 0.00130 0.00061 -0.00332
Cl4 0.00196 -0.02152 0.02893
Cl5 0.00054 -0.00149 0.00149
Cl6 -0.00012 0.00124 -0.00117
Cl7 0.00242 0.00208 -0.00268
Cl8 0.03725 -0.02452 -0.00955
Cl9 0.00965 -0.02026 0.00082
Cl10 -0.00110 0.00042 0.00155
Cl11 -0.00056 -0.00048 0.00284
Cl12 -0.00566 -0.00546 -0.00104
Pd1 0.00067 -0.00005 0.00342
Pd2 -0.00925 -0.12435 -0.01373
Pd3 0.00087 -0.00168 -0.00188
Pd4 0.00094 -0.00063 -0.00169

S1 moved by -0.00205 -0.00674 0.01324
S1 0.03059 0.08671 -0.18560
S2 0.00090 0.00021 0.00597
Cl1 -0.00163 0.00079 0.00038
Cl2 0.00201 0.00154 0.00010
Cl3 0.00046 0.00050 -0.00522
Cl4 0.01730 -0.02554 0.14386
Cl5 0.00074 -0.00095 0.00219
Cl6 0.00115 0.00084 -0.00171
Cl7 -0.00070 0.00065 0.00330
Cl8 -0.04109 -0.00730 0.02517
Cl9 0.00336 -0.00196 -0.00608
Cl10 -0.00184 0.00048 0.00067
Cl11 0.00016 0.00083 0.00254
Cl12 -0.00174 -0.00183 0.00130
Pd1 0.00004 -0.00157 0.00250
Pd2 -0.00880 -0.04822 0.01255
Pd3 0.00078 -0.00157 -0.00136
Pd4 -0.00171 -0.00359 -0.00056

S1 moved by 0.00205 0.00674 -0.01324
S1 -0.02978 -0.08993 0.19509
S2 -0.00020 0.00184 -0.00196
Cl1 -0.00141 -0.00030 0.00020
Cl2 -0.00399 -0.00176 -0.00176
Cl3 0.00071 -0.00061 0.00217
Cl4 -0.01908 0.02774 -0.15392
Cl5 -0.00038 -0.00034 -0.00067
Cl6 -0.00155 0.00050 0.00023
Cl7 0.00267 -0.00042 -0.00156
Cl8 0.04312 0.00706 -0.02588
Cl9 -0.00236 0.00227 0.00330
Cl10 0.00042 -0.00112 0.00002
Cl11 -0.00105 -0.00126 0.00022
Cl12 0.00316 0.00244 -0.00202
Pd1 0.00024 0.00128 -0.00067
Pd2 0.00854 0.04753 -0.01479
Pd3 -0.00079 0.00155 0.00139
Pd4 0.00172 0.00352 0.00062

Cl1 moved by 0.01500 0.00000 0.00000
S1 -0.00191 -0.00073 -0.00224
S2 0.16783 -0.01502 -0.02530
Cl1 -0.18833 0.02575 0.05143
Cl2 -0.00072 -0.00017 -0.00278
Cl3 0.00111 0.00213 -0.02172
Cl4 -0.00118 -0.00050 0.00271
Cl5 0.00153 -0.00139 0.00112
Cl6 -0.00012 0.00086 -0.00111
Cl7 0.00811 -0.00378 -0.00014
Cl8 0.00283 0.00058 -0.00020
Cl9 0.00074 0.00019 -0.00086
Cl10 -0.00209 0.00103 0.00101
Cl11 -0.00100 -0.00430 0.00159
Cl12 0.00119 0.00068 -0.00082
Pd1 0.01325 -0.00568 -0.00008
Pd2 -0.00031 0.00003 -0.00229
Pd3 -0.00052 0.00039 -0.00070
Pd4 -0.00042 -0.00006 0.00036

Cl1 moved by -0.01500 0.00000 0.00000
S1 0.00125 -0.00136 -0.00182
S2 -0.18103 0.01985 0.03396
Cl1 0.19921 -0.02797 -0.05575
Cl2 -0.00124 -0.00006 0.00113
Cl3 0.00010 -0.00227 0.01881
Cl4 0.00000 0.00061 0.00038
Cl5 -0.00113 0.00003 0.00039
Cl6 -0.00025 0.00049 -0.00037
Cl7 -0.00623 0.00411 0.00181
Cl8 0.00021 -0.00106 -0.00036
Cl9 0.00015 0.00022 -0.00181
Cl10 0.00072 -0.00170 -0.00035
Cl11 0.00003 0.00401 0.00107
Cl12 0.00024 -0.00005 0.00013
Pd1 -0.01297 0.00520 0.00197
Pd2 0.00001 0.00027 0.00047
Pd3 0.00054 -0.00038 0.00071
Pd4 0.00040 0.00008 -0.00038

Cl1 moved by -0.00161 0.01491 0.00006
S1 -0.00103 -0.00132 -0.00165
S2 -0.02821 0.02567 0.00747
Cl1 0.04625 -0.03039 -0.01468
Cl2 -0.00096 -0.00025 -0.00044
Cl3 0.00215 -0.00350 0.00285
Cl4 -0.00045 0.00030 0.00138
Cl5 -0.00052 -0.00033 0.00039
Cl6 -0.00026 0.00052 -0.00070
Cl7 0.00056 0.00144 0.00128
Cl8 0.00218 -0.00020 -0.00036
Cl9 0.00021 0.00013 -0.00136
Cl10 -0.00088 0.00455 0.00445
Cl11 0.00169 0.00364 0.00049
Cl12 0.00061 0.00063 0.00018
Pd1 -0.02281 -0.00089 0.00259
Pd2 0.00022 0.00038 -0.00075
Pd3 0.00106 -0.00004 -0.00110
Pd4 0.00020 -0.00033 -0.00006

Cl1 moved by 0.00161 -0.01491 -0.00006
S1 0.00040 -0.00076 -0.00240
S2 0.02885 -0.02408 -0.00329
Cl1 -0.04903 0.03093 0.01503
Cl2 -0.00097 0.00003 -0.00127
Cl3 -0.00091 0.00340 -0.00609
Cl4 -0.00074 -0.00019 0.00172
Cl5 0.00092 -0.00103 0.00113
Cl6 -0.00012 0.00083 -0.00081
Cl7 0.00139 -0.00126 0.00041
Cl8 0.00083 -0.00029 -0.00022
Cl9 0.00070 0.00029 -0.00131
Cl10 -0.00058 -0.00480 -0.00355
Cl11 -0.00262 -0.00409 0.00220
Cl12 0.00083 0.00000 -0.00084
Pd1 0.02284 0.00074 -0.00071
Pd2 -0.00052 -0.00010 -0.00110
Pd3 -0.00104 0.00005 0.00106
Pd4 -0.00021 0.00032 0.00004

Cl1 moved by -0.00205 -0.00674 0.01324
S1 0.00043 -0.00132 -0.00222
S2 -0.04280 -0.00113 0.02978
Cl1 0.06065 0.00099 -0.03967
Cl2 -0.00125 -0.00010 0.00143
Cl3 -0.02118 0.00124 0.00941
Cl4 -0.00049 0.00030 0.00180
Cl5 0.00044 -0.00080 0.00114
Cl6 -0.00027 0.00083 -0.00029
Cl7 -0.00032 -0.00013 0.00075
Cl8 0.00104 -0.00047 -0.00042
Cl9 0.00117 0.00008 -0.00110
Cl10 -0.00115 -0.00157 -0.00116
Cl11 -0.00124 -0.00005 0.00184
Cl12 0.00035 -0.00001 -0.00034
Pd1 0.00458 0.00133 -0.00086
Pd2 0.00004 0.00042 -0.00093
Pd3 -0.00055 0.00025 0.00088
Pd4 0.00057 0.00012 -0.00004

Cl1 moved by 0.00205 0.00674 -0.01324
S1 -0.00109 -0.00076 -0.00183
S2 0.04292 0.00361 -0.02593
Cl1 -0.06270 -0.00086 0.04008
Cl2 -0.00069 -0.00013 -0.00314
Cl3 0.02174 -0.00125 -0.01208
Cl4 -0.00069 -0.00018 0.00130
Cl5 -0.00005 -0.00055 0.00036
Cl6 -0.00011 0.00052 -0.00124
Cl7 0.00231 0.00030 0.00094
Cl8 0.00199 -0.00002 -0.00016
Cl9 -0.00029 0.00035 -0.00160
Cl10 -0.00027 0.00094 0.00184
Cl11 0.00030 -0.00041 0.00085
Cl12 0.00110 0.00064 -0.00037
Pd1 -0.00411 -0.00166 0.00271
Pd2 -0.00032 -0.00015 -0.00091
Pd3 0.00053 -0.00027 -0.00088
Pd4 -0.00056 -0.00012 0.00004

Cl2 moved by 0.01500 0.00000 0.00000
S1 0.00714 -0.01333 -0.00385
S2 0.00099 -0.00029 -0.00051
Cl1 -0.00124 0.00028 0.00003
Cl2 -0.14153 -0.03821 -0.01543
Cl3 -0.00013 0.00093 0.00148
Cl4 0.00034 -0.00068 0.00409
Cl5 0.00030 -0.00080 0.00093
Cl6 -0.00022 0.00065 -0.00048
Cl7 0.00152 0.00102 -0.00026
Cl8 0.00873 0.00014 -0.00050
Cl9 -0.00219 0.00326 -0.00181
Cl10 -0.00078 0.00038 0.00290
Cl11 0.00037 -0.00066 -0.00027
Cl12 0.01168 0.00449 0.00012
Pd1 -0.00031 0.00216 -0.00218
Pd2 0.11443 0.03979 0.01524
Pd3 0.00101 0.00012 -0.00036
Pd4 -0.00013 0.00074 0.00084

Cl2 moved by -0.01500 0.00000 0.00000
S1 -0.00810 0.01190 -0.00017
S2 -0.00040 0.00236 0.00444
Cl1 -0.00176 0.00021 0.00055
Cl2 0.14771 0.04114 0.01485
Cl3 0.00138 -0.00105 -0.00439
Cl4 -0.00153 0.00081 -0.00103
Cl5 0.00008 -0.00054 0.00057
Cl6 -0.00016 0.00069 -0.00103
Cl7 0.00041 -0.00080 0.00197
Cl8 -0.00562 -0.00057 -0.00010
Cl9 0.00325 -0.00289 -0.00084
Cl10 -0.00067 -0.00101 -0.00226
Cl11 -0.00128 0.00024 0.00296
Cl12 -0.01048 -0.00414 -0.00101
Pd1 0.00064 -0.00244 0.00408
Pd2 -0.12254 -0.04304 -0.01817
Pd3 -0.00104 -0.00011 0.00041
Pd4 0.00015 -0.00075 -0.00085

Cl2 moved by -0.00161 0.01491 0.00006
S1 -0.00088 0.00002 -0.00010
S2 0.00052 -0.00072 0.00200
Cl1 -0.00159 0.00010 0.00026
Cl2 -0.02479 -0.03208 -0.00520
Cl3 0.00093 0.00269 -0.00376
Cl4 -0.00105 -0.00005 0.00096
Cl5 0.00028 -0.00044 0.00079
Cl6 0.00007 0.00092 -0.00114
Cl7 0.00181 0.00072 -0.00022
Cl8 -0.00330 0.00062 -0.00063
Cl9 0.00722 0.00641 0.00041
Cl10 -0.00139 -0.00089 -0.00084
Cl11 -0.00082 -0.00031 0.00223
Cl12 0.00338 -0.00210 -0.00046
Pd1 0.00062 0.00044 0.00076
Pd2 0.01991 0.02541 0.00507
Pd3 -0.00118 -0.00051 0.00038
Pd4 0.00024 -0.00022 -0.00053

Cl2 moved by 0.00161 -0.01491 -0.00006
S1 0.00054 -0.00196 -0.00388
S2 0.00008 0.00279 0.00208
Cl1 -0.00142 0.00039 0.00032
Cl2 0.02316 0.03208 0.00350
Cl3 0.00029 -0.00282 0.00065
Cl4 -0.00015 0.00015 0.00210
Cl5 0.00010 -0.00091 0.00071
Cl6 -0.00044 0.00044 -0.00036
Cl7 0.00013 -0.00050 0.00189
Cl8 0.00609 -0.00116 0.00008
Cl9 -0.00660 -0.00630 -0.00316
Cl10 -0.00005 0.00028 0.00151
Cl11 -0.00008 -0.00013 0.00044
Cl12 -0.00196 0.00279 -0.00023
Pd1 -0.00034 -0.00070 0.00110
Pd2 -0.02029 -0.02515 -0.00690
Pd3 0.00118 0.00051 -0.00039
Pd4 -0.00025 0.00021 0.00053

Cl2 moved by -0.00205 -0.00674 0.01324
S1 -0.00119 -0.00010 -0.00208
S2 -0.00357 0.00468 0.00566
Cl1 -0.00321 0.00048 0.00242
Cl2 0.02303 0.01648 -0.02318
Cl3 0.00422 -0.00390 0.00484
Cl4 0.00002 -0.00047 0.00115
Cl5 0.00010 -0.00053 0.00069
Cl6 -0.00027 0.00074 -0.00054
Cl7 -0.00053 -0.00138 0.00256
Cl8 0.00145 -0.00043 -0.00016
Cl9 -0.00168 -0.00295 -0.00176
Cl10 0.00215 0.00059 0.00526
Cl11 -0.00233 0.00080 0.00544
Cl12 0.00117 0.00193 -0.00502
Pd1 0.00053 -0.00485 0.00190
Pd2 -0.02007 -0.01118 0.00363
Pd3 0.00038 -0.00054 -0.00015
Pd4 -0.00022 0.00062 -0.00064

Cl2 moved by 0.00205 0.00674 -0.01324
S1 0.00063 -0.00205 -0.00204
S2 0.00426 -0.00264 -0.00170
Cl1 0.00027 0.00002 -0.00192
Cl2 -0.02537 -0.01678 0.02178
Cl3 -0.00306 0.00381 -0.00825
Cl4 -0.00125 0.00059 0.00197
Cl5 0.00028 -0.00082 0.00082
Cl6 -0.00011 0.00062 -0.00096
Cl7 0.00241 0.00160 -0.00085
Cl8 0.00159 -0.00008 -0.00041
Cl9 0.00253 0.00338 -0.00095
Cl10 -0.00347 -0.00117 -0.00440
Cl11 0.00135 -0.00115 -0.00264
Cl12 0.00025 -0.00128 0.00429
Pd1 -0.00033 0.00440 0.00007
Pd2 0.02016 0.01162 -0.00558
Pd3 -0.00035 0.00054 0.00014
Pd4 0.00021 -0.00060 0.00061

Cl3 moved by 0.01500 0.00000 0.00000
S1 0.00154 -0.00155 -0.00215
S2 0.02756 0.00126 0.02743
Cl1 -0.00094 0.00194 -0.02324
Cl2 -0.00183 0.00011 0.00332
Cl3 -0.02982 0.00278 -0.00847
Cl4 0.00037 -0.00021 0.00165
Cl5 0.00190 0.00023 0.00059
Cl6 -0.00031 0.00063 -0.00120
Cl7 0.00189 -0.00024 0.00151
Cl8 0.00090 -0.00017 -0.00022
Cl9 0.00029 0.00001 -0.00037
Cl10 -0.00050 -0.00030 0.00051
Cl11 -0.00076 0.00062 0.00252
Cl12 0.00084 -0.00049 0.00092
Pd1 -0.00293 -0.00617 -0.00066
Pd2 0.00131 0.00102 -0.00185
Pd3 -0.00005 -0.00061 0.00015
Pd4 0.00055 0.00111 -0.00045

Cl3 moved by -0.01500 0.00000 0.00000
S1 -0.00214 -0.00053 -0.00191
S2 -0.02694 0.00079 -0.02251
Cl1 -0.00195 -0.00144 0.02348
Cl2 -0.00033 -0.00034 -0.00492
Cl3 0.03115 -0.00275 0.00465
Cl4 -0.00159 0.00036 0.00147
Cl5 -0.00159 -0.00163 0.00091
Cl6 -0.00007 0.00071 -0.00031
Cl7 0.00002 0.00047 0.00015
Cl8 0.00208 -0.00033 -0.00035
Cl9 0.00062 0.00041 -0.00229
Cl10 -0.00094 -0.00030 0.00016
Cl11 -0.00014 -0.00106 0.00015
Cl12 0.00058 0.00110 -0.00159
Pd1 0.00331 0.00577 0.00257
Pd2 -0.00161 -0.00073 0.00004
Pd3 0.00005 0.00059 -0.00016
Pd4 -0.00053 -0.00111 0.00046

Cl3 moved by -0.00161 0.01491 0.00006
S1 0.00007 -0.00159 -0.00162
S2 -0.00355 0.02199 -0.01918
Cl1 0.00047 -0.00312 0.00299
Cl2 0.00006 0.00274 -0.00391
Cl3 0.00667 -0.04183 0.03511
Cl4 -0.00098 0.00057 0.00100
Cl5 0.00176 -0.00019 0.00069
Cl6 -0.00071 0.00323 -0.00049
Cl7 0.00012 -0.00003 -0.00004
Cl8 0.00101 -0.00007 -0.00001
Cl9 0.00039 0.00013 -0.00106
Cl10 0.00097 -0.00019 -0.00035
Cl11 0.00003 0.00249 0.00675
Cl12 -0.00006 0.00119 -0.00155
Pd1 -0.00627 0.01170 -0.01665
Pd2 -0.00037 0.00019 -0.00110
Pd3 -0.00037 0.00022 0.00058
Pd4 0.00077 0.00258 -0.00116

Cl3 moved by 0.00161 -0.01491 -0.00006
S1 -0.00066 -0.00051 -0.00242
S2 0.00432 -0.02039 0.02344
Cl1 -0.00362 0.00366 -0.00232
Cl2 -0.00210 -0.00294 0.00237
Cl3 -0.00527 0.04205 -0.03843
Cl4 -0.00022 -0.00045 0.00210
Cl5 -0.00143 -0.00116 0.00080
Cl6 0.00032 -0.00178 -0.00095
Cl7 0.00178 0.00024 0.00171
Cl8 0.00197 -0.00042 -0.00056
Cl9 0.00051 0.00029 -0.00160
Cl10 -0.00235 -0.00038 0.00100
Cl11 -0.00093 -0.00314 -0.00419
Cl12 0.00152 -0.00060 0.00090
Pd1 0.00648 -0.01176 0.01826
Pd2 0.00009 0.00012 -0.00073
Pd3 0.00039 -0.00022 -0.00058
Pd4 -0.00080 -0.00261 0.00121

Cl3 moved by -0.00205 -0.00674 0.01324
S1 -0.00398 0.00058 -0.00573
S2 0.01296 -0.03067 0.14015
Cl1 -0.02019 0.00345 0.01211
Cl2 0.00135 -0.00322 0.00591
Cl3 -0.00230 0.04997 -0.17199
Cl4 -0.00050 -0.00062 0.00480
Cl5 -0.00139 -0.00116 0.00133
Cl6 -0.00018 0.00052 -0.00097
Cl7 0.00340 -0.00003 0.00092
Cl8 0.00290 -0.00037 -0.00003
Cl9 0.00013 0.00013 -0.00088
Cl10 -0.00223 -0.00002 -0.00008
Cl11 0.00029 -0.00202 -0.00245
Cl12 0.00359 -0.00106 0.00190
Pd1 0.00609 -0.01526 0.01593
Pd2 -0.00057 -0.00090 -0.00145
Pd3 -0.00024 0.00073 -0.00028
Pd4 0.00086 -0.00004 0.00082

Cl3 moved by 0.00205 0.00674 -0.01324
S1 0.00316 -0.00260 0.00167
S2 -0.01276 0.03489 -0.14973
Cl1 0.01771 -0.00300 -0.01216
Cl2 -0.00314 0.00285 -0.00758
Cl3 0.00337 -0.05251 0.18359
Cl4 -0.00065 0.00073 -0.00172
Cl5 0.00176 -0.00019 0.00017
Cl6 -0.00018 0.00077 -0.00051
Cl7 -0.00154 0.00023 0.00078
Cl8 0.00018 -0.00011 -0.00053
Cl9 0.00076 0.00031 -0.00185
Cl10 0.00088 -0.00060 0.00077
Cl11 -0.00122 0.00178 0.00516
Cl12 -0.00203 0.00166 -0.00251
Pd1 -0.00594 0.01530 -0.01462
Pd2 0.00027 0.00110 -0.00035
Pd3 0.00024 -0.00071 0.00025
Pd4 -0.00089 0.00010 -0.00083

Cl5 moved by 0.01500 0.00000 0.00000
S1 -0.00044 -0.00141 -0.00160
S2 -0.00057 0.00087 0.00333
Cl1 -0.00019 -0.00032 0.00046
Cl2 -0.00086 -0.00001 -0.00088
Cl3 0.00237 0.00176 -0.00215
Cl4 -0.00071 -0.00048 0.00126
Cl5 -0.16148 -0.00045 0.00657
Cl6 0.01383 0.00090 -0.00093
Cl7 0.00094 0.00036 0.00089
Cl8 0.00157 -0.00030 -0.00039
Cl9 -0.00233 -0.00014 0.00110
Cl10 -0.00004 0.00512 0.00380
Cl11 0.00829 -0.00395 -0.00310
Cl12 0.00199 -0.00041 -0.00485
Pd1 0.00080 -0.00049 0.00054
Pd2 -0.00254 0.00110 0.00009
Pd3 0.06799 0.03365 -0.02290
Pd4 0.07139 -0.03581 0.01877

Cl5 moved by -0.01500 0.00000 0.00000
S1 -0.00018 -0.00066 -0.00245
S2 0.00121 0.00121 0.00073
Cl1 -0.00285 0.00084 0.00008
Cl2 -0.00108 -0.00022 -0.00082
Cl3 -0.00112 -0.00182 -0.00095
Cl4 -0.00047 0.00059 0.00183
Cl5 0.16161 0.00540 -0.00908
Cl6 -0.01420 -0.00025 -0.00008
Cl7 0.00100 -0.00015 0.00082
Cl8 0.00143 -0.00019 -0.00017
Cl9 0.00308 0.00066 -0.00377
Cl10 -0.00132 -0.00583 -0.00321
Cl11 -0.00891 0.00336 0.00563
Cl12 -0.00055 0.00108 0.00429
Pd1 -0.00051 0.00020 0.00131
Pd2 0.00221 -0.00085 -0.00195
Pd3 -0.07226 -0.03646 0.02494
Pd4 -0.06708 0.03308 -0.01714

Cl5 moved by -0.00161 0.01491 0.00006
S1 -0.00072 -0.00022 -0.00210
S2 0.00065 0.00051 0.00184
Cl1 -0.00237 0.00059 0.00015
Cl2 -0.00110 0.00010 -0.00059
Cl3 0.00134 0.00034 -0.00159
Cl4 -0.00062 0.00266 0.00274
Cl5 0.01410 -0.08359 0.03468
Cl6 -0.00108 -0.00341 -0.00426
Cl7 0.00095 0.00033 0.00103
Cl8 0.00167 -0.00037 -0.00013
Cl9 0.00063 0.00003 -0.00458
Cl10 0.00548 0.00608 0.00313
Cl11 -0.00473 -0.00085 0.00545
Cl12 -0.00371 -0.00213 0.00153
Pd1 -0.00037 0.00064 0.00058
Pd2 0.00016 -0.00030 -0.00162
Pd3 0.02321 0.03898 -0.01345
Pd4 -0.03350 0.04060 -0.02279

Cl5 moved by 0.00161 -0.01491 -0.00006
S1 0.00008 -0.00184 -0.00199
S2 0.00000 0.00155 0.00222
Cl1 -0.00067 -0.00008 0.00041
Cl2 -0.00083 -0.00032 -0.00110
Cl3 -0.00013 -0.00045 -0.00151
Cl4 -0.00057 -0.00244 0.00043
Cl5 -0.01473 0.08331 -0.03490
Cl6 0.00079 0.00486 0.00277
Cl7 0.00098 -0.00009 0.00066
Cl8 0.00132 -0.00012 -0.00043
Cl9 0.00030 0.00039 0.00188
Cl10 -0.00715 -0.00684 -0.00254
Cl11 0.00386 0.00047 -0.00284
Cl12 0.00521 0.00273 -0.00220
Pd1 0.00068 -0.00094 0.00127
Pd2 -0.00047 0.00057 -0.00026
Pd3 -0.02391 -0.03930 0.01402
Pd4 0.03524 -0.04145 0.02411

Cl5 moved by -0.00205 -0.00674 0.01324
S1 0.00086 -0.00187 -0.00077
S2 0.00046 0.00167 0.00111
Cl1 -0.00106 -0.00008 0.00060
Cl2 -0.00077 -0.00017 -0.00097
Cl3 -0.00020 -0.00063 -0.00090
Cl4 -0.00095 -0.00084 0.00087
Cl5 0.03144 0.07081 -0.08358
Cl6 -0.00278 -0.00069 -0.00473
Cl7 0.00123 -0.00034 0.00083
Cl8 0.00109 -0.00018 0.00009
Cl9 0.00612 -0.00450 0.00569
Cl10 0.00222 -0.00116 -0.00351
Cl11 -0.00618 0.00407 -0.00215
Cl12 -0.00438 0.00017 0.00447
Pd1 -0.00080 -0.00007 0.00147
Pd2 0.00136 0.00516 0.00436
Pd3 -0.04500 -0.04048 0.03901
Pd4 0.01734 -0.03087 0.03812

Cl5 moved by 0.00205 0.00674 -0.01324
S1 -0.00151 -0.00017 -0.00327
S2 0.00018 0.00037 0.00293
Cl1 -0.00198 0.00060 -0.00003
Cl2 -0.00117 -0.00005 -0.00072
Cl3 0.00140 0.00052 -0.00220
Cl4 -0.00023 0.00094 0.00222
Cl5 -0.02923 -0.06965 0.08336
Cl6 0.00231 0.00208 0.00312
Cl7 0.00072 0.00059 0.00084
Cl8 0.00193 -0.00034 -0.00069
Cl9 -0.00500 0.00477 -0.00809
Cl10 -0.00356 0.00057 0.00415
Cl11 0.00527 -0.00453 0.00476
Cl12 0.00559 0.00045 -0.00498
Pd1 0.00108 -0.00018 0.00041
Pd2 -0.00160 -0.00478 -0.00608
Pd3 0.04247 0.03873 -0.03805
Pd4 -0.01667 0.03008 -0.03769

Cl9 moved by 0.01500 0.00000 0.00000
S1 -0.00381 -0.01048 -0.00417
S2 0.00160 0.00128 0.00304
Cl1 -0.00119 0.00003 0.00106
Cl2 -0.00365 0.00658 -0.00026
Cl3 0.00042 -0.00013 -0.00197
Cl4 -0.00090 0.00052 0.00257
Cl5 -0.00252 -0.00080 0.00657
Cl6 0.00855 -0.00276 -0.00776
Cl7 0.00179 -0.00016 -0.00122
Cl8 0.00098 0.00183 -0.00017
Cl9 -0.06814 0.03173 0.03450
Cl10 -0.00038 -0.00030 0.00023
Cl11 -0.00282 -0.00029 -0.00576
Cl12 0.00755 -0.00658 -0.00024
Pd1 -0.00030 0.00004 0.00070
Pd2 0.02842 -0.01826 0.00098
Pd3 0.00049 0.00041 0.00115
Pd4 0.03391 -0.00265 -0.02927

Cl9 moved by -0.01500 0.00000 0.00000
S1 0.00336 0.00850 0.00011
S2 -0.00099 0.00080 0.00103
Cl1 -0.00177 0.00046 -0.00046
Cl2 0.00178 -0.00672 -0.00142
Cl3 0.00075 0.00002 -0.00113
Cl4 -0.00028 -0.00037 0.00051
Cl5 0.00289 -0.00050 -0.00505
Cl6 -0.00865 0.00397 0.00598
Cl7 0.00013 0.00040 0.00297
Cl8 0.00201 -0.00239 -0.00041
Cl9 0.06909 -0.03192 -0.03606
Cl10 -0.00106 -0.00031 0.00045
Cl11 0.00186 -0.00013 0.00832
Cl12 -0.00642 0.00749 -0.00045
Pd1 0.00058 -0.00032 0.00113
Pd2 -0.02910 0.01896 -0.00273
Pd3 -0.00054 -0.00043 -0.00122
Pd4 -0.03365 0.00248 0.02843

Cl9 moved by -0.00161 0.01491 0.00006
S1 -0.00525 0.02007 0.00509
S2 0.00030 0.00127 0.00323
Cl1 -0.00154 0.00019 0.00001
Cl2 0.00242 0.00595 -0.00059
Cl3 0.00042 -0.00015 -0.00169
Cl4 0.00029 0.00282 0.00090
Cl5 0.00009 -0.00090 -0.00524
Cl6 -0.00472 0.00002 0.00371
Cl7 0.00042 0.00001 0.00204
Cl8 -0.00263 0.00297 0.00102
Cl9 0.04093 -0.11770 -0.00402
Cl10 -0.00091 -0.00043 0.00022
Cl11 -0.00029 -0.00694 0.00234
Cl12 -0.00354 -0.00001 -0.00182
Pd1 0.00108 -0.00005 0.00083
Pd2 -0.01820 0.07365 -0.00257
Pd3 0.00032 -0.00009 -0.00056
Pd4 -0.00918 0.01929 -0.00288

Cl9 moved by 0.00161 -0.01491 -0.00006
S1 0.00430 -0.02146 -0.00906
S2 0.00031 0.00079 0.00078
Cl1 -0.00146 0.00030 0.00056
Cl2 -0.00428 -0.00600 -0.00109
Cl3 0.00077 0.00004 -0.00142
Cl4 -0.00146 -0.00293 0.00220
Cl5 0.00028 -0.00050 0.00671
Cl6 0.00442 0.00140 -0.00522
Cl7 0.00151 0.00023 -0.00035
Cl8 0.00553 -0.00339 -0.00155
Cl9 -0.03734 0.11148 0.00067
Cl10 -0.00052 -0.00018 0.00046
Cl11 -0.00057 0.00650 0.00024
Cl12 0.00490 0.00055 0.00111
Pd1 -0.00079 -0.00022 0.00105
Pd2 0.01587 -0.06745 0.00095
Pd3 -0.00031 0.00004 0.00053
Pd4 0.00884 -0.01920 0.00341

Cl9 moved by -0.00205 -0.00674 0.01324
S1 0.00191 -0.01058 -0.01054
S2 -0.00067 -0.00054 0.00161
Cl1 -0.00110 0.00034 0.00060
Cl2 -0.00242 -0.00251 -0.00075
Cl3 0.00158 0.00034 -0.00057
Cl4 0.00012 0.00366 0.00053
Cl5 0.00286 -0.00318 0.00811
Cl6 -0.00355 0.00486 -0.00380
Cl7 -0.00039 0.00087 0.00489
Cl8 0.00365 -0.00280 -0.00073
Cl9 0.02554 0.04749 -0.11301
Cl10 -0.00074 -0.00026 0.00025
Cl11 -0.00620 0.00298 0.01216
Cl12 0.00156 0.00108 -0.00036
Pd1 -0.00053 0.00050 0.00272
Pd2 0.00229 -0.02569 0.01184
Pd3 0.00283 -0.00052 0.00150
Pd4 -0.02673 -0.01605 0.08555

Cl9 moved by 0.00205 0.00674 -0.01324
S1 -0.00260 0.00860 0.00664
S2 0.00123 0.00256 0.00241
Cl1 -0.00187 0.00016 -0.00002
Cl2 0.00046 0.00227 -0.00093
Cl3 -0.00034 -0.00044 -0.00242
Cl4 -0.00131 -0.00355 0.00255
Cl5 -0.00254 0.00193 -0.00690
Cl6 0.00322 -0.00357 0.00248
Cl7 0.00228 -0.00058 -0.00310
Cl8 -0.00069 0.00233 0.00016
Cl9 -0.02706 -0.04766 0.11679
Cl10 -0.00069 -0.00036 0.00043
Cl11 0.00552 -0.00356 -0.00989
Cl12 -0.00010 -0.00050 -0.00032
Pd1 0.00083 -0.00074 -0.00090
Pd2 -0.00251 0.02613 -0.01367
Pd3 -0.00288 0.00050 -0.00151
Pd4 0.02903 0.01647 -0.09179

Cl10 moved by 0.01500 0.00000 0.00000
S1 -0.00012 -0.00065 -0.00309
S2 -0.00274 0.00687 0.00183
Cl1 -0.00291 -0.00007 -0.00059
Cl2 -0.00101 -0.00080 0.00199
Cl3 0.00080 0.00164 -0.00242
Cl4 -0.00047 -0.00074 0.00439
Cl5 0.00086 0.00582 0.00741
Cl6 0.00105 -0.00364 -0.00833
Cl7 0.01198 0.00381 0.00495
Cl8 0.00198 -0.00030 -0.00067
Cl9 0.00079 0.00005 -0.00139
Cl10 -0.13649 -0.02297 -0.00030
Cl11 0.00640 -0.00365 0.00156
Cl12 -0.00736 0.00043 -0.00008
Pd1 0.09518 0.01203 0.00789
Pd2 0.00030 -0.00082 -0.00231
Pd3 0.03256 0.00284 -0.01107
Pd4 -0.00081 0.00015 0.00023

Cl10 moved by -0.01500 0.00000 0.00000
S1 -0.00052 -0.00144 -0.00100
S2 0.00361 -0.00508 0.00229
Cl1 -0.00010 0.00054 0.00116
Cl2 -0.00091 0.00057 -0.00366
Cl3 0.00036 -0.00176 -0.00070
Cl4 -0.00072 0.00084 -0.00121
Cl5 -0.00042 -0.00697 -0.00584
Cl6 -0.00149 0.00499 0.00696
Cl7 -0.01019 -0.00392 -0.00344
Cl8 0.00103 -0.00018 0.00010
Cl9 0.00011 0.00037 -0.00128
Cl10 0.14218 0.02471 0.00238
Cl11 -0.00757 0.00333 0.00108
Cl12 0.00886 0.00027 -0.00051
Pd1 -0.10167 -0.01406 -0.00730
Pd2 -0.00065 0.00111 0.00044
Pd3 -0.03271 -0.00317 0.01076
Pd4 0.00079 -0.00014 -0.00022

Cl10 moved by -0.00161 0.01491 0.00006
S1 -0.00110 -0.00189 -0.00154
S2 0.00496 0.00650 0.00343
Cl1 0.00000 0.00497 0.00158
Cl2 -0.00025 -0.00055 -0.00027
Cl3 0.00057 -0.00016 -0.00109
Cl4 -0.00138 0.00095 0.00002
Cl5 0.00566 0.00577 0.00355
Cl6 -0.00107 -0.00139 -0.00150
Cl7 0.00403 -0.00228 0.00185
Cl8 0.00180 0.00012 -0.00038
Cl9 0.00043 0.00010 -0.00134
Cl10 -0.00950 -0.08271 -0.06347
Cl11 -0.00825 -0.00085 0.00060
Cl12 0.00167 0.00250 0.00910
Pd1 0.00891 0.02240 0.00625
Pd2 -0.00043 0.00063 -0.00083
Pd3 -0.00589 0.04572 0.04481
Pd4 -0.00015 0.00017 -0.00077

Cl10 moved by 0.00161 -0.01491 -0.00006
S1 0.00048 -0.00019 -0.00251
S2 -0.00448 -0.00452 0.00057
Cl1 -0.00302 -0.00476 -0.00111
Cl2 -0.00167 0.00033 -0.00138
Cl3 0.00061 0.00003 -0.00201
Cl4 0.00022 -0.00084 0.00309
Cl5 -0.00512 -0.00696 -0.00191
Cl6 0.00071 0.00268 -0.00010
Cl7 -0.00218 0.00252 -0.00014
Cl8 0.00118 -0.00061 -0.00019
Cl9 0.00048 0.00032 -0.00134
Cl10 0.00802 0.08100 0.06150
Cl11 0.00723 0.00047 0.00210
Cl12 -0.00023 -0.00182 -0.00955
Pd1 -0.00844 -0.02280 -0.00448
Pd2 0.00011 -0.00036 -0.00100
Pd3 0.00596 -0.04434 -0.04229
Pd4 0.00013 -0.00016 0.00076

Cl10 moved by -0.00205 -0.00674 0.01324
S1 0.00005 -0.00179 -0.00226
S2 -0.00285 -0.00210 0.00304
Cl1 -0.00131 0.00174 0.00029
Cl2 0.00097 -0.00060 0.00310
Cl3 0.00071 -0.00092 -0.00230
Cl4 0.00089 -0.00119 0.00362
Cl5 0.00075 -0.00190 -0.00363
Cl6 -0.00415 0.00365 0.00580
Cl7 -0.00200 0.00044 -0.00496
Cl8 0.00086 0.00002 -0.00003
Cl9 0.00031 0.00017 -0.00149
Cl10 0.02775 -0.01500 -0.06051
Cl11 0.00185 -0.00058 0.00097
Cl12 0.00200 0.00766 0.00185
Pd1 -0.01103 -0.00528 0.01001
Pd2 -0.00078 0.00113 -0.00088
Pd3 -0.01497 0.01469 0.04704
Pd4 0.00096 -0.00015 0.00033

Cl10 moved by 0.00205 0.00674 -0.01324
S1 -0.00067 -0.00028 -0.00179
S2 0.00342 0.00421 0.00097
Cl1 -0.00167 -0.00121 0.00031
Cl2 -0.00297 0.00038 -0.00491
Cl3 0.00046 0.00079 -0.00080
Cl4 -0.00201 0.00128 -0.00051
Cl5 -0.00036 0.00049 0.00510
Cl6 0.00361 -0.00220 -0.00711
Cl7 0.00390 -0.00025 0.00669
Cl8 0.00216 -0.00050 -0.00057
Cl9 0.00060 0.00025 -0.00118
Cl10 -0.02936 0.01294 0.06044
Cl11 -0.00274 0.00012 0.00172
Cl12 -0.00054 -0.00694 -0.00250
Pd1 0.01186 0.00525 -0.00832
Pd2 0.00047 -0.00084 -0.00096
Pd3 0.01482 -0.01365 -0.04624
Pd4 -0.00098 0.00015 -0.00034

Pd1 moved by 0.01500 0.00000 0.00000
S1 -0.00076 -0.00161 -0.00248
S2 0.03671 0.01439 0.00512
Cl1 0.01173 -0.02149 -0.00381
Cl2 -0.00143 0.00033 -0.00023
Cl3 -0.00259 -0.00686 0.00129
Cl4 0.00086 -0.00001 0.00123
Cl5 0.00086 -0.00112 -0.00046
Cl6 -0.00259 0.00072 0.00059
Cl7 0.11569 0.03139 0.01258
Cl8 0.00133 0.00011 0.00008
Cl9 0.00000 0.00110 -0.00170
Cl10 0.10134 0.02004 0.01328
Cl11 0.02795 -0.01369 0.00146
Cl12 0.00121 0.00013 -0.00104
Pd1 -0.29032 -0.02170 -0.02856
Pd2 -0.00063 -0.00030 0.00086
Pd3 -0.00282 0.00206 0.00307
Pd4 0.00346 -0.00350 -0.00127

Pd1 moved by -0.01500 0.00000 0.00000
S1 0.00013 -0.00046 -0.00153
S2 -0.03553 -0.01327 -0.00054
Cl1 -0.01448 0.02156 0.00418
Cl2 -0.00048 -0.00053 -0.00150
Cl3 0.00365 0.00668 -0.00450
Cl4 -0.00206 0.00013 0.00180
Cl5 -0.00046 -0.00022 0.00192
Cl6 0.00216 0.00061 -0.00207
Cl7 -0.12126 -0.03455 -0.01205
Cl8 0.00165 -0.00060 -0.00064
Cl9 0.00088 -0.00069 -0.00093
Cl10 -0.09551 -0.01857 -0.01089
Cl11 -0.02955 0.01437 0.00136
Cl12 0.00025 0.00057 0.00045
Pd1 0.29097 0.02307 0.02959
Pd2 0.00030 0.00057 -0.00270
Pd3 0.00272 -0.00225 -0.00319
Pd4 -0.00338 0.00359 0.00124

Pd1 moved by -0.00161 0.01491 0.00006
S1 -0.00112 -0.00115 -0.00378
S2 -0.01319 0.11194 0.00597
Cl1 -0.00805 0.00105 0.00079
Cl2 0.00136 0.00064 -0.00531
Cl3 -0.00495 0.01162 -0.01414
Cl4 0.00011 0.00020 0.00067
Cl5 -0.00025 0.00014 0.00126
Cl6 0.00108 0.00026 0.00473
Cl7 0.02913 0.02635 0.00820
Cl8 0.00140 -0.00006 0.00009
Cl9 0.00064 0.00021 -0.00043
Cl10 0.00180 0.02178 0.00742
Cl11 -0.02314 0.07289 0.00456
Cl12 -0.00031 0.00071 0.00088
Pd1 0.00899 -0.25102 -0.01281
Pd2 -0.00053 -0.00001 0.00015
Pd3 0.00756 0.00331 -0.00124
Pd4 -0.00053 0.00112 0.00299

Pd1 moved by 0.00161 -0.01491 -0.00006
S1 0.00049 -0.00092 -0.00025
S2 0.01570 -0.12109 -0.00240
Cl1 0.00559 -0.00078 -0.00032
Cl2 -0.00329 -0.00093 0.00367
Cl3 0.00627 -0.01197 0.01134
Cl4 -0.00131 -0.00009 0.00245
Cl5 0.00059 -0.00146 0.00023
Cl6 -0.00137 0.00098 -0.00616
Cl7 -0.02789 -0.02600 -0.00652
Cl8 0.00161 -0.00043 -0.00067
Cl9 0.00019 0.00020 -0.00208
Cl10 -0.00308 -0.02205 -0.00664
Cl11 0.02004 -0.06718 -0.00114
Cl12 0.00172 -0.00010 -0.00160
Pd1 -0.00865 0.25574 0.01402
Pd2 0.00022 0.00029 -0.00206
Pd3 -0.00736 -0.00324 0.00138
Pd4 0.00055 -0.00097 -0.00328

Pd1 moved by -0.00205 -0.00674 0.01324
S1 0.00322 -0.00274 0.00000
S2 0.00320 -0.04327 0.01923
Cl1 -0.00171 0.00519 -0.00043
Cl2 -0.00467 -0.00099 0.00131
Cl3 0.00234 -0.02007 0.01096
Cl4 -0.00202 -0.00024 0.00118
Cl5 -0.00008 -0.00130 0.00103
Cl6 0.00060 0.00026 0.00162
Cl7 -0.01898 -0.01093 0.00558
Cl8 0.00036 -0.00037 -0.00071
Cl9 0.00023 -0.00008 0.00011
Cl10 -0.01347 -0.00839 0.00805
Cl11 0.00544 -0.03027 0.01255
Cl12 -0.00013 0.00011 -0.00092
Pd1 0.02434 0.10438 -0.05976
Pd2 0.00166 0.00142 -0.00083
Pd3 0.00404 0.00086 0.00086
Pd4 -0.00436 0.00644 0.00018

Pd1 moved by 0.00205 0.00674 -0.01324
S1 -0.00389 0.00068 -0.00401
S2 -0.00249 0.04422 -0.01589
Cl1 -0.00122 -0.00470 0.00106
Cl2 0.00279 0.00078 -0.00302
Cl3 -0.00101 0.01953 -0.01366
Cl4 0.00083 0.00037 0.00188
Cl5 0.00046 -0.00005 0.00046
Cl6 -0.00098 0.00101 -0.00317
Cl7 0.02107 0.01116 -0.00400
Cl8 0.00265 -0.00012 0.00014
Cl9 0.00064 0.00051 -0.00272
Cl10 0.01173 0.00765 -0.00712
Cl11 -0.00667 0.03064 -0.00946
Cl12 0.00156 0.00051 0.00027
Pd1 -0.02389 -0.10382 0.06152
Pd2 -0.00200 -0.00117 -0.00103
Pd3 -0.00388 -0.00078 -0.00094
Pd4 0.00430 -0.00641 -0.00030

Pd3 moved by 0.01500 0.00000 0.00000
S1 0.00099 -0.00177 -0.00131
S2 0.00161 0.00030 0.00274
Cl1 -0.00204 0.00124 0.00010
Cl2 0.00005 -0.00119 -0.00082
Cl3 0.00054 -0.00043 -0.00203
Cl4 -0.00064 -0.00034 0.00108
Cl5 0.07244 0.03228 -0.02313
Cl6 0.06780 0.03045 -0.02233
Cl7 0.00200 -0.00097 0.00087
Cl8 0.00097 0.00075 -0.00047
Cl9 0.00099 0.00058 0.00224
Cl10 0.03200 -0.00279 -0.01284
Cl11 0.00003 0.00014 0.00475
Cl12 0.03324 -0.00199 -0.01322
Pd1 -0.00268 0.00703 0.00861
Pd2 -0.00286 0.00731 0.00679
Pd3 -0.21720 -0.07546 0.05701
Pd4 0.01274 0.00486 -0.00806

Pd3 moved by -0.00161 0.01491 0.00006
S1 -0.00028 0.00070 -0.00297
S2 0.00033 0.00281 0.00105
Cl1 -0.00105 0.00011 0.00065
Cl2 -0.00093 -0.00048 -0.00170
Cl3 0.00000 0.00015 -0.00069
Cl4 -0.00118 0.00024 0.00238
Cl5 0.02805 0.03906 -0.01422
Cl6 0.02639 0.04001 -0.01532
Cl7 0.00093 -0.00027 0.00002
Cl8 0.00192 -0.00035 0.00010
Cl9 0.00080 0.00013 -0.00224
Cl10 -0.00147 0.04456 0.04009
Cl11 -0.00007 -0.00024 0.00047
Cl12 0.00037 0.04667 0.04213
Pd1 0.00269 0.00254 0.00308
Pd2 0.00222 0.00290 0.00134
Pd3 -0.05149 -0.17245 -0.06493
Pd4 -0.00724 -0.00609 0.01076

Pd3 moved by -0.00205 -0.00674 0.01324
S1 0.00058 0.00007 -0.00202
S2 0.00119 0.00214 0.00201
Cl1 -0.00221 -0.00091 0.00041
Cl2 -0.00150 0.00057 -0.00052
Cl3 0.00100 0.00045 -0.00180
Cl4 -0.00018 0.00058 0.00127
Cl5 -0.04466 -0.03821 0.03903
Cl6 -0.04824 -0.03836 0.03852
Cl7 0.00043 0.00078 0.00119
Cl8 0.00077 -0.00141 -0.00016
Cl9 0.00123 -0.00021 -0.00010
Cl10 -0.01600 0.01630 0.04788
Cl11 0.00035 -0.00063 0.00257
Cl12 -0.01491 0.01825 0.04837
Pd1 0.00234 -0.00352 -0.00062
Pd2 0.00201 -0.00333 -0.00245
Pd3 0.11392 0.04033 -0.16808
Pd4 0.00387 0.00712 -0.00550

Pd4 moved by 0.01500 0.00000 0.00000
S1 -0.00153 -0.00211 -0.00469
S2 -0.00090 0.00001 -0.00064
Cl1 -0.00191 0.00041 0.00094
Cl2 -0.00110 0.00012 -0.00101
Cl3 0.00112 0.00077 -0.00003
Cl4 -0.00004 0.00091 0.00303
Cl5 0.06717 -0.02638 0.01606
Cl6 0.07129 -0.02805 0.01629
Cl7 0.00082 0.00035 0.00072
Cl8 0.00110 -0.00009 0.00037
Cl9 0.03400 -0.00498 -0.02972
Cl10 -0.00153 -0.00055 0.00117
Cl11 0.03355 -0.00563 -0.02827
Cl12 -0.00008 0.00009 0.00055
Pd1 0.00356 -0.00031 -0.00359
Pd2 0.00328 -0.00001 -0.00531
Pd3 0.01274 -0.00593 0.00334
Pd4 -0.22154 0.07137 0.03079

Pd4 moved by -0.00161 0.01491 0.00006
S1 0.00032 -0.00026 -0.00526
S2 0.00097 0.00185 -0.00133
Cl1 -0.00153 -0.00010 0.00017
Cl2 -0.00021 -0.00027 -0.00010
Cl3 0.00165 0.00257 -0.00020
Cl4 0.00043 0.00265 0.00282
Cl5 -0.04253 0.03989 -0.02197
Cl6 -0.04057 0.04059 -0.02236
Cl7 0.00172 -0.00005 0.00159
Cl8 0.00148 -0.00059 -0.00040
Cl9 -0.00582 0.01967 -0.00682
Cl10 -0.00048 -0.00012 0.00018
Cl11 -0.00675 0.01942 -0.00426
Cl12 0.00094 0.00051 -0.00047
Pd1 -0.00378 0.00050 0.00846
Pd2 -0.00401 0.00083 0.00653
Pd3 0.00343 -0.00491 0.00556
Pd4 0.09474 -0.12217 0.03789

Pd4 moved by -0.00205 -0.00674 0.01324
S1 -0.00055 0.00033 0.00014
S2 0.00007 0.00227 0.00408
Cl1 -0.00108 0.00036 0.00022
Cl2 -0.00053 -0.00047 -0.00186
Cl3 -0.00035 -0.00245 -0.00217
Cl4 -0.00158 -0.00241 0.00084
Cl5 0.02132 -0.03264 0.03804
Cl6 0.02233 -0.03222 0.03726
Cl7 0.00139 -0.00024 -0.00018
Cl8 0.00191 -0.00012 -0.00035
Cl9 -0.02977 -0.01347 0.09175
Cl10 -0.00048 -0.00101 0.00029
Cl11 -0.02820 -0.01400 0.08780
Cl12 0.00097 -0.00041 -0.00041
Pd1 0.00012 0.00235 -0.00022
Pd2 -0.00008 0.00244 -0.00206
Pd3 -0.01103 0.01213 -0.00526
Pd4 0.02557 0.07958 -0.24793
```

### The modes' shifts

Each relaxed mode's eigenvector was applied to the two cells' dynamical matrices, which gives its frequency in each to first order and keeps the modes paired. The bulk modulus from the two cells is 0.2808/0.02400 = 11.7 GPa. For the highest mode the slope is (474.97 − 475.32)/0.2808 = -1.24 cm⁻¹ per GPa, and its Grüneisen parameter, the modulus times the slope over the frequency, is 11.7 × -1.24/475.2 = -0.03. An error bar is half the difference between the slopes from squeezing and from stretching, so it holds both the noise and the curvature.

| cm⁻¹ | Symmetry | Squeezed | Stretched | Slope (cm⁻¹ per GPa) | Grüneisen parameter | Kinetic energy and motion |
| --- | --- | --- | --- | --- | --- | --- |
| 35.87 | Ag | 36.25 | 35.85 | 1.43 ± 1.26 | 0.47 | Cl 76% |
| 36.31 | Au | 37.07 | 35.76 | 4.65 ± 0.68 | 1.50 | Cl 91% |
| 37.64 | Ag | 39.12 | 36.28 | 10.11 ± 0.21 | 3.14 | Cl 71%, Pd 21% |
| 46.93 | Ag | 47.64 | 46.42 | 4.36 ± 0.65 | 1.09 | Cl 74%, Pd 19% |
| 50.62 | Au | 52.53 | 48.87 | 13.03 ± 0.32 | 3.01 | Cl 66%, Pd 26% |
| 61.50 | Ag | 62.55 | 60.58 | 7.03 ± 0.33 | 1.34 | Cl 73%, Pd 26% |
| 63.15 | Au | 64.69 | 61.76 | 10.43 ± 0.29 | 1.93 | Cl 56%, Pd 33% |
| 72.21 | Ag | 73.49 | 71.12 | 8.43 ± 0.53 | 1.37 | Cl 66%, S 20% |
| 86.95 | Au | 87.59 | 86.36 | 4.40 ± 0.13 | 0.59 | Pd 49%, Cl 49% |
| 87.41 | Ag | 88.68 | 86.35 | 8.28 ± 0.59 | 1.11 | Cl 81% |
| 90.02 | Au | 90.72 | 89.39 | 4.74 ± 0.15 | 0.62 | Cl 67%, Pd 30% |
| 93.65 | Au | 94.66 | 92.77 | 6.71 ± 0.31 | 0.84 | Cl 56%, Pd 42% |
| 98.13 | Ag | 98.94 | 97.41 | 5.44 ± 0.16 | 0.65 | Cl 57%, Pd 42% |
| 101.88 | Au | 102.22 | 101.61 | 2.18 ± 0.25 | 0.25 | Pd 63%, Cl 37% |
| 110.78 | Au | 111.12 | 110.48 | 2.27 ± 0.12 | 0.24 | Pd 54%, Cl 43% |
| 117.62 | Au | 118.21 | 117.06 | 4.08 ± 0.03 | 0.41 | Cl 67%, Pd 29% |
| 118.05 | Ag | 118.99 | 117.18 | 6.42 ± 0.09 | 0.64 | Cl 100% |
| 127.74 | Ag | 128.59 | 126.97 | 5.76 ± 0.13 | 0.53 | Cl 80%, Pd 15% |
| 132.36 | Au | 133.01 | 131.75 | 4.50 ± 0.07 | 0.40 | Cl 55%, Pd 44% |
| 137.92 | Au | 138.39 | 137.48 | 3.26 ± 0.05 | 0.28 | Cl 81%, Pd 17% |
| 138.35 | Ag | 139.76 | 137.02 | 9.73 ± 0.07 | 0.82 | Cl 99% |
| 145.77 | Au | 146.13 | 145.43 | 2.51 ± 0.01 | 0.20 | Cl 60%, Pd 39% |
| 147.18 | Ag | 147.87 | 146.55 | 4.73 ± 0.11 | 0.38 | Cl 76%, Pd 19% |
| 163.23 | Ag | 163.55 | 162.94 | 2.17 ± 0.06 | 0.16 | Cl 81%, Pd 16% |
| 163.42 | Au | 163.72 | 163.12 | 2.12 ± 0.03 | 0.15 | Cl 62%, Pd 32% |
| 165.65 | Au | 166.26 | 165.05 | 4.31 ± 0.06 | 0.30 | Cl 67%, Pd 23% |
| 167.50 | Ag | 168.00 | 167.07 | 3.32 ± 0.13 | 0.23 | Cl 72%, Pd 19% |
| 174.94 | Au | 175.01 | 174.89 | 0.41 ± 0.04 | 0.03 | Cl 77%, Pd 22% |
| 184.76 | Au | 185.77 | 183.80 | 7.03 ± 0.04 | 0.45 | Cl 79%, Pd 21% |
| 223.02 | Ag | 223.10 | 223.01 | 0.31 ± 0.22 | 0.02 | Cl 76%, S 22% |
| 229.66 | Au | 229.63 | 229.68 | -0.17 ± 0.06 | -0.01 | Cl 71%, S 23% |
| 235.94 | Ag | 237.29 | 234.59 | 9.60 ± 0.23 | 0.48 | Cl 96% |
| 270.38 | Ag | 271.60 | 269.19 | 8.59 ± 0.05 | 0.37 | Cl 84% |
| 272.88 | Ag | 273.22 | 272.49 | 2.63 ± 0.24 | 0.11 | Cl 96% |
| 280.36 | Au | 281.41 | 279.31 | 7.47 ± 0.20 | 0.31 | Cl 76%, Pd 23% |
| 284.22 | Ag | 285.25 | 283.15 | 7.47 ± 0.29 | 0.31 | Cl 95% |
| 287.36 | Au | 288.28 | 286.41 | 6.66 ± 0.28 | 0.27 | Cl 87% |
| 301.88 | Ag | 302.65 | 301.06 | 5.67 ± 0.28 | 0.22 | Cl 92% |
| 304.35 | Au | 305.35 | 303.29 | 7.33 ± 0.34 | 0.28 | Cl 63%, Pd 35% |
| 309.45 | Ag | 309.50 | 309.32 | 0.65 ± 0.34 | 0.02 | Cl 97% |
| 317.62 | Au | 318.13 | 317.05 | 3.83 ± 0.29 | 0.14 | Cl 57%, Pd 33% |
| 322.17 | Au | 323.33 | 320.98 | 8.36 ± 0.27 | 0.30 | Cl 63%, Pd 37% |
| 328.68 | Ag | 329.33 | 328.01 | 4.69 ± 0.20 | 0.17 | Cl 52%, S 25%, Pd 23% |
| 329.18 | Au | 329.28 | 329.03 | 0.88 ± 0.20 | 0.03 | Cl 60%, Pd 26% |
| 336.08 | Au | 336.19 | 335.87 | 1.13 ± 0.39 | 0.04 | Cl 62%, Pd 36% |
| 363.66 | Ag | 364.77 | 362.55 | 7.91 ± 0.18 | 0.25 | S 52%, Pd 26%, Cl 23% |
| 363.98 | Au | 365.07 | 362.86 | 7.90 ± 0.26 | 0.25 | S 49%, Pd 26%, Cl 25% |
| 441.56 | Au | 442.28 | 440.56 | 6.14 ± 1.09 | 0.16 | S 56%, Cl 44%; stretches S–Cl |
| 451.22 | Ag | 451.94 | 450.25 | 6.01 ± 0.99 | 0.16 | S 57%, Cl 43%; stretches S–Cl |
| 471.71 | Au | 471.26 | 472.06 | -2.85 ± 0.29 | -0.07 | S 58%, Cl 42%; stretches S–Cl |
| 475.19 | Ag | 474.97 | 475.32 | -1.24 ± 0.31 | -0.03 | S 57%, Cl 43%; stretches S–Cl |

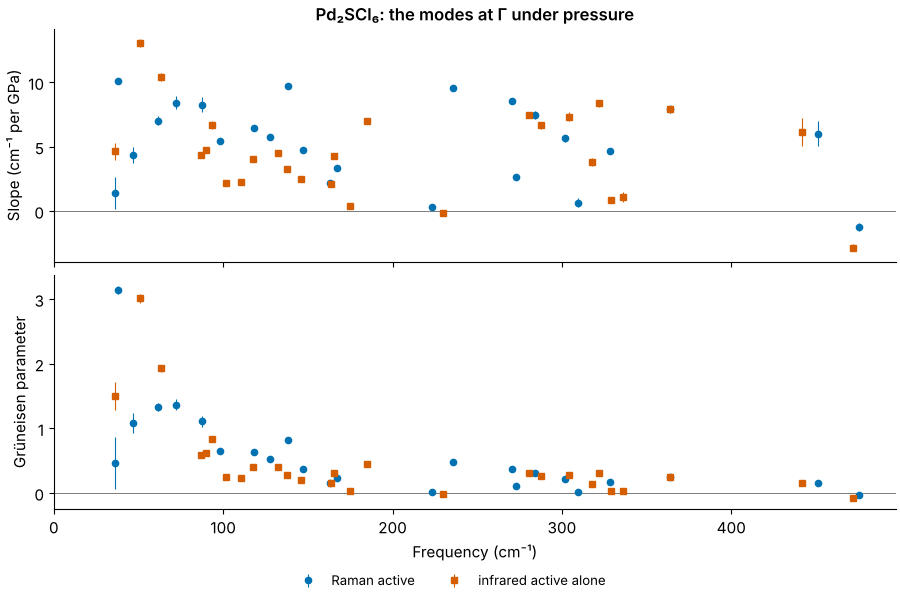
The slope with pressure (top) and the Grüneisen parameter (bottom) of each mode at Γ of polymorph S2 of Pd2SCl6. An error bar is half the difference between the slopes from squeezing and from stretching.

The error bars are numerical, and rounded up. They leave out the functional's own error, which is usually the larger, and all effects of temperature.


```
Our DFT code, r²SCAN+rVV10, the forces in the squeezed cell: 18 atoms (P-1 at rest), 4×4×4 k-points, 500 eV, 4 s (median of 55 runs) on one NVIDIA H100 GPU
Our DFT code, r²SCAN+rVV10, the forces in the stretched cell: 18 atoms (P-1 at rest), 4×4×4 k-points, 500 eV, 4 s (median of 55 runs) on one NVIDIA H100 GPU
```

## Optical properties of Pd2SCl6 in polymorph S2

It is one ordered structure, in space group P-1.

#### Set-up

The cell has 18 atoms, and these vectors in Å, which fix the axes x, y and z and all fractional coordinates: a₁ = (7.3939, -0.0141, 0.0141); a₂ = (-0.8246, 7.7910, 0.0140); a₃ = (-1.2153, -3.9512, 7.7130). The ground state is that of r²SCAN+rVV10 in VASP, at 600 eV on a 3×4×3 mesh, with 168 valence electrons.

```
       N       E                     dE             d eps       ncg     rms          rms(c)
DAV:   1    -0.178904848317E+03   -0.17890E+03   -0.36803E+00  3882   0.105E+01    0.291E+00
DAV:   2    -0.178915486521E+03   -0.10638E-01   -0.28791E-01  6888   0.359E+00    0.211E+00
DAV:   3    -0.178915766412E+03   -0.27989E-03   -0.29119E-02  5946   0.145E+00    0.967E-01
DAV:   4    -0.178916479045E+03   -0.71263E-03   -0.93322E-03  6168   0.105E+00    0.217E-01
DAV:   5    -0.178916460339E+03    0.18706E-04   -0.12384E-03  5986   0.330E-01    0.104E-01
DAV:   6    -0.178916453887E+03    0.64516E-05   -0.24094E-04  6304   0.137E-01    0.451E-02
DAV:   7    -0.178916461974E+03   -0.80871E-05   -0.43921E-05  5284   0.648E-02    0.185E-02
DAV:   8    -0.178916463208E+03   -0.12335E-05   -0.61520E-06  2744   0.228E-02
   1 F= -.17891646E+03 E0= -.17891646E+03  d E =-.848201E-15
```

Its density was then held while many empty bands were found on other meshes. ε₂ is the sum of the squared dipoles of all the vertical transitions at each energy, integrated by tetrahedra, and ε₁ follows from it by the Kramers–Kronig relation. This treats electrons and holes as independent, so it has no excitons, no local fields and no transitions that need a phonon. These are the optical run's main settings.

```
ENCUT = 600
NBANDS = 220
ISMEAR = -5
SIGMA = 0.03
METAGGA = R2SCAN
LUSE_VDW = True
BPARAM = 11.95
CPARAM = 0.0093
ICHARG = 11
LOPTICS = True
OMEGAMAX = 120
NEDOS = 12001
CSHIFT = 1e-06
```

#### Convergence

On the 3×3×3 mesh VASP's real part begins with the static tensor:

```
  frequency dependent      REAL DIELECTRIC FUNCTION (independent particle, no local field effects) density-density
     E(ev)        X           Y           Z          XY          YZ          ZX
    0.000000    5.936535    5.146499    5.324784   -0.267307    0.134460   -0.302351
```

On the 4×4×4 mesh VASP's real part begins with the static tensor:

```
  frequency dependent      REAL DIELECTRIC FUNCTION (independent particle, no local field effects) density-density
     E(ev)        X           Y           Z          XY          YZ          ZX
    0.000000    5.941125    5.136801    5.324711   -0.264762    0.132616   -0.300762
```

| Mesh | Distinct points | Bands | Complete to (eV) | Least direct gap (eV) | ε₁(0) along x | Along y | Along z | Mean |
| --- | --- | --- | --- | --- | --- | --- | --- | --- |
| 3×3×3 | 14 | 224 | 24.77 | 1.419 | 5.937 | 5.146 | 5.325 | 5.469 |
| 4×4×4 | 36 | 224 | 24.81 | 1.390 | 5.941 | 5.137 | 5.325 | 5.468 |

A run is complete up to its top band's lowest level, measured from the valence top. VASP rounds the number of bands up to suit its processors, so two meshes can have unlike numbers. The finer mesh is the one used from here on. As a check, the static limit was also summed directly from the dipoles at the mesh's points, as ε = 1 + (8π e²/V) Σ w r²/ΔE, where r² is the squared dipole as a mean over x, y and z, with e² = 14.400 eV Å, V = 444.81 Å³ and w each point's weight with its spins. That gives 5.473, against 5.468 from VASP. Up to 22 eV, where both runs are complete, this sum is 5.426 on the coarser mesh and 5.422 on the finer. The table shows how this sum and the oscillator strengths build up with the transitions' energy.

| Up to (eV) | ε₁(0) so far | Electrons' worth of strength |
| --- | --- | --- |
| 2 | 1.145 | 0.14 |
| 3 | 2.010 | 1.98 |
| 4 | 2.726 | 4.74 |
| 5 | 3.251 | 8.15 |
| 6 | 3.575 | 11.25 |
| 7 | 3.772 | 13.96 |
| 8 | 3.943 | 17.06 |
| 9 | 4.114 | 21.06 |
| 10 | 4.347 | 27.88 |
| 12 | 4.707 | 42.01 |
| 14 | 4.999 | 57.81 |
| 16 | 5.200 | 72.34 |
| 18 | 5.319 | 83.27 |
| 20 | 5.384 | 90.81 |
| 22 | 5.422 | 96.13 |
| 24 | 5.446 | 100.16 |
| 26 | 5.460 | 103.00 |
| 28 | 5.466 | 104.30 |
| 30 | 5.467 | 104.76 |
| all | 5.473 | 109.88 |

A complete set of bands would give about the cell's 168 electrons, so 58 are missing, all in transitions above 24.81 eV. One electron's strength at the energy ΔE adds (4π e² ħ²/mV)/ΔE² = 3.10 eV²/ΔE² to the static permittivity. So the permittivity here is too low, by at most 58 × 3.10/24.81² = 0.29, and by less as far as those transitions lie higher.

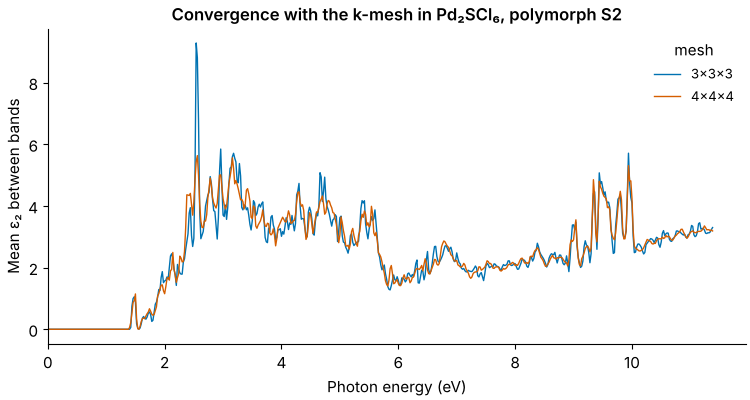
The mean ε₂ of transitions between bands on each k-mesh, as calculated, with no shift and no further smoothing.

#### The gap

The band edges were sought on the finer mesh and in a further run at the held density, at Γ and at the band edges' own points. These are VASP's levels in eV round the gap, where the edges and the least direct gap lie.

```
 k-point     2 :       0.5000   -0.5000    0.0000
  band No.  band energies     occupation
     83       1.5597      2.00000
     84       1.8527      2.00000
     85       3.2600      0.00000
     86       3.4440      0.00000
 k-point     3 :       0.3333   -0.2500    0.3333
  band No.  band energies     occupation
     83       1.4916      2.00000
     84       1.7965      2.00000
     85       3.1925      0.00000
     86       3.4326      0.00000
 k-point     1 :       0.5000    0.2500    0.0000
  band No.  band energies     occupation
     83       1.5501      2.00000
     84       1.8455      2.00000
     85       3.2357      0.00000
     86       3.4231      0.00000
```

So r²SCAN+rVV10 has the valence top at (0.5, -0.5, 0) and the conduction bottom at (0.333, -0.25, 0.333), and its gap is 3.1925 − 1.8527 = 1.340 eV. The least direct gap is 1.390 eV, at (0.5, 0.25, 0).

A semilocal functional tends to make gaps too narrow, so the levels were calculated again in the hybrid HSE06. A gap needs fewer k-points than a spectrum does. It was run at 500 eV on a 3×3×2 mesh, with the band edges' own points added at no weight where the mesh lacks them. r²SCAN was run first with the same settings and no rVV10, to give the starting orbitals and a gap to compare with.

```
 k-point    11 :       0.5000   -0.5000    0.0000
  band No.  band energies     occupation
     83       1.5706      2.00000
     84       1.8627      2.00000
     85       3.2756      0.00000
     86       3.4585      0.00000
 k-point    12 :       0.3333   -0.2500    0.3333
  band No.  band energies     occupation
     83       1.5032      2.00000
     84       1.8068      2.00000
     85       3.2092      0.00000
     86       3.4487      0.00000
```

Its gap is 3.2092 − 1.8627 = 1.347 eV, and its least direct gap among these few points 1.402 eV. The hybrid then took these settings and cycles.

```
ENCUT = 500
NBANDS = 96
GGA = PE
LHFCALC = True
HFSCREEN = 0.20787
PRECFOCK = Fast
```

```
       N       E                     dE             d eps       ncg     rms          rms(c)
DAV:   1    -0.628550741066E+02   -0.62855E+02   -0.21035E+00  3172   0.124E+01    0.320E+00
DAV:   2    -0.629329556757E+02   -0.77882E-01   -0.42545E-01  3552   0.404E+00    0.263E+00
DAV:   3    -0.629335774229E+02   -0.62175E-03   -0.27530E-02  3824   0.925E-01    0.243E+00
DAV:   4    -0.629312369165E+02    0.23405E-02   -0.31434E-03  2816   0.402E-01    0.185E+00
DAV:   5    -0.629298319941E+02    0.14049E-02   -0.61445E-04  1348   0.279E-01    0.141E+00
DAV:   6    -0.629291276136E+02    0.70438E-03   -0.77651E-04  1312   0.206E-01    0.106E+00
DAV:   7    -0.629288447555E+02    0.28286E-03   -0.77484E-04  1444   0.199E-01    0.795E-01
DAV:   8    -0.629287121792E+02    0.13258E-03   -0.36318E-04  1296   0.197E-01
   1 F= -.62928712E+02 E0= -.62928712E+02  d E =-.186747E-38
```

These are its levels at every point that was run.

```
 k-point     1 :       0.0000    0.0000    0.0000
  band No.  band energies     occupation
     83       0.8941      2.00000
     84       0.9812      2.00000
     85       3.7568      0.00000
     86       3.8557      0.00000
 k-point     2 :       0.3333    0.0000    0.0000
  band No.  band energies     occupation
     83       0.8193      2.00000
     84       1.0721      2.00000
     85       3.7540      0.00000
     86       3.8612      0.00000
 k-point     3 :       0.0000    0.3333    0.0000
  band No.  band energies     occupation
     83       0.7729      2.00000
     84       1.0698      2.00000
     85       3.7952      0.00000
     86       4.0321      0.00000
 k-point     4 :       0.3333    0.3333    0.0000
  band No.  band energies     occupation
     83       0.7543      2.00000
     84       1.1169      2.00000
     85       3.7887      0.00000
     86       3.9716      0.00000
 k-point     5 :      -0.3333    0.3333    0.0000
  band No.  band energies     occupation
     83       0.8241      2.00000
     84       1.0938      2.00000
     85       3.7721      0.00000
     86       3.9829      0.00000
 k-point     6 :       0.0000    0.0000    0.5000
  band No.  band energies     occupation
     83       0.6896      2.00000
     84       1.0552      2.00000
     85       3.8194      0.00000
     86       3.8498      0.00000
 k-point     7 :       0.3333    0.0000    0.5000
  band No.  band energies     occupation
     83       0.7484      2.00000
     84       1.0338      2.00000
     85       3.7939      0.00000
     86       3.9305      0.00000
 k-point     8 :       0.0000    0.3333    0.5000
  band No.  band energies     occupation
     83       0.7940      2.00000
     84       0.9893      2.00000
     85       3.7112      0.00000
     86       3.9772      0.00000
 k-point     9 :       0.3333    0.3333    0.5000
  band No.  band energies     occupation
     83       0.7696      2.00000
     84       1.0050      2.00000
     85       3.7513      0.00000
     86       3.9100      0.00000
 k-point    10 :      -0.3333    0.3333    0.5000
  band No.  band energies     occupation
     83       0.6632      2.00000
     84       1.0363      2.00000
     85       3.7224      0.00000
     86       3.9605      0.00000
 k-point    11 :       0.5000   -0.5000    0.0000
  band No.  band energies     occupation
     83       0.8135      2.00000
     84       1.1239      2.00000
     85       3.7717      0.00000
     86       3.9802      0.00000
 k-point    12 :       0.3333   -0.2500    0.3333
  band No.  band energies     occupation
     83       0.7062      2.00000
     84       1.0564      2.00000
     85       3.6943      0.00000
     86       3.9462      0.00000
```

The valence top lies at (0.5, -0.5, 0) and the conduction bottom at (0.333, -0.25, 0.333), so the gap is 3.6943 − 1.1239 = 2.570 eV. Among these points the least direct gap is 2.638 eV, at (0.333, -0.25, 0.333). At the same settings the hybrid thus changes the gap by +1.224 eV. Those settings, with no rVV10, a lower cutoff and fewer points, take the gap from r²SCAN+rVV10's 1.340 to 1.347 eV, which no error bar here covers. Against the gap of the spectrum's own bands, HSE06's lies 2.5704 − 1.3398 = 1.2306 eV higher. Moving all their empty levels up by that puts their least direct gap at 1.390 + 1.231 = 2.62 eV.

For an error bar both were run again on a 2×2×2 mesh. First r²SCAN, then HSE06:

```
 k-point     4 :       0.5000    0.5000    0.0000
  band No.  band energies     occupation
     83       1.5688      2.00000
     84       1.8610      2.00000
     85       3.2779      0.00000
     86       3.4591      0.00000
 k-point     9 :       0.3333   -0.2500    0.3333
  band No.  band energies     occupation
     83       1.5014      2.00000
     84       1.8055      2.00000
     85       3.2113      0.00000
     86       3.4494      0.00000
```

```
 k-point     4 :       0.5000    0.5000    0.0000
  band No.  band energies     occupation
     83       0.8116      2.00000
     84       1.1221      2.00000
     85       3.7744      0.00000
     86       3.9803      0.00000
 k-point     7 :       0.0000    0.5000    0.5000
  band No.  band energies     occupation
     83       0.8205      2.00000
     84       0.9589      2.00000
     85       3.6785      0.00000
     86       4.0412      0.00000
```

Here the gaps are 3.2113 − 1.8610 = 1.350 eV and 3.6785 − 1.1221 = 2.556 eV, so the hybrid's change is +1.206 eV. HSE06's gaps on the two meshes differ by |2.5704 − 2.5564| = 0.0140 eV.

Heavy atoms' orbitals make up part of the band edges, so r²SCAN was also run with spinors and spin–orbit coupling, self-consistently on a 2×2×2 mesh with the band edges' own points added. Without the coupling it gave edges that are already printed above. These are the edges with it, where each level holds one electron.

```
 k-point     4 :       0.5000    0.5000    0.0000
  band No.  band energies     occupation
    165       1.5925      1.00000
    166       1.5925      1.00000
    167       1.8840      1.00000
    168       1.8840      1.00000
    169       3.2825      0.00000
    170       3.2825      0.00000
    171       3.4617      0.00000
    172       3.4617      0.00000
 k-point     9 :       0.3333   -0.2500    0.3333
  band No.  band energies     occupation
    165       1.5200      1.00000
    166       1.5200      1.00000
    167       1.8306      1.00000
    168       1.8306      1.00000
    169       3.2152      0.00000
    170       3.2152      0.00000
    171       3.4521      0.00000
    172       3.4521      0.00000
```

The gap goes from 3.2113 − 1.8610 = 1.350 eV to 3.2152 − 1.8840 = 1.331 eV, a change of -0.019 eV. Added to HSE06's gap, that gives 2.55 eV. The spectrum below leaves the coupling out.

#### Which transitions are allowed

A transition's oscillator strength along an axis is f = ΔE |r|² / (ħ²/2m), with r the dipole between its two states, read from VASP's file WAVEDER. It is added up over degenerate levels, for one spin. ħ²/2m is 3.810 eV Å². Here and below, physical constants are CODATA's. V1 is the highest filled band and C1 the lowest empty one. Here a transition counts as allowed if f reaches 0.05 along some axis, as forbidden if it stays under 0.001, and as weak in between. These are the lowest at the points of the further run, among those from at most the 11 highest filled bands to at most the 7 lowest empty ones, with r²SCAN+rVV10's own energies.

At (0.5, 0.25, 0):

| ΔE (eV) | From | To | r² along x, y, z (Å²) | f along x | f along y | f along z | Kind |
| --- | --- | --- | --- | --- | --- | --- | --- |
| 1.390 | V1 (Pd d 70% and Cl p 24%) | C1 (Pd d 67% and Cl p 29%) | 0.0015, 0.0003, 0.0001 | 0.0005 | 0.0001 | 0.0001 | forbidden |
| 1.578 | V1 (Pd d 70% and Cl p 24%) | C2 (Pd d 67% and Cl p 30%) | 0.0008, 0.0000, 0.0090 | 0.0003 | 0.0000 | 0.0037 | weak |
| 1.686 | V2 (Pd d 68% and Cl p 29%) | C1 (Pd d 67% and Cl p 29%) | 0.0100, 0.0379, 0.0014 | 0.0044 | 0.0168 | 0.0006 | weak |
| 1.809 | V1 (Pd d 70% and Cl p 24%) | C3 (Pd d 62% and Cl p 27%) | 0.0312, 0.1585, 0.0195 | 0.0148 | 0.0752 | 0.0093 | allowed |
| 1.853 | V3 (Pd d 77% and Cl p 20%) | C1 (Pd d 67% and Cl p 29%) | 0.0016, 0.0067, 0.0081 | 0.0008 | 0.0033 | 0.0039 | weak |
| 1.872 | V1 (Pd d 70% and Cl p 24%) | C4 (Pd d 63% and Cl p 28%) | 0.0083, 0.0237, 0.0075 | 0.0041 | 0.0116 | 0.0037 | weak |
| 1.873 | V2 (Pd d 68% and Cl p 29%) | C2 (Pd d 67% and Cl p 30%) | 0.0137, 0.0173, 0.0147 | 0.0067 | 0.0085 | 0.0072 | weak |
| 1.952 | V4 (Pd d 72% and Cl p 25%) | C1 (Pd d 67% and Cl p 29%) | 0.0348, 0.0108, 0.0001 | 0.0178 | 0.0056 | 0.0000 | weak |
| 2.040 | V5 (Pd d 77% and Cl p 20%) | C1 (Pd d 67% and Cl p 29%) | 0.0022, 0.0033, 0.0001 | 0.0012 | 0.0018 | 0.0000 | weak |
| 2.041 | V3 (Pd d 77% and Cl p 20%) | C2 (Pd d 67% and Cl p 30%) | 0.0166, 0.0072, 0.0008 | 0.0089 | 0.0038 | 0.0004 | weak |
| 2.104 | V2 (Pd d 68% and Cl p 29%) | C3 (Pd d 62% and Cl p 27%) | 0.0132, 0.0877, 0.0064 | 0.0073 | 0.0485 | 0.0036 | weak |
| 2.124 | V6 (Pd d 77% and Cl p 21%) | C1 (Pd d 67% and Cl p 29%) | 0.0000, 0.0081, 0.0103 | 0.0000 | 0.0045 | 0.0057 | weak |

At (0.5, -0.5, 0):

| ΔE (eV) | From | To | r² along x, y, z (Å²) | f along x | f along y | f along z | Kind |
| --- | --- | --- | --- | --- | --- | --- | --- |
| 1.407 | V1 (Pd d 71% and Cl p 24%) | C1 (Pd d 68% and Cl p 29%) | 0.0000, 0.0000, 0.0000 | 0.0000 | 0.0000 | 0.0000 | forbidden |
| 1.591 | V1 (Pd d 71% and Cl p 24%) | C2 (Pd d 67% and Cl p 31%) | 0.0019, 0.0001, 0.0210 | 0.0008 | 0.0000 | 0.0088 | weak |
| 1.700 | V2 (Pd d 65% and Cl p 31%) | C1 (Pd d 68% and Cl p 29%) | 0.0131, 0.0163, 0.0005 | 0.0059 | 0.0073 | 0.0002 | weak |
| 1.884 | V2 (Pd d 65% and Cl p 31%) | C2 (Pd d 67% and Cl p 31%) | 0.0000, 0.0000, 0.0000 | 0.0000 | 0.0000 | 0.0000 | forbidden |
| 1.920 | V3 (Pd d 77% and Cl p 21%) | C1 (Pd d 68% and Cl p 29%) | 0.0000, 0.0000, 0.0000 | 0.0000 | 0.0000 | 0.0000 | forbidden |
| 1.944 | V1 (Pd d 71% and Cl p 24%) | C3 (Pd d 63% and Cl p 27%) | 0.0000, 0.0000, 0.0000 | 0.0000 | 0.0000 | 0.0000 | forbidden |
| 1.973 | V1 (Pd d 71% and Cl p 24%) | C4 (Pd d 61% and Cl p 28%) | 0.0524, 0.0010, 0.0107 | 0.0272 | 0.0005 | 0.0056 | weak |
| 1.989 | V4 (Pd d 74% and Cl p 21%) | C1 (Pd d 68% and Cl p 29%) | 0.0566, 0.0441, 0.0001 | 0.0296 | 0.0230 | 0.0001 | weak |
| 2.020 | V5 (Pd d 82% and Cl p 15%) | C1 (Pd d 68% and Cl p 29%) | 0.0000, 0.0000, 0.0000 | 0.0000 | 0.0000 | 0.0000 | forbidden |
| 2.104 | V3 (Pd d 77% and Cl p 21%) | C2 (Pd d 67% and Cl p 31%) | 0.0773, 0.0329, 0.0124 | 0.0427 | 0.0182 | 0.0069 | weak |
| 2.111 | V6 (Pd d 78% and Cl p 19%) | C1 (Pd d 68% and Cl p 29%) | 0.0491, 0.0003, 0.0110 | 0.0272 | 0.0001 | 0.0061 | weak |
| 2.173 | V4 (Pd d 74% and Cl p 21%) | C2 (Pd d 67% and Cl p 31%) | 0.0000, 0.0000, 0.0000 | 0.0000 | 0.0000 | 0.0000 | forbidden |

At (0.333, -0.25, 0.333):

| ΔE (eV) | From | To | r² along x, y, z (Å²) | f along x | f along y | f along z | Kind |
| --- | --- | --- | --- | --- | --- | --- | --- |
| 1.396 | V1 (Pd d 72% and Cl p 22%) | C1 (Pd d 67% and Cl p 28%) | 0.0100, 0.0127, 0.0955 | 0.0037 | 0.0046 | 0.0350 | weak |
| 1.636 | V1 (Pd d 72% and Cl p 22%) | C2 (Pd d 67% and Cl p 30%) | 0.0006, 0.0074, 0.0376 | 0.0002 | 0.0032 | 0.0161 | weak |
| 1.701 | V2 (Pd d 72% and Cl p 26%) | C1 (Pd d 67% and Cl p 28%) | 0.0030, 0.0015, 0.0973 | 0.0013 | 0.0007 | 0.0434 | weak |
| 1.827 | V1 (Pd d 72% and Cl p 22%) | C3 (Pd d 61% and Cl p 27%) | 0.0169, 0.1099, 0.0043 | 0.0081 | 0.0527 | 0.0021 | allowed |
| 1.873 | V3 (Pd d 76% and Cl p 20%) | C1 (Pd d 67% and Cl p 28%) | 0.0080, 0.0008, 0.0237 | 0.0039 | 0.0004 | 0.0117 | weak |
| 1.900 | V4 (Pd d 73% and Cl p 25%) | C1 (Pd d 67% and Cl p 28%) | 0.1697, 0.0150, 0.0691 | 0.0846 | 0.0075 | 0.0344 | allowed |
| 1.918 | V1 (Pd d 72% and Cl p 22%) | C4 (Pd d 62% and Cl p 28%) | 0.0170, 0.0391, 0.0242 | 0.0086 | 0.0197 | 0.0122 | weak |
| 1.941 | V2 (Pd d 72% and Cl p 26%) | C2 (Pd d 67% and Cl p 30%) | 0.0491, 0.0007, 0.0086 | 0.0250 | 0.0004 | 0.0044 | weak |
| 1.980 | V5 (Pd d 72% and Cl p 26%) | C1 (Pd d 67% and Cl p 28%) | 0.0380, 0.0352, 0.0789 | 0.0198 | 0.0183 | 0.0410 | weak |
| 2.015 | V6 (Pd d 76% and Cl p 21%) | C1 (Pd d 67% and Cl p 28%) | 0.0368, 0.0314, 0.0621 | 0.0195 | 0.0166 | 0.0329 | weak |
| 2.097 | V7 (Pd d 70% and Cl p 28%) | C1 (Pd d 67% and Cl p 28%) | 0.0041, 0.0006, 0.0344 | 0.0023 | 0.0003 | 0.0190 | weak |
| 2.113 | V3 (Pd d 76% and Cl p 20%) | C2 (Pd d 67% and Cl p 30%) | 0.0371, 0.0224, 0.0456 | 0.0205 | 0.0124 | 0.0253 | weak |

At Γ:

| ΔE (eV) | From | To | r² along x, y, z (Å²) | f along x | f along y | f along z | Kind |
| --- | --- | --- | --- | --- | --- | --- | --- |
| 1.568 | V1 (Pd d 72% and Cl p 23%) | C1 (Pd d 68% and Cl p 27%) | 0.0133, 0.0298, 0.0001 | 0.0055 | 0.0123 | 0.0001 | weak |
| 1.645 | V1 (Pd d 72% and Cl p 23%) | C2 (Pd d 65% and Cl p 27%) | 0.0579, 0.0123, 0.0007 | 0.0250 | 0.0053 | 0.0003 | weak |
| 1.654 | V2 (Pd d 66% and Cl p 31%) | C1 (Pd d 68% and Cl p 27%) | 0.0000, 0.0000, 0.0000 | 0.0000 | 0.0000 | 0.0000 | forbidden |
| 1.731 | V2 (Pd d 66% and Cl p 31%) | C2 (Pd d 65% and Cl p 27%) | 0.0000, 0.0000, 0.0000 | 0.0000 | 0.0000 | 0.0000 | forbidden |
| 1.757 | V1 (Pd d 72% and Cl p 23%) | C3 (Pd d 61% and Cl p 25%) | 0.0000, 0.0000, 0.0000 | 0.0000 | 0.0000 | 0.0000 | forbidden |
| 1.843 | V2 (Pd d 66% and Cl p 31%) | C3 (Pd d 61% and Cl p 25%) | 0.0143, 0.1559, 0.0035 | 0.0069 | 0.0754 | 0.0017 | allowed |
| 1.880 | V3 (Pd d 80% and Cl p 16%) | C1 (Pd d 68% and Cl p 27%) | 0.0000, 0.0000, 0.0000 | 0.0000 | 0.0000 | 0.0000 | forbidden |
| 1.919 | V4 (Pd d 77% and Cl p 22%) | C1 (Pd d 68% and Cl p 27%) | 0.0000, 0.0000, 0.0000 | 0.0000 | 0.0000 | 0.0000 | forbidden |
| 1.956 | V3 (Pd d 80% and Cl p 16%) | C2 (Pd d 65% and Cl p 27%) | 0.0000, 0.0000, 0.0000 | 0.0000 | 0.0000 | 0.0000 | forbidden |
| 1.995 | V4 (Pd d 77% and Cl p 22%) | C2 (Pd d 65% and Cl p 27%) | 0.0000, 0.0000, 0.0000 | 0.0000 | 0.0000 | 0.0000 | forbidden |
| 2.010 | V5 (Pd d 82% and Cl p 16%) | C1 (Pd d 68% and Cl p 27%) | 0.0045, 0.0090, 0.0086 | 0.0024 | 0.0048 | 0.0045 | weak |
| 2.019 | V1 (Pd d 72% and Cl p 23%) | C4 (Pd d 62% and Cl p 33%) | 0.0599, 0.0042, 0.0004 | 0.0317 | 0.0022 | 0.0002 | weak |

The lowest transition, at (0.5, 0.25, 0), goes from Pd d 70% and Cl p 24% to Pd d 67% and Cl p 29%. It is forbidden. The lowest allowed one at the points listed lies 0.419 eV higher, at (0.5, 0.25, 0).

#### The spectrum

These are rows of VASP's imaginary part, every 0.1 eV and then every 0.5, on the 4×4×4 mesh, from just under the gap, before any shift.

```
  frequency dependent IMAGINARY DIELECTRIC FUNCTION (independent particle, no local field effects) density-density
     E(ev)      X         Y         Z        XY        YZ        ZX
    1.100000    0.000000    0.000000    0.000000    0.000000    0.000000    0.000000
    1.200000    0.000000    0.000000    0.000000    0.000000    0.000000    0.000000
    1.300000    0.000000    0.000000    0.000000    0.000000    0.000000    0.000000
    1.400000    0.020401    0.029569    0.095698   -0.004354   -0.037270   -0.006227
    1.500000    0.338367    0.800176    3.013758    0.326285   -1.211077   -0.791356
    1.600000    0.249787    0.285771    0.267535   -0.123199   -0.120821   -0.082699
    1.700000    0.192263    0.375742    0.955068   -0.072214   -0.119035   -0.071725
    1.800000    0.326140    0.576146    0.447346   -0.043866    0.092663    0.004132
    1.900000    1.192533    1.318874    0.989140    0.079006    0.170790   -0.104390
    2.000000    1.213811    1.519944    0.671998   -0.020748    0.537896   -0.038531
    2.100000    2.821615    2.013468    0.966424   -0.116397    0.491805    0.446443
    2.200000    1.556134    1.784486    1.024848   -0.426088    0.569338   -0.136997
    2.300000    3.293315    1.747512    1.491562   -0.436403    0.474757   -0.259323
    2.400000    7.037036    3.124198    2.775535   -0.752154    0.637997    0.785572
    2.500000    6.089561    2.697047    3.572240   -0.008209    0.174917    0.043366
    2.600000    4.377315    2.950258    4.696037    0.053225    0.141165   -0.785995
    2.700000    3.904332    3.473784    3.066602   -0.224386    0.236231    0.110603
    2.800000    4.520139    5.124069    4.288313   -0.710685    0.436549   -0.242267
    2.900000    3.962376    5.057577    3.209319   -0.728029    0.834087   -0.276092
    3.000000    4.646188    4.526054    3.458156   -0.482796    0.334739   -0.703390
    3.100000    5.811637    4.546085    3.954628   -0.500389    0.844447   -1.343564
    3.200000    5.162004    3.727266    5.070444    0.078195    0.822757   -0.587903
    3.300000    4.927511    3.210522    4.330259   -0.523579    0.762105    0.326335
    3.400000    5.908166    3.419691    4.021284   -0.648954    0.989585    0.484259
    3.500000    4.836896    2.632222    3.220252   -0.642021    0.291280   -0.058468
    3.600000    3.852765    2.878038    3.369896   -0.486272    0.115334   -0.401300
    3.700000    3.374105    3.600328    3.533601   -0.238951    0.087940    0.535700
    3.800000    3.727036    3.198463    2.415468   -0.315599   -0.305187    0.487446
    3.900000    3.204102    2.780779    2.011029   -0.518715   -0.465797    0.264700
    4.000000    3.569032    4.359655    2.672174   -0.633790   -0.140947    0.224361
    4.100000    3.908171    4.307446    2.671016   -0.205386    0.127373    0.122788
    4.200000    3.797985    3.621647    3.046185   -0.516236    0.408122   -0.502234
    4.300000    4.228002    4.679274    4.580377   -0.649272    1.605483   -1.392873
    4.400000    3.865603    3.473262    2.781554    0.042063    0.466641   -0.926467
    4.500000    4.420998    3.786372    2.863696    0.759758    0.224776   -0.644216
    4.600000    5.625864    2.964266    2.952308    0.474242   -0.089907   -0.942190
    4.700000    6.081959    4.114508    3.027087   -0.821826   -0.302100   -0.840664
    4.800000    6.139323    3.168404    3.149325   -0.763237   -0.155930   -1.523697
    4.900000    6.004705    2.123718    3.164547   -0.932962    0.212487   -1.719941
    5.000000    3.823846    2.074512    3.209799   -0.916376    0.347298   -1.683707
    5.100000    3.398270    1.963264    2.724510   -0.508783   -0.002063   -1.282882
    5.200000    4.791870    1.977077    2.779335   -0.266984   -0.272780   -1.028350
    5.300000    4.013348    1.938846    2.055896   -0.058758   -0.039629   -0.808891
    5.400000    4.298403    2.578891    3.932494   -0.161087   -1.282166   -0.586845
    5.500000    3.286392    2.058461    4.484836   -0.271107   -1.381460   -0.570612
    5.600000    3.599961    1.945460    3.476865   -0.393885   -0.334319   -1.202780
    5.700000    3.058296    1.734849    2.186957   -0.543305   -0.239063   -0.376487
    5.800000    1.822741    1.355906    1.135551   -0.250913   -0.043822   -0.343197
    5.900000    2.598063    1.229870    1.716067   -0.121891   -0.171256   -1.099433
    6.000000    1.552204    1.346435    1.556069   -0.444341   -0.368175   -0.460903
    6.100000    1.211820    1.484261    2.696160   -0.401586   -0.642039   -0.668980
    6.200000    1.053448    1.228625    2.209605   -0.285283   -0.362566   -0.686417
    6.300000    1.730775    1.236612    2.828423    0.017532   -0.566002   -0.647276
    6.400000    1.569220    1.473654    3.131065    0.125183   -0.589432   -0.660890
    6.500000    1.479661    1.885537    2.411834    0.320324   -0.030698   -0.250637
    6.600000    1.768810    1.562390    2.977646    0.115702   -0.247875   -0.282774
    6.700000    2.054616    1.799409    2.392847    0.057923   -0.022630    0.245400
    6.800000    2.664847    2.788278    3.064607   -0.188402   -0.024193    0.649801
    6.900000    2.144273    2.545785    2.527990   -0.534137    0.029975    0.368148
    7.000000    2.367283    2.455716    1.960309   -0.898251   -0.030062    0.260406
    7.100000    2.161078    2.179792    1.759319   -0.494571    0.094022    0.369133
    7.200000    1.909016    1.794930    1.757882   -0.200663    0.163480    0.394300
    7.300000    1.923819    1.693370    1.896929    0.188224    0.207755    0.208768
    7.400000    2.052189    1.588013    2.415433    0.257864    0.018365    0.232128
    7.500000    2.489464    1.609181    2.185817    0.306153    0.018299    0.285819
    7.600000    2.234300    1.780148    2.226747    0.412907    0.372292    0.108857
    7.700000    2.075553    1.783880    2.244102    0.199303    0.205027    0.118843
    7.800000    2.118852    1.934378    1.901836    0.098984    0.288756   -0.071753
    7.900000    2.080194    2.019334    2.240198   -0.112500    0.044288    0.016514
    8.000000    1.776199    2.102617    2.301100    0.028010   -0.141291    0.080051
    8.100000    1.963181    2.511984    2.387982   -0.031494   -0.162460   -0.024538
    8.200000    1.813251    2.619819    2.090018   -0.144160    0.153096   -0.012287
    8.300000    1.935168    2.965772    2.127349   -0.318962    0.081561   -0.044414
    8.400000    2.371605    3.255883    2.138447   -0.479399    0.192765   -0.343046
    8.500000    1.953325    2.454669    1.900996   -0.230857    0.053069   -0.279705
    8.600000    2.515430    2.402736    1.935988   -0.052123    0.185010   -0.400968
    8.700000    2.585987    2.318420    1.863856   -0.138464    0.187371   -0.632664
    8.800000    2.873651    2.314944    1.834204   -0.073100    0.039171   -0.530107
    8.900000    2.164362    2.209048    1.693457    0.067100    0.083545   -0.225716
    9.000000    1.946562    2.173781    4.575276   -0.048942   -0.400844    0.873601
    9.100000    1.684157    2.290310    2.316326   -0.039308    0.014354    0.186761
    9.200000    2.073771    2.090534    3.799478    0.049261    0.010629    0.832078
    9.300000    2.168336    2.079930    3.495300    0.040391   -0.005666   -0.405687
    9.400000    2.379765    2.234439    3.756020    0.224377   -0.375197   -0.747700
    9.500000    4.163063    2.278136    6.609658    0.449370   -0.768712   -2.517959
    9.600000    3.474515    2.296217    6.167908    0.438113   -0.763238   -1.999456
    9.700000    3.758501    2.386374    2.528463    0.010379   -0.082435    0.459728
    9.800000    8.023688    2.367745    2.950989   -0.756230   -0.422807    1.653945
    9.900000    4.589658    2.313924    2.644483   -0.115332   -0.081421    0.146453
   10.000000    7.729559    2.294610    2.670905   -0.287369   -0.013017    0.164532
   10.100000    2.837809    2.347217    2.532871    0.047855   -0.057317   -0.190228
   10.200000    2.963085    2.250427    2.662896   -0.097552    0.023314   -0.175218
   10.300000    3.028021    2.593813    2.962235   -0.164288    0.066408   -0.288705
   10.400000    2.993706    2.540718    2.772628   -0.318096    0.025925   -0.265306
   10.500000    3.201793    2.634845    2.955121   -0.248915   -0.028149   -0.404022
   10.600000    3.290418    2.746174    2.880690   -0.218582   -0.047528   -0.336981
   10.700000    3.248713    2.730862    2.699468   -0.177250   -0.092248   -0.283713
   10.800000    3.266362    3.104507    3.015892   -0.173273   -0.200287   -0.238796
   10.900000    2.970509    3.202137    3.052205   -0.190044    0.037673   -0.018727
   11.000000    3.389922    2.996872    3.068800   -0.174670   -0.014945   -0.120180
   11.100000    3.469629    3.200239    2.734062   -0.156880    0.027789   -0.220912
   11.200000    3.453325    3.200453    3.032996   -0.180952   -0.024003   -0.301931
   11.300000    3.420363    3.133732    3.132340   -0.142304    0.064777   -0.264352
   11.500000    3.614202    2.931322    3.267957   -0.057746    0.137726   -0.289902
   12.000000    3.429109    2.935234    3.356349   -0.037135    0.099002   -0.063033
   12.500000    3.070445    3.079303    3.036044    0.024593   -0.096725    0.306716
   13.000000    3.088942    2.995258    2.922016    0.090614    0.154559    0.369206
   13.500000    2.607878    3.150736    2.539172    0.176282    0.245103    0.157645
   14.000000    2.502574    2.913517    2.485180    0.098103    0.202830    0.127788
   14.500000    2.268047    2.799712    2.333800    0.054762   -0.135870    0.221794
   15.000000    2.133621    2.664718    2.045821    0.196629   -0.040863    0.087520
   15.500000    2.073105    2.602395    1.897160    0.105688   -0.077023    0.129177
   16.000000    1.880394    2.455214    1.900213    0.166606    0.008225    0.197966
   16.500000    1.527588    1.883166    1.684626    0.128148    0.105882    0.113095
   17.000000    1.323966    1.705230    1.595599    0.080827    0.102297    0.008183
   17.500000    1.213111    1.619345    1.301717    0.110627    0.039796    0.063409
   18.000000    1.073447    1.404089    1.236960    0.044212   -0.054461    0.099132
   18.500000    1.009790    1.195866    1.127387    0.053569   -0.008600    0.040467
   19.000000    0.881163    1.075693    0.975975    0.090535   -0.034581    0.056659
   19.500000    0.756638    0.889672    0.819537    0.015309   -0.002695    0.047365
   20.000000    0.705971    0.814703    0.765725   -0.012504   -0.028767    0.015925
   20.500000    0.620925    0.676032    0.676472   -0.014947   -0.025320    0.029501
   21.000000    0.561005    0.626651    0.697760   -0.025133   -0.049398    0.066607
   21.500000    0.548603    0.585933    0.612361   -0.015275   -0.011518    0.000925
   22.000000    0.479561    0.522466    0.537511    0.007365   -0.020471    0.006830
   22.500000    0.415184    0.462869    0.514931   -0.021407    0.010869    0.002150
   23.000000    0.368750    0.410713    0.446092   -0.003144    0.003751    0.011012
   23.500000    0.348226    0.388847    0.404231   -0.004333   -0.013951    0.014999
```

Every transition under 30 eV was moved up by the 1.231 eV that brings the gap to HSE06's, with its dipole kept, and ε₁ was found again. That takes the mean static permittivity from 5.47 to 4.57, with principal values from 4.26 to 5.08.

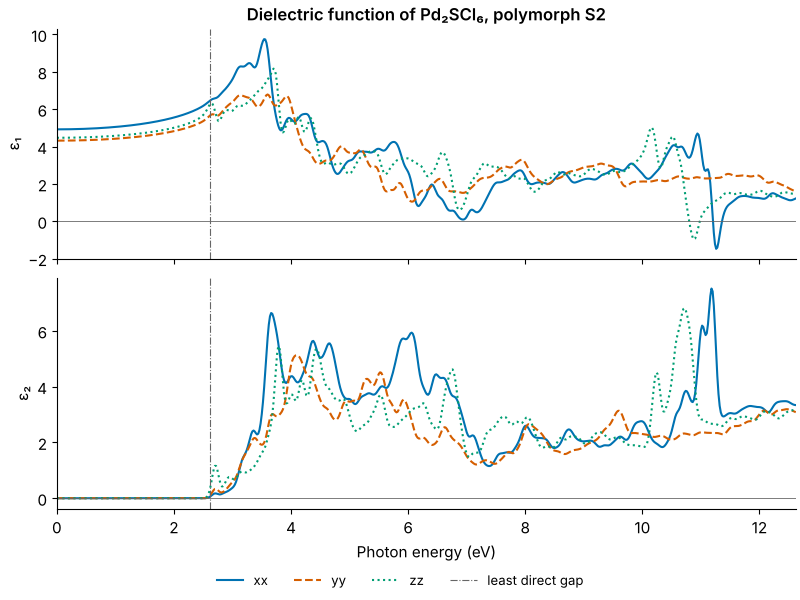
The real (top) and imaginary (bottom) diagonal parts of the dielectric tensor from independent transitions in r²SCAN+rVV10, moved up by 1.23 eV to HSE06's gap, smoothed by 0.05 eV.

The table gives the tensor that results, in the axes above, each value as a mean over 0.02 eV. The complex index is n + ik = √ε, the absorption coefficient is α = 4πk/λ, and the reflectance face on is |(√ε − 1)/(√ε + 1)|². In the table n, k and α are those of the mean of the tensor's diagonal, and R is the mean over its three principal polarisations.

| Energy (eV) | ε₁ xx | ε₁ yy | ε₁ zz | ε₁ xy | ε₁ xz | ε₁ yz | ε₂ xx | ε₂ yy | ε₂ zz | ε₂ xy | ε₂ xz | ε₂ yz | n | k | α (1/µm) | R (%) |
| --- | --- | --- | --- | --- | --- | --- | --- | --- | --- | --- | --- | --- | --- | --- | --- | --- |
| 0.0 | 4.92 | 4.32 | 4.47 | -0.19 | -0.23 | 0.09 | 0.00 | 0.00 | 0.00 | 0.00 | 0.00 | 0.00 | 2.137 | 0.000 | 0.00 | 13.1 |
| 0.5 | 4.95 | 4.34 | 4.49 | -0.20 | -0.23 | 0.09 | 0.00 | 0.00 | 0.00 | 0.00 | 0.00 | 0.00 | 2.144 | 0.000 | 0.00 | 13.2 |
| 1.0 | 5.05 | 4.42 | 4.57 | -0.20 | -0.24 | 0.09 | 0.00 | 0.00 | 0.00 | 0.00 | 0.00 | 0.00 | 2.163 | 0.000 | 0.00 | 13.5 |
| 1.5 | 5.23 | 4.56 | 4.73 | -0.22 | -0.25 | 0.10 | 0.00 | 0.00 | 0.00 | 0.00 | 0.00 | 0.00 | 2.200 | 0.000 | 0.00 | 14.0 |
| 1.7 | 5.34 | 4.65 | 4.82 | -0.23 | -0.26 | 0.11 | 0.00 | 0.00 | 0.00 | 0.00 | 0.00 | 0.00 | 2.222 | 0.000 | 0.00 | 14.3 |
| 1.8 | 5.40 | 4.70 | 4.87 | -0.23 | -0.26 | 0.11 | 0.00 | 0.00 | 0.00 | 0.00 | 0.00 | 0.00 | 2.234 | 0.000 | 0.00 | 14.5 |
| 1.9 | 5.47 | 4.76 | 4.93 | -0.24 | -0.27 | 0.12 | 0.00 | 0.00 | 0.00 | 0.00 | 0.00 | 0.00 | 2.248 | 0.000 | 0.00 | 14.7 |
| 2.0 | 5.55 | 4.82 | 5.00 | -0.24 | -0.27 | 0.12 | 0.00 | 0.00 | 0.00 | 0.00 | 0.00 | 0.00 | 2.264 | 0.000 | 0.00 | 15.0 |
| 2.1 | 5.64 | 4.90 | 5.08 | -0.25 | -0.28 | 0.12 | 0.00 | 0.00 | 0.00 | 0.00 | 0.00 | 0.00 | 2.282 | 0.000 | 0.00 | 15.2 |
| 2.2 | 5.74 | 4.98 | 5.18 | -0.26 | -0.29 | 0.12 | 0.00 | 0.00 | 0.00 | 0.00 | 0.00 | 0.00 | 2.302 | 0.000 | 0.00 | 15.5 |
| 2.3 | 5.86 | 5.08 | 5.30 | -0.27 | -0.30 | 0.13 | 0.00 | 0.00 | 0.00 | 0.00 | 0.00 | 0.00 | 2.326 | 0.000 | 0.00 | 15.9 |
| 2.4 | 6.00 | 5.20 | 5.45 | -0.28 | -0.31 | 0.12 | 0.00 | 0.00 | 0.00 | 0.00 | 0.00 | 0.00 | 2.355 | 0.000 | 0.00 | 16.3 |
| 2.5 | 6.17 | 5.35 | 5.66 | -0.29 | -0.33 | 0.10 | 0.00 | 0.00 | 0.00 | 0.00 | 0.00 | 0.00 | 2.393 | 0.000 | 0.00 | 16.8 |
| 2.6 | 6.41 | 5.60 | 6.13 | -0.31 | -0.37 | 0.00 | 0.00 | 0.00 | 0.00 | 0.00 | 0.00 | 0.00 | 2.459 | 0.000 | 0.00 | 17.8 |
| 2.7 | 6.58 | 5.78 | 6.27 | -0.18 | -0.61 | 0.00 | 0.28 | 0.53 | 1.88 | 0.00 | -0.19 | -0.67 | 2.498 | 0.180 | 4.93 | 18.7 |
| 2.8 | 6.88 | 5.85 | 5.55 | -0.44 | -0.28 | 0.45 | 0.05 | 0.05 | 0.04 | -0.03 | -0.02 | -0.01 | 2.469 | 0.009 | 0.27 | 17.8 |
| 2.9 | 7.09 | 6.12 | 6.11 | -0.37 | -0.24 | 0.57 | 0.18 | 0.28 | 0.69 | -0.05 | -0.08 | -0.20 | 2.539 | 0.076 | 2.23 | 18.9 |
| 3.0 | 7.49 | 6.31 | 5.70 | -0.32 | -0.22 | 0.56 | 0.39 | 0.65 | 0.58 | -0.05 | 0.01 | 0.13 | 2.552 | 0.106 | 3.22 | 19.0 |
| 3.1 | 8.42 | 6.90 | 6.32 | -0.33 | -0.28 | 0.69 | 0.84 | 0.92 | 0.92 | 0.03 | -0.09 | 0.07 | 2.691 | 0.166 | 5.22 | 21.0 |
| 3.2 | 7.96 | 6.64 | 6.02 | -0.55 | -0.14 | 0.67 | 1.61 | 1.56 | 0.87 | -0.11 | -0.19 | 0.51 | 2.634 | 0.256 | 8.30 | 20.5 |
| 3.3 | 8.60 | 6.59 | 6.38 | -0.77 | -0.36 | 0.33 | 2.08 | 1.79 | 1.05 | 0.01 | 0.52 | 0.57 | 2.698 | 0.304 | 10.17 | 21.5 |
| 3.4 | 7.60 | 5.83 | 6.77 | -0.57 | -0.66 | 0.24 | 2.12 | 2.19 | 1.28 | -0.72 | -0.26 | 0.66 | 2.619 | 0.356 | 12.25 | 20.7 |
| 3.5 | 9.62 | 6.18 | 6.96 | -0.41 | -0.29 | -0.13 | 3.13 | 1.95 | 1.95 | -0.69 | -0.43 | 0.89 | 2.786 | 0.421 | 14.92 | 23.0 |
| 3.6 | 10.29 | 7.21 | 7.89 | -0.53 | -0.01 | 0.12 | 6.69 | 2.40 | 2.28 | -0.56 | 0.82 | 0.46 | 2.978 | 0.636 | 23.22 | 26.4 |
| 3.7 | 5.96 | 5.86 | 8.33 | 0.36 | -1.40 | -0.51 | 6.55 | 2.98 | 2.11 | -0.39 | 0.61 | 0.39 | 2.690 | 0.721 | 27.05 | 24.9 |
| 3.8 | 4.49 | 6.25 | 4.95 | -0.37 | -0.31 | 0.34 | 5.61 | 3.07 | 7.32 | 0.25 | -1.53 | -0.15 | 2.520 | 1.058 | 40.75 | 25.7 |
| 3.9 | 5.37 | 6.68 | 5.20 | -0.63 | -0.09 | 0.23 | 3.93 | 3.18 | 3.08 | -0.15 | 0.07 | 0.18 | 2.493 | 0.681 | 26.92 | 21.3 |
| 4.0 | 5.56 | 6.22 | 5.76 | -0.73 | -0.71 | 0.37 | 4.71 | 5.11 | 4.33 | -0.44 | -0.31 | 0.46 | 2.584 | 0.912 | 36.98 | 24.3 |
| 4.1 | 5.32 | 5.03 | 5.44 | -0.23 | -0.83 | -0.16 | 4.03 | 5.34 | 2.53 | -0.73 | 0.08 | 1.19 | 2.434 | 0.815 | 33.86 | 22.2 |
| 4.2 | 5.79 | 3.87 | 4.14 | -0.06 | -0.65 | 0.08 | 4.56 | 4.87 | 5.04 | -0.57 | -0.80 | 0.10 | 2.374 | 1.016 | 43.26 | 23.5 |
| 4.3 | 6.05 | 3.91 | 5.60 | -0.10 | -0.57 | 0.16 | 4.94 | 4.24 | 3.28 | -0.42 | -1.08 | 0.80 | 2.432 | 0.854 | 37.24 | 22.2 |
| 4.4 | 4.23 | 3.04 | 4.94 | 0.18 | 0.64 | -0.10 | 5.90 | 4.24 | 6.06 | -0.15 | -1.08 | 0.68 | 2.327 | 1.160 | 51.73 | 25.0 |
| 4.5 | 4.36 | 2.99 | 2.96 | -0.64 | 0.69 | -0.27 | 4.84 | 3.47 | 5.10 | -0.13 | 0.09 | 0.84 | 2.130 | 1.049 | 47.86 | 21.9 |
| 4.6 | 4.43 | 3.42 | 3.24 | -0.13 | 0.08 | -0.47 | 5.08 | 3.20 | 3.65 | -0.81 | 0.22 | 0.88 | 2.136 | 0.931 | 43.39 | 20.2 |
| 4.7 | 2.71 | 3.20 | 2.69 | -0.06 | -0.68 | -0.91 | 5.33 | 2.75 | 3.65 | -0.59 | 0.47 | 0.31 | 1.964 | 0.995 | 47.41 | 20.2 |
| 4.8 | 2.29 | 3.79 | 2.95 | 0.09 | -0.22 | -0.63 | 4.04 | 2.54 | 3.36 | -0.50 | -0.39 | -0.02 | 1.935 | 0.856 | 41.66 | 17.7 |
| 4.9 | 2.93 | 3.99 | 3.04 | 0.20 | 0.24 | -0.55 | 3.72 | 3.57 | 3.98 | -0.44 | 0.14 | -0.08 | 2.041 | 0.919 | 45.66 | 19.3 |
| 5.0 | 3.40 | 3.63 | 2.36 | 0.05 | -0.42 | -0.62 | 3.86 | 3.38 | 3.05 | -0.31 | 0.41 | -0.23 | 1.971 | 0.870 | 44.08 | 18.0 |
| 5.1 | 3.53 | 3.34 | 2.87 | -0.20 | -0.50 | -0.32 | 3.24 | 3.83 | 2.42 | -0.33 | 0.08 | -0.26 | 1.973 | 0.802 | 41.46 | 16.7 |
| 5.2 | 3.64 | 4.18 | 3.48 | 0.02 | -0.84 | 0.21 | 3.79 | 3.86 | 2.58 | -0.58 | 0.30 | -0.37 | 2.103 | 0.811 | 42.74 | 18.3 |
| 5.3 | 3.80 | 3.16 | 3.62 | 0.26 | -1.00 | 0.33 | 3.76 | 4.26 | 2.43 | -0.27 | 0.16 | -0.09 | 2.060 | 0.846 | 45.44 | 18.6 |
| 5.4 | 3.72 | 2.67 | 3.63 | 0.02 | -1.50 | 0.38 | 3.56 | 3.75 | 3.02 | -0.41 | -0.27 | 0.35 | 2.017 | 0.854 | 46.71 | 18.4 |
| 5.5 | 4.06 | 2.74 | 3.96 | 0.30 | -1.42 | 0.39 | 3.99 | 4.85 | 3.99 | -0.71 | -1.06 | 1.19 | 2.141 | 0.999 | 55.67 | 20.8 |
| 5.6 | 3.62 | 1.35 | 2.37 | 0.77 | -0.76 | -0.95 | 4.06 | 4.37 | 3.43 | -0.14 | -1.05 | 0.94 | 1.884 | 1.049 | 59.54 | 20.8 |
| 5.7 | 4.37 | 2.03 | 3.21 | 0.35 | -0.62 | -0.93 | 4.39 | 3.68 | 2.62 | 0.76 | -0.77 | 0.37 | 2.000 | 0.891 | 51.48 | 18.9 |
| 5.8 | 4.46 | 1.91 | 3.47 | -0.65 | -0.71 | -0.86 | 5.11 | 2.76 | 2.49 | 0.78 | -0.94 | 0.10 | 2.005 | 0.862 | 50.67 | 18.4 |
| 5.9 | 3.36 | 2.09 | 3.38 | -1.11 | -0.61 | -0.69 | 6.01 | 3.74 | 2.79 | -0.42 | -0.98 | -0.22 | 2.007 | 1.041 | 62.27 | 20.8 |
| 6.0 | 3.04 | 1.28 | 3.43 | -0.45 | -1.14 | -0.29 | 5.59 | 3.18 | 2.98 | -0.76 | -1.04 | -0.24 | 1.907 | 1.027 | 62.46 | 19.6 |
| 6.1 | 1.41 | 0.94 | 3.16 | -0.10 | -0.39 | -0.19 | 6.01 | 2.35 | 3.24 | -0.93 | -1.68 | 0.02 | 1.748 | 1.105 | 68.34 | 19.4 |
| 6.2 | 0.67 | 1.58 | 2.97 | 0.24 | -0.31 | -0.48 | 3.79 | 2.00 | 3.06 | -0.89 | -1.20 | 0.22 | 1.608 | 0.918 | 57.67 | 15.8 |
| 6.3 | 1.10 | 1.54 | 2.17 | 0.46 | 0.56 | -0.74 | 3.62 | 2.15 | 3.58 | -0.51 | -1.67 | 0.04 | 1.598 | 0.975 | 62.25 | 16.8 |
| 6.4 | 2.39 | 1.93 | 2.67 | 0.41 | 0.44 | -0.77 | 3.71 | 1.79 | 2.56 | -0.15 | -0.85 | -0.26 | 1.716 | 0.783 | 50.77 | 14.3 |
| 6.5 | 1.15 | 2.19 | 2.95 | 0.29 | 0.65 | -0.78 | 4.37 | 1.97 | 2.18 | 0.12 | -1.06 | -0.16 | 1.677 | 0.846 | 55.72 | 16.1 |
| 6.6 | 1.27 | 2.12 | 3.98 | 0.08 | 0.19 | -1.12 | 4.56 | 2.72 | 3.58 | -0.22 | -0.57 | -1.03 | 1.848 | 0.979 | 65.52 | 19.0 |
| 6.7 | 0.35 | 1.46 | 3.01 | -0.15 | 0.16 | -0.25 | 3.93 | 2.17 | 4.11 | -0.04 | -0.91 | -1.19 | 1.639 | 1.039 | 70.57 | 18.4 |
| 6.8 | 0.56 | 1.53 | 0.37 | -0.04 | 0.27 | 0.85 | 3.88 | 1.96 | 4.52 | -0.35 | -1.39 | -0.69 | 1.478 | 1.168 | 80.48 | 20.6 |
| 6.9 | 0.15 | 1.47 | 0.50 | 0.09 | 0.74 | 0.34 | 2.90 | 1.88 | 2.58 | -0.49 | -0.49 | -0.35 | 1.276 | 0.960 | 67.17 | 17.3 |
| 7.0 | 0.00 | 1.52 | 1.26 | 0.27 | 0.50 | 0.10 | 2.23 | 1.45 | 1.43 | -0.31 | -0.56 | 0.02 | 1.197 | 0.712 | 50.54 | 12.1 |
| 7.1 | 0.88 | 1.83 | 2.35 | 0.26 | 0.07 | -0.11 | 2.76 | 1.35 | 1.94 | -0.28 | -1.02 | -0.18 | 1.469 | 0.685 | 49.32 | 11.1 |
| 7.2 | 0.49 | 2.30 | 2.62 | 0.10 | 0.67 | -0.26 | 1.90 | 1.23 | 1.64 | -0.51 | -0.61 | -0.22 | 1.450 | 0.548 | 39.98 | 11.0 |
| 7.3 | 1.00 | 2.38 | 3.40 | 0.29 | 0.34 | -0.17 | 1.20 | 1.38 | 2.14 | -0.39 | -0.52 | -0.55 | 1.584 | 0.497 | 36.80 | 9.5 |
| 7.4 | 1.58 | 2.35 | 2.82 | 0.44 | 0.49 | 0.10 | 1.15 | 1.34 | 2.55 | -0.36 | -0.74 | -0.46 | 1.589 | 0.529 | 39.65 | 9.9 |
| 7.5 | 2.22 | 2.64 | 3.00 | 0.61 | 0.78 | 0.04 | 1.47 | 1.16 | 2.61 | -0.10 | -0.77 | -0.48 | 1.698 | 0.514 | 39.08 | 10.9 |
| 7.6 | 2.04 | 2.85 | 2.79 | 0.40 | 0.69 | 0.26 | 1.52 | 1.48 | 2.89 | 0.07 | -0.50 | -0.59 | 1.701 | 0.578 | 44.49 | 11.5 |
| 7.7 | 2.11 | 3.01 | 2.08 | 0.33 | 1.15 | 0.47 | 1.79 | 1.90 | 2.97 | 0.22 | -0.56 | -0.07 | 1.684 | 0.659 | 51.46 | 13.6 |
| 7.8 | 2.57 | 3.00 | 2.67 | 0.07 | 0.94 | 0.24 | 1.73 | 1.48 | 2.63 | 0.00 | -0.20 | -0.22 | 1.748 | 0.557 | 44.06 | 11.8 |
| 7.9 | 2.71 | 3.19 | 2.08 | -0.09 | 1.34 | 0.46 | 1.94 | 1.80 | 2.55 | 0.12 | -0.01 | -0.16 | 1.740 | 0.602 | 48.24 | 13.3 |
| 8.0 | 2.29 | 3.23 | 2.39 | -0.27 | 0.89 | 0.33 | 2.82 | 2.67 | 2.98 | -0.12 | 0.67 | -0.08 | 1.803 | 0.782 | 63.44 | 15.2 |
| 8.1 | 1.90 | 2.51 | 1.61 | -0.27 | 0.37 | 0.23 | 2.32 | 2.66 | 2.81 | -0.40 | 0.49 | 0.11 | 1.626 | 0.798 | 65.54 | 13.7 |
| 8.2 | 2.16 | 2.28 | 1.55 | 0.00 | 0.36 | 0.19 | 2.16 | 2.44 | 2.04 | -0.73 | 0.37 | -0.02 | 1.578 | 0.702 | 58.32 | 11.6 |
| 8.3 | 2.12 | 2.02 | 2.14 | 0.58 | 0.38 | 0.29 | 2.12 | 2.28 | 1.66 | -0.59 | 0.37 | 0.05 | 1.581 | 0.639 | 53.78 | 11.1 |
| 8.4 | 1.90 | 1.99 | 2.12 | 0.67 | 0.09 | 0.22 | 2.02 | 1.87 | 1.88 | -0.20 | 0.48 | 0.14 | 1.547 | 0.622 | 52.94 | 10.5 |
| 8.5 | 2.37 | 2.27 | 2.62 | 0.72 | 0.10 | 0.15 | 1.74 | 1.71 | 1.79 | 0.07 | 0.20 | 0.22 | 1.644 | 0.531 | 45.74 | 9.8 |
| 8.6 | 2.64 | 2.31 | 2.69 | 0.43 | 0.07 | 0.00 | 1.81 | 1.66 | 2.40 | 0.26 | 0.28 | 0.07 | 1.696 | 0.576 | 50.25 | 10.7 |
| 8.7 | 2.52 | 2.58 | 2.65 | 0.35 | 0.01 | 0.19 | 2.43 | 1.56 | 1.99 | 0.28 | 0.23 | -0.03 | 1.710 | 0.583 | 51.41 | 11.0 |
| 8.8 | 1.99 | 2.71 | 2.49 | 0.17 | -0.19 | 0.22 | 2.37 | 1.73 | 2.29 | 0.38 | 0.18 | 0.30 | 1.674 | 0.636 | 56.75 | 11.4 |
| 8.9 | 2.14 | 2.77 | 2.47 | -0.13 | -0.05 | -0.07 | 2.08 | 1.73 | 2.25 | 0.27 | 0.06 | 0.27 | 1.680 | 0.601 | 54.19 | 11.1 |
| 9.0 | 2.28 | 2.92 | 2.46 | -0.11 | -0.16 | -0.08 | 2.00 | 1.82 | 1.89 | 0.10 | -0.04 | 0.28 | 1.694 | 0.562 | 51.23 | 10.7 |
| 9.1 | 2.31 | 2.92 | 2.89 | -0.14 | -0.03 | -0.28 | 2.08 | 1.99 | 2.07 | -0.06 | 0.01 | 0.10 | 1.746 | 0.586 | 54.07 | 11.5 |
| 9.2 | 2.12 | 3.00 | 2.73 | 0.06 | -0.11 | -0.22 | 1.99 | 2.07 | 2.37 | -0.03 | 0.11 | -0.10 | 1.733 | 0.619 | 57.76 | 11.8 |
| 9.3 | 2.57 | 3.18 | 2.59 | -0.14 | -0.18 | -0.04 | 1.82 | 2.28 | 2.43 | 0.09 | -0.05 | -0.15 | 1.776 | 0.613 | 57.74 | 12.1 |
| 9.4 | 2.51 | 2.97 | 2.46 | -0.17 | -0.13 | 0.17 | 1.85 | 2.47 | 2.11 | -0.08 | -0.05 | 0.04 | 1.740 | 0.617 | 58.79 | 11.7 |
| 9.5 | 2.78 | 2.99 | 2.72 | -0.17 | -0.21 | -0.04 | 2.12 | 2.84 | 2.14 | -0.34 | -0.12 | 0.14 | 1.805 | 0.655 | 63.07 | 12.9 |
| 9.6 | 2.86 | 2.42 | 2.61 | 0.04 | -0.37 | 0.02 | 2.26 | 3.31 | 2.26 | -0.48 | -0.17 | 0.07 | 1.779 | 0.733 | 71.36 | 14.0 |
| 9.7 | 2.66 | 1.76 | 2.71 | 0.34 | -0.15 | -0.14 | 2.04 | 2.71 | 2.01 | -0.29 | -0.34 | 0.12 | 1.682 | 0.671 | 65.93 | 12.5 |
| 9.8 | 3.22 | 2.12 | 2.97 | 0.26 | -0.21 | -0.01 | 2.27 | 2.28 | 1.88 | -0.06 | -0.33 | 0.08 | 1.770 | 0.605 | 60.11 | 12.2 |
| 9.9 | 2.78 | 2.10 | 3.19 | 0.22 | -0.02 | -0.19 | 2.76 | 2.31 | 1.86 | -0.16 | -0.69 | 0.24 | 1.766 | 0.655 | 65.70 | 12.9 |
| 10.0 | 2.60 | 2.13 | 3.56 | 0.29 | 0.37 | -0.32 | 2.85 | 2.29 | 1.86 | -0.06 | -0.57 | 0.07 | 1.785 | 0.653 | 66.20 | 13.5 |
| 10.1 | 2.17 | 2.11 | 4.44 | 0.22 | 0.70 | -0.32 | 2.40 | 2.30 | 1.79 | 0.07 | -0.32 | 0.06 | 1.807 | 0.599 | 61.28 | 13.6 |
| 10.2 | 2.51 | 2.15 | 4.89 | 0.13 | 0.62 | -0.49 | 1.94 | 2.16 | 4.51 | -0.04 | 0.83 | -0.29 | 1.933 | 0.743 | 76.83 | 14.7 |
| 10.3 | 2.74 | 2.20 | 1.45 | 0.26 | -0.70 | 0.16 | 1.84 | 2.24 | 3.60 | -0.06 | 0.51 | -0.22 | 1.653 | 0.775 | 80.89 | 14.7 |
| 10.4 | 3.49 | 2.08 | 4.16 | 0.24 | -0.40 | -0.14 | 1.88 | 2.15 | 3.23 | 0.05 | 0.58 | -0.02 | 1.910 | 0.634 | 66.80 | 14.1 |
| 10.5 | 3.91 | 2.25 | 4.30 | 0.27 | -2.20 | -0.42 | 2.21 | 2.09 | 3.42 | 0.01 | 0.51 | 0.10 | 1.978 | 0.651 | 69.23 | 16.3 |
| 10.6 | 3.24 | 2.43 | 1.89 | 0.25 | -0.06 | -0.49 | 3.27 | 2.15 | 5.85 | 0.25 | -2.03 | -0.34 | 1.877 | 1.001 | 107.52 | 18.2 |
| 10.7 | 4.13 | 2.29 | 1.74 | 0.07 | -0.13 | -0.14 | 3.95 | 2.37 | 7.43 | 0.50 | -2.58 | -0.92 | 2.005 | 1.142 | 123.86 | 20.9 |
| 10.8 | 3.14 | 2.27 | 0.00 | -0.21 | 1.50 | 0.26 | 3.62 | 2.32 | 6.34 | 0.41 | -2.12 | -0.83 | 1.772 | 1.155 | 126.42 | 22.0 |
| 10.9 | 4.46 | 2.43 | -1.48 | -0.58 | 2.78 | 0.48 | 3.09 | 2.23 | 3.69 | 0.15 | -0.47 | -0.24 | 1.628 | 0.922 | 101.86 | 26.3 |
| 11.0 | 4.71 | 2.31 | 0.46 | -0.46 | 1.26 | 0.18 | 7.07 | 2.37 | 2.83 | -0.62 | 1.68 | -0.37 | 1.908 | 1.072 | 119.49 | 21.1 |
| 11.1 | 2.68 | 2.28 | 0.64 | -0.01 | 0.01 | 0.44 | 3.87 | 2.30 | 2.61 | -0.02 | 0.13 | -0.13 | 1.634 | 0.897 | 100.91 | 16.7 |
| 11.2 | -0.43 | 2.27 | 0.98 | 0.25 | -0.35 | 0.33 | 9.51 | 2.31 | 2.60 | -0.53 | 0.60 | -0.06 | 1.709 | 1.407 | 159.72 | 23.4 |
| 11.3 | -0.87 | 2.31 | 1.10 | 0.10 | -0.08 | 0.19 | 2.87 | 2.36 | 2.63 | 0.09 | -0.21 | -0.04 | 1.341 | 0.977 | 111.86 | 20.0 |
| 11.4 | 0.62 | 2.44 | 1.51 | -0.07 | 0.01 | 0.24 | 2.89 | 2.22 | 2.60 | -0.09 | -0.15 | 0.00 | 1.502 | 0.856 | 98.90 | 15.2 |
| 11.5 | 0.93 | 2.52 | 1.53 | -0.05 | 0.03 | 0.16 | 3.13 | 2.61 | 2.97 | -0.15 | -0.27 | 0.09 | 1.581 | 0.918 | 106.95 | 16.3 |
| 11.6 | 1.22 | 2.40 | 1.48 | -0.06 | 0.12 | 0.11 | 3.00 | 2.56 | 2.75 | -0.28 | -0.27 | 0.02 | 1.573 | 0.881 | 103.60 | 15.3 |
| 11.7 | 1.33 | 2.45 | 1.48 | 0.07 | 0.09 | 0.04 | 3.20 | 2.62 | 2.98 | -0.24 | -0.38 | -0.02 | 1.609 | 0.912 | 108.13 | 16.1 |
| 11.8 | 1.37 | 2.43 | 1.45 | 0.18 | 0.28 | 0.05 | 3.32 | 2.80 | 2.88 | -0.30 | -0.38 | -0.01 | 1.617 | 0.928 | 110.99 | 16.5 |
| 11.9 | 1.24 | 2.38 | 1.39 | 0.16 | 0.36 | 0.08 | 3.26 | 2.70 | 2.78 | -0.17 | -0.32 | -0.12 | 1.585 | 0.919 | 110.80 | 16.3 |
| 12.0 | 1.25 | 2.46 | 1.69 | 0.17 | 0.39 | 0.11 | 3.27 | 3.03 | 2.93 | -0.21 | -0.29 | -0.16 | 1.637 | 0.939 | 114.24 | 16.9 |
| 12.1 | 1.10 | 2.12 | 1.43 | 0.15 | 0.40 | 0.29 | 3.18 | 3.22 | 3.21 | -0.18 | -0.06 | -0.03 | 1.598 | 1.002 | 122.94 | 18.1 |
| 12.2 | 1.63 | 2.13 | 1.35 | 0.19 | 0.22 | 0.11 | 3.09 | 2.89 | 3.10 | -0.18 | -0.09 | 0.04 | 1.609 | 0.941 | 116.36 | 16.6 |
| 12.3 | 1.38 | 2.07 | 1.29 | 0.26 | 0.20 | 0.12 | 3.42 | 3.18 | 2.82 | -0.21 | -0.23 | 0.03 | 1.596 | 0.984 | 122.63 | 17.4 |
| 12.4 | 1.23 | 1.95 | 1.59 | 0.23 | 0.22 | 0.09 | 3.47 | 3.11 | 2.96 | -0.19 | -0.26 | -0.03 | 1.603 | 0.991 | 124.52 | 17.5 |
| 12.5 | 1.09 | 1.70 | 1.47 | 0.32 | 0.31 | 0.19 | 3.48 | 3.16 | 3.15 | -0.16 | -0.23 | 0.03 | 1.578 | 1.033 | 130.93 | 18.4 |
| 12.6 | 1.20 | 1.58 | 1.48 | 0.37 | 0.32 | 0.16 | 3.30 | 3.13 | 3.18 | 0.03 | -0.26 | 0.10 | 1.570 | 1.021 | 130.39 | 18.1 |
| 13.0 | 0.90 | 1.49 | 1.02 | 0.23 | 0.50 | 0.07 | 3.50 | 3.29 | 3.56 | 0.12 | -0.12 | -0.10 | 1.545 | 1.117 | 147.15 | 20.3 |
| 13.5 | 0.48 | 1.37 | 0.38 | 0.08 | 0.47 | 0.03 | 3.37 | 2.90 | 3.10 | 0.17 | 0.28 | -0.09 | 1.406 | 1.111 | 152.01 | 20.5 |
| 14.0 | 0.15 | 1.17 | 0.07 | 0.22 | 0.32 | 0.14 | 3.14 | 2.85 | 3.00 | -0.05 | 0.34 | 0.07 | 1.322 | 1.133 | 160.75 | 21.5 |
| 14.5 | 0.00 | 1.00 | 0.14 | 0.30 | 0.07 | 0.18 | 2.67 | 3.34 | 2.70 | 0.23 | 0.19 | 0.34 | 1.286 | 1.129 | 165.89 | 21.7 |
| 15.0 | -0.12 | 0.67 | 0.10 | 0.16 | 0.16 | -0.06 | 2.63 | 3.45 | 2.62 | -0.07 | 0.17 | 0.34 | 1.249 | 1.160 | 176.38 | 22.3 |
| 15.5 | -0.22 | 0.26 | -0.17 | 0.12 | 0.10 | -0.25 | 2.51 | 2.95 | 2.58 | 0.15 | 0.19 | 0.08 | 1.148 | 1.166 | 183.23 | 23.5 |
| 16.0 | -0.28 | -0.01 | -0.07 | 0.06 | 0.10 | -0.03 | 2.20 | 2.61 | 2.19 | 0.10 | 0.20 | -0.05 | 1.053 | 1.109 | 179.77 | 22.9 |
| 16.5 | -0.33 | -0.14 | -0.30 | 0.04 | 0.02 | 0.01 | 2.21 | 2.50 | 2.10 | 0.12 | 0.25 | -0.10 | 1.006 | 1.128 | 188.62 | 24.2 |
| 17.0 | -0.58 | -0.21 | -0.32 | 0.09 | 0.00 | 0.10 | 1.93 | 2.31 | 1.98 | 0.12 | 0.20 | -0.02 | 0.933 | 1.113 | 191.77 | 25.3 |
| 17.5 | -0.66 | -0.42 | -0.32 | 0.02 | -0.02 | 0.05 | 1.64 | 2.00 | 1.76 | 0.17 | 0.07 | 0.09 | 0.835 | 1.079 | 191.34 | 26.6 |
| 18.0 | -0.57 | -0.45 | -0.39 | -0.07 | -0.02 | -0.05 | 1.46 | 1.91 | 1.62 | 0.11 | 0.09 | 0.07 | 0.793 | 1.048 | 191.14 | 26.6 |
| 18.5 | -0.49 | -0.49 | -0.41 | -0.03 | -0.04 | -0.07 | 1.32 | 1.72 | 1.37 | 0.12 | 0.10 | 0.08 | 0.734 | 1.001 | 187.67 | 26.9 |
| 19.0 | -0.49 | -0.56 | -0.39 | -0.06 | 0.00 | -0.09 | 1.16 | 1.52 | 1.23 | 0.07 | 0.02 | -0.03 | 0.674 | 0.967 | 186.19 | 27.9 |
| 19.5 | -0.42 | -0.54 | -0.39 | -0.02 | 0.01 | -0.03 | 1.09 | 1.35 | 1.19 | 0.07 | 0.05 | 0.03 | 0.648 | 0.933 | 184.31 | 27.8 |
| 20.0 | -0.38 | -0.52 | -0.36 | -0.05 | -0.02 | -0.07 | 0.93 | 1.07 | 1.04 | 0.06 | 0.08 | -0.03 | 0.582 | 0.871 | 176.61 | 28.7 |
| 20.5 | -0.32 | -0.47 | -0.25 | -0.07 | -0.04 | 0.03 | 0.81 | 0.95 | 0.88 | 0.03 | 0.02 | -0.03 | 0.547 | 0.804 | 167.06 | 27.9 |
| 21.0 | -0.25 | -0.36 | -0.20 | -0.05 | -0.02 | -0.03 | 0.73 | 0.90 | 0.82 | 0.04 | 0.02 | 0.01 | 0.543 | 0.751 | 159.93 | 26.2 |
| 21.5 | -0.23 | -0.35 | -0.17 | -0.05 | 0.00 | -0.05 | 0.63 | 0.78 | 0.72 | -0.01 | 0.02 | -0.01 | 0.502 | 0.708 | 154.37 | 27.2 |
| 22.0 | -0.14 | -0.22 | -0.09 | -0.03 | -0.02 | -0.02 | 0.58 | 0.62 | 0.69 | -0.01 | 0.03 | -0.03 | 0.498 | 0.632 | 141.00 | 24.9 |
| 22.5 | -0.08 | -0.20 | -0.10 | 0.00 | -0.03 | 0.02 | 0.52 | 0.56 | 0.63 | -0.02 | 0.04 | -0.01 | 0.476 | 0.597 | 136.18 | 24.9 |
| 23.0 | -0.07 | -0.12 | -0.04 | -0.01 | -0.03 | 0.02 | 0.51 | 0.50 | 0.56 | 0.00 | 0.02 | -0.02 | 0.474 | 0.549 | 127.96 | 23.4 |
| 23.5 | -0.04 | -0.09 | -0.02 | -0.03 | -0.01 | 0.03 | 0.46 | 0.50 | 0.58 | -0.02 | 0.02 | 0.00 | 0.483 | 0.531 | 126.51 | 22.3 |
| 24.0 | 0.01 | -0.05 | -0.03 | -0.02 | -0.02 | 0.00 | 0.40 | 0.46 | 0.46 | -0.01 | 0.01 | 0.00 | 0.459 | 0.484 | 117.71 | 22.3 |
| 24.5 | 0.03 | -0.02 | 0.00 | 0.00 | 0.00 | -0.03 | 0.37 | 0.38 | 0.46 | -0.01 | 0.01 | -0.01 | 0.450 | 0.449 | 111.56 | 22.0 |
| 25.0 | 0.07 | 0.03 | 0.02 | -0.01 | -0.01 | 0.01 | 0.32 | 0.37 | 0.40 | -0.02 | 0.01 | -0.01 | 0.452 | 0.404 | 102.44 | 20.4 |

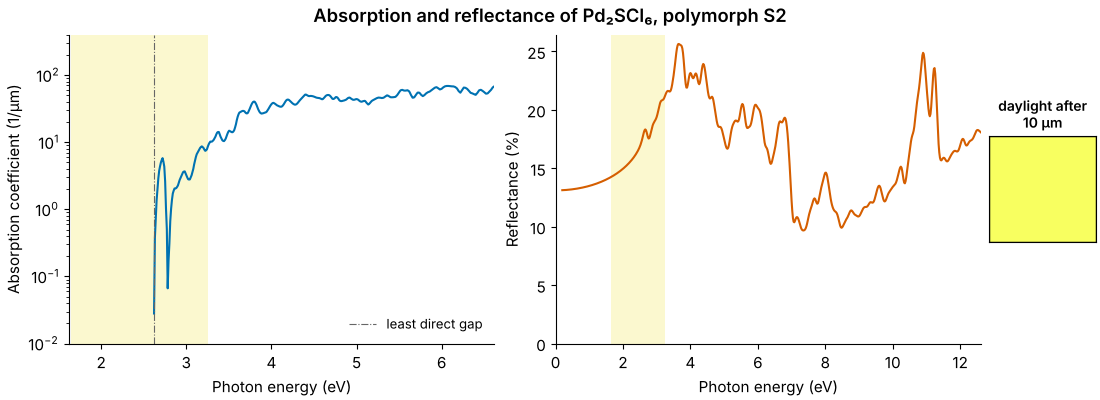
The absorption coefficient of the mean permittivity (left), and the reflectance face on as a mean over polarisations, smoothed by 0.05 eV (middle), moved up by 1.23 eV to HSE06's gap. Yellow marks the visible range. The square is the colour of daylight after 10 µm of the crystal, with no loss to reflection.

Daylight that has passed 10 µm of the crystal has the CIELAB coordinates L* 99, a* -25, b* 75, which is yellow. With no shift it has L* 0, a* 0, b* 0, which is black. Daylight and the eye are the CIE's standards, D65 and the observer of 1931.

These are the most prominent peaks of the mean ε₂ between bands below 13 eV, after smoothing by 0.1 eV. The shares are those of the transitions within 0.25 eV of each, by the shells on which they start and end.

| Energy (eV) | ε₂ | Largest shares |
| --- | --- | --- |
| 4.40 | 4.69 | Pd d → Pd d 32%, Pd d → Cl p 22% and Cl p → Pd d 16% |
| 5.96 | 3.94 | Cl p → Pd d 29%, Cl p → Cl p 20% and Pd d → Cl p 14% |
| 6.68 | 3.42 | Cl p → Pd d 28%, Cl p → Cl p 22% and Pd d → Pd d 15% |
| 8.04 | 2.52 | Pd d → Cl p 20%, Pd d → Pd p 15% and Cl p → Cl p 11% |
| 10.72 | 4.01 | Cl p → Cl p 19%, Pd d → Cl p 12% and Cl p → S p 8% |

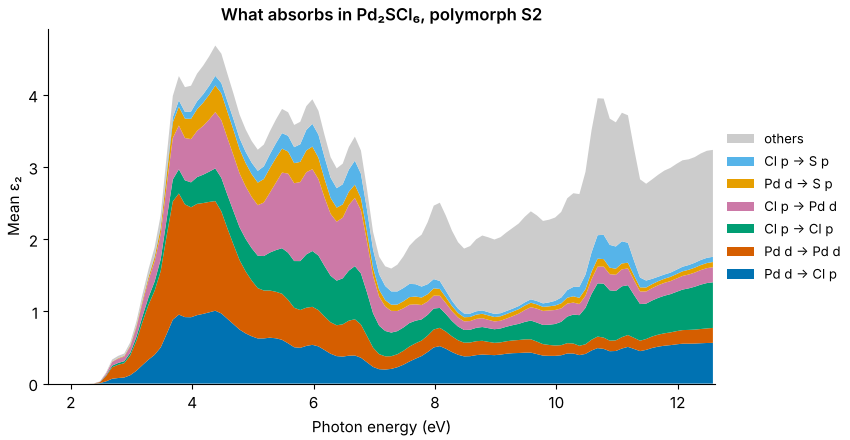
The mean ε₂, moved up by 1.23 eV to HSE06's gap, smoothed by 0.1 eV and split by the shells on which its transitions start and end. The shares are those at the coarser mesh's points, by the states' weights in the atoms' spheres.

#### Energy loss and films

A fast electron loses energy in proportion to −Im(1/ε), which peaks at a plasmon, where ε₁ passes through zero. A peak at which ε₁ stays far from zero comes from transitions between bands, and the main plasmon can lie above the range shown. Local fields, which are left out, move such peaks, and transitions above 30 eV count here only by their static part. The curve is highest near the end of its range, and isn't reliable there, since local fields can damp such a rise strongly and the calculated bands are running out.

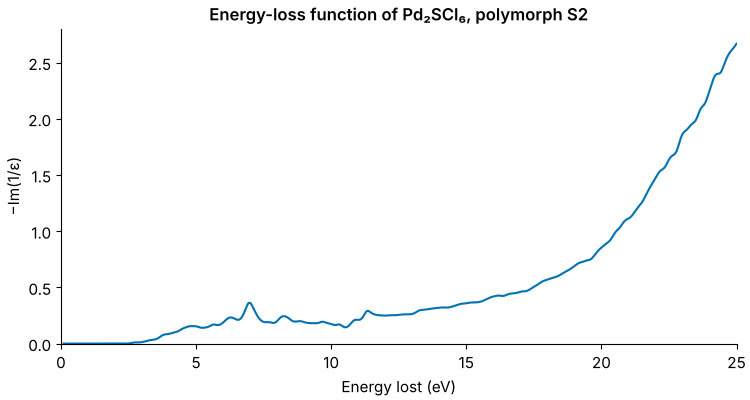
The loss function of the mean permittivity, as fast electrons would see it at small angles, moved up by 1.23 eV to HSE06's gap, smoothed by 0.1 eV.

A free-standing film of thickness d passes the share |(1 − r²) e^(iδ) / (1 − r² e^(2iδ))|² of the light, with r = (√ε − 1)/(√ε + 1) and δ = 2π √ε d/λ. The table gives it in %, for the mean permittivity.

| Wavelength (nm) | 50 nm | 200 nm | 1000 nm |
| --- | --- | --- | --- |
| 193 | 5.6 | 0.0 | 0.0 |
| 248 | 9.3 | 0.0 | 0.0 |
| 355 | 32.4 | 3.5 | 0.0 |
| 405 | 44.7 | 28.6 | 2.6 |
| 486 | 49.8 | 99.9 | 98.3 |
| 589 | 57.2 | 54.7 | 70.4 |
| 656 | 61.4 | 59.4 | 85.7 |
| 1064 | 79.2 | 82.2 | 95.1 |
| 1550 | 88.7 | 59.1 | 77.4 |
| 2500 | 95.3 | 64.7 | 70.0 |

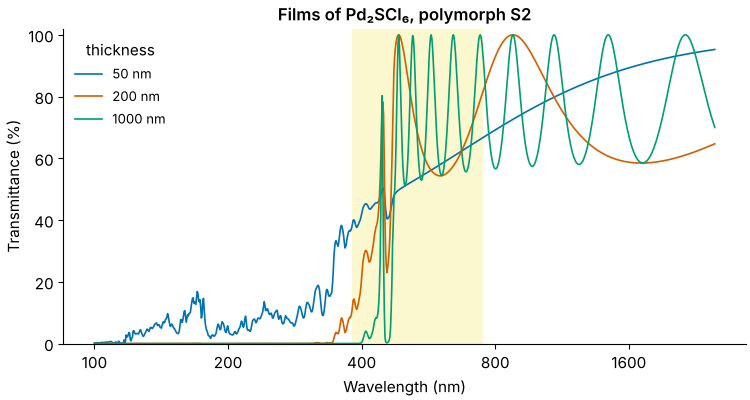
The transmittance of free-standing films of fine grains, with their interference fringes, moved up by 1.23 eV to HSE06's gap. Yellow marks the visible range.

#### Refractive index

Under the gap the principal indices are the roots of the tensor's eigenvalues, and the birefringence is the greatest less the least. The lattice's part, which lowers the index in the infrared, is left out.

| Wavelength (nm) | Least | Middle | Greatest | Mean | Birefringence |
| --- | --- | --- | --- | --- | --- |
| 589 | 2.195 | 2.230 | 2.418 | 2.281 | 0.223 |
| 656 | 2.162 | 2.195 | 2.377 | 2.245 | 0.215 |
| 1064 | 2.096 | 2.125 | 2.294 | 2.172 | 0.199 |
| 1550 | 2.078 | 2.106 | 2.272 | 2.152 | 0.194 |
| 2500 | 2.069 | 2.097 | 2.260 | 2.142 | 0.191 |
| 5000 | 2.064 | 2.092 | 2.255 | 2.137 | 0.190 |

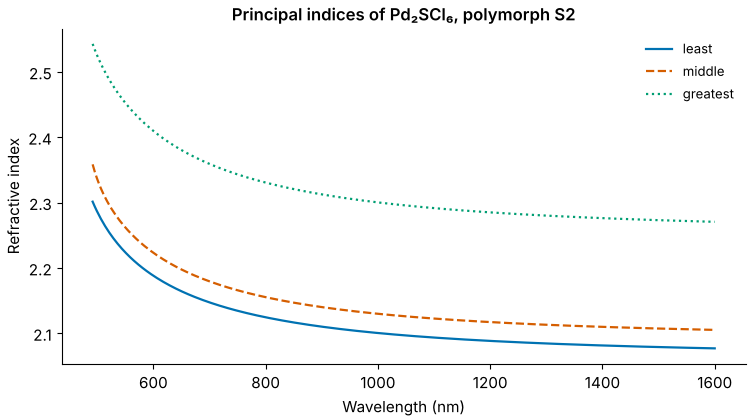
The three principal refractive indices where the crystal doesn't absorb by direct transitions, moved up by 1.23 eV to HSE06's gap. The lattice's part is left out.

Up to 1.97 eV the mean permittivity fits Sellmeier's form n² = 2.8665 + 1.7017 λ²/(λ² − 0.09472), with λ in µm, and misses by 2.9e-04 as a root mean square. From it come the group index, n − λ dn/dλ, and the dispersion of the group velocity, λ³/(2πc²) d²n/dλ². The lattice's part, which turns the dispersion negative in the infrared, is left out.

| Wavelength (nm) | Index | Group index | Dispersion (fs²/mm) |
| --- | --- | --- | --- |
| 656 | 2.247 | 2.521 | 1276 |
| 1064 | 2.173 | 2.251 | 489 |
| 1550 | 2.154 | 2.187 | 292 |
| 2500 | 2.143 | 2.156 | 168 |

#### Excitons

The gap is indirect, so this is the exciton between the two band edges, and not the one that light makes directly. The band structure's run gave the edges' curvatures along x, y and z, as inverse masses in units of the free electron's: 0.231, 0.115, 0.367 for holes and 0.226, 0.173, 0.688 for electrons. Their means are 0.238 and 0.362, so the reduced mass is μ = 1/(0.238 + 0.362) = 1.667. With the electronic permittivity ε = 4.57, the hydrogen model binds an exciton by 13.606 eV × μ/ε² = 1087 meV, at a radius of 0.529 Å × ε/μ = 1.5 Å. That radius is under 8 Å, the least at which the model is trusted here, so the number only says that the exciton is tightly bound.

#### As a solar absorber

A film of thickness d with a mirror behind it absorbs the share 1 − exp(−2αd) of each energy in the standard spectrum AM1.5G (ASTM G173, 1000 W/m²), which gives its short-circuit current J. Its dark current is taken as the emission of a perfect absorber with its gap of 2.5704 eV, without spin–orbit coupling, at 300 K: J₀ = 2πq (kT)³ (x² + 2x + 2) exp(−x)/(h³c²) = 1.82e-37 mA/cm², with q the electron's charge and x the gap over kT. So a weak edge lowers the current, and isn't allowed to raise the open-circuit voltage, V = kT ln(J/J₀ + 1)/q. The efficiency is the greatest power on the diode's curve, J × V × the fill factor, over the sunlight's. All the sunlight above the gap would give 5.4 mA/cm² and 11.2%, which is Shockley and Queisser's limit. Defects, reflection and transport are left out.

| Thickness (nm) | J (mA/cm²) | Share of the light above the gap (%) | V (V) | Fill factor | Efficiency (%) |
| --- | --- | --- | --- | --- | --- |
| 50 | 1.71 | 32 | 2.201 | 0.937 | 3.5 |
| 100 | 2.50 | 46 | 2.211 | 0.937 | 5.2 |
| 200 | 3.31 | 61 | 2.218 | 0.937 | 6.9 |
| 500 | 4.11 | 76 | 2.224 | 0.937 | 8.6 |
| 1000 | 4.43 | 82 | 2.225 | 0.937 | 9.2 |
| 2000 | 4.60 | 86 | 2.226 | 0.937 | 9.6 |
| 5000 | 4.74 | 88 | 2.227 | 0.937 | 9.9 |

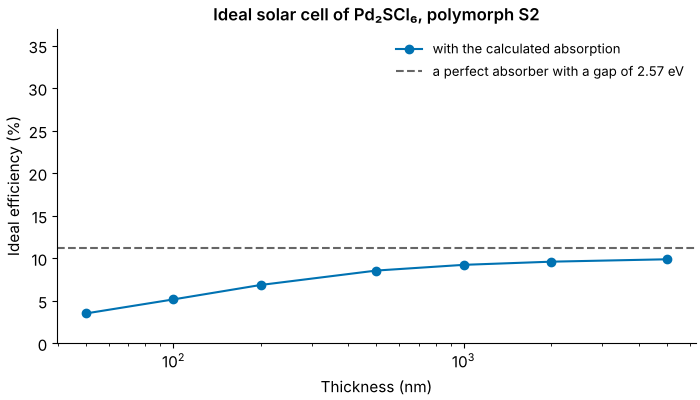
An ideal solar cell's efficiency against the film's thickness, with two passes of the light and a perfect absorber's dark current.

#### Error bars

Each value was found again from the coarser mesh's spectrum, and with the gap raised by its own error bar. Its error bar is the root of the sum of the two changes' squares. That covers the sampling of the Brillouin zone alone. The last column has each value with r²SCAN+rVV10's own gap, and so shows how much it hangs on the functional. Neither covers excitons, local fields or the lattice's motion.

|  | Finer mesh | Coarser mesh | Gap raised by its error bar | ± | With no shift |
| --- | --- | --- | --- | --- | --- |
| Mean electronic permittivity after the shift | 4.568 | 4.569 | 4.560 | 0.008 | 5.468 |
| Least principal permittivity | 4.256 | 4.261 | 4.250 | 0.008 | 5.048 |
| Greatest principal permittivity | 5.076 | 5.076 | 5.067 | 0.009 | 6.150 |
| Mean index at 589 nm | 2.2809 | 2.2812 | 2.2773 | 0.0036 | – |
| Birefringence at 589 nm without local fields | 0.2229 | 0.2211 | 0.2222 | 0.0019 | – |
| Energy at which absorption first reaches 1 per µm (eV) | 2.645 | 2.649 | 2.661 | 0.016 | 1.429 |
| Absorption 0.5 eV above the least direct gap (1/µm) | 6.57 | 6.80 | 6.50 | 0.24 | 3.87 |
| Absorption 1 eV above the least direct gap (1/µm) | 27.52 | 18.98 | 27.27 | 8.54 | 17.84 |
| Ideal solar efficiency of a 500 nm film (%) | 8.56 | 8.21 | 8.36 | 0.41 | 26.67 |
| Ideal solar efficiency of a 2 µm film (%) | 9.61 | 9.30 | 9.39 | 0.38 | 30.16 |
| Solar limit of a perfect absorber with the same gap (%) | 11.24 | 11.24 | 10.97 | 0.27 | 33.68 |
| Reflectance at 589 nm (%) | 15.23 | 15.24 | 15.18 | 0.05 | 22.80 |

The error bar of HSE06's gaps is the 0.0140 eV between its two meshes, and covers the mesh alone.

#### Limits

The least gap is 0.05 eV under the least direct one, and absorption between the two, which needs a phonon, is left out.

The shift rests on HSE06. Another hybrid can give another gap, which the error bars don't cover.

The exciton's radius is too small for the hydrogen model, so its binding is only a rough size.

Local fields differ between the axes, so they can change the birefringence by far more than its error bar here. A self-consistent response to a field includes them, and this spectrum doesn't.



Further known sources of error: the limited number of empty bands.

## The gap against temperature of Pd2SCl6 in polymorph S2

Structure: S2 (P-1), 18 atoms

Atoms move even at 0 K, and that moves the band edges. The shift is found here by freezing the motion. In a supercell every phonon is given its root mean square amplitude at a temperature, with a random sign, and DFT gives the levels of that one arrangement. Each pattern of signs is calculated forward and reversed, which cancels every term that is odd in the displacements, and several patterns show how much is left of the cross terms between modes. The same signs serve at every temperature. Freezing the atoms is sound between levels that lie far more than a phonon's energy apart, and is rough for closer ones.

The levels are from VASP with r²SCAN+rVV10 at a cutoff of 500 eV. The density is summed at the one wave vector (¼, ¼, ¼) of the supercell, which can split degenerate levels a little, and the wave vectors of the band edges are added with no weight. The weighted point alone sets the Fermi level, so the occupations that VASP prints at the others mean nothing, and the edges are found by counting bands. Only differences from the same supercell at rest are used. A single edge's shift is measured from the cell's mean electrostatic potential, and only the gap's is free of that reference.

### The supercells and their phonons

A displaced supercell samples only the phonons whose waves fit it, so it should be wide in every direction. Among the multiples of the cell of its size, the roundest was taken, and a smaller one to show how much the size matters.

| Supercell | Atoms | Rows, in the cell's vectors | Lengths (Å) | Volume (Å³) |
| --- | --- | --- | --- | --- |
| Main | 90 | −1 1 1; 0 1 −1; −1 −2 −1 | 12.78, 14.05, 14.68 | 2224 |
| Small | 36 | 0 −1 −1; 1 1 0; 1 0 1 | 8.87, 10.18, 10.66 | 890 |

The phonons come from PET-MAD, a potential learned from r²SCAN, which is the one meant here unless another is named, by displacements of 0.02 Å at DFT's lattice. Its atoms were first relaxed, and moved by at most 0.065 Å. The modes are then laid on DFT's own positions. The main supercell has 267 modes besides the translations, all real. Their frequencies in THz are:

```
0.53 0.53 0.56 0.56 0.56 0.80 0.80 0.81 0.81 0.88 0.88 0.89 1.07 1.07 1.12 1.12
1.20 1.20 1.21 1.21 1.23 1.31 1.31 1.36 1.36 1.42 1.42 1.43 1.43 1.46 1.46 1.46
1.56 1.60 1.60 1.61 1.61 1.88 1.88 1.90 1.92 1.92 1.94 1.94 1.94 2.05 2.05 2.07
2.07 2.24 2.24 2.29 2.31 2.31 2.49 2.49 2.57 2.57 2.57 2.59 2.59 2.63 2.63 2.63
2.66 2.74 2.74 2.75 2.75 2.76 2.78 2.83 2.83 2.85 2.85 2.86 2.86 2.97 2.98 2.98
2.99 2.99 3.10 3.10 3.10 3.10 3.21 3.33 3.33 3.43 3.43 3.43 3.43 3.44 3.50 3.58
3.58 3.69 3.69 3.72 3.72 3.80 3.84 3.87 3.87 3.95 3.95 4.00 4.00 4.04 4.04 4.07
4.08 4.10 4.10 4.12 4.12 4.21 4.21 4.21 4.22 4.22 4.26 4.38 4.38 4.42 4.42 4.61
4.61 4.64 4.64 4.65 4.75 4.75 4.75 4.77 4.77 4.84 4.84 4.90 4.90 4.92 4.97 4.97
5.03 5.03 5.05 5.07 5.07 5.09 5.09 5.15 5.26 5.26 5.38 5.38 5.39 6.60 6.60 6.62
6.62 6.63 6.72 6.72 6.75 6.75 6.75 6.99 7.08 7.08 7.58 7.58 7.83 7.83 7.93 7.93
7.98 8.00 8.00 8.02 8.02 8.23 8.33 8.33 8.33 8.35 8.35 8.38 8.38 8.44 8.44 8.53
8.73 8.73 8.74 8.74 8.86 8.91 8.91 8.92 8.92 9.01 9.09 9.11 9.15 9.15 9.15 9.15
9.22 9.22 9.38 9.38 9.39 9.51 9.51 9.54 9.54 9.56 9.57 9.57 9.62 9.62 9.67 9.67
9.67 9.69 9.69 9.71 9.71 9.73 9.73 9.73 9.80 9.80 9.85 9.87 9.87 10.60 10.62 10.62
10.64 10.66 10.66 10.72 10.72 10.77 10.77 13.45 13.48 13.48 13.51 13.51 13.63 13.63 13.67 13.68
13.68 14.07 14.09 14.09 14.13 14.13 14.18 14.25 14.25 14.38 14.38
```

A mode of angular frequency ω has the mean square amplitude σ² = (ħ/2ω) coth(ħω/2kT), in coordinates weighted by the square root of the mass. Summed over the modes, that gives each element's root mean square displacement along one axis, in pm:

| T (K) | S | Cl | Pd |
| --- | --- | --- | --- |
| 0 | 5.5 | 6.8 | 4.0 |
| 75 | 7.6 | 10.7 | 5.6 |
| 150 | 10.0 | 14.5 | 7.5 |
| 300 | 13.8 | 20.2 | 10.5 |
| 600 | 19.4 | 28.5 | 14.8 |

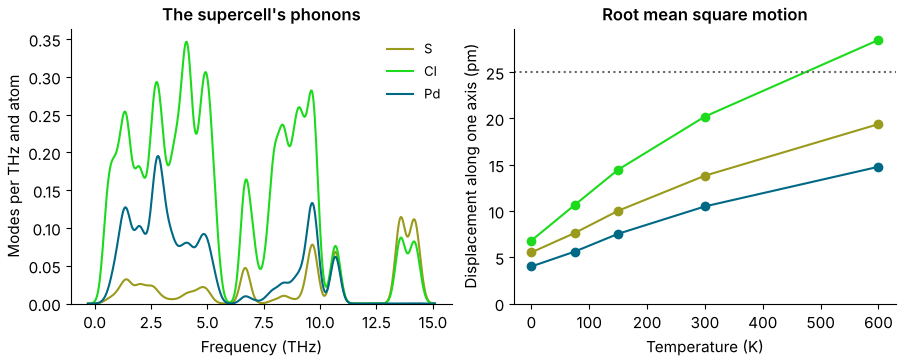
The phonons from which the supercell of 90 atoms is displaced, divided among the elements by their shares of each mode's kinetic energy (left), and each element's harmonic motion (right). Temperatures at which any element passes the dotted line aren't used.

Harmonic motion is taken as a guide only up to 25 pm, and the supercells are displaced as at 0, 150 and 300 K.

### The main supercell, of 90 atoms

At rest its 840 electrons fill 420 bands. VASP's settings, its cycles and its levels round the gap were:

```
ENCUT = 500
EDIFF = 2.7e-05
NBANDS = 501
ISMEAR = 0
SIGMA = 0.02
METAGGA = R2SCAN
LUSE_VDW = True
BPARAM = 11.95
CPARAM = 0.0093
ISYM = -1
```

```
       N       E                     dE             d eps       ncg     rms          rms(c)
DAV:   1    -0.894260812679E+03   -0.89426E+03   -0.17863E+01  3540   0.986E+00    0.676E+00
DAV:   2    -0.894240372069E+03    0.20441E-01   -0.91372E-01  5100   0.399E+00    0.460E+00
DAV:   3    -0.894254160747E+03   -0.13789E-01   -0.21544E-01  5025   0.250E+00    0.169E+00
DAV:   4    -0.894255289851E+03   -0.11291E-02   -0.42009E-02  4770   0.131E+00    0.404E-01
DAV:   5    -0.894255442501E+03   -0.15265E-03   -0.87018E-03  4845   0.314E-01    0.262E-01
DAV:   6    -0.894255445934E+03   -0.34325E-05   -0.13984E-03  4740   0.967E-02    0.144E-01
DAV:   7    -0.894255457364E+03   -0.11430E-04   -0.26453E-04  4320   0.583E-02    0.517E-02
DAV:   8    -0.894255468570E+03   -0.11206E-04   -0.35018E-05  2100   0.395E-02    0.189E-02
DAV:   9    -0.894255469808E+03   -0.12375E-05   -0.23334E-05  1935   0.176E-02    0.821E-03
DAV:  10    -0.894255469633E+03    0.17502E-06   -0.13079E-05  1935   0.191E-02    0.576E-03
DAV:  11    -0.894255470410E+03   -0.77777E-06   -0.55355E-06  1875   0.997E-03    0.479E-03
DAV:  12    -0.894255470544E+03   -0.13334E-06   -0.34361E-06  1800   0.827E-03
   1 F= -.89425547E+03 E0= -.89425547E+03  d E =-.218681E-35
```

```
 k-point     2 :       0.0000   -0.5000   -0.5000
  band No.  band energies     occupation
    415       1.5748      2.00000
    416       1.7751      2.00000
    417       1.7751      2.00000
    418       1.8005      2.00000
    419       1.8005      2.00000
    420       1.8536      2.00000
    421       3.2346      0.00000
    422       3.2346      0.00000
    423       3.2616      0.00000
    424       3.2833      0.00000
    425       3.2833      0.00000
    426       3.4378      0.00000
 k-point     3 :      -0.2500    0.4167   -0.1666
  band No.  band energies     occupation
    415       1.6089      2.00000
    416       1.7554      2.00000
    417       1.7827      2.00000
    418       1.7973      2.00000
    419       1.8239      2.00000
    420       1.8450      2.00000
    421       3.1939      0.00000
    422       3.2563      0.00000
    423       3.2769      0.00000
    424       3.2975      0.00000
    425       3.3031      0.00000
    426       3.3685      0.00000
```
The first 10 conduction levels, from the gap outwards: 3.1939 3.2563 3.2769 3.2975 3.3031 3.3685 3.4270 3.4336 3.4430 3.4733

In the supercell's zone the valence edge lies at (0, −0.5, −0.5), and the conduction edge at (−0.25, 0.417, −0.167). The gap at rest is 3.1939 − 1.8536 = 1.3403 eV, the energy is −894.2555 eV, and the root mean square force 0.005 eV/Å.

Vibrations mix levels that are closer than a phonon's energy, which here reaches 59 meV. So each edge is followed as the mean of a group of levels, cut off at the widest spacing that starts within 59 meV of the edge and ends beyond 35 meV. That is one level for the valence edge, at 1.8536 eV, and one level for the conduction edge, at 3.1939 eV. Their separation at rest is 1.3403 eV, and its change is taken as the gap's shift.

#### Main supercell at 0 K

Pattern 1, forward: 12 cycles, energy −892.5743 eV, root mean square force 0.437 eV/Å.

```
 k-point     2 :       0.0000   -0.5000   -0.5000
  band No.  band energies     occupation
    415       1.6002      2.00000
    416       1.7442      2.00000
    417       1.7710      2.00000
    418       1.7811      2.00000
    419       1.8098      2.00000
    420       1.8596      2.00000
    421       3.1724      0.00000
    422       3.1876      0.00000
    423       3.2344      0.00000
    424       3.2792      0.00000
    425       3.3018      0.00000
    426       3.3685      0.00000
 k-point     3 :      -0.2500    0.4167   -0.1666
  band No.  band energies     occupation
    415       1.6211      2.00000
    416       1.7373      2.00000
    417       1.7712      2.00000
    418       1.7849      2.00000
    419       1.8169      2.00000
    420       1.8538      2.00000
    421       3.1623      0.00000
    422       3.2010      0.00000
    423       3.2448      0.00000
    424       3.2801      0.00000
    425       3.2921      0.00000
    426       3.3381      0.00000
```
The first 10 conduction levels, from the gap outwards: 3.1623 3.2010 3.2448 3.2801 3.2921 3.3381 3.3953 3.4172 3.4415 3.4763

Pattern 1, reversed: 12 cycles, energy −892.6641 eV, root mean square force 0.381 eV/Å.

```
 k-point     2 :       0.0000   -0.5000   -0.5000
  band No.  band energies     occupation
    415       1.6174      2.00000
    416       1.7647      2.00000
    417       1.7821      2.00000
    418       1.8017      2.00000
    419       1.8172      2.00000
    420       1.8592      2.00000
    421       2.9761      0.00000
    422       3.2089      0.00000
    423       3.2383      0.00000
    424       3.2672      0.00000
    425       3.2951      0.00000
    426       3.3448      0.00000
 k-point     3 :      -0.2500    0.4167   -0.1666
  band No.  band energies     occupation
    415       1.6341      2.00000
    416       1.7471      2.00000
    417       1.7858      2.00000
    418       1.8081      2.00000
    419       1.8286      2.00000
    420       1.8559      2.00000
    421       2.9819      0.00000
    422       3.1973      0.00000
    423       3.2521      0.00000
    424       3.2642      0.00000
    425       3.2930      0.00000
    426       3.3349      0.00000
```
The first 10 conduction levels, from the gap outwards: 2.9819 3.1973 3.2521 3.2642 3.2930 3.3349 3.3629 3.3824 3.4302 3.4834

Pattern 2, forward: 12 cycles, energy −892.6381 eV, root mean square force 0.401 eV/Å.

```
 k-point     2 :       0.0000   -0.5000   -0.5000
  band No.  band energies     occupation
    415       1.6398      2.00000
    416       1.7089      2.00000
    417       1.7888      2.00000
    418       1.8178      2.00000
    419       1.8402      2.00000
    420       1.9259      2.00000
    421       3.1466      0.00000
    422       3.1633      0.00000
    423       3.2139      0.00000
    424       3.2671      0.00000
    425       3.3244      0.00000
    426       3.3799      0.00000
 k-point     3 :      -0.2500    0.4167   -0.1666
  band No.  band energies     occupation
    415       1.6450      2.00000
    416       1.7128      2.00000
    417       1.7771      2.00000
    418       1.8166      2.00000
    419       1.8554      2.00000
    420       1.9217      2.00000
    421       3.1343      0.00000
    422       3.1675      0.00000
    423       3.2290      0.00000
    424       3.2745      0.00000
    425       3.3203      0.00000
    426       3.3455      0.00000
```
The first 10 conduction levels, from the gap outwards: 3.1343 3.1675 3.2290 3.2745 3.3203 3.3455 3.4000 3.4237 3.4515 3.4740

Pattern 2, reversed: 12 cycles, energy −892.5934 eV, root mean square force 0.439 eV/Å.

```
 k-point     2 :       0.0000   -0.5000   -0.5000
  band No.  band energies     occupation
    415       1.5957      2.00000
    416       1.6796      2.00000
    417       1.7540      2.00000
    418       1.7842      2.00000
    419       1.8331      2.00000
    420       1.9773      2.00000
    421       3.1315      0.00000
    422       3.1682      0.00000
    423       3.2179      0.00000
    424       3.2705      0.00000
    425       3.3174      0.00000
    426       3.3199      0.00000
 k-point     3 :      -0.2500    0.4167   -0.1666
  band No.  band energies     occupation
    415       1.6124      2.00000
    416       1.6824      2.00000
    417       1.7511      2.00000
    418       1.7872      2.00000
    419       1.8346      2.00000
    420       1.9762      2.00000
    421       3.1288      0.00000
    422       3.1712      0.00000
    423       3.2129      0.00000
    424       3.2682      0.00000
    425       3.3024      0.00000
    426       3.3262      0.00000
```
The first 10 conduction levels, from the gap outwards: 3.1288 3.1712 3.2129 3.2682 3.3024 3.3262 3.3480 3.4041 3.4228 3.4495

Pattern 3, forward: 12 cycles, energy −892.6530 eV, root mean square force 0.394 eV/Å.

```
 k-point     2 :       0.0000   -0.5000   -0.5000
  band No.  band energies     occupation
    415       1.6270      2.00000
    416       1.6924      2.00000
    417       1.7237      2.00000
    418       1.7809      2.00000
    419       1.8894      2.00000
    420       1.9403      2.00000
    421       2.9467      0.00000
    422       3.0744      0.00000
    423       3.2005      0.00000
    424       3.2522      0.00000
    425       3.2822      0.00000
    426       3.3340      0.00000
 k-point     3 :      -0.2500    0.4167   -0.1666
  band No.  band energies     occupation
    415       1.6283      2.00000
    416       1.6967      2.00000
    417       1.7199      2.00000
    418       1.7812      2.00000
    419       1.9000      2.00000
    420       1.9320      2.00000
    421       2.9467      0.00000
    422       3.0746      0.00000
    423       3.2080      0.00000
    424       3.2665      0.00000
    425       3.2802      0.00000
    426       3.3029      0.00000
```
The first 10 conduction levels, from the gap outwards: 2.9467 3.0746 3.2080 3.2665 3.2802 3.3029 3.3432 3.3839 3.4032 3.4294

Pattern 3, reversed: 12 cycles, energy −892.5962 eV, root mean square force 0.429 eV/Å.

```
 k-point     2 :       0.0000   -0.5000   -0.5000
  band No.  band energies     occupation
    415       1.6247      2.00000
    416       1.6893      2.00000
    417       1.7338      2.00000
    418       1.8158      2.00000
    419       1.8865      2.00000
    420       1.9376      2.00000
    421       3.1714      0.00000
    422       3.2150      0.00000
    423       3.2704      0.00000
    424       3.3461      0.00000
    425       3.3586      0.00000
    426       3.3912      0.00000
 k-point     3 :      -0.2500    0.4167   -0.1666
  band No.  band energies     occupation
    415       1.6291      2.00000
    416       1.6908      2.00000
    417       1.7318      2.00000
    418       1.8140      2.00000
    419       1.8978      2.00000
    420       1.9302      2.00000
    421       3.1692      0.00000
    422       3.2172      0.00000
    423       3.2717      0.00000
    424       3.3202      0.00000
    425       3.3507      0.00000
    426       3.3850      0.00000
```
The first 10 conduction levels, from the gap outwards: 3.1692 3.2172 3.2717 3.3202 3.3507 3.3850 3.4151 3.4288 3.4899 3.5157

| Pattern | Separation, forward (eV) | Reversed (eV) | Their mean (eV) | Less that at rest (meV) | Valence edge's shift (meV) | Conduction edge's shift (meV) |
| --- | --- | --- | --- | --- | --- | --- |
| 1 | 1.3027 | 1.1227 | 1.2127 | −127.6 | +5.8 | −121.8 |
| 2 | 1.2084 | 1.1515 | 1.1800 | −160.4 | +98.0 | −62.4 |
| 3 | 1.0064 | 1.2316 | 1.1190 | −221.3 | +85.4 | −136.0 |

The mean shift of the gap is −169.8 meV, with a standard error of 27.5 meV over the 3 patterns.

#### Main supercell at 150 K

Pattern 1, forward: 12 cycles, energy −891.5428 eV, root mean square force 0.457 eV/Å.

```
 k-point     2 :       0.0000   -0.5000   -0.5000
  band No.  band energies     occupation
    415       1.6006      2.00000
    416       1.6949      2.00000
    417       1.7220      2.00000
    418       1.7507      2.00000
    419       1.8022      2.00000
    420       1.8771      2.00000
    421       3.1414      0.00000
    422       3.1476      0.00000
    423       3.1819      0.00000
    424       3.2477      0.00000
    425       3.2826      0.00000
    426       3.3272      0.00000
 k-point     3 :      -0.2500    0.4167   -0.1666
  band No.  band energies     occupation
    415       1.6169      2.00000
    416       1.6944      2.00000
    417       1.7152      2.00000
    418       1.7568      2.00000
    419       1.8070      2.00000
    420       1.8735      2.00000
    421       3.1309      0.00000
    422       3.1614      0.00000
    423       3.1946      0.00000
    424       3.2447      0.00000
    425       3.2621      0.00000
    426       3.2955      0.00000
```
The first 10 conduction levels, from the gap outwards: 3.1309 3.1614 3.1946 3.2447 3.2621 3.2955 3.3567 3.3819 3.4110 3.4454

Pattern 1, reversed: 12 cycles, energy −891.6314 eV, root mean square force 0.426 eV/Å.

```
 k-point     2 :       0.0000   -0.5000   -0.5000
  band No.  band energies     occupation
    415       1.6098      2.00000
    416       1.7460      2.00000
    417       1.7680      2.00000
    418       1.7870      2.00000
    419       1.8167      2.00000
    420       1.8638      2.00000
    421       2.9236      0.00000
    422       3.1551      0.00000
    423       3.2057      0.00000
    424       3.2620      0.00000
    425       3.2660      0.00000
    426       3.3075      0.00000
 k-point     3 :      -0.2500    0.4167   -0.1666
  band No.  band energies     occupation
    415       1.6243      2.00000
    416       1.7300      2.00000
    417       1.7686      2.00000
    418       1.7851      2.00000
    419       1.8400      2.00000
    420       1.8587      2.00000
    421       2.9319      0.00000
    422       3.1537      0.00000
    423       3.1967      0.00000
    424       3.2513      0.00000
    425       3.2646      0.00000
    426       3.3052      0.00000
```
The first 10 conduction levels, from the gap outwards: 2.9319 3.1537 3.1967 3.2513 3.2646 3.3052 3.3213 3.3618 3.4135 3.4570

Pattern 2, forward: 12 cycles, energy −891.4082 eV, root mean square force 0.452 eV/Å.

```
 k-point     2 :       0.0000   -0.5000   -0.5000
  band No.  band energies     occupation
    415       1.6405      2.00000
    416       1.6848      2.00000
    417       1.7310      2.00000
    418       1.8063      2.00000
    419       1.8308      2.00000
    420       1.9467      2.00000
    421       3.1062      0.00000
    422       3.1339      0.00000
    423       3.1714      0.00000
    424       3.2572      0.00000
    425       3.2986      0.00000
    426       3.3266      0.00000
 k-point     3 :      -0.2500    0.4167   -0.1666
  band No.  band energies     occupation
    415       1.6406      2.00000
    416       1.6922      2.00000
    417       1.7235      2.00000
    418       1.8058      2.00000
    419       1.8383      2.00000
    420       1.9438      2.00000
    421       3.0968      0.00000
    422       3.1352      0.00000
    423       3.1849      0.00000
    424       3.2616      0.00000
    425       3.2853      0.00000
    426       3.3054      0.00000
```
The first 10 conduction levels, from the gap outwards: 3.0968 3.1352 3.1849 3.2616 3.2853 3.3054 3.3615 3.3892 3.4181 3.4383

Pattern 2, reversed: 12 cycles, energy −891.6344 eV, root mean square force 0.471 eV/Å.

```
 k-point     2 :       0.0000   -0.5000   -0.5000
  band No.  band energies     occupation
    415       1.6078      2.00000
    416       1.6426      2.00000
    417       1.7753      2.00000
    418       1.7778      2.00000
    419       1.8466      2.00000
    420       2.1308      2.00000
    421       3.1009      0.00000
    422       3.1243      0.00000
    423       3.1536      0.00000
    424       3.2327      0.00000
    425       3.2465      0.00000
    426       3.2632      0.00000
 k-point     3 :      -0.2500    0.4167   -0.1666
  band No.  band energies     occupation
    415       1.6042      2.00000
    416       1.6507      2.00000
    417       1.7632      2.00000
    418       1.7940      2.00000
    419       1.8431      2.00000
    420       2.1312      2.00000
    421       3.0994      0.00000
    422       3.1217      0.00000
    423       3.1589      0.00000
    424       3.2183      0.00000
    425       3.2360      0.00000
    426       3.2707      0.00000
```
The first 10 conduction levels, from the gap outwards: 3.0994 3.1217 3.1589 3.2183 3.2360 3.2707 3.3180 3.3606 3.3834 3.4213

Pattern 3, forward: 12 cycles, energy −891.7133 eV, root mean square force 0.439 eV/Å.

```
 k-point     2 :       0.0000   -0.5000   -0.5000
  band No.  band energies     occupation
    415       1.6188      2.00000
    416       1.6683      2.00000
    417       1.6877      2.00000
    418       1.7429      2.00000
    419       1.9100      2.00000
    420       1.9906      2.00000
    421       2.9424      0.00000
    422       3.0132      0.00000
    423       3.1612      0.00000
    424       3.2050      0.00000
    425       3.2386      0.00000
    426       3.2843      0.00000
 k-point     3 :      -0.2500    0.4167   -0.1666
  band No.  band energies     occupation
    415       1.6245      2.00000
    416       1.6633      2.00000
    417       1.6907      2.00000
    418       1.7427      2.00000
    419       1.9180      2.00000
    420       1.9844      2.00000
    421       2.9396      0.00000
    422       3.0153      0.00000
    423       3.1659      0.00000
    424       3.2045      0.00000
    425       3.2353      0.00000
    426       3.2673      0.00000
```
The first 10 conduction levels, from the gap outwards: 2.9396 3.0153 3.1659 3.2045 3.2353 3.2673 3.3167 3.3418 3.3680 3.3906

Pattern 3, reversed: 12 cycles, energy −891.6020 eV, root mean square force 0.458 eV/Å.

```
 k-point     2 :       0.0000   -0.5000   -0.5000
  band No.  band energies     occupation
    415       1.6224      2.00000
    416       1.6594      2.00000
    417       1.7068      2.00000
    418       1.8260      2.00000
    419       1.9033      2.00000
    420       1.9607      2.00000
    421       3.1316      0.00000
    422       3.1666      0.00000
    423       3.2398      0.00000
    424       3.2766      0.00000
    425       3.3083      0.00000
    426       3.3530      0.00000
 k-point     3 :      -0.2500    0.4167   -0.1666
  band No.  band energies     occupation
    415       1.6237      2.00000
    416       1.6632      2.00000
    417       1.7066      2.00000
    418       1.8236      2.00000
    419       1.9129      2.00000
    420       1.9551      2.00000
    421       3.1275      0.00000
    422       3.1640      0.00000
    423       3.2345      0.00000
    424       3.2560      0.00000
    425       3.3100      0.00000
    426       3.3375      0.00000
```
The first 10 conduction levels, from the gap outwards: 3.1275 3.1640 3.2345 3.2560 3.3100 3.3375 3.3647 3.4000 3.4676 3.4752

| Pattern | Separation, forward (eV) | Reversed (eV) | Their mean (eV) | Less that at rest (meV) | Valence edge's shift (meV) | Conduction edge's shift (meV) |
| --- | --- | --- | --- | --- | --- | --- |
| 1 | 1.2538 | 1.0681 | 1.1610 | −179.4 | +16.9 | −162.5 |
| 2 | 1.1501 | 0.9686 | 1.0594 | −281.0 | +185.1 | −95.8 |
| 3 | 0.9490 | 1.1668 | 1.0579 | −282.4 | +122.0 | −160.4 |

The mean shift of the gap is −247.6 meV, with a standard error of 34.1 meV over the 3 patterns.

#### Main supercell at 300 K

Pattern 1, forward: 12 cycles, energy −889.3592 eV, root mean square force 0.568 eV/Å.

```
 k-point     2 :       0.0000   -0.5000   -0.5000
  band No.  band energies     occupation
    415       1.6125      2.00000
    416       1.6638      2.00000
    417       1.6886      2.00000
    418       1.7135      2.00000
    419       1.7980      2.00000
    420       1.8908      2.00000
    421       3.0660      0.00000
    422       3.0984      0.00000
    423       3.1224      0.00000
    424       3.2018      0.00000
    425       3.2297      0.00000
    426       3.2458      0.00000
 k-point     3 :      -0.2500    0.4167   -0.1666
  band No.  band energies     occupation
    415       1.6204      2.00000
    416       1.6658      2.00000
    417       1.6831      2.00000
    418       1.7196      2.00000
    419       1.8027      2.00000
    420       1.8882      2.00000
    421       3.0656      0.00000
    422       3.1029      0.00000
    423       3.1289      0.00000
    424       3.1858      0.00000
    425       3.2011      0.00000
    426       3.2363      0.00000
```
The first 10 conduction levels, from the gap outwards: 3.0656 3.1029 3.1289 3.1858 3.2011 3.2363 3.2960 3.3197 3.3627 3.3818

Pattern 1, reversed: 12 cycles, energy −889.5265 eV, root mean square force 0.538 eV/Å.

```
 k-point     2 :       0.0000   -0.5000   -0.5000
  band No.  band energies     occupation
    415       1.6098      2.00000
    416       1.7274      2.00000
    417       1.7696      2.00000
    418       1.7711      2.00000
    419       1.8173      2.00000
    420       1.8687      2.00000
    421       2.8328      0.00000
    422       3.0598      0.00000
    423       3.1321      0.00000
    424       3.1866      0.00000
    425       3.2404      0.00000
    426       3.2599      0.00000
 k-point     3 :      -0.2500    0.4167   -0.1666
  band No.  band energies     occupation
    415       1.6258      2.00000
    416       1.7183      2.00000
    417       1.7497      2.00000
    418       1.7802      2.00000
    419       1.8381      2.00000
    420       1.8693      2.00000
    421       2.8416      0.00000
    422       3.0603      0.00000
    423       3.1192      0.00000
    424       3.1830      0.00000
    425       3.2197      0.00000
    426       3.2445      0.00000
```
The first 10 conduction levels, from the gap outwards: 2.8416 3.0603 3.1192 3.1830 3.2197 3.2445 3.2824 3.3022 3.3782 3.3893

Pattern 2, forward: 12 cycles, energy −888.8215 eV, root mean square force 0.604 eV/Å.

```
 k-point     2 :       0.0000   -0.5000   -0.5000
  band No.  band energies     occupation
    415       1.6352      2.00000
    416       1.6871      2.00000
    417       1.7340      2.00000
    418       1.8019      2.00000
    419       1.8402      2.00000
    420       1.9611      2.00000
    421       3.0307      0.00000
    422       3.0837      0.00000
    423       3.1101      0.00000
    424       3.2206      0.00000
    425       3.2409      0.00000
    426       3.2499      0.00000
 k-point     3 :      -0.2500    0.4167   -0.1666
  band No.  band energies     occupation
    415       1.6427      2.00000
    416       1.6861      2.00000
    417       1.7313      2.00000
    418       1.8053      2.00000
    419       1.8415      2.00000
    420       1.9592      2.00000
    421       3.0232      0.00000
    422       3.0797      0.00000
    423       3.1240      0.00000
    424       3.2021      0.00000
    425       3.2280      0.00000
    426       3.2485      0.00000
```
The first 10 conduction levels, from the gap outwards: 3.0232 3.0797 3.1240 3.2021 3.2280 3.2485 3.2764 3.3311 3.3576 3.4058

Pattern 2, reversed: 12 cycles, energy −889.6382 eV, root mean square force 0.576 eV/Å.

```
 k-point     2 :       0.0000   -0.5000   -0.5000
  band No.  band energies     occupation
    415       1.5869      2.00000
    416       1.6533      2.00000
    417       1.7669      2.00000
    418       1.7833      2.00000
    419       1.8398      2.00000
    420       2.2805      2.00000
    421       2.9841      0.00000
    422       3.0333      0.00000
    423       3.0580      0.00000
    424       3.1140      0.00000
    425       3.1220      0.00000
    426       3.2092      0.00000
 k-point     3 :      -0.2500    0.4167   -0.1666
  band No.  band energies     occupation
    415       1.5843      2.00000
    416       1.6541      2.00000
    417       1.7594      2.00000
    418       1.7974      2.00000
    419       1.8334      2.00000
    420       2.2815      2.00000
    421       2.9837      0.00000
    422       3.0327      0.00000
    423       3.0702      0.00000
    424       3.1000      0.00000
    425       3.1155      0.00000
    426       3.2089      0.00000
```
The first 10 conduction levels, from the gap outwards: 2.9837 3.0327 3.0702 3.1000 3.1155 3.2089 3.2712 3.2966 3.3348 3.3569

Pattern 3, forward: 12 cycles, energy −889.7891 eV, root mean square force 0.549 eV/Å.

```
 k-point     2 :       0.0000   -0.5000   -0.5000
  band No.  band energies     occupation
    415       1.6183      2.00000
    416       1.6523      2.00000
    417       1.6686      2.00000
    418       1.7013      2.00000
    419       1.9427      2.00000
    420       2.0584      2.00000
    421       2.8690      0.00000
    422       2.9339      0.00000
    423       3.0913      0.00000
    424       3.1343      0.00000
    425       3.1784      0.00000
    426       3.2146      0.00000
 k-point     3 :      -0.2500    0.4167   -0.1666
  band No.  band energies     occupation
    415       1.6224      2.00000
    416       1.6474      2.00000
    417       1.6664      2.00000
    418       1.7025      2.00000
    419       1.9493      2.00000
    420       2.0543      2.00000
    421       2.8653      0.00000
    422       2.9376      0.00000
    423       3.0907      0.00000
    424       3.1256      0.00000
    425       3.1703      0.00000
    426       3.2165      0.00000
```
The first 10 conduction levels, from the gap outwards: 2.8653 2.9376 3.0907 3.1256 3.1703 3.2165 3.2544 3.2671 3.3193 3.3249

Pattern 3, reversed: 12 cycles, energy −889.4137 eV, root mean square force 0.580 eV/Å.

```
 k-point     2 :       0.0000   -0.5000   -0.5000
  band No.  band energies     occupation
    415       1.6334      2.00000
    416       1.6411      2.00000
    417       1.6876      2.00000
    418       1.8356      2.00000
    419       1.9196      2.00000
    420       2.0011      2.00000
    421       3.0630      0.00000
    422       3.0811      0.00000
    423       3.1516      0.00000
    424       3.1788      0.00000
    425       3.2124      0.00000
    426       3.2848      0.00000
 k-point     3 :      -0.2500    0.4167   -0.1666
  band No.  band energies     occupation
    415       1.6260      2.00000
    416       1.6462      2.00000
    417       1.6910      2.00000
    418       1.8327      2.00000
    419       1.9259      2.00000
    420       1.9982      2.00000
    421       3.0549      0.00000
    422       3.0721      0.00000
    423       3.1269      0.00000
    424       3.1942      0.00000
    425       3.2195      0.00000
    426       3.2730      0.00000
```
The first 10 conduction levels, from the gap outwards: 3.0549 3.0721 3.1269 3.1942 3.2195 3.2730 3.2998 3.3548 3.4026 3.4396

| Pattern | Separation, forward (eV) | Reversed (eV) | Their mean (eV) | Less that at rest (meV) | Valence edge's shift (meV) | Conduction edge's shift (meV) |
| --- | --- | --- | --- | --- | --- | --- |
| 1 | 1.1748 | 0.9729 | 1.0738 | −266.5 | +26.2 | −240.3 |
| 2 | 1.0621 | 0.7032 | 0.8826 | −457.7 | +267.2 | −190.5 |
| 3 | 0.8069 | 1.0538 | 0.9304 | −410.0 | +176.2 | −233.8 |

The mean shift of the gap is −378.0 meV, with a standard error of 57.5 meV over the 3 patterns.

### The small supercell, of 36 atoms

At rest its 336 electrons fill 168 bands. VASP's settings, its cycles and its levels round the gap were:

```
ENCUT = 500
EDIFF = 1.08e-05
NBANDS = 201
ISMEAR = 0
SIGMA = 0.02
METAGGA = R2SCAN
LUSE_VDW = True
BPARAM = 11.95
CPARAM = 0.0093
ISYM = -1
```

```
       N       E                     dE             d eps       ncg     rms          rms(c)
DAV:   1    -0.357698703189E+03   -0.35770E+03   -0.73319E+00  1408   0.103E+01    0.430E+00
DAV:   2    -0.357680943918E+03    0.17759E-01   -0.40471E-01  2056   0.457E+00    0.292E+00
DAV:   3    -0.357685145374E+03   -0.42015E-02   -0.90643E-02  1912   0.243E+00    0.127E+00
DAV:   4    -0.357687447158E+03   -0.23018E-02   -0.18850E-02  2008   0.942E-01    0.305E-01
DAV:   5    -0.357687506755E+03   -0.59597E-04   -0.28481E-03  1852   0.242E-01    0.161E-01
DAV:   6    -0.357687522920E+03   -0.16165E-04   -0.62624E-04  1864   0.129E-01    0.753E-02
DAV:   7    -0.357687517513E+03    0.54071E-05   -0.83953E-05  1568   0.648E-02    0.283E-02
DAV:   8    -0.357687520066E+03   -0.25530E-05   -0.18560E-05   824   0.385E-02    0.127E-02
DAV:   9    -0.357687520573E+03   -0.50768E-06   -0.98771E-06   760   0.192E-02    0.453E-03
DAV:  10    -0.357687520170E+03    0.40307E-06   -0.56608E-06   768   0.199E-02    0.249E-03
DAV:  11    -0.357687520562E+03   -0.39202E-06   -0.27007E-06   736   0.102E-02    0.196E-03
DAV:  12    -0.357687520806E+03   -0.24401E-06   -0.15960E-06   720   0.936E-03
   1 F= -.35768752E+03 E0= -.35768752E+03  d E =-.166603E-69
```

```
 k-point     2 :      -0.5000    0.0000   -0.5000
  band No.  band energies     occupation
    163       1.3390      2.00000
    164       1.3758      2.00000
    165       1.5229      2.00000
    166       1.5592      2.00000
    167       1.8071      2.00000
    168       1.8530      2.00000
    169       3.2600      0.00000
    170       3.3247      0.00000
    171       3.3928      0.00000
    172       3.4431      0.00000
    173       3.4786      0.00000
    174       3.7785      0.00000
 k-point     3 :      -0.0833    0.0833   -0.3334
  band No.  band energies     occupation
    163       1.3393      2.00000
    164       1.3823      2.00000
    165       1.4911      2.00000
    166       1.5843      2.00000
    167       1.7585      2.00000
    168       1.7967      2.00000
    169       3.1921      0.00000
    170       3.2522      0.00000
    171       3.4323      0.00000
    172       3.4544      0.00000
    173       3.5701      0.00000
    174       3.6254      0.00000
```

In the supercell's zone the valence edge lies at (−0.5, 0, −0.5), and the conduction edge at (−0.083, 0.083, −0.333). The gap at rest is 3.1921 − 1.8530 = 1.3391 eV, the energy is −357.6875 eV, and the root mean square force 0.009 eV/Å.

Vibrations mix levels that are closer than a phonon's energy, which here reaches 59 meV. So each edge is followed as the mean of a group of levels, cut off at the widest spacing that starts within 59 meV of the edge and ends beyond 35 meV. That is the mean of 2 levels within 0.046 eV for the valence edge, at 1.8300 eV, and one level for the conduction edge, at 3.1921 eV. Their separation at rest is 1.3620 eV, and its change is taken as the gap's shift.

#### Small supercell at 300 K

Pattern 1, forward: 12 cycles, energy −356.0102 eV, root mean square force 0.456 eV/Å.

```
 k-point     2 :      -0.5000    0.0000   -0.5000
  band No.  band energies     occupation
    163       1.4174      2.00000
    164       1.4800      2.00000
    165       1.5046      2.00000
    166       1.6942      2.00000
    167       1.8888      2.00000
    168       2.2860      2.00000
    169       3.0570      0.00000
    170       3.1772      0.00000
    171       3.2274      0.00000
    172       3.3084      0.00000
    173       3.4678      0.00000
    174       3.5048      0.00000
 k-point     3 :      -0.0833    0.0833   -0.3334
  band No.  band energies     occupation
    163       1.3988      2.00000
    164       1.4533      2.00000
    165       1.5585      2.00000
    166       1.7126      2.00000
    167       1.8305      2.00000
    168       2.2680      2.00000
    169       3.0567      0.00000
    170       3.1682      0.00000
    171       3.2066      0.00000
    172       3.2801      0.00000
    173       3.4046      0.00000
    174       3.4968      0.00000
```

Pattern 1, reversed: 12 cycles, energy −355.7841 eV, root mean square force 0.581 eV/Å.

```
 k-point     2 :      -0.5000    0.0000   -0.5000
  band No.  band energies     occupation
    163       1.3504      2.00000
    164       1.4223      2.00000
    165       1.4534      2.00000
    166       1.5677      2.00000
    167       1.6421      2.00000
    168       1.7754      2.00000
    169       3.1071      0.00000
    170       3.1423      0.00000
    171       3.2424      0.00000
    172       3.2693      0.00000
    173       3.4956      0.00000
    174       3.5619      0.00000
 k-point     3 :      -0.0833    0.0833   -0.3334
  band No.  band energies     occupation
    163       1.3195      2.00000
    164       1.3939      2.00000
    165       1.4196      2.00000
    166       1.5219      2.00000
    167       1.6183      2.00000
    168       1.7483      2.00000
    169       3.0373      0.00000
    170       3.1633      0.00000
    171       3.2232      0.00000
    172       3.3253      0.00000
    173       3.4578      0.00000
    174       3.4855      0.00000
```

Pattern 2, forward: 12 cycles, energy −355.8693 eV, root mean square force 0.556 eV/Å.

```
 k-point     2 :      -0.5000    0.0000   -0.5000
  band No.  band energies     occupation
    163       1.3765      2.00000
    164       1.3963      2.00000
    165       1.4721      2.00000
    166       1.5455      2.00000
    167       1.8492      2.00000
    168       1.8984      2.00000
    169       3.0120      0.00000
    170       3.1369      0.00000
    171       3.1621      0.00000
    172       3.2781      0.00000
    173       3.4183      0.00000
    174       3.5295      0.00000
 k-point     3 :      -0.0833    0.0833   -0.3334
  band No.  band energies     occupation
    163       1.3739      2.00000
    164       1.3998      2.00000
    165       1.4627      2.00000
    166       1.5827      2.00000
    167       1.7852      2.00000
    168       1.8499      2.00000
    169       2.9749      0.00000
    170       3.0897      0.00000
    171       3.2397      0.00000
    172       3.2880      0.00000
    173       3.3531      0.00000
    174       3.4414      0.00000
```

Pattern 2, reversed: 12 cycles, energy −355.9170 eV, root mean square force 0.580 eV/Å.

```
 k-point     2 :      -0.5000    0.0000   -0.5000
  band No.  band energies     occupation
    163       1.3900      2.00000
    164       1.4258      2.00000
    165       1.5162      2.00000
    166       1.6133      2.00000
    167       1.7063      2.00000
    168       1.7673      2.00000
    169       3.1036      0.00000
    170       3.2054      0.00000
    171       3.3079      0.00000
    172       3.3710      0.00000
    173       3.4528      0.00000
    174       3.6271      0.00000
 k-point     3 :      -0.0833    0.0833   -0.3334
  band No.  band energies     occupation
    163       1.3881      2.00000
    164       1.4287      2.00000
    165       1.4825      2.00000
    166       1.5960      2.00000
    167       1.6869      2.00000
    168       1.7327      2.00000
    169       3.0890      0.00000
    170       3.2266      0.00000
    171       3.2675      0.00000
    172       3.3590      0.00000
    173       3.4583      0.00000
    174       3.5496      0.00000
```

| Pattern | Separation, forward (eV) | Reversed (eV) | Their mean (eV) | Less that at rest (meV) | Valence edge's shift (meV) | Conduction edge's shift (meV) |
| --- | --- | --- | --- | --- | --- | --- |
| 1 | 0.9693 | 1.3286 | 1.1489 | −213.1 | +68.0 | −145.1 |
| 2 | 1.1011 | 1.3522 | 1.2266 | −135.4 | −24.7 | −160.1 |

The mean shift of the gap is −174.3 meV, with a standard error of 38.9 meV over the 2 patterns.

### Wider groups of levels

Displacements also make the edge's levels repel those a little further out. That narrows the gap in the real crystal too, but a supercell holds only a few of those levels, and one that happens to lie close can push far too hard. In a flat band the outermost level is also just that of the site which the displacements favour most. The mean of a wider group, cut off at the widest spacing between 0.15 and 0.35 eV from the edge, has none of these effects among its own levels, real or not, though it keeps those with deeper ones, and may take in other bands that move differently. Its difference from the edge's own shift is counted as an error. In the main supercell the wide groups have 5 and 10 of the valence and conduction levels, whose means lie 1.5464 eV apart at rest. In the small supercell the wide groups have 2 and 2 of the valence and conduction levels, whose means lie 1.3921 eV apart at rest.

| Supercell | T (K) | Pattern | Separation, forward (eV) | Reversed (eV) | Their mean less that at rest (meV) |
| --- | --- | --- | --- | --- | --- |
| Main | 0 | 1 | 1.5317 | 1.4933 | −33.9 |
| Main | 0 | 2 | 1.5057 | 1.4978 | −44.6 |
| Main | 0 | 3 | 1.4585 | 1.5438 | −45.2 |
| Main | 150 | 1 | 1.5190 | 1.4694 | −52.1 |
| Main | 150 | 2 | 1.4877 | 1.4242 | −90.4 |
| Main | 150 | 3 | 1.4246 | 1.5025 | −82.8 |
| Main | 300 | 1 | 1.4771 | 1.4112 | −102.2 |
| Main | 300 | 2 | 1.4228 | 1.3123 | −178.8 |
| Main | 300 | 3 | 1.3525 | 1.4267 | −156.7 |
| Small | 300 | 1 | 1.0250 | 1.3915 | −183.8 |
| Small | 300 | 2 | 1.1585 | 1.4210 | −102.4 |

### The amplitudes against DFT's forces

The displaced supercells also test the amplitudes. DFT's forces F do the work W = −F·u against the displacements u, which for harmonic motion is twice the energy E above rest. So 2E − W/2 is the quadratic part of DFT's energy, which should equal the potential's harmonic energy, and W/2 − E is the quartic part.

| T (K) | Pattern | Potential's harmonic energy (eV) | E, mean of the pair (eV) | W, mean of the pair (eV) | Quadratic part (eV) | Quartic part (eV) |
| --- | --- | --- | --- | --- | --- | --- |
| 0 | 1 | 1.600 | 1.636 | 3.275 | 1.635 | 0.001 |
| 0 | 2 | 1.600 | 1.640 | 3.293 | 1.633 | 0.007 |
| 0 | 3 | 1.600 | 1.631 | 3.272 | 1.626 | 0.005 |
| 150 | 1 | 2.331 | 2.668 | 5.685 | 2.494 | 0.174 |
| 150 | 2 | 2.331 | 2.734 | 5.928 | 2.504 | 0.230 |
| 150 | 3 | 2.331 | 2.598 | 5.522 | 2.435 | 0.163 |
| 300 | 1 | 3.788 | 4.813 | 10.878 | 4.186 | 0.626 |
| 300 | 2 | 3.788 | 5.026 | 11.630 | 4.236 | 0.789 |
| 300 | 3 | 3.788 | 4.654 | 10.608 | 4.004 | 0.650 |

The mean work over twice the potential's mean harmonic energy is r = 1.025 at 0 K, r = 1.225 at 150 K and r = 1.457 at 300 K. A ratio above 1, from either part, means that DFT's own amplitudes would be smaller. Their squares, and with them the shift, go as 1/√r at 0 K and nearer to 1/r when warm.

### Along molecular dynamics at 300 K

Harmonic displacements can strain bonds that real motion would keep, both because they run in straight lines and because the potential's modes are laid on DFT's positions, which aren't quite its own. As a check, the main supercell was also run by classical Langevin dynamics in PET-MAD at the static lattice, in steps of 3 fs. Every atom was given a mass of 30 u, which leaves classical averages over positions unchanged. This has the potential's full anharmonicity, and no zero-point motion. The shifts are measured from the potential's own structure at rest, which cancels part of its error in the structure. In DFT that structure lies +0.066 eV from the one used above, with a root mean square force of 0.051 eV/Å, and its levels were:

```
 k-point     2 :       0.0000   -0.5000   -0.5000
  band No.  band energies     occupation
    415       1.5843      2.00000
    416       1.8250      2.00000
    417       1.8250      2.00000
    418       1.8470      2.00000
    419       1.8470      2.00000
    420       1.8975      2.00000
    421       3.2255      0.00000
    422       3.2255      0.00000
    423       3.2489      0.00000
    424       3.2702      0.00000
    425       3.2702      0.00000
    426       3.4212      0.00000
 k-point     3 :      -0.2500    0.4167   -0.1666
  band No.  band energies     occupation
    415       1.6184      2.00000
    416       1.8055      2.00000
    417       1.8305      2.00000
    418       1.8426      2.00000
    419       1.8705      2.00000
    420       1.8893      2.00000
    421       3.1827      0.00000
    422       3.2431      0.00000
    423       3.2635      0.00000
    424       3.2895      0.00000
    425       3.2934      0.00000
    426       3.3528      0.00000
```
The first 10 conduction levels, from the gap outwards: 3.1827 3.2431 3.2635 3.2895 3.2934 3.3528 3.4133 3.4167 3.4265 3.4581

Its gap is 1.2852 eV, −55.1 meV from that of DFT's structure. As above, the valence edge is the mean of 1 and the conduction edge of 1 of its levels, and their separation is 3.1827 − 1.8975 = 1.2852 eV.

Snapshot 1, at 3 ps:

```
 k-point     2 :       0.0000   -0.5000   -0.5000
  band No.  band energies     occupation
    415       1.6539      2.00000
    416       1.6987      2.00000
    417       1.7181      2.00000
    418       1.8664      2.00000
    419       1.9692      2.00000
    420       2.0167      2.00000
    421       3.0298      0.00000
    422       3.1087      0.00000
    423       3.1642      0.00000
    424       3.2273      0.00000
    425       3.2641      0.00000
    426       3.3250      0.00000
 k-point     3 :      -0.2500    0.4167   -0.1666
  band No.  band energies     occupation
    415       1.6555      2.00000
    416       1.6911      2.00000
    417       1.7266      2.00000
    418       1.8656      2.00000
    419       1.9787      2.00000
    420       2.0107      2.00000
    421       3.0255      0.00000
    422       3.1041      0.00000
    423       3.1682      0.00000
    424       3.2381      0.00000
    425       3.2599      0.00000
    426       3.3145      0.00000
```
The first 10 conduction levels, from the gap outwards: 3.0255 3.1041 3.1682 3.2381 3.2599 3.3145 3.3665 3.4277 3.4425 3.5067

Snapshot 2, at 4.2 ps:

```
 k-point     2 :       0.0000   -0.5000   -0.5000
  band No.  band energies     occupation
    415       1.6386      2.00000
    416       1.6463      2.00000
    417       1.7468      2.00000
    418       1.8310      2.00000
    419       1.8370      2.00000
    420       2.0479      2.00000
    421       3.0849      0.00000
    422       3.1175      0.00000
    423       3.1451      0.00000
    424       3.1713      0.00000
    425       3.1800      0.00000
    426       3.2385      0.00000
 k-point     3 :      -0.2500    0.4167   -0.1666
  band No.  band energies     occupation
    415       1.6403      2.00000
    416       1.6514      2.00000
    417       1.7446      2.00000
    418       1.8260      2.00000
    419       1.8459      2.00000
    420       2.0470      2.00000
    421       3.0794      0.00000
    422       3.1053      0.00000
    423       3.1453      0.00000
    424       3.1787      0.00000
    425       3.1906      0.00000
    426       3.2321      0.00000
```
The first 10 conduction levels, from the gap outwards: 3.0794 3.1053 3.1453 3.1787 3.1906 3.2321 3.2806 3.2962 3.3334 3.3781

Snapshot 3, at 5.4 ps:

```
 k-point     2 :       0.0000   -0.5000   -0.5000
  band No.  band energies     occupation
    415       1.6767      2.00000
    416       1.6841      2.00000
    417       1.7733      2.00000
    418       1.8998      2.00000
    419       1.9090      2.00000
    420       2.2156      2.00000
    421       3.0498      0.00000
    422       3.1149      0.00000
    423       3.1211      0.00000
    424       3.1487      0.00000
    425       3.2121      0.00000
    426       3.2363      0.00000
 k-point     3 :      -0.2500    0.4167   -0.1666
  band No.  band energies     occupation
    415       1.6748      2.00000
    416       1.6900      2.00000
    417       1.7741      2.00000
    418       1.8988      2.00000
    419       1.9060      2.00000
    420       2.2135      2.00000
    421       3.0353      0.00000
    422       3.1123      0.00000
    423       3.1250      0.00000
    424       3.1575      0.00000
    425       3.1947      0.00000
    426       3.2407      0.00000
```
The first 10 conduction levels, from the gap outwards: 3.0353 3.1123 3.1250 3.1575 3.1947 3.2407 3.2720 3.3309 3.3478 3.3971

Snapshot 4, at 6.6 ps:

```
 k-point     2 :       0.0000   -0.5000   -0.5000
  band No.  band energies     occupation
    415       1.6988      2.00000
    416       1.7910      2.00000
    417       1.8183      2.00000
    418       1.9038      2.00000
    419       1.9121      2.00000
    420       2.0305      2.00000
    421       3.0722      0.00000
    422       3.0779      0.00000
    423       3.1366      0.00000
    424       3.1674      0.00000
    425       3.2308      0.00000
    426       3.2390      0.00000
 k-point     3 :      -0.2500    0.4167   -0.1666
  band No.  band energies     occupation
    415       1.7063      2.00000
    416       1.7913      2.00000
    417       1.8222      2.00000
    418       1.8912      2.00000
    419       1.9242      2.00000
    420       2.0274      2.00000
    421       3.0467      0.00000
    422       3.0895      0.00000
    423       3.1458      0.00000
    424       3.1815      0.00000
    425       3.2142      0.00000
    426       3.2544      0.00000
```
The first 10 conduction levels, from the gap outwards: 3.0467 3.0895 3.1458 3.1815 3.2142 3.2544 3.2937 3.3461 3.3964 3.4462

Snapshot 5, at 7.8 ps:

```
 k-point     2 :       0.0000   -0.5000   -0.5000
  band No.  band energies     occupation
    415       1.6922      2.00000
    416       1.7653      2.00000
    417       1.7813      2.00000
    418       1.8216      2.00000
    419       1.9081      2.00000
    420       2.0109      2.00000
    421       3.0745      0.00000
    422       3.1511      0.00000
    423       3.1718      0.00000
    424       3.2155      0.00000
    425       3.2654      0.00000
    426       3.2795      0.00000
 k-point     3 :      -0.2500    0.4167   -0.1666
  band No.  band energies     occupation
    415       1.6959      2.00000
    416       1.7495      2.00000
    417       1.7835      2.00000
    418       1.8312      2.00000
    419       1.9055      2.00000
    420       2.0107      2.00000
    421       3.0506      0.00000
    422       3.1565      0.00000
    423       3.2000      0.00000
    424       3.2241      0.00000
    425       3.2477      0.00000
    426       3.2919      0.00000
```
The first 10 conduction levels, from the gap outwards: 3.0506 3.1565 3.2000 3.2241 3.2477 3.2919 3.3395 3.3649 3.4424 3.4785

Snapshot 6, at 9 ps:

```
 k-point     2 :       0.0000   -0.5000   -0.5000
  band No.  band energies     occupation
    415       1.6555      2.00000
    416       1.7684      2.00000
    417       1.7961      2.00000
    418       1.8552      2.00000
    419       1.8742      2.00000
    420       1.9823      2.00000
    421       3.0254      0.00000
    422       3.1786      0.00000
    423       3.2100      0.00000
    424       3.2239      0.00000
    425       3.3101      0.00000
    426       3.3267      0.00000
 k-point     3 :      -0.2500    0.4167   -0.1666
  band No.  band energies     occupation
    415       1.6603      2.00000
    416       1.7620      2.00000
    417       1.8009      2.00000
    418       1.8431      2.00000
    419       1.8862      2.00000
    420       1.9800      2.00000
    421       3.0242      0.00000
    422       3.1601      0.00000
    423       3.2038      0.00000
    424       3.2507      0.00000
    425       3.3042      0.00000
    426       3.3358      0.00000
```
The first 10 conduction levels, from the gap outwards: 3.0242 3.1601 3.2038 3.2507 3.3042 3.3358 3.3862 3.4000 3.4671 3.4941

Snapshot 7, at 10.2 ps:

```
 k-point     2 :       0.0000   -0.5000   -0.5000
  band No.  band energies     occupation
    415       1.6368      2.00000
    416       1.7112      2.00000
    417       1.8487      2.00000
    418       1.9239      2.00000
    419       1.9882      2.00000
    420       2.1211      2.00000
    421       3.1550      0.00000
    422       3.1895      0.00000
    423       3.2119      0.00000
    424       3.2368      0.00000
    425       3.2882      0.00000
    426       3.3015      0.00000
 k-point     3 :      -0.2500    0.4167   -0.1666
  band No.  band energies     occupation
    415       1.6296      2.00000
    416       1.7083      2.00000
    417       1.8450      2.00000
    418       1.9231      2.00000
    419       1.9854      2.00000
    420       2.1248      2.00000
    421       3.1477      0.00000
    422       3.1904      0.00000
    423       3.2305      0.00000
    424       3.2359      0.00000
    425       3.2826      0.00000
    426       3.3143      0.00000
```
The first 10 conduction levels, from the gap outwards: 3.1477 3.1904 3.2305 3.2359 3.2826 3.3143 3.3359 3.3682 3.4170 3.4226

Snapshot 8, at 11.4 ps:

```
 k-point     2 :       0.0000   -0.5000   -0.5000
  band No.  band energies     occupation
    415       1.7471      2.00000
    416       1.7784      2.00000
    417       1.8496      2.00000
    418       1.8779      2.00000
    419       1.8915      2.00000
    420       2.0623      2.00000
    421       3.1047      0.00000
    422       3.1343      0.00000
    423       3.1588      0.00000
    424       3.1947      0.00000
    425       3.2516      0.00000
    426       3.2820      0.00000
 k-point     3 :      -0.2500    0.4167   -0.1666
  band No.  band energies     occupation
    415       1.7438      2.00000
    416       1.7736      2.00000
    417       1.8404      2.00000
    418       1.8833      2.00000
    419       1.8945      2.00000
    420       2.0620      2.00000
    421       3.0926      0.00000
    422       3.1461      0.00000
    423       3.1544      0.00000
    424       3.1924      0.00000
    425       3.2300      0.00000
    426       3.3036      0.00000
```
The first 10 conduction levels, from the gap outwards: 3.0926 3.1461 3.1544 3.1924 3.2300 3.3036 3.3326 3.3512 3.4082 3.4438

| Snapshot | Potential's energy above rest (eV) | DFT's (eV) | Valence edge (eV) | Conduction edge (eV) | Shift of their separation (meV) | The same by the wide groups (meV) |
| --- | --- | --- | --- | --- | --- | --- |
| 1 | 3.272 | 3.416 | 2.0167 | 3.0255 | −276.4 | −54.1 |
| 2 | 3.161 | 3.187 | 2.0479 | 3.0794 | −253.7 | −85.5 |
| 3 | 3.334 | 3.515 | 2.2156 | 3.0353 | −465.5 | −160.7 |
| 4 | 3.672 | 3.740 | 2.0305 | 3.0467 | −269.0 | −135.3 |
| 5 | 3.437 | 3.505 | 2.0109 | 3.0506 | −245.5 | −63.5 |
| 6 | 3.121 | 3.242 | 1.9823 | 3.0242 | −243.3 | −38.3 |
| 7 | 3.300 | 3.416 | 2.1211 | 3.1477 | −258.6 | −109.8 |
| 8 | 3.395 | 3.570 | 2.0623 | 3.0926 | −254.9 | −112.1 |

The mean shift is −283.4 meV, with a standard error of 26.3 meV over the 8 snapshots. The wide groups, of 5 and 10 levels, give −94.9 meV, and that difference, the standard error and the difference between the two gaps at rest make an error bar of 198.1 meV in quadrature. DFT's mean energy above rest is 1.03 times the potential's. In the snapshots the root mean square displacements along one axis are 14.4 pm for S, 17.8 pm for Cl and 10.9 pm for Pd, and the farthest that any atom lies from its site is 0.82 Å.

### Polar waves longer than the supercell

A periodic supercell holds no wave longer than itself, and so misses the long-range field of those longitudinal optical phonons, which binds a free electron and a free hole. That part is added by Fröhlich's model, to lowest order, over a sphere of wave vectors with the volume of the supercell's zone. Its radius is q = (6π²/2224)^(1/3) = 0.2986 Å⁻¹. A phonon of energy ħω and strength s moves an edge of mass m into the gap by s (e²k/π) [(n + 1) arctan(q/k) + (n/2) ln|(q − k)/(q + k)|], where k = √(2mω/ħ), n is its Bose occupation and e² = 14.400 eV Å. The second term, for absorption, works against the first, so this part need not grow on warming. Its singularity at q = k is rounded off over a tenth of k.

The phonons and strengths are the poles of the inverse of the direction-averaged permittivity, from this structure's Born charges, modes at Γ and electronic permittivity, ε∞ = 4.602. Those three are taken from the calculation of the permittivity and Born charges, by perturbation theory and finite displacements. The strengths add up to 0.0459, which is 1/ε∞ less the inverse of the static permittivity. The bands' curvatures are second differences of VASP's r²SCAN levels in the relaxed structure, at each edge and 0.05 Å⁻¹ to either side of it:

| Inverse mass (1/mₑ) | Along x | Along y | Along z |
| --- | --- | --- | --- |
| Holes | 0.231 | 0.115 | 0.367 |
| Electrons | 0.226 | 0.173 | 0.688 |

The masses are the inverses of these. The formula is averaged over 400 directions d, along each of which the inverse mass is the sum of d²/m over x, y and z.

| Phonon (meV) | Strength s | Hole at 0 K (meV) | Electron at 0 K (meV) | Hole at 150 K (meV) | Electron at 150 K (meV) | Hole at 300 K (meV) | Electron at 300 K (meV) |
| --- | --- | --- | --- | --- | --- | --- | --- |
| 4.66 | 0.0120 | 5.4 | 4.6 | 15.4 | 13.6 | 27.3 | 24.3 |
| 6.30 | 0.0013 | 0.6 | 0.6 | 1.4 | 1.3 | 2.4 | 2.2 |
| 10.81 | 0.0008 | 0.5 | 0.4 | 0.7 | 0.7 | 1.1 | 1.0 |
| 11.19 | 0.0009 | 0.6 | 0.5 | 0.8 | 0.8 | 1.3 | 1.2 |
| 11.62 | 0.0001 | 0.1 | 0.1 | 0.1 | 0.1 | 0.2 | 0.2 |
| 13.77 | 0.0008 | 0.6 | 0.5 | 0.7 | 0.7 | 1.0 | 0.9 |
| 14.75 | 0.0040 | 2.8 | 2.4 | 3.5 | 3.2 | 4.8 | 4.5 |
| 16.61 | 0.0042 | 3.0 | 2.6 | 3.6 | 3.3 | 4.8 | 4.5 |
| 17.21 | 0.0033 | 2.4 | 2.1 | 2.8 | 2.6 | 3.7 | 3.5 |
| 18.11 | 0.0011 | 0.8 | 0.7 | 0.9 | 0.9 | 1.2 | 1.1 |
| 20.31 | 0.0009 | 0.7 | 0.6 | 0.8 | 0.7 | 1.0 | 0.9 |
| 20.58 | 0.0009 | 0.7 | 0.6 | 0.8 | 0.7 | 1.0 | 1.0 |
| 21.70 | 0.0002 | 0.2 | 0.1 | 0.2 | 0.2 | 0.2 | 0.2 |
| 28.53 | 0.0007 | 0.6 | 0.5 | 0.6 | 0.6 | 0.7 | 0.7 |
| 34.81 | 0.0004 | 0.4 | 0.4 | 0.4 | 0.4 | 0.4 | 0.4 |
| 35.75 | 0.0013 | 1.1 | 1.0 | 1.1 | 1.1 | 1.2 | 1.1 |
| 37.83 | 0.0010 | 0.9 | 0.8 | 0.9 | 0.8 | 0.9 | 0.9 |
| 40.06 | 0.0010 | 0.9 | 0.8 | 0.9 | 0.8 | 0.9 | 0.9 |
| 40.97 | 0.0014 | 1.3 | 1.2 | 1.3 | 1.2 | 1.3 | 1.3 |
| 41.89 | 0.0028 | 2.6 | 2.4 | 2.6 | 2.4 | 2.6 | 2.5 |
| 45.18 | 0.0006 | 0.6 | 0.5 | 0.6 | 0.5 | 0.6 | 0.5 |
| 54.88 | 0.0009 | 0.9 | 0.9 | 0.9 | 0.9 | 0.9 | 0.9 |
| 59.15 | 0.0053 | 5.4 | 4.9 | 5.3 | 4.9 | 5.1 | 4.8 |
| Sum | 0.0459 | 33.1 | 29.4 | 46.7 | 42.1 | 64.6 | 59.5 |

Both edges move into the gap, so its shift is minus their sum. A band isn't parabolic over the whole sphere, so the sum is repeated with every mass halved and doubled, and the larger change is its error bar.

| T (K) | Shift of the gap (meV) | With the masses halved | Doubled | Error bar |
| --- | --- | --- | --- | --- |
| 0 | −62.5 | −49.4 | −76.2 | 13.7 |
| 150 | −88.8 | −71.7 | −102.9 | 17.1 |
| 300 | −124.2 | −103.6 | −134.7 | 20.6 |

Fröhlich's coupling constant, the sum of s e²k/2ħω averaged over directions, is 3.13 for holes and 2.61 for electrons with these masses. The carriers' calculation uses its own bands' thermally averaged masses and one effective phonon, so its constants differ.

### Thermal expansion

The supercells keep the static lattice. In the calculation of compression and biaxial strain, VASP's relaxations under pressure changed this polymorph's gap by dE/d ln V = −0.13 eV. The calculation of thermal expansion and heat capacity works to first order in the phonons' Grüneisen tensors, in the structure search's learned potential, which isn't PET-MAD. It gave the volume's expansion coefficient, in 10⁻⁶/K, as 90.0 at 100 K, 100.1 at 200 K and 103.1 at 300 K. That is joined by straight lines from zero at 0 K and integrated. This leaves out the expansion by zero-point motion, and takes the cell to swell in the shape in which it shrinks under pressure.

| T (K) | ΔV/V | Shift of the gap (meV) |
| --- | --- | --- |
| 150 | 0.00913 | −0.13 eV × 0.00913 = −1.2 |
| 300 | 0.02416 | −0.13 eV × 0.02416 = −3.1 |

### Error bars and the sum

The sampling error is the standard error over the patterns. The error from the choice of levels is the difference from the wide groups' mean shifts, of −41.2 meV at 0 K, −75.1 meV at 150 K and −145.9 meV at 300 K. The error from the size is the difference between the two supercells' wide groups at 300 K, |−145.9 − (−143.1)| = 2.8 meV, or that difference's standard error of 46.7 meV if it is more. It includes the smaller supercell's sampling noise and its coarser sum over the electrons' wave vectors, and tests no direction in which the two are equally long. At another temperature it is multiplied by the ratio of the wide groups' shifts, capped at 2. The error from the amplitudes is the shift times |1/√r − 1| at 0 K, and times |1/r − 1| above.

| T (K) | Sampling (meV) | Choice of levels (meV) | Supercell's size, by the wider groups (meV) | Amplitudes (meV) | In quadrature (meV) | DFT's restoring work over the harmonic one |
| --- | --- | --- | --- | --- | --- | --- |
| 0 | 27.5 | 128.5 | 13.2 | 2.1 | 132.1 | 1.02 |
| 150 | 34.1 | 172.5 | 24.0 | 45.5 | 183.2 | 1.23 |
| 300 | 57.5 | 232.1 | 46.7 | 118.6 | 271.0 | 1.46 |

The parts add up as follows, and their bars in quadrature.

| T (K) | In the supercell (meV) | By longer polar waves (meV) | By expansion (meV) | In all (meV) |
| --- | --- | --- | --- | --- |
| 0 | −170 ± 132 | −62 ± 14 | 0 | −232 ± 133 |
| 150 | −248 ± 183 | −89 ± 17 | −1 | −338 ± 184 |
| 300 | −378 ± 271 | −124 ± 21 | −3 | −505 ± 272 |
| 300, by classical dynamics | −283 ± 198 | −124 ± 21 | −3 | −410 ± 199 |

Between 150 and 300 K the slope is (−505 − (−338))/150 = −1.113 meV/K. The patterns' own slopes in the supercell are −0.581, −1.178 and −0.850 meV/K, with a standard error of 0.173. The errors from the levels, the size and the amplitudes change between those temperatures by 0.398, 0.151 and 0.487 meV/K, and all four in quadrature give ±0.670 meV/K.

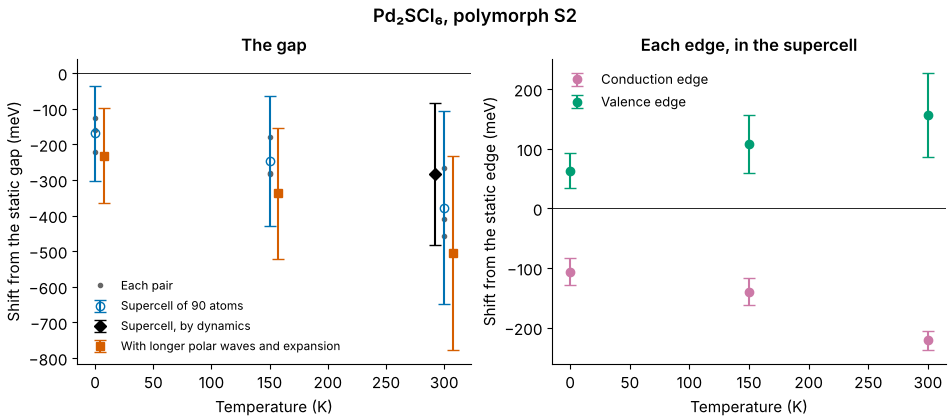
The gap's shift from its value with the atoms at rest, with its error bars (left), and each edge's shift in the main supercell, with its standard error (right). Points of one temperature are set a little apart. The diamond is measured from the potential's own structure at rest.

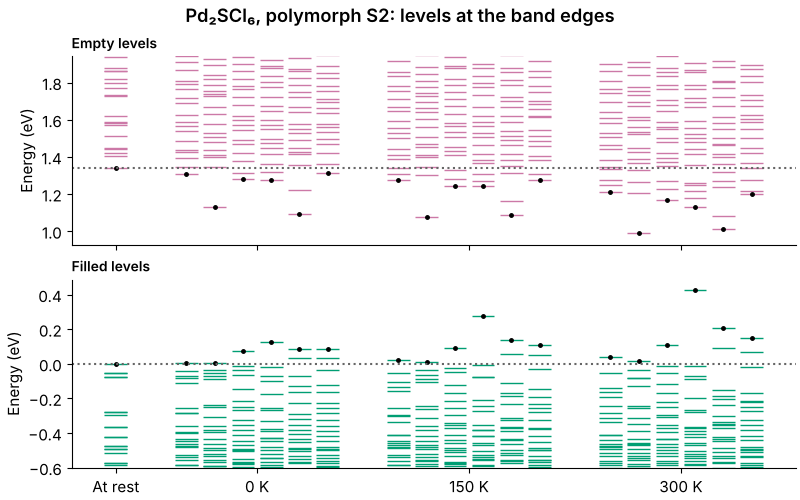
The levels at each band edge's wave vector in the main supercell, at rest and in each displaced arrangement that is used, measured from the highest filled level at rest. Black dots are the means that stand for the edges, and the dotted lines are those at rest.

### Limits

No bar covers the functional's error in the coupling, or the error of the expansion's part. Self-trapping and spin–orbit coupling are left out. Each edge is followed at one wave vector, and another may pass it.

The valence edge lies among many close levels, so its outermost ones pick out whichever sites the displacements favour. Reversal doesn't cancel that, and it grows with the supercell. Its wider group moves by +5, +1 and +5 meV, which that edge's standard errors don't cover, and the error from the choice of levels is one-sided, towards a smaller shift.

The conduction edge lies among many close levels, so its outermost ones pick out whichever sites the displacements favour. Reversal doesn't cancel that, and it grows with the supercell. Its wider group moves by −36, −74 and −141 meV, which that edge's standard errors don't cover, and the error from the choice of levels is one-sided, towards a smaller shift.

At 300 K DFT's restoring work is over 1.25 times the harmonic one. The amplitudes' error is then one-sided, towards a smaller shift.

The row by dynamics has 8 snapshots of the potential's anharmonic motion, in which DFT's energy above rest is 1.03 times the potential's and atoms lie up to 0.82 Å from their sites. It is measured from the potential's own structure, whose gap is 1.285 eV and on which DFT's root mean square force is 0.05 eV/Å. Its bar covers that gap's difference from DFT's structure's, sampling and the choice of levels. It lacks the supercell's zero-point motion, so it can't be set against the row at 0 K.

Fröhlich's coupling constant is 3.1 for holes, from the masses at the very edges and summed over all polar phonons (thermally averaged masses and one effective phonon, as used for mobility, give other values). The longer polar waves are taken only to lowest order, which no bar covers.

The longer polar waves' part is for a free electron and a free hole, and would be smaller for a bound pair. Its bar is from halving and doubling the masses.

The expansion by zero-point motion is left out.

Harmonic motion would pass 25 pm at 600 K, so no harmonic displacements were made above 300 K.

Of the two rows at 300 K the harmonic one is the main result, as it has the zero-point motion, and the one by dynamics is a check on it.

### Wall time and hardware

Phonons by finite displacements in PET-MAD, supercells of 90 and 36 atoms: 58 s of wall time on 16 virtual x86-64 CPUs (AMD EPYC), loading included
Molecular dynamics in PET-MAD, 90 atoms, 3800 steps: 576 s of wall time on 16 virtual x86-64 CPUs (Intel(R) Xeon(R) Processor), loading included

## NMR shieldings of Pd2SCl6, polymorph S2

A magnetic field drives currents in the electrons, whose own field at a nucleus is −σB. The shielding tensor σ has principal values σ₁₁ ≤ σ₂₂ ≤ σ₃₃. Their mean is the isotropic shielding, which places a line under fast spinning. The span σ₃₃ − σ₁₁ and the skew, 3(mean − σ₂₂)/span, give the shape of a powder's line at rest. A spectrum shows shifts and not shieldings, δ = σ(reference) − σ, so each reference here is calculated too.

VASP finds the currents by linear response with gauge-including projectors (GIPAW), at a cutoff of 600 eV and with scalar relativity. It has that response neither for hybrids nor with the kinetic-energy density, so the functional is r²SCAN-L, the form of r²SCAN that takes the density's Laplacian in its place, on the structures as r²SCAN+rVV10 relaxed them. Its gaps are too narrow, which tends to stretch the differences between sites. The k-meshes are moved off Γ, which makes them converge faster, and each crystal is run on two. Their difference is the error bar, which leaves out the functional's error, vibrations and spin–orbit coupling.

VASP lists each atom's tensor without and with the field of the sample's own magnetisation. The first is used here, and that field is added for a sphere from the valence electrons' susceptibility, since spherical cores add nothing to another nucleus's isotropic shielding. VASP has two approximations to that susceptibility, and this is the one called vGv, whereas its own second column takes pGv. The tensors are then averaged over the crystal's symmetry, of which VASP may use only a part.

Polymorph S2 has the space group P-1 and 18 atoms in its cell.

For reference, PdS2Cl6 and PdCl2 are relaxed in the same way and put through the same calculation. They made up the lowest mixture of competing phases at 0 K in the learned potential of the structure search. DFT may favour another mixture, so a sample that split could hold other phases, with other spectra.

### Pd2SCl6, polymorph S2

Within 0.02 Å its space group is P-1, and its cell of 18 atoms has these vectors in Å, which fix x, y and z: a₁ = (7.3939, 0.0000, 0.0000); a₂ = (-0.8394, 7.7894, 0.0000); a₃ = (-1.1931, -3.9381, 7.7232). Each atom's number in VASP's tables for this cell (a supercell has its own), its site and its fractional coordinates are:

```
  1 S1    0.33829 0.20567 0.30625
  2 S1    0.66171 0.79433 0.69375
  3 Cl1   0.90048 0.71835 0.61921
  4 Cl2   0.67828 0.04801 0.33259
  5 Cl3   0.71990 0.87751 0.95323
  6 Cl3   0.28010 0.12249 0.04677
  7 Cl4   0.24302 0.59441 0.89625
  8 Cl4   0.75698 0.40559 0.10375
  9 Cl2   0.32172 0.95199 0.66741
 10 Cl1   0.09952 0.28165 0.38079
 11 Cl5   0.44355 0.63089 0.27817
 12 Cl6   0.94675 0.20219 0.75929
 13 Cl5   0.55645 0.36911 0.72183
 14 Cl6   0.05325 0.79781 0.24071
 15 Pd1   0.63082 0.07461 0.70147
 16 Pd1   0.36918 0.92539 0.29853
 17 Pd2   0.00000 0.50000 0.00000
 18 Pd3   0.50000 0.50000 0.00000
```

| Site | Atoms in the cell | Neighbours (within 1.2 times either atom's nearest, as they are or scaled by covalent radii, with no atom but hydrogen between; a cation among anions lists only those) |
| --- | --- | --- |
| S1 | 2 | 2 Cl at 2.02–2.04 Å; 1 Pd at 2.20 Å |
| Cl1 | 2 | 1 S at 2.02 Å |
| Cl2 | 2 | 1 Pd at 2.31 Å |
| Cl3 | 2 | 1 S at 2.04 Å |
| Cl4 | 2 | 2 Pd at 2.31–2.32 Å |
| Cl5 | 2 | 2 Pd at 2.32–2.37 Å |
| Cl6 | 2 | 2 Pd at 2.31–2.33 Å |
| Pd1 | 2 | 1 S at 2.20 Å; 3 Cl at 2.31–2.37 Å |
| Pd2 | 1 | 4 Cl at 2.31 Å |
| Pd3 | 1 | 4 Cl at 2.32–2.32 Å |

The main mesh makes the crystal repeat after at least 23.5 Å, with 36 k-points. On it r²SCAN-L's least direct gap is 1.27 eV. VASP's susceptibility, in 10⁻⁶ cm³ per mole of cells, and its tensors, in ppm, are:

```
Approximate magnetic susceptibility, vGv (10^-6 cm^3/mole)
     1       -264.223654          3.310309          9.229173
     2          3.463420       -249.283452          6.287466
     3          9.021606          6.186971       -272.986814

CSA tensor (J. Mason, Solid State Nucl. Magn. Reson. 2, 285 (1993))
  for chemical shielding  (including the isotropic core contribution)
  BDIR labels direction of applied magnetic field (i.e. B0)
  For BDIR==1, B0 along x-axis, etc.
  Induced field listed along cartesian directions for each BDIR
 ------------------------------------------------------------------------------------------
                 EXCLUDING G=0 CONTRIBUTION              INCLUDING G=0 CONTRIBUTION
 ------------------------------------------------------------------------------------------
  ion  BDIR            X           Y           Z                X           Y           Z
          (   iso_shield        span        skew ) (   iso_shield        span        skew )
 ------------------------------------------------------------------------------------------
    1     1     -61.8321     56.6951    -25.6323         -51.3155     56.6464    -25.9111
          2      10.1451   -111.9715     -6.2037          10.0491   -102.0224     -6.3546
          3     -57.0010     44.0447   -225.4272         -57.2734     43.8621   -214.7977
          (    -133.0769    200.3862     -0.2242 ) (    -122.7119    200.3463     -0.2199 )
    2     1     -61.8321     56.6951    -25.6323         -51.3155     56.6464    -25.9111
          2      10.1451   -111.9715     -6.2037          10.0491   -102.0224     -6.3546
          3     -57.0010     44.0447   -225.4272         -57.2734     43.8621   -214.7977
          (    -133.0769    200.3862     -0.2242 ) (    -122.7119    200.3463     -0.2199 )
    3     1     577.0340   -147.7524   -196.5863         587.5506   -147.8011   -196.8651
          2    -165.5830    170.6794    -85.7232        -165.6789    180.6285    -85.8742
          3    -112.1588   -126.3261    641.4789        -112.4312   -126.5086    652.1083
          (     463.0641    691.7411     -0.3592 ) (     473.4292    692.6965     -0.3587 )
    4     1     719.0670    119.7487   -128.8141         729.5837    119.7000   -129.0929
          2      54.7449    508.3746    -18.6585          54.6489    518.3237    -18.8095
          3     -24.0397     -8.3979    994.1678         -24.3121     -8.5804   1004.7972
          (     740.5364    539.8984      0.0667 ) (     750.9015    540.6111      0.0672 )
    5     1     279.9506   -113.9365   -116.2462         290.4672   -113.9852   -116.5251
          2     -65.9170    115.6641   -217.3174         -66.0129    125.6132   -217.4683
          3    -190.3662   -131.6429    546.2308        -190.6387   -131.8255    556.8603
          (     313.9485    660.9878      0.0238 ) (     324.3136    661.8792      0.0237 )
    6     1     279.9506   -113.9365   -116.2462         290.4672   -113.9852   -116.5251
          2     -65.9170    115.6641   -217.3174         -66.0129    125.6132   -217.4683
          3    -190.3662   -131.6429    546.2308        -190.6387   -131.8255    556.8603
          (     313.9485    660.9878      0.0238 ) (     324.3136    661.8792      0.0237 )
    7     1     901.2935    -96.0781     91.8646         911.8102    -96.1268     91.5858
          2      78.8852   1050.6707   -150.4528          78.7892   1060.6198   -150.6038
          3     154.5679    -79.2270    866.4228         154.2955    -79.4096    877.0522
          (     939.4623    388.9337     -0.1280 ) (     949.8274    388.4562     -0.1260 )
    8     1     901.2935    -96.0781     91.8646         911.8102    -96.1268     91.5858
          2      78.8852   1050.6707   -150.4528          78.7892   1060.6198   -150.6038
          3     154.5679    -79.2270    866.4228         154.2955    -79.4096    877.0522
          (     939.4623    388.9337     -0.1280 ) (     949.8274    388.4562     -0.1260 )
    9     1     719.0670    119.7487   -128.8141         729.5837    119.7000   -129.0929
          2      54.7449    508.3746    -18.6585          54.6489    518.3237    -18.8095
          3     -24.0397     -8.3979    994.1678         -24.3121     -8.5804   1004.7972
          (     740.5364    539.8984      0.0667 ) (     750.9015    540.6111      0.0672 )
   10     1     577.0340   -147.7524   -196.5863         587.5506   -147.8011   -196.8651
          2    -165.5830    170.6794    -85.7232        -165.6789    180.6285    -85.8742
          3    -112.1588   -126.3261    641.4789        -112.4312   -126.5086    652.1083
          (     463.0641    691.7411     -0.3592 ) (     473.4292    692.6965     -0.3587 )
   11     1     776.1603    137.8488     -5.5187         786.6770    137.8001     -5.7976
          2     -24.8854    980.4158      9.5010         -24.9813    990.3649      9.3501
          3     -42.6389     -3.3256   1045.1864         -42.9114     -3.5081   1055.8159
          (     933.9209    287.8404     -0.6347 ) (     944.2859    288.0531     -0.6297 )
   12     1     891.6773    -58.4049     58.3823         902.1939    -58.4536     58.1035
          2    -149.5255    712.6758    -36.2621        -149.6215    722.6249    -36.4130
          3      27.2968     61.9480    816.4775          27.0244     61.7655    827.1070
          (     806.9435    288.8337     -0.0671 ) (     817.3086    289.1100     -0.0692 )
   13     1     776.1603    137.8488     -5.5187         786.6770    137.8001     -5.7976
          2     -24.8854    980.4158      9.5010         -24.9813    990.3649      9.3501
          3     -42.6389     -3.3256   1045.1864         -42.9114     -3.5081   1055.8159
          (     933.9209    287.8404     -0.6347 ) (     944.2859    288.0531     -0.6297 )
   14     1     891.6773    -58.4049     58.3823         902.1939    -58.4536     58.1035
          2    -149.5255    712.6758    -36.2621        -149.6215    722.6249    -36.4130
          3      27.2968     61.9480    816.4775          27.0244     61.7655    827.1070
          (     806.9435    288.8337     -0.0671 ) (     817.3086    289.1100     -0.0692 )
   15     1    -368.0094   -233.9163    360.8883        -357.4928   -233.9650    360.6095
          2    -219.3686    520.3372    532.4669        -219.4645    530.2862    532.3160
          3     364.4083    348.3577  -3320.5680         364.1359    348.1751  -3309.9386
          (   -1056.0801   4025.8286     -0.5222 ) (   -1045.7150   4025.0888     -0.5223 )
   16     1    -368.0094   -233.9163    360.8883        -357.4928   -233.9650    360.6095
          2    -219.3686    520.3372    532.4669        -219.4645    530.2862    532.3160
          3     364.4083    348.3577  -3320.5680         364.1359    348.1751  -3309.9386
          (   -1056.0801   4025.8286     -0.5222 ) (   -1045.7150   4025.0888     -0.5223 )
   17     1   -1412.9336   2140.3184  -1616.7385       -1402.4170   2140.2697  -1617.0173
          2    2544.1979  -2367.7514   1715.6100        2544.1019  -2357.8024   1715.4591
          3   -1686.3603   1690.7741  -1411.1511       -1686.6327   1690.5915  -1400.5216
          (   -1730.6121   6163.4018     -0.7792 ) (   -1720.2470   6163.5588     -0.7792 )
   18     1    -873.3766  -2154.9781   -520.0018        -862.8599  -2155.0268   -520.2806
          2   -2377.0472  -4632.2416  -1164.9080       -2377.1432  -4622.2925  -1165.0589
          3    -476.8103  -1173.9872   -124.7509        -477.0828  -1174.1697   -114.1214
          (   -1876.7897   6193.3274     -0.9681 ) (   -1866.4246   6193.7635     -0.9683 )
```

The susceptibility's mean is -262.2. For a cell of 444.8 Å³ that is -0.979×10⁻⁶ by volume, so the sample's own field adds −(8π/3) × (-0.979) = 8.20 ppm. Atom 1's tensor without that term has the diagonal -61.83, -111.97, -225.43, whose mean is -133.08. With the term, and averaged over like atoms, S1 has -124.88 ppm. Like atoms differ by at most 0.00 ppm before they are averaged.

| Site | σ₁₁ | σ₂₂ | σ₃₃ | Isotropic |
| --- | --- | --- | --- | --- |
| S1 | -232.3 | -110.2 | -32.1 | -124.9 |
| Cl1 | 83.5 | 554.1 | 776.2 | 471.3 |
| Cl2 | 484.5 | 736.5 | 1025.2 | 748.7 |
| Cl3 | -6.2 | 316.9 | 655.8 | 322.1 |
| Cl4 | 745.3 | 963.9 | 1133.8 | 947.7 |
| Cl5 | 767.8 | 1002.6 | 1056.0 | 942.1 |
| Cl6 | 667.2 | 821.9 | 956.3 | 815.1 |
| Pd1 | -3410.7 | -347.3 | 614.3 | -1047.9 |
| Pd2 | -5604.6 | -121.5 | 558.9 | -1722.4 |
| Pd3 | -5965.1 | 130.6 | 228.7 | -1868.6 |

The coarser mesh makes the crystal repeat after at least 17.5 Å, with 18 k-points. On it r²SCAN-L's least direct gap is 1.26 eV. VASP's susceptibility, in 10⁻⁶ cm³ per mole of cells, and its tensors, in ppm, are:

```
Approximate magnetic susceptibility, vGv (10^-6 cm^3/mole)
     1       -268.404963          4.931368          9.944718
     2          5.445926       -252.936191          6.340843
     3          9.765517          6.227483       -273.706654

CSA tensor (J. Mason, Solid State Nucl. Magn. Reson. 2, 285 (1993))
  for chemical shielding  (including the isotropic core contribution)
  BDIR labels direction of applied magnetic field (i.e. B0)
  For BDIR==1, B0 along x-axis, etc.
  Induced field listed along cartesian directions for each BDIR
 ------------------------------------------------------------------------------------------
                 EXCLUDING G=0 CONTRIBUTION              INCLUDING G=0 CONTRIBUTION
 ------------------------------------------------------------------------------------------
  ion  BDIR            X           Y           Z                X           Y           Z
          (   iso_shield        span        skew ) (   iso_shield        span        skew )
 ------------------------------------------------------------------------------------------
    1     1     -46.5484     54.3196    -31.7602         -35.8998     54.2455    -32.0604
          2      17.3518   -114.7402     -9.3055          17.2050   -104.6810     -9.4724
          3     -51.6279     41.6196   -228.9560         -51.9227     41.4305   -218.3176
          (    -130.0815    216.5860     -0.1141 ) (    -119.6328    216.6483     -0.1102 )
    2     1     -46.5484     54.3196    -31.7602         -35.8998     54.2455    -32.0604
          2      17.3518   -114.7402     -9.3055          17.2050   -104.6810     -9.4724
          3     -51.6279     41.6196   -228.9560         -51.9227     41.4305   -218.3176
          (    -130.0815    216.5860     -0.1141 ) (    -119.6328    216.6483     -0.1102 )
    3     1     580.5898   -146.4234   -196.1692         591.2384   -146.4974   -196.4694
          2    -163.6243    172.4476    -83.2167        -163.7711    182.5069    -83.3836
          3    -110.0396   -125.2859    644.2689        -110.3343   -125.4750    654.9073
          (     465.7688    689.4115     -0.3575 ) (     476.2175    690.3781     -0.3570 )
    4     1     719.2711    119.9294   -129.8080         729.9197    119.8553   -130.1082
          2      62.1379    514.8930    -12.5957          61.9911    524.9522    -12.7625
          3     -21.2985     -5.5556    996.0406         -21.5933     -5.7447   1006.6790
          (     743.4016    537.8239      0.0564 ) (     753.8503    538.4129      0.0570 )
    5     1     282.5870   -113.8561   -114.3582         293.2356   -113.9302   -114.6583
          2     -67.9441    118.2360   -216.0880         -68.0909    128.2952   -216.2549
          3    -191.3647   -130.8172    548.9732        -191.6595   -131.0063    559.6116
          (     316.5987    660.1563      0.0203 ) (     327.0475    661.0286      0.0198 )
    6     1     282.5870   -113.8561   -114.3582         293.2356   -113.9302   -114.6583
          2     -67.9441    118.2360   -216.0880         -68.0909    128.2952   -216.2549
          3    -191.3647   -130.8172    548.9732        -191.6595   -131.0063    559.6116
          (     316.5987    660.1563      0.0203 ) (     327.0475    661.0286      0.0198 )
    7     1     904.3213    -96.3200     86.6066         914.9699    -96.3940     86.3065
          2      82.9856   1055.9075   -146.1874          82.8388   1065.9667   -146.3543
          3     154.9903    -72.6997    874.9303         154.6956    -72.8888    885.5687
          (     945.0531    378.4770     -0.1406 ) (     955.5018    378.0121     -0.1384 )
    8     1     904.3213    -96.3200     86.6066         914.9699    -96.3940     86.3065
          2      82.9856   1055.9075   -146.1874          82.8388   1065.9667   -146.3543
          3     154.9903    -72.6997    874.9303         154.6956    -72.8888    885.5687
          (     945.0531    378.4770     -0.1406 ) (     955.5018    378.0121     -0.1384 )
    9     1     719.2711    119.9294   -129.8080         729.9197    119.8553   -130.1082
          2      62.1379    514.8930    -12.5957          61.9911    524.9522    -12.7625
          3     -21.2985     -5.5556    996.0406         -21.5933     -5.7447   1006.6790
          (     743.4016    537.8239      0.0564 ) (     753.8503    538.4129      0.0570 )
   10     1     580.5898   -146.4234   -196.1692         591.2384   -146.4974   -196.4694
          2    -163.6243    172.4476    -83.2167        -163.7711    182.5069    -83.3836
          3    -110.0396   -125.2859    644.2689        -110.3343   -125.4750    654.9073
          (     465.7688    689.4115     -0.3575 ) (     476.2175    690.3781     -0.3570 )
   11     1     766.5644    125.3326    -10.8257         777.2131    125.2585    -11.1259
          2     -27.6273    982.6278     10.7508         -27.7741    992.6871     10.5839
          3     -44.6171     -4.3990   1047.1529         -44.9119     -4.5881   1057.7913
          (     932.1151    296.5019     -0.6163 ) (     942.5638    296.5902     -0.6118 )
   12     1     891.1856    -57.0821     58.7963         901.8342    -57.1562     58.4962
          2    -150.0642    707.8909    -40.4814        -150.2111    717.9501    -40.6483
          3      28.2821     60.0321    812.8361          27.9873     59.8430    823.4745
          (     803.9709    290.9643     -0.0408 ) (     814.4196    291.3029     -0.0425 )
   13     1     766.5644    125.3326    -10.8257         777.2131    125.2585    -11.1259
          2     -27.6273    982.6278     10.7508         -27.7741    992.6871     10.5839
          3     -44.6171     -4.3990   1047.1529         -44.9119     -4.5881   1057.7913
          (     932.1151    296.5019     -0.6163 ) (     942.5638    296.5902     -0.6118 )
   14     1     891.1856    -57.0821     58.7963         901.8342    -57.1562     58.4962
          2    -150.0642    707.8909    -40.4814        -150.2111    717.9501    -40.6483
          3      28.2821     60.0321    812.8361          27.9873     59.8430    823.4745
          (     803.9709    290.9643     -0.0408 ) (     814.4196    291.3029     -0.0425 )
   15     1    -359.2296   -233.3238    361.7083        -348.5810   -233.3978    361.4081
          2    -215.8361    525.4667    538.6315        -215.9830    535.5260    538.4646
          3     362.9611    350.3236  -3324.0925         362.6663    350.1345  -3313.4541
          (   -1052.6184   4035.0035     -0.5253 ) (   -1042.1697   4034.3671     -0.5254 )
   16     1    -359.2296   -233.3238    361.7083        -348.5810   -233.3978    361.4081
          2    -215.8361    525.4667    538.6315        -215.9830    535.5260    538.4646
          3     362.9611    350.3236  -3324.0925         362.6663    350.1345  -3313.4541
          (   -1052.6184   4035.0035     -0.5253 ) (   -1042.1697   4034.3671     -0.5254 )
   17     1   -1413.4157   2147.7546  -1606.5827       -1402.7670   2147.6806  -1606.8828
          2    2548.6161  -2345.7576   1734.1932        2548.4693  -2335.6984   1734.0263
          3   -1687.4733   1694.6437  -1399.5114       -1687.7681   1694.4546  -1388.8730
          (   -1719.5616   6167.2478     -0.7846 ) (   -1709.1128   6167.3678     -0.7846 )
   18     1    -859.4953  -2143.9535   -516.8161        -848.8466  -2144.0276   -517.1163
          2   -2370.3384  -4625.5450  -1164.2826       -2370.4853  -4615.4858  -1164.4494
          3    -476.0804  -1171.7672   -126.6675        -476.3752  -1171.9563   -116.0291
          (   -1870.5693   6181.4360     -0.9673 ) (   -1860.1205   6181.9094     -0.9675 )
```

The susceptibility's mean is -265.0. For a cell of 444.8 Å³ that is -0.989×10⁻⁶ by volume, so the sample's own field adds −(8π/3) × (-0.989) = 8.29 ppm. Atom 1's tensor without that term has the diagonal -46.55, -114.74, -228.96, whose mean is -130.08. With the term, and averaged over like atoms, S1 has -121.79 ppm. Like atoms differ by at most 0.00 ppm before they are averaged.

| Site | σ₁₁ | σ₂₂ | σ₃₃ | Isotropic |
| --- | --- | --- | --- | --- |
| S1 | -234.0 | -113.8 | -17.6 | -121.8 |
| Cl1 | 87.8 | 556.2 | 778.2 | 474.1 |
| Cl2 | 487.6 | 741.3 | 1026.1 | 751.7 |
| Cl3 | -3.5 | 320.5 | 657.7 | 324.9 |
| Cl4 | 755.7 | 970.7 | 1133.7 | 953.3 |
| Cl5 | 761.8 | 1000.9 | 1058.5 | 940.4 |
| Cl6 | 664.5 | 816.5 | 955.8 | 812.3 |
| Pd1 | -3414.7 | -337.9 | 619.6 | -1044.3 |
| Pd2 | -5601.4 | -98.3 | 565.9 | -1711.3 |
| Pd3 | -5950.1 | 131.4 | 231.9 | -1862.3 |

| Site | Atoms | Isotropic shielding (ppm) | Span (ppm) | Skew |
| --- | --- | --- | --- | --- |
| S1 | 2 | -124.9 ± 3.1 | 200.2 ± 16.3 | -0.22 |
| Cl1 | 2 | 471.3 ± 2.8 | 692.7 ± 2.3 | -0.36 |
| Cl2 | 2 | 748.7 ± 3.0 | 540.7 ± 2.2 | +0.07 |
| Cl3 | 2 | 322.1 ± 2.7 | 662.0 ± 0.8 | +0.02 |
| Cl4 | 2 | 947.7 ± 5.7 | 388.5 ± 10.5 | -0.13 |
| Cl5 | 2 | 942.1 ± 1.7 | 288.2 ± 8.5 | -0.63 |
| Cl6 | 2 | 815.1 ± 2.9 | 289.1 ± 2.2 | -0.07 |
| Pd1 | 2 | -1047.9 ± 3.6 | 4025.0 ± 9.3 | -0.52 |
| Pd2 | 1 | -1722.4 ± 11.1 | 6163.5 ± 3.8 | -0.78 |
| Pd3 | 1 | -1868.6 ± 6.3 | 6193.8 ± 11.8 | -0.97 |

### PdS2Cl6, a competing phase

Within 0.02 Å its space group is P-1, and its cell of 9 atoms has these vectors in Å, which fix x, y and z: a₁ = (4.2267, 0.0000, 0.0000); a₂ = (-0.3792, 6.7887, 0.0000); a₃ = (-1.2077, -2.1015, 7.7998). Each atom's number in VASP's tables for this cell (a supercell has its own), its site and its fractional coordinates are:

```
  1 S1    0.31844 0.23783 0.21911
  2 S1    0.68156 0.76217 0.78089
  3 Cl1   0.74533 0.80457 0.55119
  4 Cl2   0.30701 0.14506 0.83941
  5 Cl2   0.69299 0.85494 0.16059
  6 Cl3   0.09068 0.49353 0.21559
  7 Cl3   0.90932 0.50647 0.78441
  8 Cl1   0.25467 0.19543 0.44881
  9 Pd1   0.00000 0.00000 0.00000
```

| Site | Atoms in the cell | Neighbours (within 1.2 times either atom's nearest, as they are or scaled by covalent radii, with no atom but hydrogen between; a cation among anions lists only those) |
| --- | --- | --- |
| S1 | 2 | 2 Cl at 2.02–2.04 Å; 1 Pd at 2.29 Å |
| Cl1 | 2 | 1 S at 2.02 Å |
| Cl2 | 2 | 1 Pd at 2.32 Å |
| Cl3 | 2 | 1 S at 2.04 Å |
| Pd1 | 1 | 2 S at 2.29 Å; 2 Cl at 2.32 Å |

The main mesh makes the crystal repeat after at least 27.2 Å, with 112 k-points. On it r²SCAN-L's least direct gap is 1.60 eV. VASP's susceptibility, in 10⁻⁶ cm³ per mole of cells, and its tensors, in ppm, are:

```
Approximate magnetic susceptibility, vGv (10^-6 cm^3/mole)
     1       -109.266886          7.449410          1.738950
     2          7.348349       -126.850882          6.090999
     3          1.677108          6.151338       -121.495863

CSA tensor (J. Mason, Solid State Nucl. Magn. Reson. 2, 285 (1993))
  for chemical shielding  (including the isotropic core contribution)
  BDIR labels direction of applied magnetic field (i.e. B0)
  For BDIR==1, B0 along x-axis, etc.
  Induced field listed along cartesian directions for each BDIR
 ------------------------------------------------------------------------------------------
                 EXCLUDING G=0 CONTRIBUTION              INCLUDING G=0 CONTRIBUTION
 ------------------------------------------------------------------------------------------
  ion  BDIR            X           Y           Z                X           Y           Z
          (   iso_shield        span        skew ) (   iso_shield        span        skew )
 ------------------------------------------------------------------------------------------
    1     1    -120.9275     53.5953     13.0841        -111.8380     53.3716     13.0118
          2      50.3652    -89.5461   -106.3741          50.2021    -79.5022   -106.6706
          3     -40.3666    -58.6381    -60.4198         -40.4224    -58.9406    -50.6026
          (     -90.2978    201.6557      0.3623 ) (     -80.6476    202.0132      0.3688 )
    2     1    -120.9275     53.5953     13.0841        -111.8380     53.3716     13.0118
          2      50.3652    -89.5461   -106.3741          50.2021    -79.5022   -106.6706
          3     -40.3666    -58.6381    -60.4198         -40.4224    -58.9406    -50.6026
          (     -90.2978    201.6557      0.3623 ) (     -80.6476    202.0132      0.3688 )
    3     1     298.1140   -248.6550   -125.1623         307.2034   -248.8788   -125.2347
          2    -229.2993    628.8189   -132.1554        -229.4623    638.8628   -132.4519
          3    -104.9504   -184.0031    641.3277        -105.0062   -184.3056    651.1449
          (     522.7535    700.7827     -0.5053 ) (     532.4037    701.9169     -0.5043 )
    4     1     735.7308    -12.8456      4.2040         744.8202    -13.0694      4.1317
          2     -61.2974    692.6072    -45.1394         -61.4605    702.6512    -45.4359
          3      39.8043    -67.6992    638.0237          39.7485    -68.0017    647.8409
          (     688.7872    172.5016      0.0033 ) (     698.4374    172.6451      0.0044 )
    5     1     735.7308    -12.8456      4.2040         744.8202    -13.0694      4.1317
          2     -61.2974    692.6072    -45.1394         -61.4605    702.6512    -45.4359
          3      39.8043    -67.6992    638.0237          39.7485    -68.0017    647.8409
          (     688.7872    172.5016      0.0033 ) (     698.4374    172.6451      0.0044 )
    6     1     126.1754   -208.4819    -43.5954         135.2648   -208.7056    -43.6678
          2    -222.2835    600.6957   -131.3632        -222.4465    610.7396   -131.6598
          3     -84.0620    -60.6734    348.8365         -84.1177    -60.9759    358.6537
          (     358.5692    681.2742     -0.0184 ) (     368.2194    682.3679     -0.0188 )
    7     1     126.1754   -208.4819    -43.5954         135.2648   -208.7056    -43.6678
          2    -222.2835    600.6957   -131.3632        -222.4465    610.7396   -131.6598
          3     -84.0620    -60.6734    348.8365         -84.1177    -60.9759    358.6537
          (     358.5692    681.2742     -0.0184 ) (     368.2194    682.3679     -0.0188 )
    8     1     298.1140   -248.6550   -125.1623         307.2034   -248.8788   -125.2347
          2    -229.2993    628.8189   -132.1554        -229.4623    638.8628   -132.4519
          3    -104.9504   -184.0031    641.3277        -105.0062   -184.3056    651.1449
          (     522.7535    700.7827     -0.5053 ) (     532.4037    701.9169     -0.5043 )
    9     1   -1239.9925   1423.2395     48.9291       -1230.9031   1423.0157     48.8567
          2    1496.0010   -762.7901    480.3246        1495.8380   -752.7462    480.0281
          3     177.4991    424.8557    461.3704         177.4433    424.5532    471.1876
          (    -513.8041   3389.1651     -0.5077 ) (    -504.1539   3388.8400     -0.5079 )
```

The susceptibility's mean is -119.2. For a cell of 223.8 Å³ that is -0.884×10⁻⁶ by volume, so the sample's own field adds −(8π/3) × (-0.884) = 7.41 ppm. Atom 1's tensor without that term has the diagonal -120.93, -89.55, -60.42, whose mean is -90.30. With the term, and averaged over like atoms, S1 has -82.89 ppm. Like atoms differ by at most 0.00 ppm before they are averaged.

| Site | σ₁₁ | σ₂₂ | σ₃₃ | Isotropic |
| --- | --- | --- | --- | --- |
| S1 | -171.3 | -107.9 | 30.5 | -82.9 |
| Cl1 | 119.9 | 648.2 | 822.3 | 530.2 |
| Cl2 | 609.9 | 695.8 | 782.9 | 696.2 |
| Cl3 | 22.4 | 370.3 | 705.3 | 366.0 |
| Pd1 | -2487.4 | 67.3 | 901.0 | -506.4 |

The coarser mesh makes the crystal repeat after at least 20.4 Å, with 45 k-points. On it r²SCAN-L's least direct gap is 1.65 eV. VASP's susceptibility, in 10⁻⁶ cm³ per mole of cells, and its tensors, in ppm, are:

```
Approximate magnetic susceptibility, vGv (10^-6 cm^3/mole)
     1       -110.077225          7.806523          1.289070
     2          7.741747       -127.366572          5.498668
     3          1.230092          5.764991       -119.525463

CSA tensor (J. Mason, Solid State Nucl. Magn. Reson. 2, 285 (1993))
  for chemical shielding  (including the isotropic core contribution)
  BDIR labels direction of applied magnetic field (i.e. B0)
  For BDIR==1, B0 along x-axis, etc.
  Induced field listed along cartesian directions for each BDIR
 ------------------------------------------------------------------------------------------
                 EXCLUDING G=0 CONTRIBUTION              INCLUDING G=0 CONTRIBUTION
 ------------------------------------------------------------------------------------------
  ion  BDIR            X           Y           Z                X           Y           Z
          (   iso_shield        span        skew ) (   iso_shield        span        skew )
 ------------------------------------------------------------------------------------------
    1     1    -119.9813     50.3282     14.7000        -110.8181     50.0736     14.6568
          2      49.1481    -87.8031   -106.3223          48.9557    -77.7121   -106.5729
          3     -39.9205    -57.3259    -63.1364         -39.9515    -57.5949    -53.4743
          (     -90.3070    196.9713      0.3694 ) (     -80.6682    197.1826      0.3759 )
    2     1    -119.9813     50.3282     14.7000        -110.8181     50.0736     14.6568
          2      49.1481    -87.8031   -106.3223          48.9557    -77.7121   -106.5729
          3     -39.9205    -57.3259    -63.1364         -39.9515    -57.5949    -53.4743
          (     -90.3070    196.9713      0.3694 ) (     -80.6682    197.1826      0.3759 )
    3     1     296.7663   -248.5032   -124.2130         305.9295   -248.7579   -124.2562
          2    -229.2747    628.4435   -132.5357        -229.4671    638.5346   -132.7863
          3    -104.7034   -183.8541    640.7534        -104.7344   -184.1230    650.4155
          (     521.9877    701.2186     -0.5026 ) (     531.6265    702.2740     -0.5014 )
    4     1     734.3805    -12.2995      4.8740         743.5438    -12.5541      4.8309
          2     -61.0451    690.7560    -46.4732         -61.2374    700.8470    -46.7237
          3      38.6277    -69.8776    640.9540          38.5966    -70.1466    650.6161
          (     688.6968    171.9013     -0.0072 ) (     698.3356    172.1743     -0.0056 )
    5     1     734.3805    -12.2995      4.8740         743.5438    -12.5541      4.8309
          2     -61.0451    690.7560    -46.4732         -61.2374    700.8470    -46.7237
          3      38.6277    -69.8776    640.9540          38.5966    -70.1466    650.6161
          (     688.6968    171.9013     -0.0072 ) (     698.3356    172.1743     -0.0056 )
    6     1     127.0213   -209.9053    -44.5268         136.1845   -210.1599    -44.5700
          2    -222.5587    600.7663   -131.6824        -222.7510    610.8573   -131.9330
          3     -82.8305    -61.2863    348.3914         -82.8615    -61.5552    358.0535
          (     358.7263    682.0541     -0.0158 ) (     368.3651    683.1424     -0.0157 )
    7     1     127.0213   -209.9053    -44.5268         136.1845   -210.1599    -44.5700
          2    -222.5587    600.7663   -131.6824        -222.7510    610.8573   -131.9330
          3     -82.8305    -61.2863    348.3914         -82.8615    -61.5552    358.0535
          (     358.7263    682.0541     -0.0158 ) (     368.3651    683.1424     -0.0157 )
    8     1     296.7663   -248.5032   -124.2130         305.9295   -248.7579   -124.2562
          2    -229.2747    628.4435   -132.5357        -229.4671    638.5346   -132.7863
          3    -104.7034   -183.8541    640.7534        -104.7344   -184.1230    650.4155
          (     521.9877    701.2186     -0.5026 ) (     531.6265    702.2740     -0.5014 )
    9     1   -1236.0509   1419.3489     46.3529       -1226.8877   1419.0942     46.3097
          2    1493.4053   -762.7581    481.5342        1493.2130   -752.6670    481.2836
          3     176.5917    421.5548    464.5714         176.5607    421.2858    474.2335
          (    -511.4125   3382.6673     -0.5091 ) (    -501.7738   3382.2368     -0.5093 )
```

The susceptibility's mean is -119.0. For a cell of 223.8 Å³ that is -0.883×10⁻⁶ by volume, so the sample's own field adds −(8π/3) × (-0.883) = 7.40 ppm. Atom 1's tensor without that term has the diagonal -119.98, -87.80, -63.14, whose mean is -90.31. With the term, and averaged over like atoms, S1 has -82.91 ppm. Like atoms differ by at most 0.00 ppm before they are averaged.

| Site | σ₁₁ | σ₂₂ | σ₃₃ | Isotropic |
| --- | --- | --- | --- | --- |
| S1 | -169.0 | -107.8 | 28.1 | -82.9 |
| Cl1 | 119.3 | 646.8 | 822.0 | 529.4 |
| Cl2 | 609.8 | 696.3 | 782.2 | 696.1 |
| Cl3 | 22.5 | 369.7 | 706.1 | 366.1 |
| Pd1 | -2482.0 | 70.1 | 899.8 | -504.0 |

| Site | Atoms | Isotropic shielding (ppm) | Span (ppm) | Skew |
| --- | --- | --- | --- | --- |
| S1 | 2 | -82.9 ± <0.1 | 201.8 ± 4.8 | +0.37 |
| Cl1 | 2 | 530.2 ± 0.8 | 702.4 ± 0.4 | -0.50 |
| Cl2 | 2 | 696.2 ± 0.1 | 172.9 ± 0.5 | +0.01 |
| Cl3 | 2 | 366.0 ± 0.1 | 682.9 ± 0.8 | -0.02 |
| Pd1 | 1 | -506.4 ± 2.4 | 3388.4 ± 6.6 | -0.51 |

### PdCl2, a competing phase

Within 0.02 Å its space group is P21/c, and its cell of 6 atoms has these vectors in Å, which fix x, y and z: a₁ = (0.0000, -3.8362, 0.0000); a₂ = (-5.5138, 0.0000, 0.0000); a₃ = (1.9766, 0.0000, -6.1424). Each atom's number in VASP's tables for this cell (a supercell has its own), its site and its fractional coordinates are:

```
  1 Cl1   0.75811 0.24234 0.18519
  2 Cl1   0.25811 0.75766 0.31481
  3 Cl1   0.24189 0.75766 0.81481
  4 Cl1   0.74189 0.24234 0.68519
  5 Pd1   0.00000 0.50000 0.00000
  6 Pd1   0.50000 0.50000 0.50000
```

| Site | Atoms in the cell | Neighbours (within 1.2 times either atom's nearest, as they are or scaled by covalent radii, with no atom but hydrogen between; a cation among anions lists only those) |
| --- | --- | --- |
| Cl1 | 4 | 2 Pd at 2.31 Å |
| Pd1 | 2 | 4 Cl at 2.31 Å |

The main mesh makes the crystal repeat after at least 44.1 Å, with 672 k-points. On it r²SCAN-L's least direct gap is 1.07 eV. VASP's susceptibility, in 10⁻⁶ cm³ per mole of cells, and its tensors, in ppm, are:

```
Approximate magnetic susceptibility, vGv (10^-6 cm^3/mole)
     1        -94.684837          0.000000         -0.641597
     2          0.000000        -89.629132          0.000000
     3         -0.655237          0.000000        -91.887242

CSA tensor (J. Mason, Solid State Nucl. Magn. Reson. 2, 285 (1993))
  for chemical shielding  (including the isotropic core contribution)
  BDIR labels direction of applied magnetic field (i.e. B0)
  For BDIR==1, B0 along x-axis, etc.
  Induced field listed along cartesian directions for each BDIR
 ------------------------------------------------------------------------------------------
                 EXCLUDING G=0 CONTRIBUTION              INCLUDING G=0 CONTRIBUTION
 ------------------------------------------------------------------------------------------
  ion  BDIR            X           Y           Z                X           Y           Z
          (   iso_shield        span        skew ) (   iso_shield        span        skew )
 ------------------------------------------------------------------------------------------
    1     1    1005.4961    -23.3961    115.1919        1018.0018    -23.3961    115.2480
          2      71.4100    960.5714   -159.6966          71.4100    972.4208   -159.6966
          3     119.8183     87.4154    673.8795         119.8882     87.4154    686.3901
          (     879.9823    413.5135     -0.6102 ) (     892.2709    413.5761     -0.6071 )
    2     1    1005.4961     23.3961    115.1919        1018.0018     23.3961    115.2480
          2     -71.4100    960.5714    159.6966         -71.4100    972.4208    159.6966
          3     119.8183    -87.4154    673.8795         119.8882    -87.4154    686.3901
          (     879.9823    413.5135     -0.6102 ) (     892.2709    413.5761     -0.6071 )
    3     1    1005.4961    -23.3961    115.1919        1018.0018    -23.3961    115.2480
          2      71.4100    960.5714   -159.6966          71.4100    972.4208   -159.6966
          3     119.8183     87.4154    673.8795         119.8882     87.4154    686.3901
          (     879.9823    413.5135     -0.6102 ) (     892.2709    413.5761     -0.6071 )
    4     1    1005.4961     23.3961    115.1919        1018.0018     23.3961    115.2480
          2     -71.4100    960.5714    159.6966         -71.4100    972.4208    159.6966
          3     119.8183    -87.4154    673.8795         119.8882    -87.4154    686.3901
          (     879.9823    413.5135     -0.6102 ) (     892.2709    413.5761     -0.6071 )
    5     1   -1758.0444   2932.1131   -684.7848       -1745.5388   2932.1131   -684.7287
          2    2815.3983  -3486.4499    892.6842        2815.3983  -3474.6005    892.6842
          3    -690.7995    977.0081   -162.7995        -690.7297    977.0081   -150.2889
          (   -1802.4313   6238.3230     -0.9021 ) (   -1790.1427   6238.4801     -0.9022 )
    6     1   -1758.0444  -2932.1131   -684.7848       -1745.5388  -2932.1131   -684.7287
          2   -2815.3983  -3486.4499   -892.6842       -2815.3983  -3474.6005   -892.6842
          3    -690.7995   -977.0081   -162.7995        -690.7297   -977.0081   -150.2889
          (   -1802.4313   6238.3230     -0.9021 ) (   -1790.1427   6238.4801     -0.9022 )
```

The susceptibility's mean is -92.1. For a cell of 129.9 Å³ that is -1.177×10⁻⁶ by volume, so the sample's own field adds −(8π/3) × (-1.177) = 9.86 ppm. Atom 1's tensor without that term has the diagonal 1005.50, 960.57, 673.88, whose mean is 879.98. With the term, and averaged over like atoms, Cl1 has 889.84 ppm. Like atoms differ by at most 0.00 ppm before they are averaged.

| Site | σ₁₁ | σ₂₂ | σ₃₃ | Isotropic |
| --- | --- | --- | --- | --- |
| Cl1 | 641.0 | 973.7 | 1054.8 | 889.8 |
| Pd1 | -5849.8 | 83.4 | 388.7 | -1792.6 |

The coarser mesh makes the crystal repeat after at least 32.3 Å, with 270 k-points. On it r²SCAN-L's least direct gap is 1.07 eV. VASP's susceptibility, in 10⁻⁶ cm³ per mole of cells, and its tensors, in ppm, are:

```
Approximate magnetic susceptibility, vGv (10^-6 cm^3/mole)
     1        -94.695307          0.000000         -0.528386
     2          0.000000        -89.609507          0.000000
     3         -0.508006          0.000000        -91.986233

CSA tensor (J. Mason, Solid State Nucl. Magn. Reson. 2, 285 (1993))
  for chemical shielding  (including the isotropic core contribution)
  BDIR labels direction of applied magnetic field (i.e. B0)
  For BDIR==1, B0 along x-axis, etc.
  Induced field listed along cartesian directions for each BDIR
 ------------------------------------------------------------------------------------------
                 EXCLUDING G=0 CONTRIBUTION              INCLUDING G=0 CONTRIBUTION
 ------------------------------------------------------------------------------------------
  ion  BDIR            X           Y           Z                X           Y           Z
          (   iso_shield        span        skew ) (   iso_shield        span        skew )
 ------------------------------------------------------------------------------------------
    1     1    1004.9937    -23.3233    115.2158        1017.5148    -23.3233    115.2573
          2      71.2670    960.8125   -159.1977          71.2670    972.6619   -159.1977
          3     119.7041     87.3555    673.6960         119.7595     87.3555    686.2245
          (     879.8341    413.1635     -0.6129 ) (     892.1337    413.2074     -0.6097 )
    2     1    1004.9937     23.3233    115.2158        1017.5148     23.3233    115.2573
          2     -71.2670    960.8125    159.1977         -71.2670    972.6619    159.1977
          3     119.7041    -87.3555    673.6960         119.7595    -87.3555    686.2245
          (     879.8341    413.1635     -0.6129 ) (     892.1337    413.2074     -0.6097 )
    3     1    1004.9937    -23.3233    115.2158        1017.5148    -23.3233    115.2573
          2      71.2670    960.8125   -159.1977          71.2670    972.6619   -159.1977
          3     119.7041     87.3555    673.6960         119.7595     87.3555    686.2245
          (     879.8341    413.1635     -0.6129 ) (     892.1337    413.2074     -0.6097 )
    4     1    1004.9937     23.3233    115.2158        1017.5148     23.3233    115.2573
          2     -71.2670    960.8125    159.1977         -71.2670    972.6619    159.1977
          3     119.7041    -87.3555    673.6960         119.7595    -87.3555    686.2245
          (     879.8341    413.1635     -0.6129 ) (     892.1337    413.2074     -0.6097 )
    5     1   -1759.7716   2930.7377   -685.6808       -1747.2504   2930.7377   -685.6393
          2    2815.3524  -3487.8727    892.6444        2815.3524  -3476.0234    892.6444
          3    -691.2196    976.6970   -163.1283        -691.1643    976.6970   -150.5998
          (   -1803.5909   6236.9302     -0.9028 ) (   -1791.2912   6237.0942     -0.9029 )
    6     1   -1759.7716  -2930.7377   -685.6808       -1747.2504  -2930.7377   -685.6393
          2   -2815.3524  -3487.8727   -892.6444       -2815.3524  -3476.0234   -892.6444
          3    -691.2196   -976.6970   -163.1283        -691.1643   -976.6970   -150.5998
          (   -1803.5909   6236.9302     -0.9028 ) (   -1791.2912   6237.0942     -0.9029 )
```

The susceptibility's mean is -92.1. For a cell of 129.9 Å³ that is -1.177×10⁻⁶ by volume, so the sample's own field adds −(8π/3) × (-1.177) = 9.86 ppm. Atom 1's tensor without that term has the diagonal 1004.99, 960.81, 673.70, whose mean is 879.83. With the term, and averaged over like atoms, Cl1 has 889.70 ppm. Like atoms differ by at most 0.00 ppm before they are averaged.

| Site | σ₁₁ | σ₂₂ | σ₃₃ | Isotropic |
| --- | --- | --- | --- | --- |
| Cl1 | 640.9 | 973.9 | 1054.3 | 889.7 |
| Pd1 | -5850.7 | 83.1 | 386.4 | -1793.7 |

| Site | Atoms | Isotropic shielding (ppm) | Span (ppm) | Skew |
| --- | --- | --- | --- | --- |
| Cl1 | 4 | 889.8 ± 0.1 | 413.8 ± 0.4 | -0.61 |
| Pd1 | 2 | -1792.6 ± 1.2 | 6238.5 ± 1.4 | -0.90 |

### Shifts

S's mean shielding in PdS2Cl6 is -82.9 ppm, so S1 has a shift of -82.9 − (-124.9) = +42.0 ppm. The others follow in the same way.

| Element | Reference | Its mean shielding (ppm) |
| --- | --- | --- |
| S | PdS2Cl6 | -82.9 |
| Cl | PdS2Cl6 | 530.8 |
| Pd | PdS2Cl6 | -506.4 |

| Phase | Site | Reference | Shift (ppm) |
| --- | --- | --- | --- |
| S2 | S1 | PdS2Cl6 | +42.0 ± 3.1 |
| S2 | Cl1 | PdS2Cl6 | +59.5 ± 3.0 |
| S2 | Cl2 | PdS2Cl6 | -218.0 ± 3.2 |
| S2 | Cl3 | PdS2Cl6 | +208.6 ± 3.0 |
| S2 | Cl4 | PdS2Cl6 | -416.9 ± 5.9 |
| S2 | Cl5 | PdS2Cl6 | -411.3 ± 1.5 |
| S2 | Cl6 | PdS2Cl6 | -284.4 ± 2.6 |
| PdS2Cl6 | Cl1 | PdS2Cl6 | +0.6 ± 0.5 |
| PdS2Cl6 | Cl2 | PdS2Cl6 | -165.4 ± 0.1 |
| PdS2Cl6 | Cl3 | PdS2Cl6 | +164.8 ± 0.4 |
| PdCl2 | Cl1 | PdS2Cl6 | -359.1 ± 0.1 |
| S2 | Pd1 | PdS2Cl6 | +541.5 ± 1.2 |
| S2 | Pd2 | PdS2Cl6 | +1216.0 ± 8.8 |
| S2 | Pd3 | PdS2Cl6 | +1362.2 ± 3.9 |
| PdCl2 | Pd1 | PdS2Cl6 | +1286.2 ± 3.5 |

### Pictures

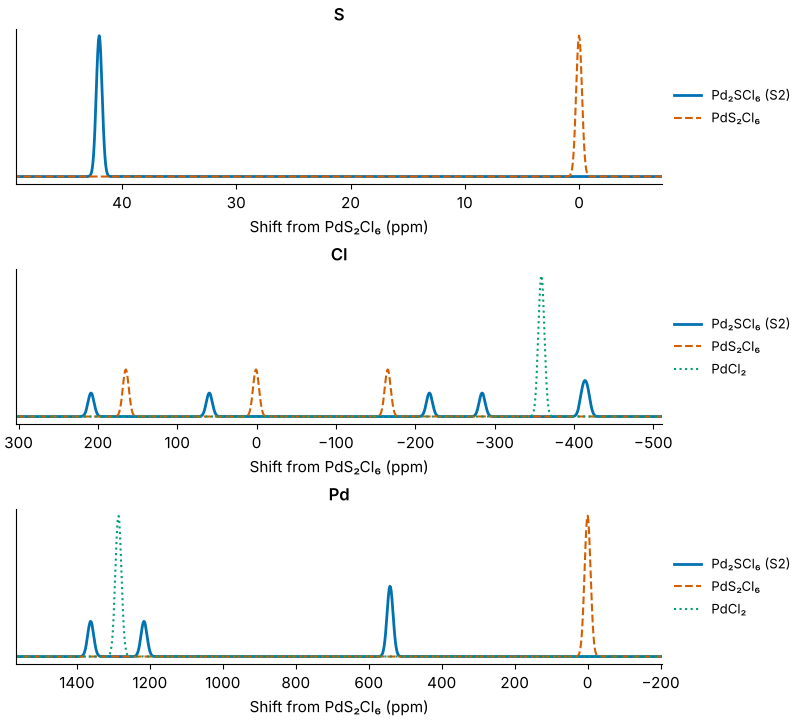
The isotropic NMR lines of Pd2SCl6 (S2) and of its competing phases, as fast spinning would leave them, in r²SCAN-L. Areas follow the numbers of atoms. The widths are only for drawing, and quadrupolar shifts and broadening are left out.

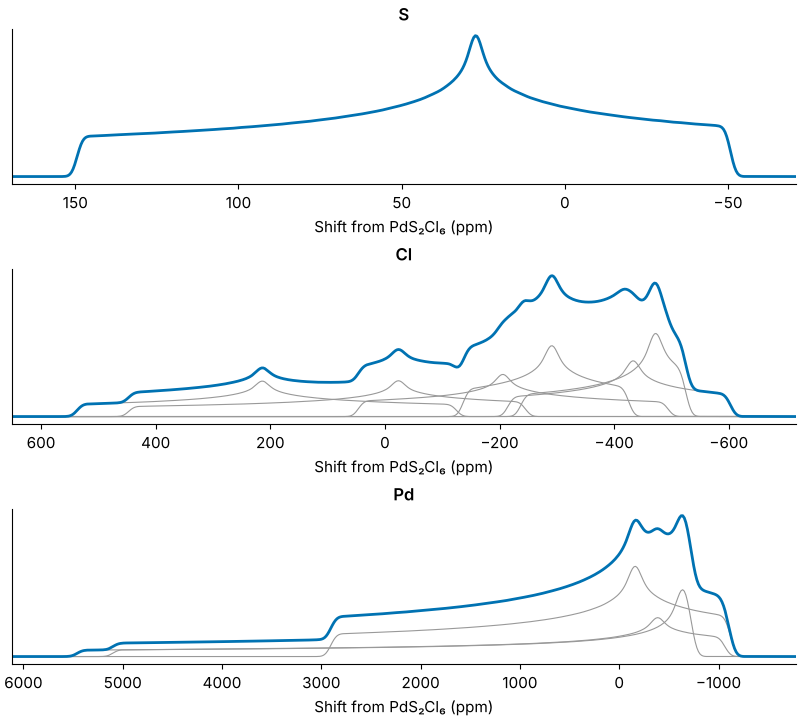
The lines of a powder of Pd2SCl6 (S2) at rest, from the shieldings' anisotropy alone. Thick lines are the sums, and thin ones single sites. Quadrupolar and dipolar broadening are left out.


Each is the whole time from the start to the converged result. Like runs can differ several times over from one machine to another.

```
```

## Core-level photoemission of Pd2SCl6, polymorph S2

A core electron's binding energy is the cost of taking it out, and has two parts. The first is the depth of its level in the ground state, which follows the electrostatic potential at the atom. The second is the energy that the other electrons gain as they screen the hole. The second's change between crystals can outweigh the first's, so both are calculated. What the hole adds to the depth is E(hole) − E(ground) + the level in that supercell + the images' correction, or in a metal less the Fermi level in place of that correction. Softer PAW files move the zero of all levels, so a supercell's level differs from that in the crystal's own cell.

The depths come from the crystal's own cell, in r²SCAN at a cutoff of 500 eV, on the structure that r²SCAN+rVV10 relaxed. They are repeated in LAK, a meta-GGA of another design, for an error bar. A level includes exchange and correlation, and feels the potential over its own shell, so its shifts differ from shell to shell, and from those of the electrostatic potential at the core. The holes are made one at a time in supercells, in the same functional at 450 eV with the atoms held, and with softer PAW files for the atoms that only screen. They are made on sites that are picked to differ in depth and in neighbours, and each other site takes the screening of the one that is most like it in both.

Every energy with a hole holds a constant of that atom's PAW file, so the sums below aren't binding energies, and only their differences between crystals or sites have meaning. Each crystal's energies are counted from its own valence top, or from its Fermi level if it has no gap. A spectrometer counts from the Fermi level, whose place in a gap depends on the sample, so a measurement would shift all of one insulator's lines together, and their spacings are the safer test. Spin–orbit partners, multiplets and satellites aren't calculated.

Polymorph S2 has the space group P-1 and 18 atoms in its cell.

For reference, PdS2Cl6 and PdCl2 are relaxed in the same way and put through the same calculation. They made up the lowest mixture of competing phases at 0 K in the learned potential of the structure search. DFT may favour another mixture, so a sample that split could hold other phases, with other spectra.

### Pd2SCl6, polymorph S2

Within 0.02 Å its space group is P-1, and its cell of 18 atoms has these vectors in Å, which fix x, y and z: a₁ = (7.3939, -0.0141, 0.0141); a₂ = (-0.8246, 7.7910, 0.0140); a₃ = (-1.2153, -3.9512, 7.7130). Each atom's number in VASP's tables for this cell (a supercell has its own), its site and its fractional coordinates are:

(This output is printed above, under “NMR shieldings of Pd2SCl6, polymorph S2”.)

(This table is printed above, under “NMR shieldings of Pd2SCl6, polymorph S2”.)

The ground state in r²SCAN, on a 3×4×3 mesh, where the highest filled level is at 1.2966 and the lowest empty one at 2.6471 eV. Its core levels, by atom, are:

```
       N       E                     dE             d eps       ncg     rms          rms(c)
DAV:   9    -0.183703509772E+03   -0.18104E-05   -0.30959E-06  2655   0.145E-02
   1 F= -.18370351E+03 E0= -.18370351E+03  d E =-.297061E-16

the core state eigenenergies are
   1-  1s  -2432.5798  2s   -216.2096  2p   -160.8605
   2-  1s  -2432.5798  2s   -216.2096  2p   -160.8605
   3-  1s  -2777.6055  2s   -255.5687  2p   -194.4647
   4-  1s  -2775.7258  2s   -253.7130  2p   -192.6068
   5-  1s  -2777.6147  2s   -255.5643  2p   -194.4617
   6-  1s  -2777.6147  2s   -255.5643  2p   -194.4617
   7-  1s  -2776.9516  2s   -254.9044  2p   -193.8010
   8-  1s  -2776.9516  2s   -254.9044  2p   -193.8010
   9-  1s  -2775.7258  2s   -253.7130  2p   -192.6068
  10-  1s  -2777.6055  2s   -255.5687  2p   -194.4647
  11-  1s  -2776.7884  2s   -254.7623  2p   -193.6571
  12-  1s  -2776.6795  2s   -254.6377  2p   -193.5339
  13-  1s  -2776.7884  2s   -254.7623  2p   -193.6571
  14-  1s  -2776.6795  2s   -254.6377  2p   -193.5339
  15-  1s -24266.4159  2s  -3564.1831  2p  -3201.0847  3s   -651.0596  3p   -530.4485
       3d   -338.7972
  16-  1s -24266.4159  2s  -3564.1831  2p  -3201.0847  3s   -651.0596  3p   -530.4485
       3d   -338.7972
  17-  1s -24266.3019  2s  -3564.0505  2p  -3200.9532  3s   -650.9243  3p   -530.3130
       3d   -338.6611
  18-  1s -24266.3394  2s  -3564.0841  2p  -3200.9869  3s   -650.9594  3p   -530.3482
       3d   -338.6959
```

The ground state in LAK, on a 3×4×3 mesh, where the highest filled level is at 1.3031 and the lowest empty one at 2.7744 eV. Its core levels, by atom, are:

```
       N       E                     dE             d eps       ncg     rms          rms(c)
DAV:   9     0.965381181062E+02    0.39161E-06   -0.94561E-06  2812   0.313E-02
   1 F= 0.96538118E+02 E0= 0.96538118E+02  d E =-.584029E-68

the core state eigenenergies are
   1-  1s  -2436.8270  2s   -218.8084  2p   -163.2192
   2-  1s  -2436.8270  2s   -218.8083  2p   -163.2191
   3-  1s  -2782.5400  2s   -258.3396  2p   -197.0843
   4-  1s  -2780.4845  2s   -256.3281  2p   -195.0701
   5-  1s  -2782.5346  2s   -258.3317  2p   -197.0764
   6-  1s  -2782.5346  2s   -258.3317  2p   -197.0764
   7-  1s  -2781.6850  2s   -257.5080  2p   -196.2515
   8-  1s  -2781.6850  2s   -257.5080  2p   -196.2515
   9-  1s  -2780.4845  2s   -256.3281  2p   -195.0701
  10-  1s  -2782.5400  2s   -258.3397  2p   -197.0843
  11-  1s  -2781.5241  2s   -257.3665  2p   -196.1086
  12-  1s  -2781.4067  2s   -257.2342  2p   -195.9773
  13-  1s  -2781.5241  2s   -257.3665  2p   -196.1086
  14-  1s  -2781.4067  2s   -257.2342  2p   -195.9773
  15-  1s -24287.1342  2s  -3575.5757  2p  -3213.4896  3s   -655.7020  3p   -535.0684
       3d   -343.5836
  16-  1s -24287.1342  2s  -3575.5757  2p  -3213.4896  3s   -655.7020  3p   -535.0684
       3d   -343.5836
  17-  1s -24287.0522  2s  -3575.4763  2p  -3213.3911  3s   -655.5988  3p   -534.9649
       3d   -343.4796
  18-  1s -24287.0854  2s  -3575.5052  2p  -3213.4200  3s   -655.6295  3p   -534.9956
       3d   -343.5100
```

A level's depth is the highest filled level less its own energy:

| Site | Shell | Depth in r²SCAN (eV) | Depth in LAK (eV) |
| --- | --- | --- | --- |
| S1 | 2p | 162.157 | 164.522 |
| Cl1 | 2p | 195.761 | 198.387 |
| Cl2 | 2p | 193.903 | 196.373 |
| Cl3 | 2p | 195.758 | 198.380 |
| Cl4 | 2p | 195.098 | 197.555 |
| Cl5 | 2p | 194.954 | 197.412 |
| Cl6 | 2p | 194.831 | 197.280 |
| Pd1 | 3d | 340.094 | 344.887 |
| Pd2 | 3d | 339.958 | 344.783 |
| Pd3 | 3d | 339.993 | 344.813 |

Its holes are made in a supercell of 54 atoms, in which a hole's images lie at least 10.2 Å away. The electron leaves the cell, whose charge a uniform background cancels.

The charge's images are screened by the electrons' permittivity, which r²SCAN gives, for independent particles and at zero frequency, as:

```
  frequency dependent      REAL DIELECTRIC FUNCTION (independent particle, no local field effects) density-density
     E(ev)        X           Y           Z          XY          YZ          ZX
  --------------------------------------------------------------------------------------------------------------
    0.000000    5.961277    5.149752    5.328610   -0.261956    0.136289   -0.294822
```

With it, Ewald's sum for a point charge in this supercell gives 0.339 eV, which the images have taken off the hole's energy and is added back.

A hole in S1's 2p shell, on a 2×2×2 mesh. The settings with the hole are below, and then the last cycles without it and with it.

```
ENCUT = 450
LREAL = Auto
NBANDS = 213
ISMEAR = 0
SIGMA = 0.03
METAGGA = R2SCAN
ICORELEVEL = 2
CLNT = 1
CLN = 2
CLL = 1
CLZ = 1
NELECT = 408.0

       N       E                     dE             d eps       ncg     rms          rms(c)
DAV:   8    -0.569351608327E+03    0.16614E-04   -0.92829E-04  4256   0.637E-02    0.459E-02
DAV:   9    -0.569351619985E+03   -0.11658E-04   -0.57433E-05  2011   0.221E-02
   1 F= -.56935162E+03 E0= -.56935162E+03  d E =-.404283E-17
the core state eigenenergies are
   1-  1s  -2432.2428  2s   -215.8746  2p   -160.5253

       N       E                     dE             d eps       ncg     rms          rms(c)
DAV:  13    -0.627750098951E+03   -0.14726E-03   -0.44965E-04  3600   0.609E-02    0.574E-02
DAV:  14    -0.627750115391E+03   -0.16440E-04   -0.17468E-04  2616   0.306E-02
   1 F= -.62775012E+03 E0= -.62775012E+03  d E =-.302429E-10
```

VASP's list of core levels for the supercell without the hole has it at -160.5253 eV. So the hole adds (-627.750) − (-569.352) + (-160.525) + 0.339 = -218.585 eV to the level's depth.

A hole in Cl1's 2p shell, on a 2×2×2 mesh. The settings with the hole are below, and then the last cycles without it and with it.

```
ENCUT = 450
LREAL = Auto
NBANDS = 213
ISMEAR = 0
SIGMA = 0.03
METAGGA = R2SCAN
ICORELEVEL = 2
CLNT = 2
CLN = 2
CLL = 1
CLZ = 1
NELECT = 408.0

       N       E                     dE             d eps       ncg     rms          rms(c)
DAV:   8    -0.569373529588E+03    0.11937E-04   -0.86457E-04  4288   0.630E-02    0.449E-02
DAV:   9    -0.569373540931E+03   -0.11343E-04   -0.54335E-05  2011   0.223E-02
   1 F= -.56937354E+03 E0= -.56937354E+03  d E =-.950622E-17
the core state eigenenergies are
   7-  1s  -2777.2878  2s   -255.2513  2p   -194.1474

       N       E                     dE             d eps       ncg     rms          rms(c)
DAV:  14    -0.656311992319E+03   -0.50856E-03   -0.12109E-03  4408   0.844E-02    0.610E-02
DAV:  15    -0.656312043680E+03   -0.51361E-04   -0.19039E-04  2680   0.416E-02
   1 F= -.65631204E+03 E0= -.65631204E+03  d E =-.753325E-10
```

VASP's list of core levels for the supercell without the hole has it at -194.1474 eV. So the hole adds (-656.312) − (-569.374) + (-194.147) + 0.339 = -280.747 eV to the level's depth.

A hole in Cl2's 2p shell, on a 2×2×2 mesh. The settings with the hole are below, and then the last cycles without it and with it.

```
ENCUT = 450
LREAL = Auto
NBANDS = 213
ISMEAR = 0
SIGMA = 0.03
METAGGA = R2SCAN
ICORELEVEL = 2
CLNT = 2
CLN = 2
CLL = 1
CLZ = 1
NELECT = 408.0

       N       E                     dE             d eps       ncg     rms          rms(c)
DAV:   8    -0.569387174716E+03    0.12383E-04   -0.95513E-04  4304   0.654E-02    0.457E-02
DAV:   9    -0.569387186127E+03   -0.11412E-04   -0.58573E-05  2011   0.229E-02
   1 F= -.56938719E+03 E0= -.56938719E+03  d E =-.793969E-17
the core state eigenenergies are
   7-  1s  -2775.4153  2s   -253.4025  2p   -192.2963

       N       E                     dE             d eps       ncg     rms          rms(c)
DAV:  13    -0.658305098512E+03   -0.50844E-03   -0.10858E-03  3800   0.886E-02    0.666E-02
DAV:  14    -0.658305128414E+03   -0.29902E-04   -0.20928E-04  2712   0.393E-02
   1 F= -.65830513E+03 E0= -.65830513E+03  d E =-.144975E-15
```

VASP's list of core levels for the supercell without the hole has it at -192.2963 eV. So the hole adds (-658.305) − (-569.387) + (-192.296) + 0.339 = -280.875 eV to the level's depth.

A hole in Cl4's 2p shell, on a 2×2×2 mesh. The settings with the hole are below, and then the last cycles without it and with it.

```
ENCUT = 450
LREAL = Auto
NBANDS = 213
ISMEAR = 0
SIGMA = 0.03
METAGGA = R2SCAN
ICORELEVEL = 2
CLNT = 2
CLN = 2
CLL = 1
CLZ = 1
NELECT = 408.0

       N       E                     dE             d eps       ncg     rms          rms(c)
DAV:   8    -0.569384067444E+03    0.14095E-04   -0.93717E-04  4280   0.652E-02    0.460E-02
DAV:   9    -0.569384078854E+03   -0.11410E-04   -0.59921E-05  2011   0.234E-02
   1 F= -.56938408E+03 E0= -.56938408E+03  d E =-.805784E-17
the core state eigenenergies are
   7-  1s  -2776.6430  2s   -254.5957  2p   -193.4923

       N       E                     dE             d eps       ncg     rms          rms(c)
DAV:  13    -0.657104594086E+03   -0.20299E-03   -0.49757E-04  3616   0.546E-02    0.498E-02
DAV:  14    -0.657104611986E+03   -0.17900E-04   -0.66276E-05  2016   0.289E-02
   1 F= -.65710461E+03 E0= -.65710461E+03  d E =-.625401E-13
```

VASP's list of core levels for the supercell without the hole has it at -193.4923 eV. So the hole adds (-657.105) − (-569.384) + (-193.492) + 0.339 = -280.874 eV to the level's depth.

A hole in Cl6's 2p shell, on a 2×2×2 mesh. The settings with the hole are below, and then the last cycles without it and with it.

```
ENCUT = 450
LREAL = Auto
NBANDS = 213
ISMEAR = 0
SIGMA = 0.03
METAGGA = R2SCAN
ICORELEVEL = 2
CLNT = 2
CLN = 2
CLL = 1
CLZ = 1
NELECT = 408.0

       N       E                     dE             d eps       ncg     rms          rms(c)
DAV:   8    -0.569384098752E+03    0.92935E-05   -0.93342E-04  4280   0.646E-02    0.450E-02
DAV:   9    -0.569384109677E+03   -0.10925E-04   -0.58350E-05  2003   0.232E-02
   1 F= -.56938411E+03 E0= -.56938411E+03  d E =-.695809E-17
the core state eigenenergies are
   7-  1s  -2776.3742  2s   -254.3322  2p   -193.2284

       N       E                     dE             d eps       ncg     rms          rms(c)
DAV:  13    -0.657355961731E+03   -0.28460E-03   -0.87270E-04  3816   0.872E-02    0.657E-02
DAV:  14    -0.657356007028E+03   -0.45296E-04   -0.12553E-04  2176   0.323E-02
   1 F= -.65735601E+03 E0= -.65735601E+03  d E =-.482894E-11
```

VASP's list of core levels for the supercell without the hole has it at -193.2284 eV. So the hole adds (-657.356) − (-569.384) + (-193.228) + 0.339 = -280.861 eV to the level's depth.

A hole in Pd1's 3d shell, on a 2×2×2 mesh. The hole pulls an empty level down to the valence top or below it, and the gap, which is negative if an empty level of one spin lies under a filled one of the other, goes from 1.34 to 0.08 eV. Electrons flow into that level, and the charge may spread. The settings with the hole are below, and then the last cycles without it and with it.

```
ENCUT = 450
LREAL = Auto
NBANDS = 217
ISMEAR = 0
SIGMA = 0.03
NELECT = 416.0
METAGGA = R2SCAN
ICORELEVEL = 2
CLNT = 3
CLN = 3
CLL = 2
CLZ = 1

       N       E                     dE             d eps       ncg     rms          rms(c)
DAV:   8    -0.567916139456E+03    0.63385E-04   -0.84708E-04  4368   0.119E-01    0.793E-02
DAV:   9    -0.567916108337E+03    0.31119E-04   -0.16143E-04  2368   0.515E-02
   1 F= -.56791611E+03 E0= -.56791611E+03  d E =-.123596E-35
the core state eigenenergies are
  43-  1s -24266.0056  2s  -3563.7891  2p  -3200.6881  3s   -650.6994  3p   -530.0883
       3d   -338.4345

       N       E                     dE             d eps       ncg     rms          rms(c)
DAV:  20    -0.952728027081E+03    0.75386E-04   -0.72325E-04  4312   0.877E-02    0.137E-01
DAV:  21    -0.952728069866E+03   -0.42785E-04   -0.43925E-04  4088   0.714E-02
   1 F= -.95272807E+03 E0= -.95272735E+03  d E =-.144106E-02
```

VASP's list of core levels for the supercell without the hole has it at -338.4345 eV. So the hole adds (-952.727) − (-567.916) + (-338.435) + 0.339 = -722.907 eV to the level's depth.

A hole in Pd2's 3d shell, on a 2×2×2 mesh. The hole pulls an empty level down to the valence top or below it, and the gap, which is negative if an empty level of one spin lies under a filled one of the other, goes from 1.34 to 0.05 eV. Electrons flow into that level, and the charge may spread. The settings with the hole are below, and then the last cycles without it and with it.

```
ENCUT = 450
LREAL = Auto
NBANDS = 217
ISMEAR = 0
SIGMA = 0.03
NELECT = 416.0
METAGGA = R2SCAN
ICORELEVEL = 2
CLNT = 3
CLN = 3
CLL = 2
CLZ = 1

       N       E                     dE             d eps       ncg     rms          rms(c)
DAV:  19    -0.567918073040E+03   -0.55185E-04   -0.65216E-04  4688   0.971E-02    0.149E-01
DAV:  20    -0.567918053676E+03    0.19365E-04   -0.22781E-04  3056   0.443E-02
   1 F= -.56791805E+03 E0= -.56791805E+03  d E =-.145804E-34
the core state eigenenergies are
  43-  1s -24265.9091  2s  -3563.6757  2p  -3200.5756  3s   -650.5834  3p   -529.9722
       3d   -338.3178

       N       E                     dE             d eps       ncg     rms          rms(c)
DAV:  21    -0.952956244652E+03   -0.86889E-04   -0.51862E-04  4496   0.189E-01    0.185E-01
DAV:  22    -0.952956203762E+03    0.40891E-04   -0.26314E-04  3408   0.436E-02
   1 F= -.95295620E+03 E0= -.95295245E+03  d E =-.751012E-02
```

VASP's list of core levels for the supercell without the hole has it at -338.3178 eV. So the hole adds (-952.952) − (-567.918) + (-338.318) + 0.339 = -723.013 eV to the level's depth.

| Site | Depth (eV) | Hole taken from | What it adds (eV) | Sum (eV) |
| --- | --- | --- | --- | --- |
| S1 | 162.157 | S1 | -218.585 | -56.428 |
| Cl1 | 195.761 | Cl1 | -280.747 | -84.986 |
| Cl2 | 193.903 | Cl2 | -280.875 | -86.972 |
| Cl3 | 195.758 | Cl1 | -280.747 | -84.989 |
| Cl4 | 195.098 | Cl4 | -280.874 | -85.776 |
| Cl5 | 194.954 | Cl6 | -280.861 | -85.908 |
| Cl6 | 194.831 | Cl6 | -280.861 | -86.031 |
| Pd1 | 340.094 | Pd1 | -722.907 | -382.813 |
| Pd2 | 339.958 | Pd2 | -723.013 | -383.056 |
| Pd3 | 339.993 | Pd2 | -723.013 | -383.021 |

### PdS2Cl6, a competing phase

Within 0.02 Å its space group is P-1, and its cell of 9 atoms has these vectors in Å, which fix x, y and z: a₁ = (4.2266, 0.0198, -0.0138); a₂ = (-0.4111, 6.7868, -0.0159); a₃ = (-1.1725, -2.0874, 7.8090). Each atom's number in VASP's tables for this cell (a supercell has its own), its site and its fractional coordinates are:

(This output is printed above, under “NMR shieldings of Pd2SCl6, polymorph S2”.)

(This table is printed above, under “NMR shieldings of Pd2SCl6, polymorph S2”.)

The ground state in r²SCAN, on a 6×4×3 mesh, where the highest filled level is at 1.2761 and the lowest empty one at 2.9837 eV. Its core levels, by atom, are:

```
       N       E                     dE             d eps       ncg     rms          rms(c)
DAV:   9    -0.772564429237E+02    0.15519E-05   -0.13333E-06  2280   0.155E-02
   1 F= -.77256443E+02 E0= -.77256443E+02  d E =-.834261E-61

the core state eigenenergies are
   1-  1s  -2432.2664  2s   -215.9195  2p   -160.5687
   2-  1s  -2432.2664  2s   -215.9195  2p   -160.5687
   3-  1s  -2777.4800  2s   -255.4401  2p   -194.3364
   4-  1s  -2775.8271  2s   -253.8146  2p   -192.7083
   5-  1s  -2775.8271  2s   -253.8146  2p   -192.7083
   6-  1s  -2777.3755  2s   -255.3350  2p   -194.2314
   7-  1s  -2777.3755  2s   -255.3350  2p   -194.2314
   8-  1s  -2777.4800  2s   -255.4401  2p   -194.3364
   9-  1s -24266.2961  2s  -3564.0695  2p  -3200.9709  3s   -650.9445  3p   -530.3335
       3d   -338.6827
```

The ground state in LAK, on a 6×4×3 mesh, where the highest filled level is at 1.2640 and the lowest empty one at 3.0935 eV. Its core levels, by atom, are:

```
       N       E                     dE             d eps       ncg     rms          rms(c)
DAV:  11     0.217317978697E+02   -0.58338E-06   -0.27300E-07  2280   0.914E-03
   1 F= 0.21731798E+02 E0= 0.21731798E+02  d E =-.222156E-52

the core state eigenenergies are
   1-  1s  -2436.4978  2s   -218.5064  2p   -162.9151
   2-  1s  -2436.4978  2s   -218.5062  2p   -162.9149
   3-  1s  -2782.4234  2s   -258.2223  2p   -196.9669
   4-  1s  -2780.5896  2s   -256.4351  2p   -195.1770
   5-  1s  -2780.5896  2s   -256.4351  2p   -195.1770
   6-  1s  -2782.3115  2s   -258.1125  2p   -196.8569
   7-  1s  -2782.3115  2s   -258.1125  2p   -196.8569
   8-  1s  -2782.4234  2s   -258.2223  2p   -196.9669
   9-  1s -24287.0268  2s  -3575.4746  2p  -3213.3882  3s   -655.6001  3p   -534.9664
       3d   -343.4820
```

A level's depth is the highest filled level less its own energy:

| Site | Shell | Depth in r²SCAN (eV) | Depth in LAK (eV) |
| --- | --- | --- | --- |
| S1 | 2p | 161.845 | 164.179 |
| Cl1 | 2p | 195.613 | 198.231 |
| Cl2 | 2p | 193.984 | 196.441 |
| Cl3 | 2p | 195.508 | 198.121 |
| Pd1 | 3d | 339.959 | 344.746 |

Its holes are made in a supercell of 36 atoms, in which a hole's images lie at least 9.5 Å away. The electron leaves the cell, whose charge a uniform background cancels.

The charge's images are screened by the electrons' permittivity, which r²SCAN gives, for independent particles and at zero frequency, as:

```
  frequency dependent      REAL DIELECTRIC FUNCTION (independent particle, no local field effects) density-density
     E(ev)        X           Y           Z          XY          YZ          ZX
  --------------------------------------------------------------------------------------------------------------
    0.000000    4.161277    5.615755    5.728662   -0.323059   -0.017568    0.001352
```

With it, Ewald's sum for a point charge in this supercell gives 0.416 eV, which the images have taken off the hole's energy and is added back.

A hole in S1's 2p shell, on a 3×3×2 mesh. The settings with the hole are below, and then the last cycles without it and with it.

```
ENCUT = 450
LREAL = Auto
NBANDS = 136
ISMEAR = 0
SIGMA = 0.03
METAGGA = R2SCAN
ICORELEVEL = 2
CLNT = 1
CLN = 2
CLL = 1
CLZ = 1
NELECT = 256.0

       N       E                     dE             d eps       ncg     rms          rms(c)
DAV:   6    -0.315528861763E+03   -0.18968E-04   -0.19975E-03  3224   0.170E-01    0.799E-02
DAV:   7    -0.315528881960E+03   -0.20197E-04   -0.30451E-04  2752   0.712E-02
   1 F= -.31552888E+03 E0= -.31552888E+03  d E =-.259414E-15
the core state eigenenergies are
   1-  1s  -2432.0730  2s   -215.7268  2p   -160.3758

       N       E                     dE             d eps       ncg     rms          rms(c)
DAV:  14    -0.374050728724E+03   -0.70220E-04   -0.21273E-04  2744   0.526E-02    0.291E-02
DAV:  15    -0.374050727000E+03    0.17241E-05   -0.41750E-05  1600   0.224E-02
   1 F= -.37405073E+03 E0= -.37405073E+03  d E =-.421591E-15
```

VASP's list of core levels for the supercell without the hole has it at -160.3758 eV. So the hole adds (-374.051) − (-315.529) + (-160.376) + 0.416 = -218.481 eV to the level's depth.

A hole in Cl1's 2p shell, on a 3×3×2 mesh. The settings with the hole are below, and then the last cycles without it and with it.

```
ENCUT = 450
LREAL = Auto
NBANDS = 136
ISMEAR = 0
SIGMA = 0.03
METAGGA = R2SCAN
ICORELEVEL = 2
CLNT = 2
CLN = 2
CLL = 1
CLZ = 1
NELECT = 256.0

       N       E                     dE             d eps       ncg     rms          rms(c)
DAV:   6    -0.315549726272E+03   -0.12423E-04   -0.20543E-03  3192   0.154E-01    0.789E-02
DAV:   7    -0.315549759539E+03   -0.33268E-04   -0.28179E-04  2736   0.573E-02
   1 F= -.31554976E+03 E0= -.31554976E+03  d E =-.609790E-14
the core state eigenenergies are
   9-  1s  -2777.3074  2s   -255.2676  2p   -194.1639

       N       E                     dE             d eps       ncg     rms          rms(c)
DAV:  13    -0.402409304604E+03   -0.13226E-03   -0.24484E-04  2792   0.496E-02    0.796E-02
DAV:  14    -0.402409333485E+03   -0.28881E-04   -0.13738E-04  2320   0.543E-02
   1 F= -.40240933E+03 E0= -.40240933E+03  d E =-.241040E-12
```

VASP's list of core levels for the supercell without the hole has it at -194.1639 eV. So the hole adds (-402.409) − (-315.550) + (-194.164) + 0.416 = -280.607 eV to the level's depth.

A hole in Cl2's 2p shell, on a 3×3×2 mesh. The settings with the hole are below, and then the last cycles without it and with it.

```
ENCUT = 450
LREAL = Auto
NBANDS = 136
ISMEAR = 0
SIGMA = 0.03
METAGGA = R2SCAN
ICORELEVEL = 2
CLNT = 2
CLN = 2
CLL = 1
CLZ = 1
NELECT = 256.0

       N       E                     dE             d eps       ncg     rms          rms(c)
DAV:   6    -0.315564680113E+03   -0.15390E-04   -0.22043E-03  3264   0.179E-01    0.855E-02
DAV:   7    -0.315564706626E+03   -0.26513E-04   -0.32554E-04  2856   0.752E-02
   1 F= -.31556471E+03 E0= -.31556471E+03  d E =-.168658E-14
the core state eigenenergies are
   9-  1s  -2775.6628  2s   -253.6499  2p   -192.5436

       N       E                     dE             d eps       ncg     rms          rms(c)
DAV:  13    -0.404250629249E+03   -0.17259E-03   -0.38495E-04  2960   0.760E-02    0.313E-02
DAV:  14    -0.404250630816E+03   -0.15665E-05   -0.56511E-05  1600   0.283E-02
   1 F= -.40425063E+03 E0= -.40425063E+03  d E =-.104701E-16
```

VASP's list of core levels for the supercell without the hole has it at -192.5436 eV. So the hole adds (-404.251) − (-315.565) + (-192.544) + 0.416 = -280.813 eV to the level's depth.

A hole in Pd1's 3d shell, on a 3×3×2 mesh. The settings with the hole are below, and then the last cycles without it and with it.

```
ENCUT = 450
LREAL = Auto
NBANDS = 140
ISMEAR = 0
SIGMA = 0.03
NELECT = 264.0
METAGGA = R2SCAN
ICORELEVEL = 2
CLNT = 3
CLN = 3
CLL = 2
CLZ = 1

       N       E                     dE             d eps       ncg     rms          rms(c)
DAV:   7    -0.314091665987E+03    0.67101E-04   -0.10057E-03  4736   0.233E-01    0.697E-02
DAV:   8    -0.314091668348E+03   -0.23605E-05   -0.23329E-04  2840   0.613E-02
   1 F= -.31409167E+03 E0= -.31409167E+03  d E =-.167222E-37
the core state eigenenergies are
  33-  1s -24266.0494  2s  -3563.8389  2p  -3200.7377  3s   -650.7455  3p   -530.1344
       3d   -338.4812

       N       E                     dE             d eps       ncg     rms          rms(c)
DAV:  38    -0.698839847123E+03   -0.14603E-03   -0.18119E-03  3068   0.103E-01    0.198E-01
DAV:  39    -0.698839828388E+03    0.18735E-04   -0.65625E-05  2024   0.542E-02
   1 F= -.69883983E+03 E0= -.69883983E+03  d E =-.665803E-05
```

VASP's list of core levels for the supercell without the hole has it at -338.4812 eV. So the hole adds (-698.840) − (-314.092) + (-338.481) + 0.416 = -722.813 eV to the level's depth.

| Site | Depth (eV) | Hole taken from | What it adds (eV) | Sum (eV) |
| --- | --- | --- | --- | --- |
| S1 | 161.845 | S1 | -218.481 | -56.637 |
| Cl1 | 195.613 | Cl1 | -280.607 | -84.995 |
| Cl2 | 193.984 | Cl2 | -280.813 | -86.829 |
| Cl3 | 195.508 | Cl1 | -280.607 | -85.100 |
| Pd1 | 339.959 | Pd1 | -722.813 | -382.854 |

### PdCl2, a competing phase

Within 0.02 Å its space group is P21/c, and its cell of 6 atoms has these vectors in Å, which fix x, y and z: a₁ = (0.0000, -3.8362, 0.0000); a₂ = (-5.5138, 0.0000, 0.0072); a₃ = (1.9686, 0.0000, -6.1450). Each atom's number in VASP's tables for this cell (a supercell has its own), its site and its fractional coordinates are:

```
  1 Cl1   0.75811 0.24234 0.18519
  2 Cl1   0.25811 0.75766 0.31481
  3 Cl1   0.24189 0.75766 0.81481
  4 Cl1   0.74189 0.24234 0.68519
  5 Pd1   0.00000 0.50000 0.00000
  6 Pd1   0.50000 0.50000 0.50000
```

| Site | Atoms in the cell | Neighbours (within 1.2 times either atom's nearest, as they are or scaled by covalent radii, with no atom but hydrogen between; a cation among anions lists only those) |
| --- | --- | --- |
| Cl1 | 4 | 2 Pd at 2.31 Å |
| Pd1 | 2 | 4 Cl at 2.31 Å |

The ground state in r²SCAN, on a 6×5×4 mesh, where the highest filled level is at 2.3027 and the lowest empty one at 3.2277 eV. Its core levels, by atom, are:

```
       N       E                     dE             d eps       ncg     rms          rms(c)
DAV:   8    -0.710205795688E+02   -0.10861E-05   -0.10138E-06  2816   0.277E-02
   1 F= -.71020580E+02 E0= -.71020580E+02  d E =-.750406E-26

the core state eigenenergies are
   1-  1s  -2775.9047  2s   -253.8619  2p   -192.7582
   2-  1s  -2775.9047  2s   -253.8619  2p   -192.7582
   3-  1s  -2775.9047  2s   -253.8619  2p   -192.7582
   4-  1s  -2775.9047  2s   -253.8619  2p   -192.7582
   5-  1s -24265.3201  2s  -3563.0667  2p  -3199.9694  3s   -649.9421  3p   -529.3309
       3d   -337.6787
   6-  1s -24265.3201  2s  -3563.0667  2p  -3199.9694  3s   -649.9421  3p   -529.3309
       3d   -337.6787
```

The ground state in LAK, on a 6×5×4 mesh, where the highest filled level is at 2.3045 and the lowest empty one at 3.4342 eV. Its core levels, by atom, are:

```
       N       E                     dE             d eps       ncg     rms          rms(c)
DAV:   9     0.497299778541E+02   -0.11954E-05   -0.53107E-06  3792   0.173E-02
   1 F= 0.49729978E+02 E0= 0.49729978E+02  d E =-.292806E-17

the core state eigenenergies are
   1-  1s  -2780.5800  2s   -256.4105  2p   -195.1534
   2-  1s  -2780.5800  2s   -256.4105  2p   -195.1534
   3-  1s  -2780.5800  2s   -256.4105  2p   -195.1534
   4-  1s  -2780.5800  2s   -256.4105  2p   -195.1534
   5-  1s -24286.0198  2s  -3574.4415  2p  -3212.3562  3s   -654.5658  3p   -533.9319
       3d   -342.4464
   6-  1s -24286.0198  2s  -3574.4415  2p  -3212.3562  3s   -654.5658  3p   -533.9319
       3d   -342.4464
```

A level's depth is the highest filled level less its own energy:

| Site | Shell | Depth in r²SCAN (eV) | Depth in LAK (eV) |
| --- | --- | --- | --- |
| Cl1 | 2p | 195.061 | 197.458 |
| Pd1 | 3d | 339.981 | 344.751 |

Its holes are made in a supercell of 36 atoms, in which a hole's images lie at least 9.4 Å away. The electron leaves the cell, whose charge a uniform background cancels.

The charge's images are screened by the electrons' permittivity, which r²SCAN gives, for independent particles and at zero frequency, as:

```
  frequency dependent      REAL DIELECTRIC FUNCTION (independent particle, no local field effects) density-density
     E(ev)        X           Y           Z          XY          YZ          ZX
  --------------------------------------------------------------------------------------------------------------
    0.000000    5.934451    5.493455    8.489736    0.000000    0.000000   -1.001045
```

With it, Ewald's sum for a point charge in this supercell gives 0.346 eV, which the images have taken off the hole's energy and is added back.

A hole in Cl1's 2p shell, on a 3×3×2 mesh. The settings with the hole are below, and then the last cycles without it and with it.

```
ENCUT = 450
LREAL = Auto
NBANDS = 152
ISMEAR = 0
SIGMA = 0.03
METAGGA = R2SCAN
ICORELEVEL = 2
CLNT = 1
CLN = 2
CLL = 1
CLZ = 1
NELECT = 288.0

       N       E                     dE             d eps       ncg     rms          rms(c)
DAV:   6    -0.443947417046E+03    0.10431E-03   -0.95269E-04  3568   0.150E-01    0.760E-02
DAV:   7    -0.443947418393E+03   -0.13472E-05   -0.16215E-04  2544   0.505E-02
   1 F= -.44394742E+03 E0= -.44394742E+03  d E =-.504583E-17
the core state eigenenergies are
   1-  1s  -2775.3957  2s   -253.3531  2p   -192.2494

       N       E                     dE             d eps       ncg     rms          rms(c)
DAV:  12    -0.533027518921E+03   -0.42679E-04   -0.26522E-04  3232   0.489E-02    0.441E-02
DAV:  13    -0.533027542598E+03   -0.23677E-04   -0.57015E-05  1920   0.206E-02
   1 F= -.53302754E+03 E0= -.53302754E+03  d E =-.204910E-14
```

VASP's list of core levels for the supercell without the hole has it at -192.2494 eV. So the hole adds (-533.028) − (-443.947) + (-192.249) + 0.346 = -280.984 eV to the level's depth.

A hole in Pd1's 3d shell, on a 3×3×2 mesh. The hole pulls an empty level down to the valence top or below it, and the gap, which is negative if an empty level of one spin lies under a filled one of the other, goes from 0.83 to 0.08 eV. Electrons flow into that level, and the charge may spread. The settings with the hole are below, and then the last cycles without it and with it.

```
ENCUT = 450
LREAL = Auto
NBANDS = 156
ISMEAR = 0
SIGMA = 0.03
NELECT = 296.0
METAGGA = R2SCAN
ICORELEVEL = 2
CLNT = 2
CLN = 3
CLL = 2
CLZ = 1

       N       E                     dE             d eps       ncg     rms          rms(c)
DAV:   8    -0.442481355598E+03    0.41269E-04   -0.47868E-04  3816   0.984E-02    0.693E-02
DAV:   9    -0.442481342244E+03    0.13354E-04   -0.14339E-04  2648   0.647E-02
   1 F= -.44248134E+03 E0= -.44248134E+03  d E =-.515886E-16
the core state eigenenergies are
  25-  1s -24264.7176  2s  -3562.4804  2p  -3199.3804  3s   -649.3893  3p   -528.7781
       3d   -337.1234

       N       E                     dE             d eps       ncg     rms          rms(c)
DAV:  33    -0.828744019525E+03    0.10002E-03   -0.79683E-05  2376   0.734E-02    0.297E-01
DAV:  34    -0.828743999997E+03    0.19528E-04   -0.44433E-05  2016   0.243E-02
   1 F= -.82874400E+03 E0= -.82874183E+03  d E =-.434199E-02
```

VASP's list of core levels for the supercell without the hole has it at -337.1234 eV. So the hole adds (-828.742) − (-442.481) + (-337.123) + 0.346 = -723.038 eV to the level's depth.

| Site | Depth (eV) | Hole taken from | What it adds (eV) | Sum (eV) |
| --- | --- | --- | --- | --- |
| Cl1 | 195.061 | Cl1 | -280.984 | -85.923 |
| Pd1 | 339.981 | Pd1 | -723.038 | -383.057 |

### Shifts

The mean of Cl's sums in PdS2Cl6, weighted by atoms, is -85.641 eV. So Cl1's line lies at -84.986 − (-85.641) = +0.66 eV from it. The column without the hole is the same difference of the depths alone, and the error bar is how much that changes in LAK.

| Element | Reference | Mean of its sums (eV) |
| --- | --- | --- |
| S | PdS2Cl6 | -56.637 |
| Cl | PdS2Cl6 | -85.641 |
| Pd | PdS2Cl6 | -382.854 |

| Line | Phase | Site | Atoms | Reference | Shift (eV) | That shell's level, without the hole (eV) | Own hole |
| --- | --- | --- | --- | --- | --- | --- | --- |
| S 2p | S2 | S1 | 2 | PdS2Cl6 | +0.21 ± 0.03 | +0.31 | yes |
| Cl 2p | S2 | Cl1 | 2 | PdS2Cl6 | +0.66 ± 0.06 | +0.73 | yes |
| Cl 2p | S2 | Cl2 | 2 | PdS2Cl6 | -1.33 ± 0.09 | -1.13 | yes |
| Cl 2p | S2 | Cl3 | 2 | PdS2Cl6 | +0.65 ± 0.06 | +0.72 | no |
| Cl 2p | S2 | Cl4 | 2 | PdS2Cl6 | -0.14 ± 0.11 | +0.06 | yes |
| Cl 2p | S2 | Cl5 | 2 | PdS2Cl6 | -0.27 ± 0.10 | -0.08 | no |
| Cl 2p | S2 | Cl6 | 2 | PdS2Cl6 | -0.39 ± 0.11 | -0.20 | yes |
| Cl 2p | PdS2Cl6 | Cl1 | 2 | PdS2Cl6 | +0.65 ± 0.06 | +0.58 | yes |
| Cl 2p | PdS2Cl6 | Cl2 | 2 | PdS2Cl6 | -1.19 ± 0.11 | -1.05 | yes |
| Cl 2p | PdS2Cl6 | Cl3 | 2 | PdS2Cl6 | +0.54 ± 0.05 | +0.47 | no |
| Cl 2p | PdCl2 | Cl1 | 4 | PdS2Cl6 | -0.28 ± 0.17 | +0.03 | yes |
| Pd 3d | S2 | Pd1 | 2 | PdS2Cl6 | +0.04 ± 0.34 | +0.13 | yes |
| Pd 3d | S2 | Pd2 | 1 | PdS2Cl6 | -0.20 ± 0.38 | +0.00 | yes |
| Pd 3d | S2 | Pd3 | 1 | PdS2Cl6 | -0.17 ± 0.37 | +0.03 | no |
| Pd 3d | PdCl2 | Pd1 | 2 | PdS2Cl6 | -0.20 ± 0.36 | +0.02 | yes |

Where a hole closes the gap in one of two crystals that are compared, that crystal's correction for images is added to the ± of that line's shifts and spacings, and where it does in both, the difference between their corrections is.

The spacing of two elements' lines needs no valence top, and no correction for images while both holes stay compact, so its change from a competing phase is the surer mark. Its error bar is how much the same change, taken from the depths alone, differs in LAK.

| Lines | Phase | Competing phase | Difference of the mean sums (eV) | The same in the competing phase (eV) | Change (eV) |
| --- | --- | --- | --- | --- | --- |
| Cl 2p − S 2p | S2 | PdS2Cl6 | -29.349 | -29.005 | -0.34 ± 0.08 |
| Pd 3d − S 2p | S2 | PdS2Cl6 | -326.498 | -326.218 | -0.28 ± 0.35 |
| Pd 3d − Cl 2p | S2 | PdS2Cl6 | -297.149 | -297.213 | +0.06 ± 0.41 |
| Pd 3d − Cl 2p | S2 | PdCl2 | -297.149 | -297.134 | -0.01 ± 0.09 |

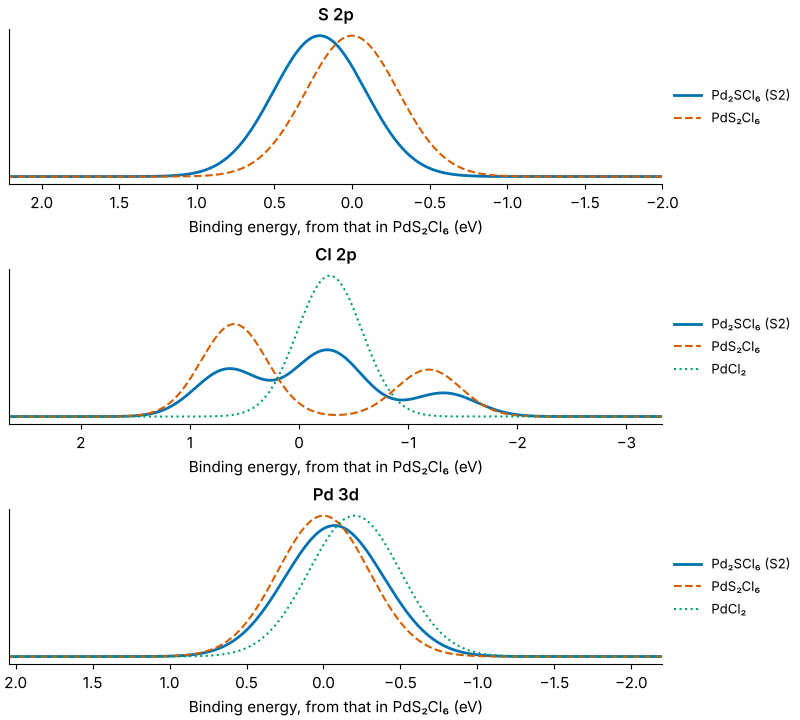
The core-level photoemission lines of Pd2SCl6 (S2) and of its competing phases, with a core hole, in r²SCAN. Each crystal's energies are counted from its own valence top, or Fermi level if it has no gap, so unless both are metals, an offset between two crystals' lines includes the difference between those zeros. Each panel's zero is the mean line of the phase that its axis names. Lines are drawn 0.7 eV wide, without spin–orbit partners or satellites.


Each is the whole time from the start to the converged result. Like runs can differ several times over from one machine to another.

```
```

## X-ray absorption at the K edges of Pd2SCl6, polymorph S2

At a K edge an X-ray lifts a 1s electron into the empty states that have p character at the same atom. The edge's place follows the atom's charge, and its shape the neighbours' arrangement, so it is a fingerprint of the site that needs no long-range order. An electron-loss spectrum at small angles has the same shape.

The hole pulls those states down, so it is put in. For each absorbing site a supercell is converged in r²SCAN at a cutoff of 450 eV, with the atoms held and one electron taken from that atom's 1s shell. With that density held, many more bands are found on a mesh at least as fine, and VASP sums the dipole transitions into the imaginary permittivity ε₂. It prints that multiplied by the factor CH_AMPLIFICATION, and the cross-section is σ = ωε₂V/c, with V the supercell's volume.

A transition's energy is the cost of making the hole, plus the empty level's own energy, which in a metal is counted from the Fermi level. That holds a constant of the absorber's PAW file, so only differences between crystals have meaning. The absorbing atom can have a fuller PAW file than the others, with its hole or without, so one supercell's energy and count of electrons can differ from one absorbing element to the next. The holes are made on sites that are picked to differ in the ground state's core levels and in neighbours, and each stands for the sites that are most like it in both. Quadrupole transitions, spin–orbit coupling, vibrations, multiplets and the hole's lifetime are left out.

Polymorph S2 has the space group P-1 and 18 atoms in its cell.

For reference, PdS2Cl6 and PdCl2 are relaxed in the same way and put through the same calculation. They made up the lowest mixture of competing phases at 0 K in the learned potential of the structure search. DFT may favour another mixture, so a sample that split could hold other phases, with other spectra.

### Pd2SCl6, polymorph S2

Within 0.02 Å its space group is P-1, and its cell of 18 atoms has these vectors in Å, which fix x, y and z: a₁ = (7.3939, -0.0141, 0.0141); a₂ = (-0.8246, 7.7910, 0.0140); a₃ = (-1.2153, -3.9512, 7.7130). Each atom's number in VASP's tables for this cell (a supercell has its own), its site and its fractional coordinates are:

(This output is printed above, under “NMR shieldings of Pd2SCl6, polymorph S2”.)

(This table is printed above, under “NMR shieldings of Pd2SCl6, polymorph S2”.)

Its holes are made in a supercell of 54 atoms, in which a hole's images lie at least 10.2 Å away. The electron leaves the cell, whose charge a uniform background cancels.

With this electronic permittivity, from r²SCAN for independent particles, the images' energy is 0.339 eV.

(This output is printed above, under “Core-level photoemission of Pd2SCl6, polymorph S2”.)

A hole in S1's 1s shell, on a 2×2×2 mesh. The settings with the hole are below, and then the last cycles without it and with it.

```
ENCUT = 450
LREAL = Auto
NBANDS = 213
ISMEAR = 0
SIGMA = 0.03
METAGGA = R2SCAN
ICORELEVEL = 2
CLNT = 1
CLN = 1
CLL = 0
CLZ = 1
NELECT = 408.0

       N       E                     dE             d eps       ncg     rms          rms(c)
DAV:   8    -0.569351608327E+03    0.16614E-04   -0.92829E-04  4256   0.637E-02    0.459E-02
DAV:   9    -0.569351619985E+03   -0.11658E-04   -0.57433E-05  2011   0.221E-02
   1 F= -.56935162E+03 E0= -.56935162E+03  d E =-.404283E-17
the core state eigenenergies are
   1-  1s  -2432.2428  2s   -215.8746  2p   -160.5253

       N       E                     dE             d eps       ncg     rms          rms(c)
DAV:  14    -0.517577071900E+03   -0.32569E-03   -0.98842E-04  4008   0.833E-02    0.136E-01
DAV:  15    -0.517577044612E+03    0.27288E-04   -0.25764E-04  2944   0.450E-02
   1 F= -.51757704E+03 E0= -.51757704E+03  d E =-.368777E-05
```

The transitions use 960 bands on a 3×3×2 mesh, and are amplified 200000 times. These are VASP's rows round the strongest, with the energy in eV on its own scale and ε₂ along xx, yy and zz, cut of the off-diagonal columns, which aren't used:

```
   2407.817435192806      0.440500483476      0.009547806454      0.058211747573
   2407.840005394866      0.103116297694      0.005519435986      0.180437172855
   2407.862575596926      0.231390668842      0.024364257226      1.018254940252
   2407.885145798986      0.878519614711      0.094400664710      3.986369068022
   2407.907716001046      2.307146900606      0.247541378800     10.515090218606
   2407.930286203105      4.082609673911      0.437199815494     18.683031969399
   2407.952856405165      4.866265627389      0.520115827506     22.361249051667
   2407.975426607225      3.906734140119      0.416763488858     18.025705386703
   2407.997996809285      2.111909352064      0.224878767734      9.783381375853
   2408.020567011345      0.768400666561      0.081677326065      3.573304620491
   2408.043137213405      0.188060256796      0.019957754758      0.877737865493
   2408.065707415465      0.030938798816      0.003278647442      0.144898770395
   2408.088277617525      0.003418840090      0.000361855607      0.016063460057
```

In the strongest row the mean of xx, yy and zz is 9.25, so before any further broadening σ = 2408.0 eV × (9.25/200000) × 1334 Å³/(ħc = 1973.3 eV Å) = 7.53 Mb, as 1 Å² is 100 Mb. The table's scale differs from the bands' by a constant, and on theirs that row is at 2.09 eV.

With the PAW file's arbitrary constant, the hole changes the energy by (-517.577) − (-569.352) = 51.775 eV, and the lowest empty level is at 1.843 eV. So on the scale with that constant, which isn't the photon's energy, the transitions begin at 53.618 eV. This site stands for S1.

A hole in Cl1's 1s shell, on a 2×2×2 mesh. The settings with the hole are below, and then the last cycles without it and with it.

```
ENCUT = 450
LREAL = Auto
NBANDS = 213
ISMEAR = 0
SIGMA = 0.03
METAGGA = R2SCAN
ICORELEVEL = 2
CLNT = 2
CLN = 1
CLL = 0
CLZ = 1
NELECT = 408.0

       N       E                     dE             d eps       ncg     rms          rms(c)
DAV:   8    -0.569373529580E+03    0.11937E-04   -0.86457E-04  4288   0.630E-02    0.449E-02
DAV:   9    -0.569373540923E+03   -0.11343E-04   -0.54335E-05  2011   0.223E-02
   1 F= -.56937354E+03 E0= -.56937354E+03  d E =-.950622E-17
the core state eigenenergies are
   7-  1s  -2777.2878  2s   -255.2513  2p   -194.1474

       N       E                     dE             d eps       ncg     rms          rms(c)
DAV:  13    -0.543384218019E+03   -0.89832E-03   -0.28432E-03  4864   0.111E-01    0.111E-01
DAV:  14    -0.543384201619E+03    0.16401E-04   -0.31892E-04  3355   0.422E-02
   1 F= -.54338420E+03 E0= -.54338420E+03  d E =-.880253E-07
```

The transitions use 960 bands on a 3×3×2 mesh, and are amplified 300000 times. These are VASP's rows round the strongest, with the energy in eV on its own scale and ε₂ along xx, yy and zz, cut of the off-diagonal columns, which aren't used:

```
   2752.993817177690      0.011310901256      0.000664416249      0.002048182193
   2753.016756315371      0.096017211977      0.004328528233      0.011933325684
   2753.039695453053      0.611861494669      0.027406696323      0.075279617503
   2753.062634590735      2.576775024526      0.115345874010      0.316900020180
   2753.085573728417      7.158611463848      0.320236546467      0.880195384847
   2753.108512866098     13.126741297735      0.586759326691      1.613671457628
   2753.131452003780     15.898470692799      0.709998874723      1.953993270288
   2753.154391141462     12.727566845643      0.567780644042      1.563953942736
   2753.177330279143      6.740138497039      0.300308308818      0.828055199578
   2753.200269416825      2.363078766485      0.105140338710      0.290256051892
   2753.223208554507      0.548938009555      0.024385860348      0.067412346512
   2753.246147692189      0.084554002323      0.003749803525      0.010381583343
   2753.269086829871      0.008641750092      0.000382542993      0.001060826974
```

In the strongest row the mean of xx, yy and zz is 6.19, so before any further broadening σ = 2753.1 eV × (6.19/300000) × 1334 Å³/(ħc = 1973.3 eV Å) = 3.84 Mb, as 1 Å² is 100 Mb. The table's scale differs from the bands' by a constant, and on theirs that row is at 1.91 eV.

With the PAW file's arbitrary constant, the hole changes the energy by (-543.384) − (-569.374) = 25.989 eV, and the lowest empty level is at 1.908 eV. So on the scale with that constant, which isn't the photon's energy, the transitions begin at 27.898 eV. This site stands for Cl1, Cl3.

A hole in Cl2's 1s shell, on a 2×2×2 mesh. The settings with the hole are below, and then the last cycles without it and with it.

```
ENCUT = 450
LREAL = Auto
NBANDS = 213
ISMEAR = 0
SIGMA = 0.03
METAGGA = R2SCAN
ICORELEVEL = 2
CLNT = 2
CLN = 1
CLL = 0
CLZ = 1
NELECT = 408.0

       N       E                     dE             d eps       ncg     rms          rms(c)
DAV:   8    -0.569387174708E+03    0.12382E-04   -0.95513E-04  4304   0.654E-02    0.457E-02
DAV:   9    -0.569387186119E+03   -0.11411E-04   -0.58573E-05  2011   0.229E-02
   1 F= -.56938719E+03 E0= -.56938719E+03  d E =-.793969E-17
the core state eigenenergies are
   7-  1s  -2775.4153  2s   -253.4025  2p   -192.2963

       N       E                     dE             d eps       ncg     rms          rms(c)
DAV:  14    -0.545408787857E+03   -0.76749E-04   -0.35946E-04  3592   0.456E-02    0.492E-02
DAV:  15    -0.545408814503E+03   -0.26646E-04   -0.61122E-05  2016   0.237E-02
   1 F= -.54540881E+03 E0= -.54540881E+03  d E =-.447855E-13
```

The transitions use 960 bands on a 3×3×2 mesh, and are amplified 300000 times. These are VASP's rows round the strongest, with the energy in eV on its own scale and ε₂ along xx, yy and zz, cut of the off-diagonal columns, which aren't used:

```
   2753.522379338917      0.005106643053      0.000708633010      0.000053638090
   2753.545169685842      0.044647195749      0.006197906721      0.000469712231
   2753.567960032767      0.258266987662      0.035865707390      0.002720954944
   2753.590750379692      0.988438740352      0.137313798329      0.010426269714
   2753.613540726617      2.502791917777      0.347805936238      0.026426547436
   2753.636331073542      4.192565442681      0.582818772276      0.044303722172
   2753.659121420467      4.646214828932      0.646082208239      0.049126027019
   2753.681911767392      3.406164873386      0.473785955791      0.036027744877
   2753.704702114317      1.651810424504      0.229825302330      0.017474231959
   2753.727492461242      0.529862161862      0.073741965795      0.005605000156
   2753.750282808167      0.112422380362      0.015649908158      0.001188913105
   2753.773073155091      0.015776402509      0.002196682576      0.000166763740
   2753.795863502016      0.001464218947      0.000203919545      0.000015467139
```

In the strongest row the mean of xx, yy and zz is 1.78, so before any further broadening σ = 2753.7 eV × (1.78/300000) × 1334 Å³/(ħc = 1973.3 eV Å) = 1.11 Mb, as 1 Å² is 100 Mb. The table's scale differs from the bands' by a constant, and on theirs that row is at 2.44 eV.

With the PAW file's arbitrary constant, the hole changes the energy by (-545.409) − (-569.387) = 23.978 eV, and the lowest empty level is at 2.431 eV. So on the scale with that constant, which isn't the photon's energy, the transitions begin at 26.409 eV. This site stands for Cl2.

A hole in Cl4's 1s shell, on a 2×2×2 mesh. The settings with the hole are below, and then the last cycles without it and with it.

```
ENCUT = 450
LREAL = Auto
NBANDS = 213
ISMEAR = 0
SIGMA = 0.03
METAGGA = R2SCAN
ICORELEVEL = 2
CLNT = 2
CLN = 1
CLL = 0
CLZ = 1
NELECT = 408.0

       N       E                     dE             d eps       ncg     rms          rms(c)
DAV:   8    -0.569384067444E+03    0.14095E-04   -0.93717E-04  4280   0.652E-02    0.460E-02
DAV:   9    -0.569384078854E+03   -0.11410E-04   -0.59921E-05  2011   0.234E-02
   1 F= -.56938408E+03 E0= -.56938408E+03  d E =-.805784E-17
the core state eigenenergies are
   7-  1s  -2776.6430  2s   -254.5957  2p   -193.4923

       N       E                     dE             d eps       ncg     rms          rms(c)
DAV:  13    -0.544153795151E+03   -0.35173E-03   -0.77690E-04  3776   0.823E-02    0.547E-02
DAV:  14    -0.544153833809E+03   -0.38658E-04   -0.19854E-04  2696   0.354E-02
   1 F= -.54415383E+03 E0= -.54415383E+03  d E =-.347819E-11
```

The transitions use 960 bands on a 3×3×2 mesh, and are amplified 300000 times. These are VASP's rows round the strongest, with the energy in eV on its own scale and ε₂ along xx, yy and zz, cut of the off-diagonal columns, which aren't used:

```
   2753.465233799172      0.794102196698      2.020360043271      0.875033555024
   2753.488102110457      0.838927171582      2.084374888550      0.902310878501
   2753.510970421743      0.723146846225      1.465677537794      0.634143916952
   2753.533838733028      0.952899288569      0.741605291066      0.320338375380
   2753.556707044313      2.094856672139      0.385433836394      0.165363767679
   2753.579575355598      3.912497554780      0.371597222640      0.158360545804
   2753.602443666883      4.986591136296      0.420907671867      0.179383079809
   2753.625311978168      4.213637584051      0.348846017147      0.148939564594
   2753.648180289454      2.352967920875      0.193311123619      0.082704642319
   2753.671048600739      0.868007602207      0.070850990259      0.030377662050
   2753.693916912024      0.211521761760      0.017154086574      0.007371245018
   2753.716785223309      0.034048315944      0.002743191456      0.001181465400
   2753.739653534594      0.003620151739      0.000289730384      0.000125076346
```

In the strongest row the mean of xx, yy and zz is 1.86, so before any further broadening σ = 2753.6 eV × (1.86/300000) × 1334 Å³/(ħc = 1973.3 eV Å) = 1.16 Mb, as 1 Å² is 100 Mb. The table's scale differs from the bands' by a constant, and on theirs that row is at 2.39 eV.

With the PAW file's arbitrary constant, the hole changes the energy by (-544.154) − (-569.384) = 25.230 eV, and the lowest empty level is at 2.247 eV. So on the scale with that constant, which isn't the photon's energy, the transitions begin at 27.477 eV. This site stands for Cl4.

A hole in Cl6's 1s shell, on a 2×2×2 mesh. The settings with the hole are below, and then the last cycles without it and with it.

```
ENCUT = 450
LREAL = Auto
NBANDS = 213
ISMEAR = 0
SIGMA = 0.03
METAGGA = R2SCAN
ICORELEVEL = 2
CLNT = 2
CLN = 1
CLL = 0
CLZ = 1
NELECT = 408.0

       N       E                     dE             d eps       ncg     rms          rms(c)
DAV:   8    -0.569384098752E+03    0.92935E-05   -0.93342E-04  4280   0.646E-02    0.450E-02
DAV:   9    -0.569384109677E+03   -0.10925E-04   -0.58350E-05  2003   0.232E-02
   1 F= -.56938411E+03 E0= -.56938411E+03  d E =-.695809E-17
the core state eigenenergies are
   7-  1s  -2776.3742  2s   -254.3322  2p   -193.2284

       N       E                     dE             d eps       ncg     rms          rms(c)
DAV:  14    -0.544411737891E+03   -0.91752E-04   -0.24808E-04  3128   0.389E-02    0.428E-02
DAV:  15    -0.544411757609E+03   -0.19718E-04   -0.47721E-05  2016   0.210E-02
   1 F= -.54441176E+03 E0= -.54441176E+03  d E =-.481300E-12
```

The transitions use 960 bands on a 3×3×2 mesh, and are amplified 300000 times. These are VASP's rows round the strongest, with the energy in eV on its own scale and ε₂ along xx, yy and zz, cut of the off-diagonal columns, which aren't used:

```
   2753.427539611194      0.000075387280      0.000718472509      0.001408465457
   2753.450393509290      0.000761845651      0.007267015335      0.014246171590
   2753.473247407386      0.005073611279      0.048441156818      0.094964332709
   2753.496101305481      0.022267140556      0.212815201435      0.417205784725
   2753.518955203577      0.064405836666      0.616223601298      1.208051004880
   2753.541809101672      0.122776887166      1.176088413269      2.305598397232
   2753.564662999768      0.154261073847      1.479539440153      2.900443008674
   2753.587516897863      0.127750538702      1.226923584176      2.405174742774
   2753.610370795959      0.069735708529      0.670706891697      1.314771640751
   2753.633224694054      0.025096205397      0.241709335865      0.473800808792
   2753.656078592150      0.006027492376      0.057438964805      0.112571635897
   2753.678932490246      0.002093522165      0.009178971604      0.017737638141
   2753.701786388341      0.012131219727      0.002837656213      0.002923156346
```

In the strongest row the mean of xx, yy and zz is 1.51, so before any further broadening σ = 2753.6 eV × (1.51/300000) × 1334 Å³/(ħc = 1973.3 eV Å) = 0.938 Mb, as 1 Å² is 100 Mb. The table's scale differs from the bands' by a constant, and on theirs that row is at 2.35 eV.

With the PAW file's arbitrary constant, the hole changes the energy by (-544.412) − (-569.384) = 24.972 eV, and the lowest empty level is at 2.347 eV. So on the scale with that constant, which isn't the photon's energy, the transitions begin at 27.319 eV. This site stands for Cl5, Cl6.

A hole in Pd1's 1s shell, on a 2×2×2 mesh. The hole pulls an empty level down to the valence top or below it, and the gap, which is negative if an empty level of one spin lies under a filled one of the other, goes from 1.34 to 0.08 eV. Electrons flow into that level, and the charge may spread. The settings with the hole are below, and then the last cycles without it and with it.

```
ENCUT = 450
LREAL = Auto
NBANDS = 217
ISMEAR = 0
SIGMA = 0.03
NELECT = 416.0
METAGGA = R2SCAN
ICORELEVEL = 2
CLNT = 3
CLN = 1
CLL = 0
CLZ = 1

       N       E                     dE             d eps       ncg     rms          rms(c)
DAV:   8    -0.567916139456E+03    0.63385E-04   -0.84708E-04  4368   0.119E-01    0.793E-02
DAV:   9    -0.567916108337E+03    0.31119E-04   -0.16143E-04  2368   0.515E-02
   1 F= -.56791611E+03 E0= -.56791611E+03  d E =-.123596E-35
the core state eigenenergies are
  43-  1s -24266.0056  2s  -3563.7891  2p  -3200.6881  3s   -650.6994  3p   -530.0883
       3d   -338.4345

       N       E                     dE             d eps       ncg     rms          rms(c)
DAV:  63    -0.520820457403E+03    0.24442E-03   -0.20774E-04  2792   0.525E-02    0.285E-01
DAV:  64    -0.520820424512E+03    0.32891E-04   -0.52268E-05  1952   0.282E-02
   1 F= -.52082042E+03 E0= -.52081954E+03  d E =-.175923E-02
```

The transitions use 960 bands on a 3×3×2 mesh, and are amplified 2e+07 times. These are VASP's rows round the strongest, with the energy in eV on its own scale and ε₂ along xx, yy and zz, cut of the off-diagonal columns, which aren't used:

```
  24169.154374246616      0.016023244285      0.011819811319      0.330844098493
  24169.179837239033      0.011888648177      0.009520625579      0.449826704939
  24169.205300231450      0.008679093215      0.008447446708      0.728313096340
  24169.230763223866      0.008078520578      0.009227433721      1.213633179218
  24169.256226216283      0.009326013335      0.010662636411      1.820194395774
  24169.281689208699      0.011075690346      0.011803840357      2.280803515302
  24169.307152201116      0.011983658325      0.012348952390      2.371682984163
  24169.332615193533      0.011776996113      0.012397702557      2.153061424416
  24169.358078185949      0.011180312061      0.011806377904      1.748037664954
  24169.383541178366      0.010992313689      0.010690467822      1.258316044474
  24169.409004170779      0.010846485080      0.009339823908      0.822207490335
  24169.434467163195      0.009140418680      0.007369823627      0.488936344625
  24169.459930155612      0.006379931191      0.005334773203      0.275000219462
```

In the strongest row the mean of xx, yy and zz is 0.799, so before any further broadening σ = 24169.3 eV × (0.799/2e+07) × 1334 Å³/(ħc = 1973.3 eV Å) = 0.0653 Mb, as 1 Å² is 100 Mb. The table's scale differs from the bands' by a constant, and on theirs that row is at 7.57 eV.

With the PAW file's arbitrary constant, the hole changes the energy by (-520.820) − (-567.916) = 47.097 eV, and the lowest empty level is at 1.723 eV. So on the scale with that constant, which isn't the photon's energy, the transitions begin at 48.819 eV. This site stands for Pd1.

A hole in Pd2's 1s shell, on a 2×2×2 mesh. The hole pulls an empty level down to the valence top or below it, and the gap, which is negative if an empty level of one spin lies under a filled one of the other, goes from 1.34 to 0.04 eV. Electrons flow into that level, and the charge may spread. The settings with the hole are below, and then the last cycles without it and with it.

```
ENCUT = 450
LREAL = Auto
NBANDS = 217
ISMEAR = 0
SIGMA = 0.03
NELECT = 416.0
METAGGA = R2SCAN
ICORELEVEL = 2
CLNT = 3
CLN = 1
CLL = 0
CLZ = 1

       N       E                     dE             d eps       ncg     rms          rms(c)
DAV:  19    -0.567918073040E+03   -0.55185E-04   -0.65216E-04  4688   0.971E-02    0.149E-01
DAV:  20    -0.567918053676E+03    0.19365E-04   -0.22781E-04  3056   0.443E-02
   1 F= -.56791805E+03 E0= -.56791805E+03  d E =-.145804E-34
the core state eigenenergies are
  43-  1s -24265.9091  2s  -3563.6757  2p  -3200.5756  3s   -650.5834  3p   -529.9722
       3d   -338.3178

       N       E                     dE             d eps       ncg     rms          rms(c)
DAV:  25    -0.521024456575E+03    0.23309E-03   -0.27646E-04  3376   0.102E-01    0.150E-01
DAV:  26    -0.521024440264E+03    0.16311E-04   -0.12885E-04  2352   0.471E-02
   1 F= -.52102444E+03 E0= -.52101995E+03  d E =-.898220E-02
```

The transitions use 960 bands on a 3×3×2 mesh, and are amplified 2e+07 times. These are VASP's rows round the strongest, with the energy in eV on its own scale and ε₂ along xx, yy and zz, cut of the off-diagonal columns, which aren't used:

```
  24169.095543677580      0.001159126377      0.001816392980      0.001099368792
  24169.121001504955      0.009707860782      0.011576284004      0.007843838811
  24169.146459332333      0.068065566259      0.080294170604      0.054138359702
  24169.171917159711      0.305038671563      0.358070652762      0.239142496715
  24169.197374987089      0.878848831142      1.026407092469      0.678391298810
  24169.222832814463      1.643484213043      1.910745040579      1.250391331732
  24169.248290641841      2.012397405231      2.332368333764      1.514012111722
  24169.273748469219      1.642965204994      1.903038745925      1.228939769073
  24169.299206296593      0.937000276572      1.089367173944      0.702136656712
  24169.324664123971      0.406478211605      0.476515983200      0.306612912440
  24169.350121951349      0.145514281347      0.170521311941      0.108363442402
  24169.375579778723      0.045055949616      0.049682357603      0.030360527174
  24169.401037606101      0.018649164158      0.016172214830      0.009647442182
```

In the strongest row the mean of xx, yy and zz is 1.95, so before any further broadening σ = 24169.2 eV × (1.95/2e+07) × 1334 Å³/(ħc = 1973.3 eV Å) = 0.16 Mb, as 1 Å² is 100 Mb. The table's scale differs from the bands' by a constant, and on theirs that row is at 7.51 eV.

With the PAW file's arbitrary constant, the hole changes the energy by (-521.020) − (-567.918) = 46.898 eV, and the lowest empty level is at 1.631 eV. So on the scale with that constant, which isn't the photon's energy, the transitions begin at 48.529 eV. This site stands for Pd2, Pd3.

### PdS2Cl6, a competing phase

Within 0.02 Å its space group is P-1, and its cell of 9 atoms has these vectors in Å, which fix x, y and z: a₁ = (4.2266, 0.0198, -0.0138); a₂ = (-0.4111, 6.7868, -0.0159); a₃ = (-1.1725, -2.0874, 7.8090). Each atom's number in VASP's tables for this cell (a supercell has its own), its site and its fractional coordinates are:

(This output is printed above, under “NMR shieldings of Pd2SCl6, polymorph S2”.)

(This table is printed above, under “NMR shieldings of Pd2SCl6, polymorph S2”.)

Its holes are made in a supercell of 36 atoms, in which a hole's images lie at least 9.5 Å away. The electron leaves the cell, whose charge a uniform background cancels.

With this electronic permittivity, from r²SCAN for independent particles, the images' energy is 0.416 eV.

(This output is printed above, under “Core-level photoemission of Pd2SCl6, polymorph S2”.)

A hole in S1's 1s shell, on a 3×3×2 mesh. The settings with the hole are below, and then the last cycles without it and with it.

```
ENCUT = 450
LREAL = Auto
NBANDS = 136
ISMEAR = 0
SIGMA = 0.03
METAGGA = R2SCAN
ICORELEVEL = 2
CLNT = 1
CLN = 1
CLL = 0
CLZ = 1
NELECT = 256.0

       N       E                     dE             d eps       ncg     rms          rms(c)
DAV:   6    -0.315528861765E+03   -0.18968E-04   -0.19975E-03  3224   0.170E-01    0.799E-02
DAV:   7    -0.315528881961E+03   -0.20197E-04   -0.30451E-04  2752   0.712E-02
   1 F= -.31552888E+03 E0= -.31552888E+03  d E =-.259414E-15
the core state eigenenergies are
   1-  1s  -2432.0730  2s   -215.7268  2p   -160.3758

       N       E                     dE             d eps       ncg     rms          rms(c)
DAV:  14    -0.263872876963E+03    0.24136E-04   -0.47469E-04  3016   0.903E-02    0.820E-02
DAV:  15    -0.263872903930E+03   -0.26967E-04   -0.16503E-04  2408   0.378E-02
   1 F= -.26387290E+03 E0= -.26387290E+03  d E =-.320117E-17
```

The transitions use 640 bands on a 3×3×3 mesh, and are amplified 200000 times. These are VASP's rows round the strongest, with the energy in eV on its own scale and ε₂ along xx, yy and zz, cut of the off-diagonal columns, which aren't used:

```
   2407.764949565827      1.064147924851      0.051939546571      2.513200133988
   2407.787571723277      0.277681968682      0.251402935310      0.606771035555
   2407.810193880727      0.245649789375      1.377557457960      0.293585445340
   2407.832816038177      0.790535217645      5.280009426080      0.811056740786
   2407.855438195627      2.039267213355     13.959234437434      2.161328447466
   2407.878060353078      3.647503879765     25.509303345746      4.031711075602
   2407.900682510528      4.510688141581     32.246845110313      5.210066051801
   2407.923304667978      3.855452169673     28.170280606732      4.654655026832
   2407.945926825428      2.273555145677     16.964421421464      2.865762385199
   2407.968548982878      0.922261743333      7.018781583081      1.211132714782
   2407.991171140329      0.256443994639      1.987607379842      0.349903339649
   2408.013793297779      0.048701884420      0.383827947915      0.068833320086
   2408.036415455229      0.006295407800      0.050372448323      0.009187624240
```

In the strongest row the mean of xx, yy and zz is 14, so before any further broadening σ = 2407.9 eV × (14/200000) × 895 Å³/(ħc = 1973.3 eV Å) = 7.64 Mb, as 1 Å² is 100 Mb. The table's scale differs from the bands' by a constant, and on theirs that row is at 2.04 eV.

With the PAW file's arbitrary constant, the hole changes the energy by (-263.873) − (-315.529) = 51.656 eV, and the lowest empty level is at 1.800 eV. So on the scale with that constant, which isn't the photon's energy, the transitions begin at 53.456 eV. This site stands for S1.

A hole in Cl1's 1s shell, on a 3×3×2 mesh. The settings with the hole are below, and then the last cycles without it and with it.

```
ENCUT = 450
LREAL = Auto
NBANDS = 136
ISMEAR = 0
SIGMA = 0.03
METAGGA = R2SCAN
ICORELEVEL = 2
CLNT = 2
CLN = 1
CLL = 0
CLZ = 1
NELECT = 256.0

       N       E                     dE             d eps       ncg     rms          rms(c)
DAV:   6    -0.315549726273E+03   -0.12424E-04   -0.20543E-03  3192   0.154E-01    0.789E-02
DAV:   7    -0.315549759541E+03   -0.33268E-04   -0.28179E-04  2736   0.573E-02
   1 F= -.31554976E+03 E0= -.31554976E+03  d E =-.609790E-14
the core state eigenenergies are
   9-  1s  -2777.3074  2s   -255.2676  2p   -194.1639

       N       E                     dE             d eps       ncg     rms          rms(c)
DAV:  14    -0.289447670939E+03   -0.81544E-04   -0.39237E-04  2800   0.588E-02    0.543E-02
DAV:  15    -0.289447678803E+03   -0.78637E-05   -0.56349E-05  1992   0.337E-02
   1 F= -.28944768E+03 E0= -.28944768E+03  d E =-.264690E-11
```

The transitions use 640 bands on a 3×3×3 mesh, and are amplified 300000 times. These are VASP's rows round the strongest, with the energy in eV on its own scale and ε₂ along xx, yy and zz, cut of the off-diagonal columns, which aren't used:

```
   2752.884537938127      0.000598993179      0.001888479374      0.011632062951
   2752.907525152787      0.006067831046      0.019156294331      0.117904294589
   2752.930512367447      0.040702247924      0.128708713854      0.791539326522
   2752.953499582106      0.180841273867      0.572864560761      3.519880779911
   2752.976486796766      0.532522799241      1.690061210593     10.374279720976
   2752.999474011425      1.039828158462      3.306507340071     20.275791195692
   2753.022461226085      1.346872707549      4.291392352704     26.286924049372
   2753.045448440745      1.157489180136      3.695360445273     22.611048347958
   2753.068435655404      0.659983874818      2.111200693185     12.903706416570
   2753.091422870064      0.249626632868      0.800047631989      4.884614851424
   2753.114410084724      0.062607123851      0.201018412453      1.226019706461
   2753.137397299383      0.010406259189      0.033468868726      0.203927240115
   2753.160384514043      0.001145537855      0.003690024509      0.022462994752
```

In the strongest row the mean of xx, yy and zz is 10.6, so before any further broadening σ = 2753.0 eV × (10.6/300000) × 895 Å³/(ħc = 1973.3 eV Å) = 4.43 Mb, as 1 Å² is 100 Mb. The table's scale differs from the bands' by a constant, and on theirs that row is at 1.81 eV.

With the PAW file's arbitrary constant, the hole changes the energy by (-289.448) − (-315.550) = 26.102 eV, and the lowest empty level is at 1.798 eV. So on the scale with that constant, which isn't the photon's energy, the transitions begin at 27.900 eV. This site stands for Cl1, Cl3.

A hole in Cl2's 1s shell, on a 3×3×2 mesh. The settings with the hole are below, and then the last cycles without it and with it.

```
ENCUT = 450
LREAL = Auto
NBANDS = 136
ISMEAR = 0
SIGMA = 0.03
METAGGA = R2SCAN
ICORELEVEL = 2
CLNT = 2
CLN = 1
CLL = 0
CLZ = 1
NELECT = 256.0

       N       E                     dE             d eps       ncg     rms          rms(c)
DAV:   6    -0.315564680114E+03   -0.15390E-04   -0.22043E-03  3264   0.179E-01    0.855E-02
DAV:   7    -0.315564706628E+03   -0.26513E-04   -0.32554E-04  2856   0.752E-02
   1 F= -.31556471E+03 E0= -.31556471E+03  d E =-.168658E-14
the core state eigenenergies are
   9-  1s  -2775.6628  2s   -253.6499  2p   -192.5436

       N       E                     dE             d eps       ncg     rms          rms(c)
DAV:  13    -0.291344135072E+03   -0.20550E-03   -0.36325E-04  2880   0.633E-02    0.429E-02
DAV:  14    -0.291344142638E+03   -0.75660E-05   -0.66425E-05  1600   0.324E-02
   1 F= -.29134414E+03 E0= -.29134414E+03  d E =-.115763E-12
```

The transitions use 640 bands on a 3×3×3 mesh, and are amplified 300000 times. These are VASP's rows round the strongest, with the energy in eV on its own scale and ε₂ along xx, yy and zz, cut of the off-diagonal columns, which aren't used:

```
   2753.690398707622      0.004014530103      0.003383245943      0.003238699229
   2753.713242265265      0.030185152848      0.025428810296      0.024337258105
   2753.736085822909      0.151631959637      0.127750415706      0.122252364669
   2753.758929380553      0.513162281791      0.432770296535      0.414165728001
   2753.781772938196      1.187928972621      1.004530069257      0.961625823315
   2753.804616495840      1.930006556622      1.641241356731      1.571979727357
   2753.827460053484      2.283021119147      1.960394109801      1.878716888425
   2753.850303611127      2.041153239401      1.776577088703      1.702771455080
   2753.873147168771      1.401799324022      1.238248133751      1.185987168138
   2753.895990726414      0.727052551156      0.650596126945      0.622254197143
   2753.918834284058      0.274624602331      0.248169771174      0.236946968469
   2753.941677841702      0.072965132564      0.066398659476      0.063288474075
   2753.964521399345      0.013308026334      0.012170338546      0.011583095761
```

In the strongest row the mean of xx, yy and zz is 2.04, so before any further broadening σ = 2753.8 eV × (2.04/300000) × 895 Å³/(ħc = 1973.3 eV Å) = 0.85 Mb, as 1 Å² is 100 Mb. The table's scale differs from the bands' by a constant, and on theirs that row is at 2.61 eV.

With the PAW file's arbitrary constant, the hole changes the energy by (-291.344) − (-315.565) = 24.221 eV, and the lowest empty level is at 2.590 eV. So on the scale with that constant, which isn't the photon's energy, the transitions begin at 26.810 eV. This site stands for Cl2.

A hole in Pd1's 1s shell, on a 3×3×2 mesh. The settings with the hole are below, and then the last cycles without it and with it.

```
ENCUT = 450
LREAL = Auto
NBANDS = 140
ISMEAR = 0
SIGMA = 0.03
NELECT = 264.0
METAGGA = R2SCAN
ICORELEVEL = 2
CLNT = 3
CLN = 1
CLL = 0
CLZ = 1

       N       E                     dE             d eps       ncg     rms          rms(c)
DAV:   7    -0.314091665987E+03    0.67102E-04   -0.10057E-03  4736   0.233E-01    0.697E-02
DAV:   8    -0.314091668348E+03   -0.23611E-05   -0.23329E-04  2840   0.613E-02
   1 F= -.31409167E+03 E0= -.31409167E+03  d E =-.167222E-37
the core state eigenenergies are
  33-  1s -24266.0494  2s  -3563.8389  2p  -3200.7377  3s   -650.7455  3p   -530.1344
       3d   -338.4812

       N       E                     dE             d eps       ncg     rms          rms(c)
DAV:  38    -0.266932567177E+03   -0.12704E-03   -0.18186E-04  2840   0.493E-02    0.555E-01
DAV:  39    -0.266932559178E+03    0.79993E-05   -0.14852E-05  1684   0.201E-02
   1 F= -.26693256E+03 E0= -.26693256E+03  d E =-.812858E-06
```

The transitions use 640 bands on a 3×3×3 mesh, and are amplified 2e+07 times. These are VASP's rows round the strongest, with the energy in eV on its own scale and ε₂ along xx, yy and zz, cut of the off-diagonal columns, which aren't used:

```
  24168.976885518066      0.479443004746      0.549672796536      0.008909149222
  24169.002356279456      0.692389403768      0.771912079805      0.005261427063
  24169.027827040845      1.056773209552      1.161706044577      0.003319749725
  24169.053297802238      1.394609725660      1.526784195474      0.004080659897
  24169.078768563628      1.721270990207      1.878377754660      0.006513251791
  24169.104239325017      2.227490998753      2.436870321234      0.008961420717
  24169.129710086407      2.694867770862      2.972151124356      0.010088410324
  24169.155180847796      2.611983136410      2.901635605213      0.009044258355
  24169.180651609189      1.964297194841      2.191921352232      0.006045063759
  24169.206122370579      1.212473665863      1.356616246486      0.002904078211
  24169.231593131968      0.620468013706      0.695255841393      0.001023726469
  24169.257063893358      0.237551917547      0.266297982184      0.000271647532
  24169.282534654747      0.060666193363      0.067992757583      0.000052591351
```

In the strongest row the mean of xx, yy and zz is 1.89, so before any further broadening σ = 24169.1 eV × (1.89/2e+07) × 895 Å³/(ħc = 1973.3 eV Å) = 0.104 Mb, as 1 Å² is 100 Mb. The table's scale differs from the bands' by a constant, and on theirs that row is at 7.39 eV.

With the PAW file's arbitrary constant, the hole changes the energy by (-266.933) − (-314.092) = 47.159 eV, and the lowest empty level is at 1.642 eV. So on the scale with that constant, which isn't the photon's energy, the transitions begin at 48.801 eV. This site stands for Pd1.

### PdCl2, a competing phase

Within 0.02 Å its space group is P21/c, and its cell of 6 atoms has these vectors in Å, which fix x, y and z: a₁ = (0.0000, -3.8362, 0.0000); a₂ = (-5.5138, 0.0000, 0.0072); a₃ = (1.9686, 0.0000, -6.1450). Each atom's number in VASP's tables for this cell (a supercell has its own), its site and its fractional coordinates are:

```
  1 Cl1   0.75811 0.24234 0.18519
  2 Cl1   0.25811 0.75766 0.31481
  3 Cl1   0.24189 0.75766 0.81481
  4 Cl1   0.74189 0.24234 0.68519
  5 Pd1   0.00000 0.50000 0.00000
  6 Pd1   0.50000 0.50000 0.50000
```

| Site | Atoms in the cell | Neighbours (within 1.2 times either atom's nearest, as they are or scaled by covalent radii, with no atom but hydrogen between; a cation among anions lists only those) |
| --- | --- | --- |
| Cl1 | 4 | 2 Pd at 2.31 Å |
| Pd1 | 2 | 4 Cl at 2.31 Å |

Its holes are made in a supercell of 36 atoms, in which a hole's images lie at least 9.4 Å away. The electron leaves the cell, whose charge a uniform background cancels.

With this electronic permittivity, from r²SCAN for independent particles, the images' energy is 0.346 eV.

(This output is printed above, under “Core-level photoemission of Pd2SCl6, polymorph S2”.)

A hole in Cl1's 1s shell, on a 3×3×2 mesh. The settings with the hole are below, and then the last cycles without it and with it.

```
ENCUT = 450
LREAL = Auto
NBANDS = 152
ISMEAR = 0
SIGMA = 0.03
METAGGA = R2SCAN
ICORELEVEL = 2
CLNT = 1
CLN = 1
CLL = 0
CLZ = 1
NELECT = 288.0

       N       E                     dE             d eps       ncg     rms          rms(c)
DAV:   6    -0.443947417044E+03    0.10431E-03   -0.95269E-04  3568   0.150E-01    0.760E-02
DAV:   7    -0.443947418391E+03   -0.13470E-05   -0.16215E-04  2544   0.505E-02
   1 F= -.44394742E+03 E0= -.44394742E+03  d E =-.504583E-17
the core state eigenenergies are
   1-  1s  -2775.3957  2s   -253.3531  2p   -192.2494

       N       E                     dE             d eps       ncg     rms          rms(c)
DAV:  11    -0.420072327006E+03   -0.11041E-03   -0.17801E-03  3272   0.121E-01    0.116E-01
DAV:  12    -0.420072332043E+03   -0.50379E-05   -0.26082E-04  2984   0.465E-02
   1 F= -.42007233E+03 E0= -.42007233E+03  d E =-.217913E-11
```

The transitions use 592 bands on a 3×3×3 mesh, and are amplified 300000 times. These are VASP's rows round the strongest, with the energy in eV on its own scale and ε₂ along xx, yy and zz, cut of the off-diagonal columns, which aren't used:

```
   2754.777759809173      2.716769334993      0.269203259678      0.750549884165
   2754.800567098934      2.322496711969      0.306224354323      0.801863106211
   2754.823374388695      1.835179245314      0.397288050015      1.042912420450
   2754.846181678456      1.626471281786      0.631848972138      1.754153308371
   2754.868988968216      1.668534209011      1.018145356874      2.892954057333
   2754.891796257977      1.691206596865      1.431471849052      4.019604248550
   2754.914603547738      1.478191779634      1.636761997583      4.502247245744
   2754.937410837499      1.034560438233      1.439662932342      3.902169749490
   2754.960218127259      0.553194782089      0.927523084256      2.495936774733
   2754.983025417021      0.217991555390      0.422398414554      1.133580434469
   2755.005832706781      0.061493328262      0.132922754664      0.356431717533
   2755.028639996542      0.012142601548      0.028503953492      0.076415422345
   2755.051447286303      0.001701839443      0.004139320432      0.011120308370
```

In the strongest row the mean of xx, yy and zz is 2.54, so before any further broadening σ = 2754.9 eV × (2.54/300000) × 780 Å³/(ħc = 1973.3 eV Å) = 0.921 Mb, as 1 Å² is 100 Mb. The table's scale differs from the bands' by a constant, and on theirs that row is at 3.70 eV.

With the PAW file's arbitrary constant, the hole changes the energy by (-420.072) − (-443.947) = 23.875 eV, and the lowest empty level is at 3.423 eV. So on the scale with that constant, which isn't the photon's energy, the transitions begin at 27.298 eV. This site stands for Cl1.

A hole in Pd1's 1s shell, on a 3×3×2 mesh. The hole pulls an empty level down to the valence top or below it, and the gap, which is negative if an empty level of one spin lies under a filled one of the other, goes from 0.83 to 0.00 eV. Electrons flow into that level, and the charge may spread. The settings with the hole are below, and then the last cycles without it and with it.

```
ENCUT = 450
LREAL = Auto
NBANDS = 156
ISMEAR = 0
SIGMA = 0.03
NELECT = 296.0
METAGGA = R2SCAN
ICORELEVEL = 2
CLNT = 2
CLN = 1
CLL = 0
CLZ = 1

       N       E                     dE             d eps       ncg     rms          rms(c)
DAV:   8    -0.442481355594E+03    0.41268E-04   -0.47868E-04  3816   0.984E-02    0.693E-02
DAV:   9    -0.442481342240E+03    0.13354E-04   -0.14339E-04  2648   0.647E-02
   1 F= -.44248134E+03 E0= -.44248134E+03  d E =-.515880E-16
the core state eigenenergies are
  25-  1s -24264.7176  2s  -3562.4804  2p  -3199.3804  3s   -649.3893  3p   -528.7781
       3d   -337.1234

       N       E                     dE             d eps       ncg     rms          rms(c)
DAV:  49    -0.396805839946E+03    0.62604E-04   -0.13536E-04  2224   0.601E-02    0.965E-02
DAV:  50    -0.396805823053E+03    0.16892E-04   -0.10600E-04  2424   0.488E-02
   1 F= -.39680582E+03 E0= -.39680367E+03  d E =-.430282E-02
```

The transitions use 592 bands on a 3×3×3 mesh, and are amplified 2e+07 times. These are VASP's rows round the strongest, with the energy in eV on its own scale and ε₂ along xx, yy and zz, cut of the off-diagonal columns, which aren't used:

```
  24170.261089052274      0.137687998185      0.243270274885      0.018012258117
  24170.286540408408      0.142116075853      0.272603825542      0.017374220144
  24170.311991764538      0.261186667824      0.480842719836      0.029911706259
  24170.337443120672      0.462557256028      0.801075648333      0.051827022590
  24170.362894476802      0.653511294757      1.086812300755      0.071307209211
  24170.388345832936      0.782895043587      1.281837741377      0.086091743271
  24170.413797189067      0.855303151211      1.396100697236      0.103520844782
  24170.439248545201      0.833883897908      1.356122713335      0.115676880496
  24170.464699901331      0.684129219720      1.110723320797      0.103862327122
  24170.490151257465      0.506033801827      0.826693241275      0.073807191677
  24170.515602613596      0.447220917497      0.737367611282      0.052293559020
  24170.541053969730      0.461936056624      0.762331330084      0.045284127178
  24170.566505325860      0.418712339444      0.690310480249      0.040324985530
```

In the strongest row the mean of xx, yy and zz is 0.785, so before any further broadening σ = 24170.4 eV × (0.785/2e+07) × 780 Å³/(ħc = 1973.3 eV Å) = 0.0375 Mb, as 1 Å² is 100 Mb. The table's scale differs from the bands' by a constant, and on theirs that row is at 8.68 eV.

With the PAW file's arbitrary constant, the hole changes the energy by (-396.804) − (-442.481) = 45.678 eV, and the lowest empty level is at 2.760 eV. So on the scale with that constant, which isn't the photon's energy, the transitions begin at 48.437 eV. This site stands for Pd1.

### The spectra

Each is the mean over directions and sites, broadened by a Gaussian of 0.7 eV and a Lorentzian of 0.4 eV. Energies are counted from where the reference's curve first reaches half its greatest height. Two crystals' maxima need not be the same features. So the reference's whole curve is moved, in steps of 0.01 eV up to 4 either way, and scaled, until it fits the other best by least squares, leaving out the last 4 eV. The misfit is the root mean square of what is left, as a share of the curve's own, and the shift is given only where that is under 15%. Transitions are kept up to 20 eV above the lowest empty level, or until bands run out, so an edge with weak low states ends soon after its main peak. A charged cell's images would raise a tightly bound final state by their energy and lower a free one by as much, so they aren't corrected for. The error bar is the largest of the difference between two crystals' image energies, the fit's own uncertainty, taken as half the range of shifts whose misfit is within a tenth of the best, and the spectra's step of 0.05 eV. In S2 these sites' edges stand in for their element's other sites: Cl1, Cl2, Cl4 and Cl6 (of 6 sites); Pd1 and Pd2 (of 3 sites). A hole on Pd closes or all but closes the gap in Pd2SCl6, PdCl2, so its charge may spread there.

#### S

The curves' zero, the half height of PdS2Cl6's, lies at 53.13 eV on the scale with the file's constant. The cross-sections are in Mb per atom.

| Energy (eV) | Pd2SCl6 (S2) | PdS2Cl6 |
| --- | --- | --- |
| -2.65 | 0.00836 | 0.00944 |
| -2.40 | 0.00981 | 0.0112 |
| -2.15 | 0.0117 | 0.0135 |
| -1.90 | 0.0141 | 0.0166 |
| -1.65 | 0.0175 | 0.0209 |
| -1.40 | 0.0223 | 0.0273 |
| -1.15 | 0.0294 | 0.0373 |
| -0.90 | 0.041 | 0.055 |
| -0.65 | 0.0625 | 0.0914 |
| -0.40 | 0.109 | 0.178 |
| -0.15 | 0.222 | 0.375 |
| +0.10 | 0.457 | 0.709 |
| +0.35 | 0.789 | 1.02 |
| +0.60 | 1.01 | 1.03 |
| +0.85 | 0.948 | 0.755 |
| +1.10 | 0.697 | 0.468 |
| +1.35 | 0.453 | 0.296 |
| +1.60 | 0.276 | 0.19 |
| +1.85 | 0.162 | 0.117 |
| +2.10 | 0.0985 | 0.0755 |
| +2.35 | 0.0634 | 0.0566 |
| +2.60 | 0.043 | 0.0474 |
| +2.85 | 0.0313 | 0.0404 |
| +3.10 | 0.0242 | 0.0334 |
| +3.35 | 0.0191 | 0.0264 |
| +3.60 | 0.0153 | 0.0199 |
| +3.85 | 0.0125 | 0.0149 |
| +4.10 | 0.0107 | 0.0116 |
| +4.35 | 0.00953 | 0.00977 |
| +4.60 | 0.00891 | 0.00886 |
| +4.85 | 0.00875 | 0.00855 |
| +5.10 | 0.00922 | 0.00893 |
| +5.35 | 0.0109 | 0.0105 |
| +5.60 | 0.015 | 0.0146 |
| +5.85 | 0.0229 | 0.0227 |
| +6.10 | 0.0343 | 0.0337 |
| +6.35 | 0.0461 | 0.0426 |
| +6.60 | 0.054 | 0.0453 |
| +6.85 | 0.0573 | 0.0435 |
| +7.10 | 0.0578 | 0.0401 |
| +7.35 | 0.0568 | 0.0392 |
| +7.60 | 0.0563 | 0.0431 |
| +7.85 | 0.0557 | 0.051 |
| +8.10 | 0.0542 | 0.0606 |
| +8.35 | 0.0531 | 0.07 |
| +8.60 | 0.0554 | 0.0777 |
| +8.85 | 0.0608 | 0.0832 |
| +9.10 | 0.0676 | 0.0875 |
| +9.35 | 0.0748 | 0.0921 |
| +9.60 | 0.0824 | 0.0978 |
| +9.85 | 0.0904 | 0.103 |
| +10.10 | 0.0992 | 0.107 |
| +10.35 | 0.108 | 0.106 |
| +10.60 | 0.115 | 0.102 |
| +10.85 | 0.118 | 0.1 |
| +11.10 | 0.12 | 0.101 |
| +11.35 | 0.122 | 0.105 |
| +11.60 | 0.122 | 0.113 |
| +11.85 | 0.119 | 0.119 |
| +12.10 | 0.113 | 0.119 |
| +12.35 | 0.108 | 0.112 |
| +12.60 | 0.105 | 0.104 |
| +12.85 | 0.103 | 0.0965 |
| +13.10 | 0.102 | 0.0911 |
| +13.35 | 0.0991 | 0.0883 |
| +13.60 | 0.096 | 0.0886 |
| +13.85 | 0.0935 | 0.0915 |
| +14.10 | 0.0916 | 0.0956 |
| +14.35 | 0.0907 | 0.0992 |
| +14.60 | 0.0906 | 0.101 |
| +14.85 | 0.0898 | 0.103 |
| +15.10 | 0.0885 | 0.103 |
| +15.35 | 0.0881 | 0.103 |
| +15.60 | 0.0889 | 0.103 |
| +15.85 | 0.0898 | 0.104 |
| +16.10 | 0.0911 | 0.103 |
| +16.35 | 0.094 | 0.0998 |
| +16.60 | 0.0977 | 0.0967 |
| +16.85 | 0.101 | 0.0945 |
| +17.10 | 0.102 | 0.0934 |
| +17.35 | 0.102 | 0.0943 |
| +17.60 | 0.1 | 0.0958 |
| +17.85 | 0.0973 | 0.096 |
| +18.10 | 0.0941 | 0.0944 |
| +18.35 | 0.0913 | 0.0911 |
| +18.60 | 0.0893 | 0.0865 |
| +18.85 | 0.0879 | 0.082 |
| +19.10 | 0.086 | 0.0788 |
| +19.35 | 0.083 |  |

#### Cl

The curves' zero, the half height of PdS2Cl6's, lies at 27.45 eV on the scale with the file's constant. The cross-sections are in Mb per atom.

| Energy (eV) | Pd2SCl6 (S2) | PdS2Cl6 | PdCl2 |
| --- | --- | --- | --- |
| -4.05 | 0.000912 | 0.00114 | 0.000716 |
| -3.80 | 0.00106 | 0.00132 | 0.000812 |
| -3.55 | 0.00122 | 0.00151 | 0.000928 |
| -3.30 | 0.00142 | 0.00174 | 0.00107 |
| -3.05 | 0.00167 | 0.00202 | 0.00125 |
| -2.80 | 0.00201 | 0.00238 | 0.00148 |
| -2.55 | 0.00248 | 0.00285 | 0.00178 |
| -2.30 | 0.00318 | 0.00349 | 0.00219 |
| -2.05 | 0.00438 | 0.0044 | 0.00277 |
| -1.80 | 0.00675 | 0.00583 | 0.00361 |
| -1.55 | 0.0115 | 0.00844 | 0.00496 |
| -1.30 | 0.0186 | 0.0138 | 0.00732 |
| -1.05 | 0.0255 | 0.0239 | 0.012 |
| -0.80 | 0.0323 | 0.0376 | 0.0229 |
| -0.55 | 0.0473 | 0.0505 | 0.0482 |
| -0.30 | 0.0789 | 0.0697 | 0.0926 |
| -0.05 | 0.121 | 0.118 | 0.135 |
| +0.20 | 0.154 | 0.197 | 0.139 |
| +0.45 | 0.152 | 0.246 | 0.105 |
| +0.70 | 0.114 | 0.213 | 0.0658 |
| +0.95 | 0.069 | 0.136 | 0.0404 |
| +1.20 | 0.0434 | 0.0791 | 0.0258 |
| +1.45 | 0.0347 | 0.054 | 0.0168 |
| +1.70 | 0.0318 | 0.0462 | 0.011 |
| +1.95 | 0.0285 | 0.0423 | 0.00746 |
| +2.20 | 0.023 | 0.036 | 0.00557 |
| +2.45 | 0.0164 | 0.0277 | 0.00469 |
| +2.70 | 0.0115 | 0.0213 | 0.00436 |
| +2.95 | 0.00941 | 0.0177 | 0.00438 |
| +3.20 | 0.00954 | 0.0158 | 0.00471 |
| +3.45 | 0.0118 | 0.0155 | 0.00539 |
| +3.70 | 0.0159 | 0.0182 | 0.00659 |
| +3.95 | 0.0207 | 0.0246 | 0.0088 |
| +4.20 | 0.0259 | 0.0315 | 0.0133 |
| +4.45 | 0.033 | 0.0342 | 0.0225 |
| +4.70 | 0.044 | 0.0315 | 0.0395 |
| +4.95 | 0.0588 | 0.0262 | 0.0648 |
| +5.20 | 0.0721 | 0.0218 | 0.0944 |
| +5.45 | 0.0759 | 0.0208 | 0.122 |
| +5.70 | 0.0706 | 0.0239 | 0.142 |
| +5.95 | 0.0649 | 0.0301 | 0.147 |
| +6.20 | 0.0638 | 0.0371 | 0.135 |
| +6.45 | 0.0659 | 0.0431 | 0.113 |
| +6.70 | 0.0685 | 0.0488 | 0.0904 |
| +6.95 | 0.0704 | 0.0535 | 0.0727 |
| +7.20 | 0.0728 | 0.0572 | 0.0594 |
| +7.45 | 0.0778 | 0.0626 | 0.0484 |
| +7.70 | 0.086 | 0.0724 | 0.0409 |
| +7.95 | 0.0944 | 0.0856 | 0.0397 |
| +8.20 | 0.1 | 0.0989 | 0.0475 |
| +8.45 | 0.103 | 0.11 | 0.0642 |
| +8.70 | 0.105 | 0.116 | 0.087 |
| +8.95 | 0.109 | 0.115 | 0.111 |
| +9.20 | 0.113 | 0.109 | 0.131 |
| +9.45 | 0.117 | 0.104 | 0.143 |
| +9.70 | 0.117 | 0.103 | 0.15 |
| +9.95 | 0.116 | 0.104 | 0.156 |
| +10.20 | 0.114 | 0.102 | 0.158 |
| +10.45 | 0.111 | 0.097 | 0.153 |
| +10.70 | 0.106 | 0.0911 | 0.143 |
| +10.95 | 0.1 | 0.0888 | 0.13 |
| +11.20 | 0.0951 | 0.0907 | 0.118 |
| +11.45 | 0.092 | 0.0955 | 0.11 |
| +11.70 | 0.0909 | 0.1 | 0.107 |
| +11.95 | 0.0906 | 0.101 | 0.107 |
| +12.20 | 0.0897 | 0.0976 | 0.109 |
| +12.45 | 0.0879 | 0.0927 | 0.107 |
| +12.70 | 0.0857 | 0.089 | 0.102 |
| +12.95 | 0.0841 | 0.0877 | 0.0957 |
| +13.20 | 0.0832 | 0.0883 | 0.0884 |
| +13.45 | 0.0831 | 0.0893 | 0.0801 |
| +13.70 | 0.0834 | 0.0899 | 0.0713 |
| +13.95 | 0.0831 | 0.0903 | 0.0633 |
| +14.20 | 0.0818 | 0.0908 | 0.0582 |
| +14.45 | 0.0804 | 0.0908 | 0.0566 |
| +14.70 | 0.0798 | 0.0905 | 0.0576 |
| +14.95 | 0.08 | 0.0901 | 0.0606 |
| +15.20 | 0.0808 | 0.0899 | 0.0648 |
| +15.45 | 0.0815 | 0.0897 | 0.0682 |
| +15.70 | 0.0812 | 0.0892 | 0.0696 |
| +15.95 | 0.0805 | 0.0882 | 0.0691 |
| +16.20 | 0.0804 | 0.0874 | 0.0676 |
| +16.45 | 0.0809 | 0.0867 | 0.0663 |
| +16.70 | 0.082 | 0.0861 | 0.0667 |
| +16.95 | 0.0836 | 0.0855 | 0.0692 |
| +17.20 | 0.0853 | 0.0854 | 0.0732 |
| +17.45 | 0.0873 | 0.0863 | 0.079 |
| +17.70 | 0.0893 | 0.0877 | 0.0866 |
| +17.95 |  | 0.0885 | 0.0932 |
| +18.20 |  | 0.088 | 0.0959 |
| +18.45 |  |  | 0.0942 |
| +18.70 |  |  | 0.0892 |

#### Pd

The curves' zero, the half height of PdS2Cl6's, lies at 54.10 eV on the scale with the file's constant. The cross-sections are in Mb per atom.

| Energy (eV) | Pd2SCl6 (S2) | PdS2Cl6 | PdCl2 |
| --- | --- | --- | --- |
| -8.65 | 0 | 0 | 0 |
| -8.40 | 0 | 0 | 0 |
| -8.15 | 0 | 0 | 0 |
| -7.90 | 0 | 0 | 0 |
| -7.65 | 0 | 0 | 0 |
| -7.40 | 0 | 0 | 0 |
| -7.15 | 0 | 0 | 0 |
| -6.90 | 0 | 0 | 0 |
| -6.65 | 0.0000155 | 0 | 0 |
| -6.40 | 0.0000221 | 0 | 0 |
| -6.15 | 0.0000362 | 0.0000183 | 0.0000137 |
| -5.90 | 0.0000685 | 0.0000237 | 0.0000223 |
| -5.65 | 0.000135 | 0.0000343 | 0.0000388 |
| -5.40 | 0.000208 | 0.0000643 | 0.0000634 |
| -5.15 | 0.000235 | 0.0000805 | 0.000103 |
| -4.90 | 0.000226 | 0.0000994 | 0.000176 |
| -4.65 | 0.000249 | 0.000131 | 0.000278 |
| -4.40 | 0.000322 | 0.000191 | 0.000366 |
| -4.15 | 0.000404 | 0.000323 | 0.000395 |
| -3.90 | 0.000472 | 0.000604 | 0.000356 |
| -3.65 | 0.00056 | 0.00107 | 0.000283 |
| -3.40 | 0.000672 | 0.00153 | 0.000219 |
| -3.15 | 0.000722 | 0.00163 | 0.000183 |
| -2.90 | 0.000644 | 0.00134 | 0.000173 |
| -2.65 | 0.0005 | 0.000966 | 0.000183 |
| -2.40 | 0.000391 | 0.000713 | 0.000209 |
| -2.15 | 0.000345 | 0.000574 | 0.000251 |
| -1.90 | 0.000351 | 0.000509 | 0.000312 |
| -1.65 | 0.000398 | 0.000507 | 0.000394 |
| -1.40 | 0.00049 | 0.000573 | 0.000514 |
| -1.15 | 0.000645 | 0.000719 | 0.00071 |
| -0.90 | 0.00092 | 0.000998 | 0.00108 |
| -0.65 | 0.00149 | 0.00157 | 0.00189 |
| -0.40 | 0.00282 | 0.00295 | 0.00365 |
| -0.15 | 0.0057 | 0.00608 | 0.00672 |
| +0.10 | 0.0101 | 0.0112 | 0.0103 |
| +0.35 | 0.0137 | 0.0155 | 0.0125 |
| +0.60 | 0.0139 | 0.0154 | 0.0123 |
| +0.85 | 0.0116 | 0.0119 | 0.0109 |
| +1.10 | 0.009 | 0.00918 | 0.00965 |
| +1.35 | 0.00739 | 0.00817 | 0.0087 |
| +1.60 | 0.00668 | 0.0078 | 0.00786 |
| +1.85 | 0.00643 | 0.00754 | 0.00715 |
| +2.10 | 0.00628 | 0.0076 | 0.00655 |
| +2.35 | 0.00611 | 0.00801 | 0.00595 |
| +2.60 | 0.0061 | 0.00838 | 0.00538 |
| +2.85 | 0.00648 | 0.00847 | 0.00519 |
| +3.10 | 0.00738 | 0.00831 | 0.00602 |
| +3.35 | 0.00857 | 0.00798 | 0.00823 |
| +3.60 | 0.00959 | 0.00761 | 0.0111 |
| +3.85 | 0.0102 | 0.00736 | 0.0132 |
| +4.10 | 0.0105 | 0.00737 | 0.0133 |
| +4.35 | 0.011 | 0.00769 | 0.0123 |
| +4.60 | 0.0115 | 0.00822 | 0.0113 |
| +4.85 | 0.012 | 0.00878 | 0.0108 |
| +5.10 | 0.0123 | 0.00922 | 0.0112 |
| +5.35 | 0.0126 | 0.00945 | 0.0123 |
| +5.60 | 0.0128 | 0.00951 | 0.0133 |
| +5.85 | 0.0126 | 0.00961 | 0.0136 |
| +6.10 | 0.0122 | 0.00993 | 0.0131 |
| +6.35 | 0.0118 | 0.0103 | 0.0121 |
| +6.60 | 0.0117 | 0.0104 | 0.011 |
| +6.85 | 0.0118 | 0.0105 | 0.0101 |
| +7.10 | 0.012 | 0.011 | 0.01 |
| +7.35 | 0.0121 | 0.0118 | 0.0104 |
| +7.60 | 0.0119 | 0.0126 | 0.0108 |
| +7.85 | 0.0114 | 0.013 | 0.0108 |
| +8.10 | 0.0109 | 0.0128 | 0.0104 |
| +8.35 | 0.0103 | 0.0122 | 0.01 |
| +8.60 | 0.00991 | 0.0114 | 0.00951 |
| +8.85 | 0.00957 | 0.0108 | 0.00888 |
| +9.10 | 0.00929 | 0.0103 | 0.00815 |
| +9.35 | 0.00906 | 0.00981 | 0.00763 |
| +9.60 | 0.00887 | 0.00927 | 0.00767 |
| +9.85 | 0.00871 | 0.0087 | 0.00844 |
| +10.10 | 0.00858 | 0.0084 | 0.00983 |
| +10.35 | 0.00855 | 0.00855 | 0.0112 |
| +10.60 | 0.00866 | 0.009 | 0.0117 |
| +10.85 | 0.00883 | 0.00955 | 0.0115 |
| +11.10 | 0.00895 | 0.0101 | 0.0111 |
| +11.35 | 0.00896 | 0.0106 | 0.0106 |
| +11.60 | 0.0089 | 0.0108 | 0.0101 |
| +11.85 | 0.00887 | 0.0107 | 0.00993 |
| +12.10 | 0.00893 | 0.0103 | 0.01 |
| +12.35 | 0.00902 | 0.00976 | 0.0102 |
| +12.60 | 0.00899 | 0.0092 | 0.0101 |
| +12.85 | 0.00881 | 0.00882 | 0.00986 |
| +13.10 | 0.00853 | 0.00859 | 0.00937 |
| +13.35 |  | 0.00838 |  |

| Element | Phase | Fitted shift (eV) | The fit's uncertainty (eV) | Difference of image energies (eV) |
| --- | --- | --- | --- | --- |
| S | Pd2SCl6 (S2) | +0.19 | 0.01 | 0.08 |

| Element | Phase | Reference | Up to five most prominent maxima, in eV (height in Mb) | Misfit to the reference (%) | Shift that aligns them (eV) |
| --- | --- | --- | --- | --- | --- |
| S | Pd2SCl6 (S2) | PdS2Cl6 | +0.6 (1.02), +11.5 (0.123) | 5.1 | +0.19 ± 0.08 |
| S | PdS2Cl6 | PdS2Cl6 | +0.5 (1.07), +11.9 (0.12) | the reference |  |
| Cl | Pd2SCl6 (S2) | PdS2Cl6 | +0.3 (0.158), +5.4 (0.0761), +9.6 (0.118) | 26.4 | shapes differ |
| Cl | PdS2Cl6 | PdS2Cl6 | +0.5 (0.246), +4.4 (0.0342), +8.8 (0.116), +11.8 (0.101) | the reference |  |
| Cl | PdCl2 | PdS2Cl6 | +0.1 (0.144), +5.9 (0.147), +10.1 (0.158), +18.2 (0.0959) | 49.7 | shapes differ |
| Pd | Pd2SCl6 (S2) | PdS2Cl6 | +0.5 (0.0143), +5.6 (0.0128), +12.4 (0.00903) | 18.7 | shapes differ |
| Pd | PdS2Cl6 | PdS2Cl6 | -3.2 (0.00165), +0.4 (0.0161), +2.8 (0.00848), +7.9 (0.013), +11.6 (0.0108) | the reference |  |
| Pd | PdCl2 | PdS2Cl6 | +0.4 (0.0127), +4.0 (0.0135), +5.8 (0.0136), +7.7 (0.0108), +10.6 (0.0117) | 25.4 | shapes differ |

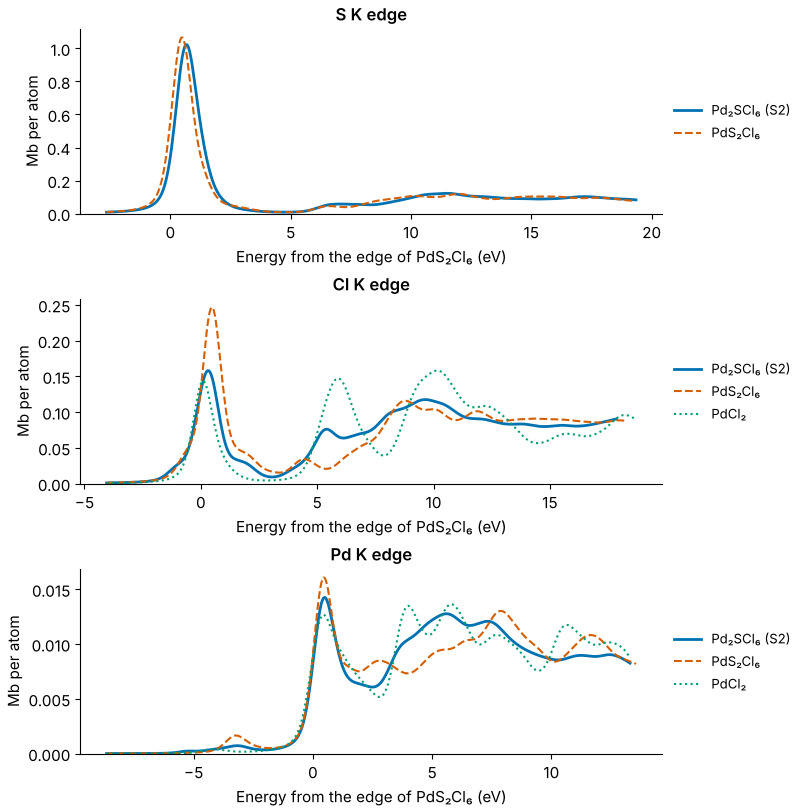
The K edges of a powder of Pd2SCl6 (S2) and of its competing phases, with a whole core hole, in r²SCAN. Lines are broadened by a Gaussian of 0.7 eV and a Lorentzian of 0.4 eV. The hole's lifetime isn't included, and would blur a heavy element's edge much more.

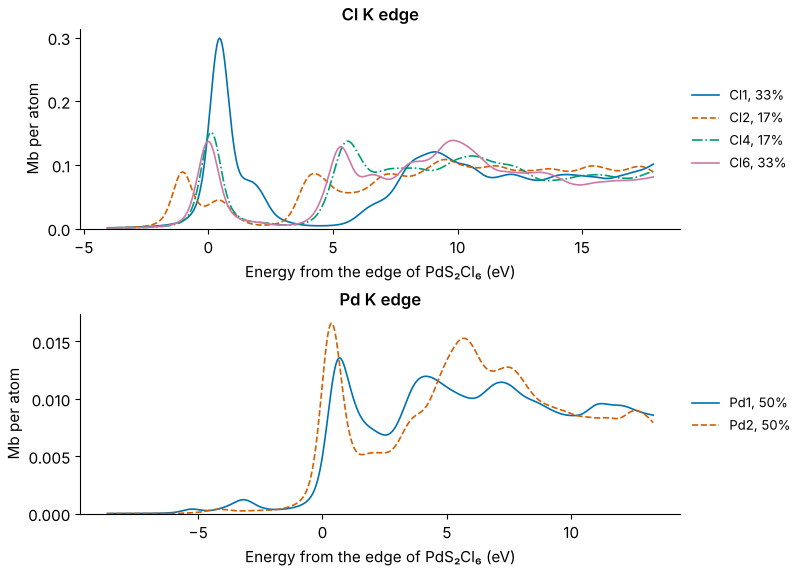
The K edges of single sites of Pd2SCl6 (S2), each with the share of the element's atoms that it stands for.


Each is the whole time from the start to the converged result. Like runs can differ several times over from one machine to another.

```
```

## Surface energies, cleavage and equilibrium shape of Pd₂SCl₆, polymorph S2

### Set-up

The slabs are cut from polymorph S2, as DFT relaxed it. Miller indices refer to the conventional P-1 cell with a = 7.394, b = 7.835 and c = 8.751 Å, α = 115.6°, β = 97.8° and γ = 96.2°.

A face's energy γ is what it costs to make a unit of its area, found from a slab with two faces: γ = (E_slab − N e_crystal)/2A, where the slab has N atoms and A is the area of one side. It sets which faces a crystal shows, where it cleaves, and how much small particles or thin films pay for their surface.

The many faces and cuts are ranked first in PET-MAD, an open machine-learned potential trained on r²SCAN, with the D3 dispersion correction added. D3 alone treats Pd as Ag. The faces tried are the lattice's densest planes and those whose planes of atoms lie furthest apart. Each is cut between every two planes of atoms, through a plane whose atoms can be shared between the two sides, and along the path that breaks the weakest bonds, which needn't be flat. Every slab has the crystal's own composition. The lowest cuts are relaxed with their middle held, first in their own symmetry and then after a random shake of 0.1 Å.

### The ranking in PET-MAD

| Face | Spacing of lattice planes (Å) | Widest empty space between planes of atoms (Å) | Faces of its kind, with their opposites |
| --- | --- | --- | --- |
| (001) | 7.72 | 1.84 | 2 |
| (100) | 7.20 | 1.03 | 2 |
| (0 1 −1) | 6.97 | 1.28 | 2 |
| (010) | 6.94 | 0.67 | 2 |
| (1 0 −1) | 5.90 | 0.90 | 2 |
| (1 −1 0) | 5.54 | 0.73 | 2 |
| (1 −1 1) | 5.01 | 0.91 | 2 |
| (1 1 −1) | 5.00 | 0.72 | 2 |
| (101) | 4.80 | 0.67 | 2 |
| (110) | 4.59 | 0.51 | 2 |
| (1 1 −2) | 3.89 | 0.91 | 2 |

For the cuts that were relaxed the program returned the following, with energies in J/m². Each relaxation has at most 90 steps, and a shake is kept only if it gains over 0.02 J/m² and 4%. A result is rejected if an atom moves over 3 Å, atoms come too close, the slab swells by 2.4 Å or its surface energy falls below −0.03 J/m², which may also drop a real reconstruction. Broken bonds are counted for one surface cell, whose area is given. A bond's cutoff is put in the widest gap among that pair's distances in the crystal, between 1.15 and 1.4 times the shortest, which gives 2.93 Å for Pd–Cl, 2.58 Å for Cl–S and 2.81 Å for Pd–S.

| Face | Atoms | Area (Å²) | Like sides | Broken bonds | Largest move (Å) | As cut | Relaxed | Shaken |
| --- | --- | --- | --- | --- | --- | --- | --- | --- |
| (001) | 36 | 57.6 | yes | none | 0.28 | 0.135 | 0.128 | 0.128 |
| (0 1 −1) | 36 | 63.8 | yes | none | 0.39 | 0.141 | 0.132 | 0.132 |
| (010) | 36 | 64.1 | yes | none | 0.57 | 0.237 | 0.215 | 0.215 |
| (1 1 −2) | 72 | 114.3 | no | 2 Pd–Cl | 2.08 | 0.348 | 0.249 | 0.249 |
| (101) | 54 | 92.7 | no | 2 Pd–Cl | 2.53 | 0.426 | 0.258 | 0.258 |
| (1 0 −1) | 54 | 75.4 | no | 2 Pd–Cl | 2.49 | 0.419 | 0.265 | 0.265 |
| (100) | 36 | 61.8 | no | 2 Pd–Cl | 2.48 | 0.527 | 0.278 | 0.277 |
| (1 −1 1) | 54 | 88.7 | no | 2 Pd–Cl | 1.45 | 0.369 | 0.290 | 0.290 |
| (1 1 −1) | 108 | 177.9 | no | 4 Pd–Cl | 2.31 | 0.387 | 0.295 | 0.295 |
| (1 1 −1) | 54 | 89.0 | no | 2 Pd–Cl | 2.31 | 0.387 | 0.296 | 0.296 |
| (1 1 −1) | 54 | 89.0 | no | 2 Pd–Cl | 1.47 | 0.446 | 0.305 | 0.305 |
| (1 1 −2) | 72 | 114.3 | no | 2 Pd–Cl | 1.24 | 0.384 | 0.315 | 0.315 |
| (101) | 54 | 92.7 | no | 2 Pd–Cl | 1.95 | 0.437 | 0.320 | 0.320 |
| (1 0 −1) | 108 | 150.8 | no | 4 Pd–Cl | 2.08 | 0.445 | 0.327 (cut to 40 steps, as more were rejected) | rejected |
| (1 0 −1) | 54 | 75.4 | no | 2 Pd–Cl | 2.08 | 0.445 | 0.327 (cut to 40 steps, as more were rejected) | rejected |
| (101) | 108 | 185.3 | yes | 4 Pd–Cl | 2.01 | 0.430 | 0.329 | 0.329 |
| (1 −1 0) | 54 | 80.3 | no | 2 Pd–Cl | 2.01 | 0.400 | 0.331 | 0.331 |
| (1 −1 0) | 54 | 80.3 | no | 2 Pd–Cl | 1.41 | 0.472 | 0.332 | 0.331 |
| (1 1 −2) | 144 | 228.6 | no | 8 Pd–Cl | 2.29 | 0.604 | 0.333 | 0.333 |
| (0 1 −1) | 36 | 63.8 | no | 1 Pd–S | 0.46 | 0.355 | 0.333 | 0.333 |
| (1 1 −2) | 72 | 114.3 | no | 4 Pd–Cl | 2.29 | 0.605 | 0.333 | 0.333 |
| (1 −1 1) | 54 | 88.7 | no | 2 Pd–Cl | 1.52 | 0.429 | 0.336 | 0.336 |
| (010) | 36 | 64.1 | no | 2 Pd–Cl | 1.23 | 0.461 | 0.336 | 0.336 |
| (110) | 54 | 97.0 | no | 2 Pd–Cl | 1.53 | 0.453 | 0.337 | 0.337 |
| (101) | 54 | 92.7 | no | 2 Pd–Cl | 1.64 | 0.435 | 0.344 | 0.344 |
| (110) | 108 | 193.9 | yes | 8 Pd–Cl | 2.17 | 0.654 | 0.351 (cut to 40 steps, as more were rejected) | rejected |
| (0 1 −1) | 36 | 63.8 | no | 1 Cl–S | 1.03 | 0.404 | 0.358 | 0.357 |
| (1 −1 1) | 108 | 177.4 | yes | 8 Pd–Cl | 2.01 | 0.695 | 0.367 | 0.367 |
| (1 −1 0) | 54 | 80.3 | no | 2 Pd–Cl, 1 Pd–S | 2.41 | 0.546 | 0.371 | 0.371 |
| (010) | 36 | 64.1 | no | 2 Pd–Cl, 2 Pd–S | 2.18 | 1.080 | 0.396 | 0.372 |
| (1 0 −1) | 108 | 150.8 | yes | 4 Pd–Cl | 0.99 | 0.470 | 0.374 | 0.374 |
| (1 1 −1) | 54 | 89.0 | no | 2 Pd–Cl | 1.03 | 0.453 | 0.379 (cut to 40 steps, as more were rejected) | rejected |
| (100) | 36 | 61.8 | no | 2 Pd–Cl | 2.74 | 0.573 | 0.380 | 0.376 |
| (100) | 36 | 61.8 | no | 2 Pd–Cl | 1.79 | 0.481 | 0.382 | 0.382 |
| (1 0 −1) | 54 | 75.4 | no | 2 Pd–Cl | 1.05 | 0.481 | 0.390 | 0.390 |
| (0 1 −1) | 36 | 63.8 | no | 1 Pd–Cl, 1 Pd–S | 1.65 | 0.614 | 0.392 | 0.392 |
| (110) | 54 | 97.0 | no | 4 Pd–Cl | 1.89 | 0.627 | 0.395 | 0.395 |
| (100) | 72 | 123.6 | no | 4 Pd–Cl | 1.88 | 0.527 | 0.397 | 0.397 |
| (100) | 36 | 61.8 | no | 2 Pd–Cl | 1.91 | 0.578 | 0.411 | 0.411 |
| (100) | 72 | 123.6 | yes | 4 Pd–Cl | 2.18 | 0.562 | 0.414 | 0.414 |
| (110) | 108 | 193.9 | no | 8 Pd–Cl | 2.44 | 0.628 | 0.415 | 0.412 |
| (110) | 54 | 97.0 | no | 4 Pd–Cl | 2.46 | 0.628 | 0.415 | 0.413 |
| (110) | 54 | 97.0 | no | 2 Pd–Cl | 1.58 | 0.464 | 0.417 | 0.417 |
| (1 −1 1) | 54 | 88.7 | no | 3 Pd–Cl | 2.02 | 0.621 | 0.419 | 0.418 |
| (1 1 −2) | 144 | 228.6 | yes | 8 Pd–Cl | 2.39 | 0.667 | 0.422 (cut to 40 steps, as more were rejected) | rejected |
| (001) | 36 | 57.6 | no | 1 Cl–S | 1.46 | 0.520 | 0.431 | 0.431 |
| (1 −1 0) | 108 | 160.7 | no | 4 Pd–Cl, 2 Pd–S | 1.69 | 0.664 | 0.479 | 0.479 |
| (101) | 108 | 185.3 | yes | 6 Pd–Cl | 1.96 | 0.618 | 0.490 (cut to 15 steps, as more were rejected) | rejected |
| (101) | 108 | 185.3 | yes | 6 Pd–Cl | 1.98 | 0.629 | 0.494 (cut to 15 steps, as more were rejected) | rejected |
| (010) | 36 | 64.1 | no | 2 Pd–Cl | 1.26 | 0.565 | 0.503 (cut to 40 steps, as more were rejected) | rejected |
| (010) | 36 | 64.1 | no | 2 Pd–Cl, 1 Pd–S | 0.84 | 0.713 | 0.520 | 0.520 |
| (1 −1 1) | 108 | 177.4 | yes | 4 Pd–Cl, 4 Pd–S | 1.28 | 0.701 | 0.568 | 0.568 |
| (0 1 −1) | 36 | 63.8 | yes | 2 Cl–S | 1.69 | 0.682 | 0.575 | 0.575 |
| (100) | 72 | 123.6 | yes | 8 Pd–Cl | 1.49 | 1.113 | 0.608 (cut to 40 steps, as more were rejected) | rejected |
| (1 0 −1) | 108 | 150.8 | no | 8 Pd–Cl, 4 Cl–S | 3.00 | 1.359 | 0.724 (cut to 40 steps, as more were rejected) | 0.652 |
| (1 −1 0) | 108 | 160.7 | yes | 4 Pd–Cl, 4 Cl–S | 1.53 | 0.958 | 0.664 (cut to 40 steps, as more were rejected) | rejected |

A face's best cut is its lowest, though a tie within 5% goes to one with like sides, and then to the one with fewest atoms.

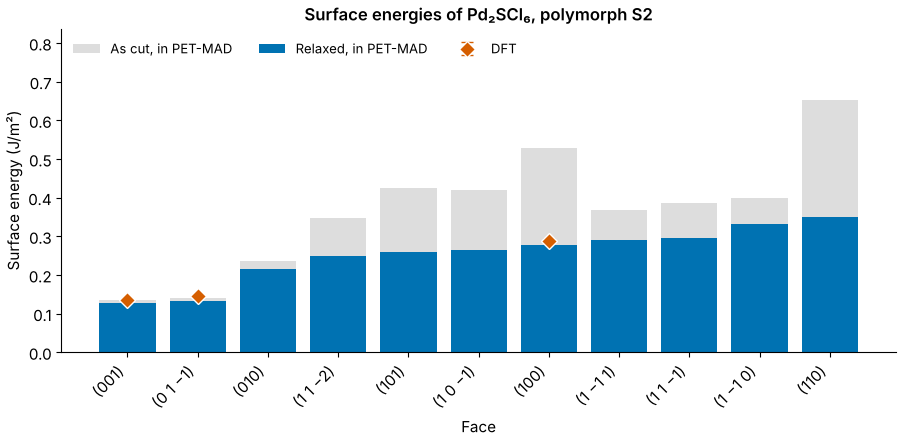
The energy of each face's best cut, before and after relaxing in PET-MAD, and in DFT for the faces that were run there, with their numerical errors where those are larger than the markers.

### The equilibrium shape

By Wulff's construction, the shape of least surface energy for its volume has each face at a distance from the centre in proportion to its γ. A face whose plane lies outside the others' doesn't appear. Where a slab's sides differ, both get their mean energy.

| Face | γ (J/m²) | Share of the area |
| --- | --- | --- |
| (001) | 0.128 | 35% |
| (0 1 −1) | 0.132 | 37% |
| (010) | 0.215 | 5% |
| (1 1 −2) | 0.249 | none |
| (101) | 0.258 | 1% |
| (1 0 −1) | 0.265 | 7% |
| (100) | 0.278 | 14% |
| (1 −1 1) | 0.290 | none |
| (1 1 −1) | 0.296 | none |
| (1 −1 0) | 0.331 | 1% |
| (110) | 0.351 | none |

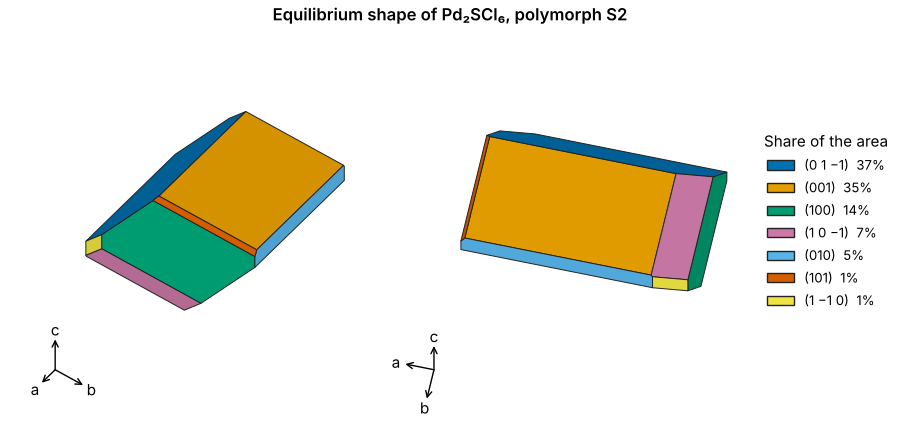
The equilibrium shape by Wulff's construction from PET-MAD's surface energies, seen from two directions. Faces that symmetry makes equal share a colour with their opposites, and the arrows are the cell's edges.

The mean over the area is Σ share × γ = 0.168 J/m², and the faces' spread about it is 37% of that. With the distances in units of γ, the shape has an area of 0.7259 and a volume of 0.04054, so its shape factor A/V^(2/3) is 6.15, against (36π)^(1/3) = 4.84 for a sphere. The crystal has 24.71 Å³ an atom, so a particle whose volume is that of a cube of side L has a surface energy per atom of 10.46 meV/Å² × 6.15 × 24.71 Å³/L, which is 32 meV for 5 nm, 8 meV for 20 nm and 2 meV for 100 nm.

### Slabs in DFT

The faces (001), (0 1 −1) and (100) are calculated in r²SCAN+rVV10, in VASP with a 600 eV cutoff. Each run starts from PET-MAD's slab. After each DFT point, the next geometry is the least of PET-MAD's energy with its slope corrected to DFT's forces, within 0.2 Å.

#### The (001) face

The slab has 36 atoms in 2 repeats of the crystal, and as cut is 13.6 Å thick between its outermost atoms, with 14.3 Å of vacuum. Its surface cell is 7.394 by 7.835 Å at 96.2°, with an area of 57.59 Å², and its k-mesh is 3×3×1. The cut breaks no bond of the crystal's first shells. A symmetry turns one side into the other, so the slab has no dipole. The 14 atoms nearest the middle are held.

The crystal itself is calculated first, in a cell with the same surface vectors and a 3×3×3 mesh, so that errors of the mesh cancel. VASP printed:

```
  FREE ENERGIE OF THE ION-ELECTRON SYSTEM (eV)
  ---------------------------------------------------
  free  energy   TOTEN  =      -178.91594811 eV

  energy  without entropy=     -178.91594811  energy(sigma->0) =     -178.91594811

 POSITION                                       TOTAL-FORCE (eV/Angst)
 -----------------------------------------------------------------------------------
     -0.06924      4.24739      6.22684        -0.000985      0.008220     -0.004805
      3.39816      3.45527      1.49641         0.000985     -0.008220      0.004805
      5.31630      3.15706      0.92069        -0.005488      0.000633      0.003544
      1.70613     10.70492      6.43032        -0.009701     -0.002869     -0.003692
      3.44899      3.08139      3.50042        -0.002583      0.007783     -0.003011
     -0.12008      4.62128      4.22282         0.002583     -0.007783      0.003011
     -0.61081      8.88999      3.06033         0.001358     -0.003190      0.000362
      3.10032      6.60208      4.66292        -0.001358      0.003190     -0.000362
      0.78338      4.78715      1.29293         0.009701      0.002869      0.003692
      5.40652      4.54561      6.80256         0.005488     -0.000633     -0.003544
      0.38564      7.67017      6.00999         0.000589      0.003515     -0.001814
      5.08514      6.37417      2.00258        -0.004978     -0.000607     -0.001212
      2.10387      7.82191      1.71326        -0.000589     -0.003515      0.001814
      4.79828      9.11790      5.72066         0.004978      0.000607      0.001212
      2.92525      5.60811      1.55599        -0.003637      0.008998     -0.003764
     -0.43574      9.88396      6.16726         0.003637     -0.008998      0.003764
      4.94171      7.74604      3.86162        -0.000000     -0.000000     -0.000000
      1.24476      7.74604      3.86162         0.000000     -0.000000     -0.000000
 -----------------------------------------------------------------------------------
    total drift:                                0.000490     -0.001621      0.000646
```

Its 18 atoms have −178.9159 eV, or −9.93977 eV each, and its largest force is 0.011 eV/Å. Those leftover forces are taken off the slab's, and the work that they do is added back to its energy, so that only the face moves the atoms.

The slab's point 1:

```
       N       E                     dE             d eps       ncg     rms          rms(c)
DAV:   1    -0.356899490715E+03   -0.35690E+03   -0.70580E+00  2264   0.100E+01    0.399E+00
DAV:   2    -0.356879711657E+03    0.19779E-01   -0.51675E-01  3520   0.308E+00    0.364E+00
DAV:   3    -0.356859142646E+03    0.20569E-01   -0.49792E-02  3464   0.834E-01    0.293E+00
DAV:   4    -0.356852119150E+03    0.70235E-02   -0.77662E-02  3144   0.101E+00    0.769E-01
DAV:   5    -0.356854790482E+03   -0.26713E-02   -0.24916E-02  3352   0.530E-01    0.357E-01
DAV:   6    -0.356853592583E+03    0.11979E-02   -0.17345E-03  3536   0.184E-01    0.270E-01
DAV:   7    -0.356852980272E+03    0.61231E-03   -0.17788E-03  3408   0.180E-01    0.131E-01
DAV:   8    -0.356852995328E+03   -0.15056E-04   -0.47981E-04  2800   0.651E-02    0.667E-02
DAV:   9    -0.356853066616E+03   -0.71288E-04   -0.74336E-05  2504   0.352E-02    0.431E-02
DAV:  10    -0.356853174499E+03   -0.10788E-03   -0.43171E-05  1992   0.359E-02    0.161E-02
DAV:  11    -0.356853270785E+03   -0.96285E-04   -0.30622E-05  1776   0.241E-02    0.111E-02
DAV:  12    -0.356853376267E+03   -0.10548E-03   -0.22782E-05  1736   0.228E-02    0.751E-03
DAV:  13    -0.356853498937E+03   -0.12267E-03   -0.23695E-05  1784   0.218E-02    0.551E-03
DAV:  14    -0.356853547531E+03   -0.48594E-04   -0.91430E-06  1480   0.182E-02    0.436E-03
DAV:  15    -0.356853607367E+03   -0.59835E-04   -0.12206E-05  1520   0.177E-02    0.335E-03
DAV:  16    -0.356853646443E+03   -0.39077E-04   -0.10453E-05  1584   0.200E-02    0.242E-03
DAV:  17    -0.356853685413E+03   -0.38970E-04   -0.23425E-05  1792   0.167E-02    0.207E-03
DAV:  18    -0.356853689829E+03   -0.44164E-05   -0.44367E-06  1560   0.137E-02
   1 F= -.35685369E+03 E0= -.35685369E+03  d E =-.342930E-45

  FREE ENERGIE OF THE ION-ELECTRON SYSTEM (eV)
  ---------------------------------------------------
  free  energy   TOTEN  =      -356.85368983 eV

  energy  without entropy=     -356.85368983  energy(sigma->0) =     -356.85368983

 POSITION                                       TOTAL-FORCE (eV/Angst)
 -----------------------------------------------------------------------------------
      3.38166      3.45222      7.81276        -0.012236     -0.110562     -0.059592
     -0.06924      4.24739     12.44615        -0.042117      0.021352     -0.048051
      1.36566      7.30661     15.43897         0.042117     -0.021352      0.048051
      6.14807      0.31238     20.07236         0.012236      0.110562      0.059592
      5.34194      3.13101      7.41961         0.027410     -0.002264      0.003949
      0.80123      4.73869      7.47961         0.027374      0.026888     -0.024079
      2.89594      0.00024      7.90686        -0.001358     -0.000019      0.006954
      5.04783      6.41743      8.18759         0.023038     -0.019819      0.037826
      0.22657      1.09848      9.28540        -0.001608     -0.005557      0.005206
      3.27569      3.09269      9.81849         0.008459      0.021094      0.012244
     -0.12539      4.61796     10.44070        -0.005472     -0.000514      0.024705
      3.10032      6.60208     10.88223        -0.007621      0.019003      0.001524
      5.63768      1.32850     11.93997         0.017959      0.004298      0.013058
      0.38564      7.67017     12.22930         0.004134      0.004549      0.000943
      2.54554      2.91552     12.64963        -0.007229     -0.021031      0.078775
      5.40652      4.54561     13.02187         0.020292     -0.000543      0.000525
      3.28381      7.00839     14.86325        -0.020292      0.000543     -0.000525
      6.98419      0.84908     15.23548         0.007229      0.021031     -0.078775
      0.91078      3.88384     15.65581        -0.004134     -0.004549     -0.000943
      3.89205      2.43610     15.94514        -0.017959     -0.004298     -0.013058
      5.59000      4.95192     17.00289         0.007621     -0.019003     -0.001524
      1.42181      6.93605     17.44442         0.005472      0.000514     -0.024705
      6.25404      0.67191     18.06662        -0.008459     -0.021094     -0.012244
      1.90926      2.66612     18.59972         0.001608      0.005557     -0.005206
      3.64249      5.13657     19.69753        -0.023038      0.019819     -0.037826
      6.63379      3.76436     19.97826         0.001358      0.000019     -0.006954
      0.49519      6.81531     20.40551        -0.027374     -0.026888      0.024079
      4.18778      0.63358     20.46551        -0.027410      0.002264     -0.003949
      2.90354      5.59713      7.83366        -0.021700      0.072214     -0.052189
      4.93190      7.75717     10.07319        -0.018609      0.001586     -0.000527
      1.23671      7.73113     10.07400         0.010711      0.006167     -0.002898
      0.40366      2.09456     12.38657        -0.011072     -0.021972      0.006343
      1.73216      1.67004     15.49855         0.011072      0.021972     -0.006343
      3.75842      3.79684     17.81193         0.018609     -0.001586      0.000527
      0.05971      3.82287     17.81112        -0.010711     -0.006167      0.002898
      5.78679      5.95687     20.05146         0.021700     -0.072214      0.052189
 -----------------------------------------------------------------------------------
    total drift:                               -0.000008      0.000082     -0.000337
```

The slab's point 2, which is its lowest:

```
       N       E                     dE             d eps       ncg     rms          rms(c)
DAV:   1    -0.355513961638E+03   -0.35551E+03   -0.73387E+01  3104   0.405E+01    0.764E+00
DAV:   2    -0.356762202421E+03   -0.12482E+01   -0.12454E+01  2408   0.945E+00    0.190E+00
DAV:   3    -0.356863728205E+03   -0.10153E+00   -0.96176E-01  3768   0.355E+00    0.164E+00
DAV:   4    -0.356861661787E+03    0.20664E-02   -0.18063E-02  3196   0.520E-01    0.140E+00
DAV:   5    -0.356862208084E+03   -0.54630E-03   -0.37704E-02  3160   0.767E-01    0.439E-01
DAV:   6    -0.356864149990E+03   -0.19419E-02   -0.89443E-03  3240   0.277E-01    0.260E-01
DAV:   7    -0.356863914676E+03    0.23531E-03   -0.46757E-04  3200   0.917E-02    0.213E-01
DAV:   8    -0.356863262988E+03    0.65169E-03   -0.22517E-03  3104   0.160E-01    0.924E-02
DAV:   9    -0.356863348673E+03   -0.85685E-04   -0.74456E-04  3304   0.754E-02    0.317E-02
DAV:  10    -0.356863372201E+03   -0.23527E-04   -0.28887E-05  1656   0.232E-02    0.245E-02
DAV:  11    -0.356863394683E+03   -0.22482E-04   -0.10129E-05  1344   0.169E-02    0.148E-02
DAV:  12    -0.356863416824E+03   -0.22141E-04   -0.21181E-05  1768   0.189E-02    0.525E-03
DAV:  13    -0.356863422933E+03   -0.61097E-05   -0.62999E-06  1424   0.162E-02
   1 F= -.35686342E+03 E0= -.35686342E+03  d E =-.174404E-53

  FREE ENERGIE OF THE ION-ELECTRON SYSTEM (eV)
  ---------------------------------------------------
  free  energy   TOTEN  =      -356.86342293 eV

  energy  without entropy=     -356.86342293  energy(sigma->0) =     -356.86342293

 POSITION                                       TOTAL-FORCE (eV/Angst)
 -----------------------------------------------------------------------------------
      3.39560      3.43879      7.77801        -0.000916     -0.005921     -0.000326
     -0.06924      4.24739     12.44615        -0.041193      0.013291     -0.060399
      1.36566      7.30661     15.43897         0.041193     -0.013291      0.060399
      6.13413      0.32581     20.10711         0.000916      0.005921      0.000326
      5.35915      3.11693      7.39543        -0.000547      0.001089     -0.002910
      0.82551      4.74766      7.41756         0.006527      0.003292     -0.003136
      2.07465      7.78463      7.91056        -0.002585     -0.000047     -0.005087
      5.06923      6.38884      8.21251        -0.003356     -0.003198     -0.002912
      0.22956      1.09473      9.28545        -0.001527     -0.006985     -0.001819
      3.28707      3.09361      9.78856        -0.004701      0.006840      0.000088
     -0.13668      4.62358     10.44332         0.007976     -0.007825      0.003418
      3.10032      6.60208     10.88223         0.004161     -0.005595      0.014714
      5.63768      1.32850     11.93997         0.010114      0.016397      0.013240
      0.38564      7.67017     12.22930         0.011779      0.008568     -0.011163
      2.54554      2.91552     12.64963        -0.007005     -0.013261      0.042958
      5.40652      4.54561     13.02187         0.022795     -0.003284      0.010416
      3.28381      7.00839     14.86325        -0.022795      0.003284     -0.010416
      6.98419      0.84908     15.23548         0.007005      0.013261     -0.042958
      0.91078      3.88384     15.65581        -0.011779     -0.008568      0.011163
      3.89205      2.43610     15.94514        -0.010114     -0.016397     -0.013240
      5.59000      4.95192     17.00289        -0.004161      0.005595     -0.014714
      1.43310      6.93042     17.44179        -0.007976      0.007825     -0.003418
      6.24265      0.67099     18.09656         0.004701     -0.006840     -0.000088
      1.90626      2.66987     18.59967         0.001527      0.006985      0.001819
      3.62109      5.16516     19.67261         0.003356      0.003198      0.002912
      6.61567      3.76938     19.97456         0.002585      0.000047      0.005087
      0.47091      6.80634     20.46756        -0.006527     -0.003292      0.003136
      4.17058      0.64767     20.48969         0.000547     -0.001089      0.002910
      2.92315      5.59334      7.80540        -0.000659      0.004917     -0.010915
      4.93474      7.75250     10.07740         0.007479     -0.002143      0.001901
      1.24249      7.73109     10.07396         0.003286     -0.000952      0.001893
      0.40366      2.09456     12.38657        -0.010551     -0.012599     -0.000839
      1.73216      1.67004     15.49855         0.010551      0.012599      0.000839
      3.75559      3.80151     17.80772        -0.007479      0.002143     -0.001901
      0.05393      3.82291     17.81115        -0.003286      0.000952     -0.001893
      5.76717      5.96066     20.07971         0.000659     -0.004917      0.010915
 -----------------------------------------------------------------------------------
    total drift:                                0.000196     -0.000003     -0.000363
```

For each point the relaxation's driver returned the following. Its force is the largest on a free atom, after the crystal's are taken off.

| Point | Energy (eV) | Work added back (eV) | Largest force (eV/Å) | Surface energy (J/m²) | Expected further fall (J/m²) | Electronic cycles |
| --- | --- | --- | --- | --- | --- | --- |
| 1 | −356.8537 | 0.0028 | 0.122 | 0.1364 | 0.0012 | 18 |
| 2 | −356.8634 | 0.0023 | 0.009 | 0.1350 | 0.0000 | 13 |

At the lowest point, γ = (E_slab + W − N e_crystal)/2A = (−356.8634 + (0.0023) − 36 × (−9.93977))/(2 × 57.59) = 0.00843 eV/Å², or 0.135 J/m². PET-MAD gave 0.128. The largest force on a held atom is 0.07 eV/Å. The relaxation ends here, since the forces on free atoms are under 0.04 eV/Å.

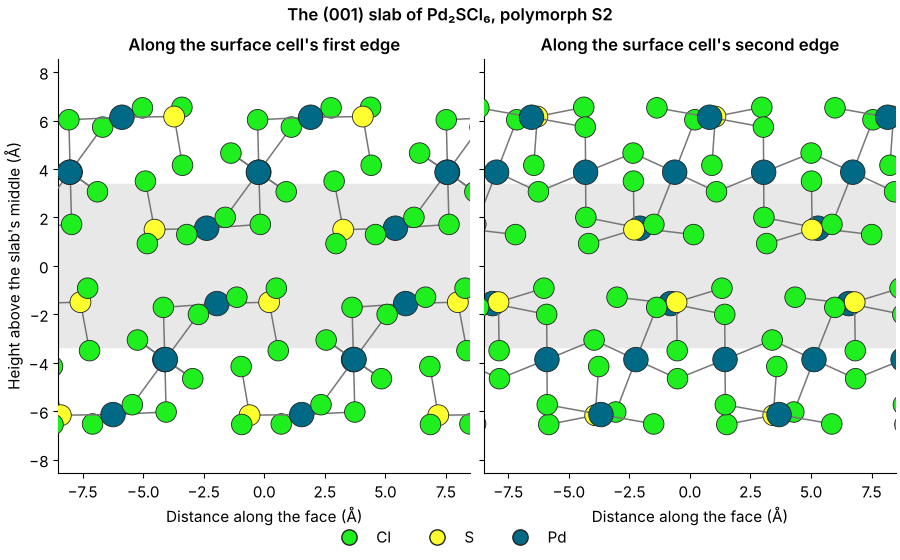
The (001) slab at its lowest point in DFT, seen edge on from two directions, with vacuum above and below. The grey band spans the atoms that were held where the crystal has them.

To test the thickness, the same cut is relaxed in PET-MAD with more repeats and a deeper skin of free atoms, in the cut's own symmetry. It returned:

| Atoms | Thickness (Å) | Energy (eV) | Crystal's energy per atom (eV) | γ (J/m²) |
| --- | --- | --- | --- | --- |
| 36 | 13.61 | −118.0780 | −3.305510 | 0.1280 |
| 54 | 21.33 | −177.5810 | −3.305510 | 0.1275 |
| 72 | 29.05 | −237.0803 | −3.305510 | 0.1275 |

To test the mesh, the first point is run again on 4×4×1, with the crystal on 4×4×4. The crystal's energy and then the slab's:

```
  FREE ENERGIE OF THE ION-ELECTRON SYSTEM (eV)
  ---------------------------------------------------
  free  energy   TOTEN  =      -178.91625674 eV

  energy  without entropy=     -178.91625674  energy(sigma->0) =     -178.91625674

  FREE ENERGIE OF THE ION-ELECTRON SYSTEM (eV)
  ---------------------------------------------------
  free  energy   TOTEN  =      -356.85439149 eV

  energy  without entropy=     -356.85439149  energy(sigma->0) =     -356.85439149
```

With 0.0027 eV of work added back, they give 0.1364 J/m² against 0.1364, a change of 0.0000.

Once relaxed it has Cl, S and Pd outermost. The atom that moved most is Cl 5, by 0.26 Å. The atoms are numbered in the order of VASP's output. In the table x and y lie in the face and z is the height above the slab's middle, all in Å. The move is from the atom's place in the crystal, and a positive outward move is away from the middle. Neighbours are counted out to the bonds' cutoffs.

| Atom | x | y | z | Move | Outward | Neighbours in the crystal, as cut and relaxed |
| --- | --- | --- | --- | --- | --- | --- |
| S 1 | 3.396 | 3.439 | −6.165 | 0.064 | −0.062 | 3, 3, 3 |
| S 2 | −0.069 | 4.247 | −1.496 | held |  | 3, 3, 3 |
| S 3 | 1.366 | 7.307 | 1.496 | held |  | 3, 3, 3 |
| S 4 | 6.134 | 0.326 | 6.165 | 0.064 | −0.062 | 3, 3, 3 |
| Cl 5 | 5.359 | 3.117 | −6.547 | 0.262 | −0.255 | 1, 1, 1 |
| Cl 6 | 0.826 | 4.748 | −6.525 | 0.111 | +0.095 | 1, 1, 1 |
| Cl 7 | 2.914 | −0.005 | −6.032 | 0.052 | +0.022 | 2, 2, 2 |
| Cl 8 | 5.069 | 6.389 | −5.730 | 0.024 | +0.009 | 2, 2, 2 |
| Cl 9 | 0.230 | 1.095 | −4.657 | 0.008 | −0.006 | 2, 2, 2 |
| Cl 10 | 3.287 | 3.094 | −4.154 | 0.176 | −0.069 | 1, 1, 1 |
| Cl 11 | −0.137 | 4.624 | −3.499 | 0.017 | −0.001 | 1, 1, 1 |
| Cl 12 | 3.100 | 6.602 | −3.060 | held |  | 2, 2, 2 |
| Cl 13 | 5.638 | 1.329 | −2.003 | held |  | 2, 2, 2 |
| Cl 14 | 0.386 | 7.670 | −1.713 | held |  | 2, 2, 2 |
| Cl 15 | 2.546 | 2.916 | −1.293 | held |  | 1, 1, 1 |
| Cl 16 | 5.407 | 4.546 | −0.921 | held |  | 1, 1, 1 |
| Cl 17 | 3.284 | 7.008 | 0.921 | held |  | 1, 1, 1 |
| Cl 18 | 6.984 | 0.849 | 1.293 | held |  | 1, 1, 1 |
| Cl 19 | 0.911 | 3.884 | 1.713 | held |  | 2, 2, 2 |
| Cl 20 | 3.892 | 2.436 | 2.003 | held |  | 2, 2, 2 |
| Cl 21 | 5.590 | 4.952 | 3.060 | held |  | 2, 2, 2 |
| Cl 22 | 1.433 | 6.930 | 3.499 | 0.017 | −0.001 | 1, 1, 1 |
| Cl 23 | 6.243 | 0.671 | 4.154 | 0.176 | −0.069 | 1, 1, 1 |
| Cl 24 | 1.906 | 2.670 | 4.657 | 0.008 | −0.006 | 2, 2, 2 |
| Cl 25 | 3.621 | 5.165 | 5.730 | 0.024 | +0.009 | 2, 2, 2 |
| Cl 26 | 6.616 | 3.769 | 6.032 | 0.052 | +0.022 | 2, 2, 2 |
| Cl 27 | 0.471 | 6.806 | 6.525 | 0.111 | +0.095 | 1, 1, 1 |
| Cl 28 | 4.171 | 0.648 | 6.547 | 0.262 | −0.255 | 1, 1, 1 |
| Pd 29 | 2.923 | 5.593 | −6.137 | 0.034 | −0.030 | 4, 4, 4 |
| Pd 30 | 4.935 | 7.753 | −3.865 | 0.010 | +0.004 | 4, 4, 4 |
| Pd 31 | 1.242 | 7.731 | −3.869 | 0.017 | +0.007 | 4, 4, 4 |
| Pd 32 | 0.404 | 2.095 | −1.556 | held |  | 4, 4, 4 |
| Pd 33 | 1.732 | 1.670 | 1.556 | held |  | 4, 4, 4 |
| Pd 34 | 3.756 | 3.802 | 3.865 | 0.010 | +0.004 | 4, 4, 4 |
| Pd 35 | 0.054 | 3.823 | 3.869 | 0.017 | +0.007 | 4, 4, 4 |
| Pd 36 | 5.767 | 5.961 | 6.137 | 0.034 | −0.030 | 4, 4, 4 |

These are the cut slab's bonds that have an atom within 2 Å of the outermost ones, with the same pairs of atoms after relaxing.

| Bond | Count | Mean and range as cut (Å) | Relaxed (Å) |
| --- | --- | --- | --- |
| Pd–Cl | 14 | 2.325 (2.31 to 2.37) | 2.319 (2.29 to 2.35) |
| Cl–S | 4 | 2.032 (2.02 to 2.04) | 2.035 (2.03 to 2.04) |
| Pd–S | 2 | 2.205 (2.20) | 2.206 (2.21) |

The surface stress f is the face's pull on the crystal along it. VASP printed these stresses for the slab's lowest point and then for the crystal, where a negative one is tension. x and y are those of the coordinates above, in which the surface cell's edges are (7.394, 0.000) and (−0.839, 7.789) Å.

```
  Direction    XX          YY          ZZ          XY          YZ          ZX
  in kB      -0.72766    -0.38762    -0.97710     0.09631     0.04034    -0.13895

  Direction    XX          YY          ZZ          XY          YZ          ZX
  in kB      -2.41451    -2.13175    -2.19030    -0.12859     0.01268    -0.04135
```

With the slab's cell of 1606.0 Å³, and the 889.6 Å³ that its atoms fill in the crystal, f = −0.01 (σ_slab V_slab − σ_crystal V_crystal)/2A in N/m. So f_xx = −0.01 × (−0.728 × 1606.0 − (−2.415) × 889.6)/(2 × 57.59) = −0.09 N/m, and likewise f_yy = −0.11 and f_xy = −0.02. Its principal values are −0.12 and −0.07 N/m. A positive value means that the face would shrink, and each is the mean of the slab's two sides.

At point 1, one step from the lowest, the slab's stress was:

```
  Direction    XX          YY          ZZ          XY          YZ          ZX
  in kB      -0.30013     0.05736    -0.24523    -0.06417     0.08937    -0.37212
```

That step changes a principal value by at most 0.07 N/m.

At the starting geometry the slab's stress and the crystal's on the finer mesh were:

```
  Direction    XX          YY          ZZ          XY          YZ          ZX
  in kB      -0.29268     0.05918    -0.24234    -0.06411     0.09017    -0.37065

  Direction    XX          YY          ZZ          XY          YZ          ZX
  in kB      -2.42991    -2.18443    -2.24850    -0.12825     0.01639    -0.04415
```

There f_xx, f_yy and f_xy are −0.14, −0.17 and 0.00 N/m on the usual mesh, and −0.15, −0.18 and 0.00 on the finer. The largest change of a principal value is 0.00 N/m.

The error bar of this face's principal stresses, in N/m, is 0.073 for the last step and 0.004 for the mesh, which combine as √(0.073² + 0.004²) = 0.073. It leaves out the thickness and the held atoms.

By Tersoff and Hamann's rule, an STM's current follows the density of the states between the Fermi level and the bias, at the tip. The tip is set to follow the density that those states have on average 2.5 Å above the outermost atom, or 8 times their largest near 5 Å if that is more. From VASP's partial densities the program returned:

| States | Window on the slab's zero (eV) | Levels in it | Density followed (e/Å³) | Lowest and highest tip (Å) | Corrugation (Å) |
| --- | --- | --- | --- | --- | --- |
| filled | −2.50 to −1.99 | 45 | 8.30e−05 | 0.70 and 3.00 | 2.30 |
| empty | −0.52 to −0.01 | 32 | 3.78e−05 | 0.59 and 2.85 | at least 2.26 |

The tip is kept between −2.0 and 5 Å. An image that rests on few levels depends on the k-mesh. A crystal with a gap would have to be doped, or be a thin film on a conductor, to be imaged.

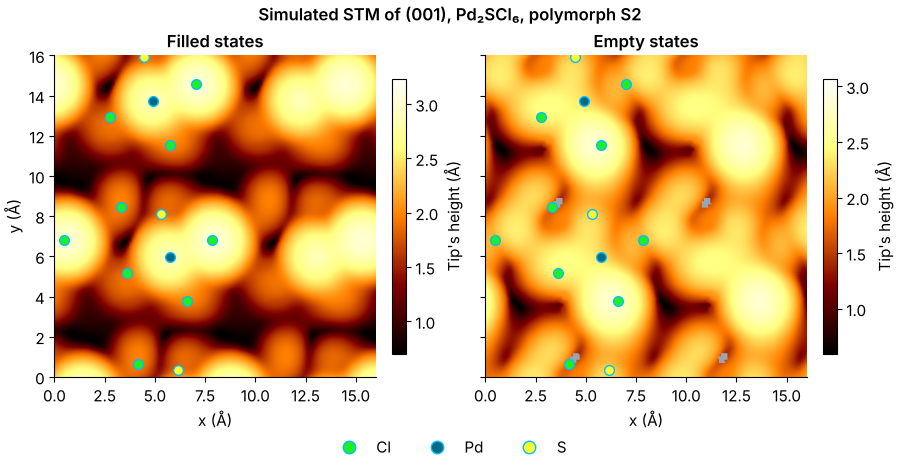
The (001) slab's upper side in a simulated constant-current STM, from its filled and empty states within 0.5 eV of the gap. Heights are from the outermost atom, and the atoms within 1.2 Å of that are marked in the left half. In the grey areas the tip came within 1.5 Å of an atom, or within 0.15 Å of its lowest allowed height, before it reached that current, and gaps of under about 1 Å between such areas are grey too.

#### The (0 1 −1) face

The slab has 36 atoms in 2 repeats of the crystal, and as cut is 15.0 Å thick between its outermost atoms, with 14.3 Å of vacuum. Its surface cell is 7.394 by 8.866 Å at 76.7°, with an area of 63.81 Å², and its k-mesh is 3×3×1. The cut breaks no bond of the crystal's first shells. A symmetry turns one side into the other, so the slab has no dipole. The 14 atoms nearest the middle are held.

The crystal itself is calculated first, in a cell with the same surface vectors and a 3×3×4 mesh, so that errors of the mesh cancel. VASP printed:

```
  FREE ENERGIE OF THE ION-ELECTRON SYSTEM (eV)
  ---------------------------------------------------
  free  energy   TOTEN  =      -178.91632939 eV

  energy  without entropy=     -178.91632939  energy(sigma->0) =     -178.91632939

 POSITION                                       TOTAL-FORCE (eV/Angst)
 -----------------------------------------------------------------------------------
      3.15635      2.86078      4.92729        -0.000841      0.000141      0.010850
      4.59125     -1.18271      6.32941         0.000841     -0.000141     -0.010850
      6.50939     -0.53441      6.31946        -0.005473     -0.003106     -0.001255
      5.77112      3.27304      3.64458        -0.009909      0.004643     -0.000722
      6.67458      5.82100      5.10051        -0.002300     -0.001450      0.008303
      3.10551      4.48732      6.15619         0.002300      0.001450     -0.008303
      1.42168     -1.53147      3.52428         0.000655      0.001281     -0.003002
      7.16532      6.68563      0.76165        -0.000655     -0.001281      0.003002
      2.81587      1.88112      0.64135         0.009909     -0.004643      0.000722
      1.23820      2.21248      4.93724         0.005473      0.003106      0.001255
      4.45063      5.00348      1.11634         0.000762      0.000247      0.003275
      7.11763      0.53782      1.74489        -0.005127      0.001264      0.000319
      4.13637      0.15068      3.16959        -0.000762     -0.000247     -0.003275
      1.46936      4.61634      2.54104         0.005127     -0.001264     -0.000319
      4.95775      1.27934      1.25864        -0.003323     -0.000379      0.009254
      3.62925      3.87482      3.02729         0.003323      0.000379     -0.009254
      9.00670      6.89221      2.14297        -0.000000     -0.000000      0.000000
      5.30975      6.89221      2.14297        -0.000000     -0.000000     -0.000000
 -----------------------------------------------------------------------------------
    total drift:                                0.000438      0.000480      0.000052
```

Its 18 atoms have −178.9163 eV, or −9.93980 eV each, and its largest force is 0.011 eV/Å. Those leftover forces are taken off the slab's, and the work that they do is added back to its energy, so that only the face moves the atoms.

The slab's point 1:

```
       N       E                     dE             d eps       ncg     rms          rms(c)
DAV:   1    -0.356699291910E+03   -0.35670E+03   -0.70439E+00  2224   0.100E+01    0.400E+00
DAV:   2    -0.356675122206E+03    0.24170E-01   -0.53934E-01  3536   0.313E+00    0.368E+00
DAV:   3    -0.356656701311E+03    0.18421E-01   -0.51750E-02  3408   0.828E-01    0.301E+00
DAV:   4    -0.356650926762E+03    0.57745E-02   -0.80084E-02  3056   0.936E-01    0.855E-01
DAV:   5    -0.356655355283E+03   -0.44285E-02   -0.26132E-02  3368   0.494E-01    0.353E-01
DAV:   6    -0.356653840473E+03    0.15148E-02   -0.17191E-03  3472   0.182E-01    0.248E-01
DAV:   7    -0.356653332065E+03    0.50841E-03   -0.24106E-03  3216   0.175E-01    0.107E-01
DAV:   8    -0.356653385305E+03   -0.53240E-04   -0.49486E-04  2920   0.657E-02    0.572E-02
DAV:   9    -0.356653434849E+03   -0.49544E-04   -0.91843E-05  2560   0.340E-02    0.337E-02
DAV:  10    -0.356653443526E+03   -0.86772E-05   -0.25759E-05  1672   0.305E-02
   1 F= -.35665344E+03 E0= -.35665344E+03  d E =-.321485E-57

  FREE ENERGIE OF THE ION-ELECTRON SYSTEM (eV)
  ---------------------------------------------------
  free  energy   TOTEN  =      -356.65344353 eV

  energy  without entropy=     -356.65344353  energy(sigma->0) =     -356.65344353

 POSITION                                       TOTAL-FORCE (eV/Angst)
 -----------------------------------------------------------------------------------
      5.50680      2.27849      8.38802        -0.029320      0.038357      0.038837
      3.15635      2.86078     13.93754         0.021896     -0.023026      0.005469
      6.62374      7.44754     15.33967        -0.021896      0.023026     -0.005469
      4.27329      8.02983     20.88919         0.029320     -0.038357     -0.038837
      5.85032      0.76413      7.05948         0.032591      0.043450      0.031635
      7.34320      3.08586      8.62487        -0.014132     -0.043730     -0.012713
      2.85705      1.72940      9.51787         0.040276      0.001926      0.023387
      7.16093      6.68194      9.78468         0.000473     -0.005458      0.021272
      4.41596      5.02529     10.11353         0.005334     -0.008014      0.023468
      7.14027      0.52063     10.77993        -0.010582     -0.003035     -0.003992
      1.46958      4.60352     11.56138        -0.009484     -0.023322      0.005661
      4.13637      0.15068     12.17985         0.000862      0.008543     -0.045967
      3.45418      7.09879     12.53454         0.002745     -0.014922      0.095115
      5.77112      3.27304     12.65484        -0.024633      0.005044     -0.041853
      1.23820      2.21248     13.94750         0.009482      0.003901      0.006644
      6.67458      5.82100     14.11076        -0.005145     -0.004061      0.018645
      3.10551      4.48732     15.16645         0.005145      0.004061     -0.018645
      8.54189      8.09584     15.32971        -0.009482     -0.003901     -0.006644
      4.00897      7.03528     16.62237         0.024633     -0.005044      0.041853
      6.32591      3.20953     16.74267        -0.002745      0.014922     -0.095115
      3.61123      1.52739     17.09736        -0.000862     -0.008543      0.045967
      8.31051      5.70480     17.71583         0.009484      0.023322     -0.005661
      0.60733      1.15743     18.49728         0.010582      0.003035      0.003992
      5.36413      5.28303     19.16368        -0.005334      0.008014     -0.023468
      2.61916      3.62638     19.49253        -0.000473      0.005458     -0.021272
      6.92304      8.57892     19.75934        -0.040276     -0.001926     -0.023387
      2.43689      7.22246     20.65234         0.014132      0.043730      0.012713
      1.89727      0.91393     22.21773        -0.032591     -0.043450     -0.031635
      4.98060      1.22002     10.23725        -0.031099      0.035034     -0.007659
      9.00394      6.88276     11.17245         0.004545      0.004109     -0.021883
      5.29815      6.89581     11.15412         0.003860     -0.030500     -0.044784
      3.62925      3.87482     12.03755         0.005350      0.022876     -0.075422
      6.15084      6.43350     17.23966        -0.005350     -0.022876      0.075422
      8.17005      3.42556     18.10476        -0.004545     -0.004109      0.021883
      4.48194      3.41251     18.12309        -0.003860      0.030500      0.044784
      2.76700      0.45804     19.03996         0.031099     -0.035034      0.007659
 -----------------------------------------------------------------------------------
    total drift:                               -0.000883      0.000335      0.000074
```

The slab's point 2, which is its lowest:

```
       N       E                     dE             d eps       ncg     rms          rms(c)
DAV:   1    -0.354080584199E+03   -0.35408E+03   -0.13885E+02  2828   0.468E+01    0.904E+00
DAV:   2    -0.356498268469E+03   -0.24177E+01   -0.22636E+01  2616   0.141E+01    0.193E+00
DAV:   3    -0.356662738138E+03   -0.16447E+00   -0.15917E+00  3528   0.439E+00    0.199E+00
DAV:   4    -0.356660986427E+03    0.17517E-02   -0.43547E-02  3272   0.755E-01    0.167E+00
DAV:   5    -0.356659249664E+03    0.17368E-02   -0.64278E-02  2812   0.839E-01    0.511E-01
DAV:   6    -0.356664763311E+03   -0.55136E-02   -0.24157E-02  3544   0.393E-01    0.322E-01
DAV:   7    -0.356664470201E+03    0.29311E-03   -0.97968E-04  3408   0.105E-01    0.285E-01
DAV:   8    -0.356663267819E+03    0.12024E-02   -0.33615E-03  2976   0.178E-01    0.131E-01
DAV:   9    -0.356663315890E+03   -0.48071E-04   -0.20548E-03  3520   0.122E-01    0.447E-02
DAV:  10    -0.356663351921E+03   -0.36031E-04   -0.11666E-04  2072   0.306E-02    0.346E-02
DAV:  11    -0.356663376178E+03   -0.24257E-04   -0.28393E-05  1912   0.216E-02    0.199E-02
DAV:  12    -0.356663401916E+03   -0.25738E-04   -0.22171E-05  1728   0.233E-02    0.711E-03
DAV:  13    -0.356663419343E+03   -0.17428E-04   -0.13062E-05  1632   0.151E-02    0.560E-03
DAV:  14    -0.356663430038E+03   -0.10695E-04   -0.50894E-06  1344   0.143E-02
   1 F= -.35666343E+03 E0= -.35666343E+03  d E =-.154370E-50

  FREE ENERGIE OF THE ION-ELECTRON SYSTEM (eV)
  ---------------------------------------------------
  free  energy   TOTEN  =      -356.66343004 eV

  energy  without entropy=     -356.66343004  energy(sigma->0) =     -356.66343004

 POSITION                                       TOTAL-FORCE (eV/Angst)
 -----------------------------------------------------------------------------------
      5.51051      2.36119      8.44140         0.009507     -0.005013     -0.010858
      3.15635      2.86078     13.93754         0.021486     -0.020810      0.009110
      6.62374      7.44754     15.33967        -0.021486      0.020810     -0.009110
      4.26958      7.94713     20.83581        -0.009507      0.005013      0.010858
      5.82161      0.87877      7.06992        -0.005922      0.014179      0.000411
      7.37032      3.10979      8.67152        -0.015829      0.004558      0.006433
      2.86350      1.77782      9.55122         0.005768     -0.002212     -0.001227
      7.16151      6.68963      9.78484        -0.002849      0.003518      0.001733
      4.41541      5.02858     10.11576         0.001559     -0.000527      0.004188
      7.14187      0.52360     10.77568        -0.002710     -0.002015      0.001451
      1.46674      4.60775     11.57088         0.005491     -0.000035     -0.000045
      4.13637      0.15068     12.17985        -0.001755     -0.007576     -0.033052
      3.45418      7.09879     12.53454         0.010193     -0.011235      0.080975
      5.77112      3.27304     12.65484        -0.011887      0.013663     -0.032648
      1.23820      2.21248     13.94750         0.015843      0.005571      0.005907
      6.67458      5.82100     14.11076        -0.006255      0.000545      0.019647
      3.10551      4.48732     15.16645         0.006255     -0.000545     -0.019647
      8.54189      8.09584     15.32971        -0.015843     -0.005571     -0.005907
      4.00897      7.03528     16.62237         0.011887     -0.013663      0.032648
      6.32591      3.20953     16.74267        -0.010193      0.011235     -0.080975
      3.61123      1.52739     17.09736         0.001755      0.007576      0.033052
      8.31335      5.70057     17.70633        -0.005491      0.000035      0.000045
      0.60572      1.15447     18.50153         0.002710      0.002015     -0.001451
      5.36468      5.27974     19.16145        -0.001559      0.000527     -0.004188
      2.61859      3.61869     19.49237         0.002849     -0.003518     -0.001733
      6.91659      8.53050     19.72599        -0.005768      0.002212      0.001227
      2.40977      7.19853     20.60569         0.015829     -0.004558     -0.006433
      1.92598      0.79930     22.20729         0.005922     -0.014179     -0.000411
      4.98371      1.25378     10.26029         0.001542      0.004359      0.012281
      9.00390      6.88639     11.17129        -0.001983      0.002309     -0.001059
      5.29847      6.89744     11.15106         0.005520      0.002473     -0.004040
      3.62925      3.87482     12.03755        -0.024099      0.024598     -0.045365
      6.15084      6.43350     17.23966         0.024099     -0.024598      0.045365
      8.17009      3.42193     18.10592         0.001983     -0.002309      0.001059
      4.48162      3.41088     18.12615        -0.005520     -0.002473      0.004040
      2.76389      0.42428     19.01692        -0.001542     -0.004359     -0.012281
 -----------------------------------------------------------------------------------
    total drift:                               -0.000656      0.000443      0.000064
```

For each point the relaxation's driver returned the following. Its force is the largest on a free atom, after the crystal's are taken off.

| Point | Energy (eV) | Work added back (eV) | Largest force (eV/Å) | Surface energy (J/m²) | Expected further fall (J/m²) | Electronic cycles |
| --- | --- | --- | --- | --- | --- | --- |
| 1 | −356.6534 | −0.0031 | 0.070 | 0.1477 | 0.0013 | 10 |
| 2 | −356.6634 | −0.0044 | 0.016 | 0.1462 | 0.0001 | 14 |

At the lowest point, γ = (E_slab + W − N e_crystal)/2A = (−356.6634 + (−0.0044) − 36 × (−9.93980))/(2 × 63.81) = 0.00913 eV/Å², or 0.146 J/m². PET-MAD gave 0.132. The largest force on a held atom is 0.08 eV/Å. The relaxation ends here, since the forces on free atoms are under 0.04 eV/Å.

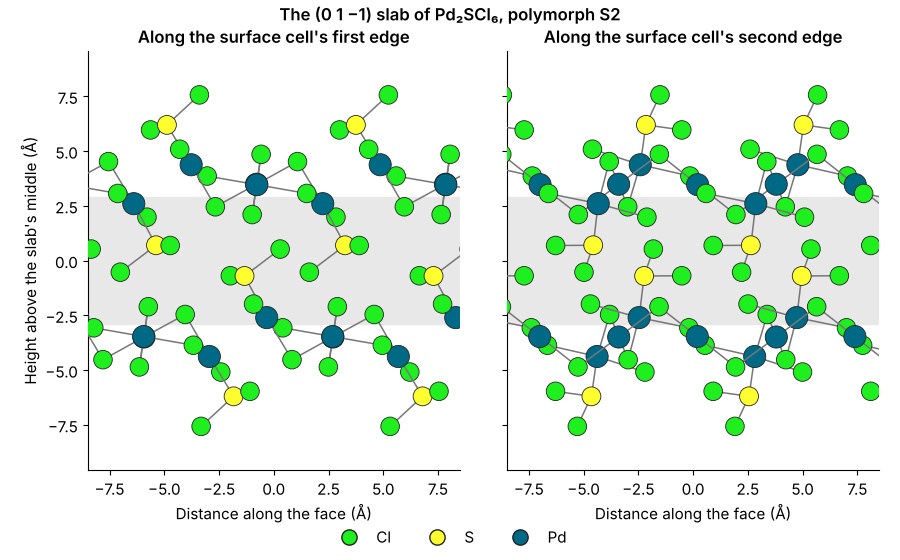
The (0 1 −1) slab at its lowest point in DFT, seen edge on from two directions, with vacuum above and below. The grey band spans the atoms that were held where the crystal has them.

To test the thickness, the same cut is relaxed in PET-MAD with more repeats and a deeper skin of free atoms, in the cut's own symmetry. It returned:

| Atoms | Thickness (Å) | Energy (eV) | Crystal's energy per atom (eV) | γ (J/m²) |
| --- | --- | --- | --- | --- |
| 36 | 15.00 | −117.9773 | −3.306298 | 0.1317 |
| 54 | 21.97 | −177.5008 | −3.306298 | 0.1305 |
| 72 | 28.94 | −237.0153 | −3.306298 | 0.1303 |

Once relaxed it has Cl outermost. The atom that moved most is Cl 28, by 0.41 Å. The atoms are numbered in the order of VASP's output. In the table x and y lie in the face and z is the height above the slab's middle, all in Å. The move is from the atom's place in the crystal, and a positive outward move is away from the middle. Neighbours are counted out to the bonds' cutoffs.

| Atom | x | y | z | Move | Outward | Neighbours in the crystal, as cut and relaxed |
| --- | --- | --- | --- | --- | --- | --- |
| S 1 | 5.511 | 2.361 | −6.197 | 0.127 | −0.072 | 3, 3, 3 |
| S 2 | 3.156 | 2.861 | −0.701 | held |  | 3, 3, 3 |
| S 3 | 6.624 | 7.448 | 0.701 | held |  | 3, 3, 3 |
| S 4 | 4.270 | 7.947 | 6.197 | 0.127 | −0.072 | 3, 3, 3 |
| Cl 5 | 5.822 | 0.879 | −7.569 | 0.407 | +0.070 | 1, 1, 1 |
| Cl 6 | 7.370 | 3.110 | −5.967 | 0.356 | −0.313 | 1, 1, 1 |
| Cl 7 | 2.864 | 1.778 | −5.087 | 0.152 | +0.100 | 1, 1, 1 |
| Cl 8 | 7.162 | 6.690 | −4.854 | 0.014 | −0.013 | 2, 2, 2 |
| Cl 9 | 4.415 | 5.029 | −4.523 | 0.045 | +0.011 | 2, 2, 2 |
| Cl 10 | 7.142 | 0.524 | −3.863 | 0.035 | −0.021 | 2, 2, 2 |
| Cl 11 | 1.467 | 4.608 | −3.068 | 0.022 | −0.020 | 2, 2, 2 |
| Cl 12 | 4.136 | 0.151 | −2.459 | held |  | 2, 2, 2 |
| Cl 13 | 3.454 | 7.099 | −2.104 | held |  | 2, 2, 2 |
| Cl 14 | 5.771 | 3.273 | −1.984 | held |  | 1, 1, 1 |
| Cl 15 | 1.238 | 2.212 | −0.691 | held |  | 1, 1, 1 |
| Cl 16 | 6.675 | 5.821 | −0.528 | held |  | 1, 1, 1 |
| Cl 17 | 3.106 | 4.487 | 0.528 | held |  | 1, 1, 1 |
| Cl 18 | 8.542 | 8.096 | 0.691 | held |  | 1, 1, 1 |
| Cl 19 | 4.009 | 7.035 | 1.984 | held |  | 1, 1, 1 |
| Cl 20 | 6.326 | 3.210 | 2.104 | held |  | 2, 2, 2 |
| Cl 21 | 3.611 | 1.527 | 2.459 | held |  | 2, 2, 2 |
| Cl 22 | 8.313 | 5.701 | 3.068 | 0.022 | −0.020 | 2, 2, 2 |
| Cl 23 | 0.606 | 1.154 | 3.863 | 0.035 | −0.021 | 2, 2, 2 |
| Cl 24 | 5.365 | 5.280 | 4.523 | 0.045 | +0.011 | 2, 2, 2 |
| Cl 25 | 2.619 | 3.619 | 4.854 | 0.014 | −0.013 | 2, 2, 2 |
| Cl 26 | 6.917 | 8.530 | 5.087 | 0.152 | +0.100 | 1, 1, 1 |
| Cl 27 | 2.410 | 7.199 | 5.967 | 0.356 | −0.313 | 1, 1, 1 |
| Cl 28 | 1.926 | 0.799 | 7.569 | 0.407 | +0.070 | 1, 1, 1 |
| Pd 29 | 4.984 | 1.254 | −4.378 | 0.037 | +0.009 | 4, 4, 4 |
| Pd 30 | 9.004 | 6.886 | −3.467 | 0.019 | −0.018 | 4, 4, 4 |
| Pd 31 | 5.298 | 6.897 | −3.488 | 0.013 | +0.002 | 4, 4, 4 |
| Pd 32 | 3.629 | 3.875 | −2.601 | held |  | 4, 4, 4 |
| Pd 33 | 6.151 | 6.434 | 2.601 | held |  | 4, 4, 4 |
| Pd 34 | 8.170 | 3.422 | 3.467 | 0.019 | −0.018 | 4, 4, 4 |
| Pd 35 | 4.482 | 3.411 | 3.488 | 0.013 | +0.002 | 4, 4, 4 |
| Pd 36 | 2.764 | 0.424 | 4.378 | 0.037 | +0.009 | 4, 4, 4 |

These are the cut slab's bonds that have an atom within 2 Å of the outermost ones, with the same pairs of atoms after relaxing.

| Bond | Count | Mean and range as cut (Å) | Relaxed (Å) |
| --- | --- | --- | --- |
| Cl–S | 4 | 2.032 (2.02 to 2.04) | 2.031 (2.02 to 2.04) |
| Pd–S | 2 | 2.205 (2.20) | 2.194 (2.19) |

The surface stress f is the face's pull on the crystal along it. VASP printed these stresses for the slab's lowest point and then for the crystal, where a negative one is tension. x and y are those of the coordinates above, in which the surface cell's edges are (7.394, 0.000) and (2.032, 8.630) Å.

```
  Direction    XX          YY          ZZ          XY          YZ          ZX
  in kB      -0.09803    -0.94731    -0.88268    -0.10807    -0.14738     0.12985

  Direction    XX          YY          ZZ          XY          YZ          ZX
  in kB      -2.39989    -2.16252    -2.16736     0.09428    -0.03637    -0.09653
```

With the slab's cell of 1868.2 Å³, and the 889.6 Å³ that its atoms fill in the crystal, f = −0.01 (σ_slab V_slab − σ_crystal V_crystal)/2A in N/m. So f_xx = −0.01 × (−0.098 × 1868.2 − (−2.400) × 889.6)/(2 × 63.81) = −0.15 N/m, and likewise f_yy = −0.01 and f_xy = 0.02. Its principal values are −0.16 and −0.01 N/m. A positive value means that the face would shrink, and each is the mean of the slab's two sides.

At point 1, one step from the lowest, the slab's stress was:

```
  Direction    XX          YY          ZZ          XY          YZ          ZX
  in kB      -0.35180    -1.33198    -1.38540    -0.28386    -0.44906    -0.02648
```

That step changes a principal value by at most 0.07 N/m.

The error bar of this face's principal stresses, in N/m, is 0.066 for the last step and 0.004 for the mesh, as tested on (001), which combine as √(0.066² + 0.004²) = 0.066. It leaves out the thickness and the held atoms.

By Tersoff and Hamann's rule, an STM's current follows the density of the states between the Fermi level and the bias, at the tip. The tip is set to follow the density that those states have on average 2.5 Å above the outermost atom, or 8 times their largest near 5 Å if that is more. From VASP's partial densities the program returned:

| States | Window on the slab's zero (eV) | Levels in it | Density followed (e/Å³) | Lowest and highest tip (Å) | Corrugation (Å) |
| --- | --- | --- | --- | --- | --- |
| filled | −2.86 to −2.35 | 37 | 6.55e−06 | −1.03 and 2.98 | 4.01 |
| empty | −0.95 to −0.44 | 32 | 1.48e−05 | −0.96 and 3.25 | 4.21 |

The tip is kept between −2.0 and 5 Å. An image that rests on few levels depends on the k-mesh. A crystal with a gap would have to be doped, or be a thin film on a conductor, to be imaged.

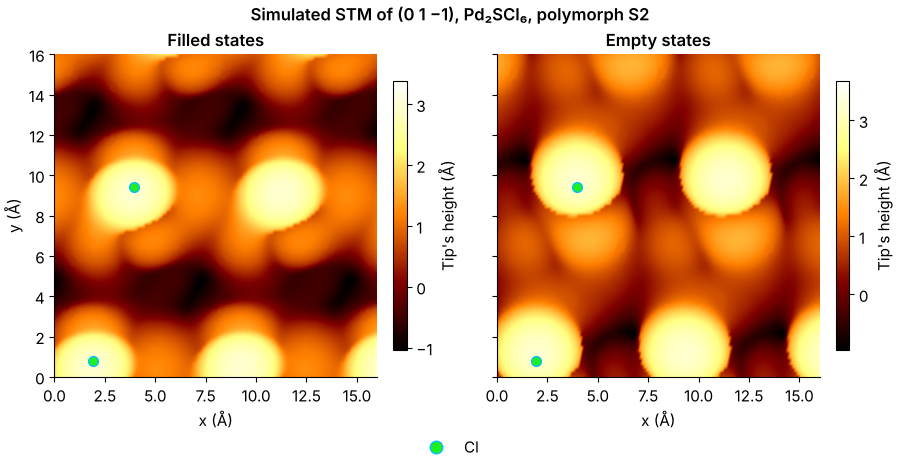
The (0 1 −1) slab's upper side in a simulated constant-current STM, from its filled and empty states within 0.5 eV of the gap. Heights are from the outermost atom, and the atoms within 1.2 Å of that are marked in the left half.

#### The (100) face

The slab has 36 atoms in 2 repeats of the crystal, and as cut is 17.0 Å thick between its outermost atoms, with 14.3 Å of vacuum. Its surface cell is 7.835 by 8.751 Å at 115.6°, with an area of 61.81 Å², and its k-mesh is 4×3×1. The cut breaks 2 Pd–Cl bonds in each surface cell. Its two sides differ, so a dipole correction is applied, and the energy is the mean of the two. The 17 atoms nearest the middle are held.

The crystal itself is calculated first, in a cell with the same surface vectors and a 4×3×3 mesh, so that errors of the mesh cancel. VASP printed:

```
  FREE ENERGIE OF THE ION-ELECTRON SYSTEM (eV)
  ---------------------------------------------------
  free  energy   TOTEN  =      -178.91649981 eV

  energy  without entropy=     -178.91649981  energy(sigma->0) =     -178.91649981

 POSITION                                       TOTAL-FORCE (eV/Angst)
 -----------------------------------------------------------------------------------
     -0.60876      0.41042      3.66728         0.009747     -0.004944     -0.001373
      2.27910      2.98275      5.99494        -0.009747      0.004944      0.001373
      2.56929      3.53545      0.51637         0.001181      0.004400     -0.003995
      5.62138      0.10876      6.11419        -0.001828     -0.001754     -0.009411
      1.90192      4.94255      6.41372         0.007918     -0.002337     -0.003756
      3.81535      6.33952      3.24849        -0.007918      0.002337      0.003756
      0.27756      5.20766      2.98160        -0.002929     -0.000423      0.001174
     -2.39479      6.07441      6.68061         0.002929      0.000423     -0.001174
      3.88346      3.28441      3.54802         0.001828      0.001754      0.009411
     -0.10675      1.35630      1.94886        -0.001181     -0.004400      0.003995
      2.74557      0.03117      4.42486         0.002138     -0.001752     -0.000494
     -2.04185      4.57121      0.84936         0.000111     -0.000112     -0.003323
     -1.07523      3.36200      5.23735        -0.002138      0.001752      0.000494
      4.50439      0.32053      1.61587        -0.000111      0.000112      0.003323
      4.47022      3.08991      5.77259         0.008584     -0.003283     -0.004144
      5.03463      0.30326      3.88963        -0.008584      0.003283      0.004144
     -0.66252      6.39032      1.23262         0.000000      0.000000     -0.000000
     -1.05861      5.64103      4.83111         0.000000      0.000000     -0.000000
 -----------------------------------------------------------------------------------
    total drift:                                0.000227     -0.001464      0.000048
```

Its 18 atoms have −178.9165 eV, or −9.93981 eV each, and its largest force is 0.011 eV/Å. Those leftover forces are taken off the slab's, and the work that they do is added back to its energy, so that only the face moves the atoms.

The slab's point 1:

```
       N       E                     dE             d eps       ncg     rms          rms(c)
DAV:   1    -0.355566433578E+03   -0.35557E+03   -0.47834E-04  5056   0.287E-01    0.447E-02
DAV:   2    -0.355566638956E+03   -0.20538E-03   -0.84106E-04  3904   0.723E-02    0.375E-02
DAV:   3    -0.355566744917E+03   -0.10596E-03   -0.38876E-05  2720   0.301E-02    0.347E-02
DAV:   4    -0.355566874014E+03   -0.12910E-03   -0.10279E-05  2080   0.182E-02    0.283E-02
DAV:   5    -0.355567563905E+03   -0.68989E-03   -0.12629E-04  3832   0.497E-02    0.132E-02
DAV:   6    -0.355567664663E+03   -0.10076E-03   -0.30245E-05  2712   0.205E-02    0.118E-02
DAV:   7    -0.355567713270E+03   -0.48607E-04   -0.59191E-06  2008   0.152E-02    0.959E-03
DAV:   8    -0.355568098793E+03   -0.38552E-03   -0.32536E-05  2784   0.272E-02    0.637E-03
DAV:   9    -0.355568386437E+03   -0.28764E-03   -0.53257E-05  3432   0.237E-02    0.551E-03
DAV:  10    -0.355568475709E+03   -0.89272E-04   -0.12712E-05  2320   0.149E-02    0.411E-03
DAV:  11    -0.355568559889E+03   -0.84180E-04   -0.96828E-06  2208   0.153E-02    0.312E-03
DAV:  12    -0.355568631082E+03   -0.71193E-04   -0.14139E-05  2416   0.154E-02    0.256E-03
DAV:  13    -0.355568657053E+03   -0.25971E-04   -0.91593E-06  2208   0.144E-02    0.205E-03
DAV:  14    -0.355568670206E+03   -0.13154E-04   -0.53434E-06  2112   0.113E-02    0.151E-03
DAV:  15    -0.355568680115E+03   -0.99087E-05   -0.37916E-06  2064   0.983E-03
   1 F= -.35556868E+03 E0= -.35556868E+03  d E =-.547949E-27

  FREE ENERGIE OF THE ION-ELECTRON SYSTEM (eV)
  ---------------------------------------------------
  free  energy   TOTEN  =      -355.56868012 eV

  energy  without entropy=     -355.56868012  energy(sigma->0) =     -355.56868012

 dipolmoment           0.000000      0.000000      0.001209 electrons x Angstroem

 POSITION                                       TOTAL-FORCE (eV/Angst)
 -----------------------------------------------------------------------------------
      3.10064      4.34806      9.43942         0.097089      0.060807     -0.136844
      7.22574      0.41042     14.45623         0.009521      0.024865     -0.090506
      2.27910      2.98275     16.78390         0.016599     -0.023713      0.052130
      2.30149      6.93187     22.08016         0.154094     -0.110159      0.064268
      3.69142      6.83831      8.12191         0.023064      0.002042      0.106236
      1.54012      5.22295     10.48335        -0.141029     -0.011468      0.083888
     -1.45594      7.40763     10.10629         0.066423     -0.031934      0.038490
      3.41040      2.67928     10.55148        -0.026287      0.055477      0.000876
     -1.95975      4.57209     11.49650         0.056656     -0.000015      0.059807
      4.50439      0.32053     12.40483         0.126773      0.036747     -0.047713
     -0.10675      1.35630     12.73782         0.004465     -0.018783      0.021714
      0.27756      5.20766     13.77056         0.009383     -0.068984      0.161758
      3.81535      6.33952     14.03745         0.005653     -0.020194     -0.003238
      3.88346      3.28441     14.33698        -0.022327      0.008257     -0.092662
      2.74557      0.03117     15.21382         0.009367     -0.015203     -0.016778
     -1.07523      3.36200     16.02631        -0.000097      0.012728      0.010370
      5.62138      0.10876     16.90315         0.003057     -0.023877      0.079611
      1.90192      4.94255     17.20268        -0.021508      0.035807      0.003665
     -2.39479      6.07441     17.46957         0.070447     -0.040712      0.081229
      1.77709      2.03687     18.50231         0.006971      0.003188      0.028037
      5.00045      3.07263     18.83530        -0.089307     -0.085807     -0.234011
     -0.25481      6.77959     19.76513         0.082404     -0.011791     -0.027156
      3.03106      7.26307     20.21927        -0.057191     -0.002499      0.004593
     -0.75501      3.73524     21.15819        -0.049953      0.064808      0.007770
      2.77330      4.80413     22.30721        -0.098422      0.063559      0.038777
     -2.16118      6.51331     22.46805        -0.096310     -0.060067      0.016910
      4.27284      2.14164     21.99802         0.040017     -0.045660     -0.034653
      0.65970      6.60010     24.28957         0.008684      0.058233     -0.134048
      4.73791      5.74646      9.82949        -0.149341     -0.119836     -0.124671
     -0.57998      6.35907     11.97819        -0.081029      0.058077      0.024025
      5.03463      0.30326     14.67858        -0.025330      0.017144      0.064696
     -1.05861      5.64103     15.62007         0.007937     -0.003174     -0.018889
      4.47022      3.08991     16.56155         0.048134      0.015810      0.005388
     -1.50728      4.90405     19.26655        -0.085837     -0.033752      0.023607
      0.13752      6.69300     22.05833        -0.059406      0.078795      0.024132
      4.99936      4.31334     22.01050         0.156636      0.131283     -0.040807
 -----------------------------------------------------------------------------------
    total drift:                                0.003060      0.006002      0.022995
```

The slab's point 2, which is its lowest:

```
       N       E                     dE             d eps       ncg     rms          rms(c)
DAV:   1    -0.339938969811E+03   -0.33994E+03   -0.66023E+02  4944   0.134E+02    0.426E+01
DAV:   2    -0.354471838398E+03   -0.14533E+02   -0.14822E+02  3464   0.353E+01    0.100E+01
DAV:   3    -0.355609457370E+03   -0.11376E+01   -0.10782E+01  5088   0.115E+01    0.770E+00
DAV:   4    -0.355627898789E+03   -0.18441E-01   -0.54967E-01  4440   0.248E+00    0.672E+00
DAV:   5    -0.355599266194E+03    0.28633E-01   -0.83182E-02  5144   0.138E+00    0.473E+00
DAV:   6    -0.355615857775E+03   -0.16592E-01   -0.19148E-01  5136   0.205E+00    0.110E+00
DAV:   7    -0.355615117364E+03    0.74041E-03   -0.44464E-02  4336   0.779E-01    0.616E-01
DAV:   8    -0.355615135487E+03   -0.18123E-04   -0.44377E-03  4960   0.229E-01    0.523E-01
DAV:   9    -0.355614716288E+03    0.41920E-03   -0.10228E-03  5112   0.144E-01    0.335E-01
DAV:  10    -0.355614580108E+03    0.13618E-03   -0.24413E-03  5272   0.238E-01    0.779E-02
DAV:  11    -0.355614746116E+03   -0.16601E-03   -0.54943E-04  4240   0.744E-02    0.567E-02
DAV:  12    -0.355614803287E+03   -0.57172E-04   -0.26236E-05  2552   0.234E-02    0.458E-02
DAV:  13    -0.355614987131E+03   -0.18384E-03   -0.24265E-05  2448   0.230E-02    0.279E-02
DAV:  14    -0.355615180679E+03   -0.19355E-03   -0.51615E-05  3472   0.250E-02    0.134E-02
DAV:  15    -0.355615235524E+03   -0.54845E-04   -0.74913E-06  2144   0.149E-02    0.959E-03
DAV:  16    -0.355615277361E+03   -0.41837E-04   -0.53871E-06  1928   0.130E-02    0.703E-03
DAV:  17    -0.355615384565E+03   -0.10720E-03   -0.23200E-05  2600   0.160E-02    0.732E-03
DAV:  18    -0.355615430558E+03   -0.45992E-04   -0.75091E-06  2256   0.158E-02    0.466E-03
DAV:  19    -0.355615454972E+03   -0.24415E-04   -0.48027E-06  1944   0.108E-02    0.415E-03
DAV:  20    -0.355615501187E+03   -0.46214E-04   -0.80900E-06  2240   0.132E-02    0.312E-03
DAV:  21    -0.355615537128E+03   -0.35941E-04   -0.18109E-05  2568   0.135E-02    0.392E-03
DAV:  22    -0.355615544506E+03   -0.73777E-05   -0.37692E-06  2104   0.115E-02
   1 F= -.35561554E+03 E0= -.35561554E+03  d E =-.165789E-24

  FREE ENERGIE OF THE ION-ELECTRON SYSTEM (eV)
  ---------------------------------------------------
  free  energy   TOTEN  =      -355.61554451 eV

  energy  without entropy=     -355.61554451  energy(sigma->0) =     -355.61554451

 dipolmoment           0.000000      0.000000      0.010825 electrons x Angstroem

 POSITION                                       TOTAL-FORCE (eV/Angst)
 -----------------------------------------------------------------------------------
      3.03045      4.39294      9.42807        -0.017216     -0.004419      0.020974
      7.22574      0.41042     14.45623         0.004908      0.028745     -0.086540
      2.27910      2.98275     16.78390         0.020084     -0.021869      0.051716
      2.33126      6.97565     22.05287         0.002211      0.005759      0.005591
      3.58751      6.94468      8.25228        -0.010668      0.018694      0.005788
      1.42649      5.20520     10.48597        -0.010706     -0.008857     -0.003457
     -1.50244      7.41177     10.14604        -0.013573      0.003075      0.004523
      3.34362      2.70528     10.50822        -0.007473     -0.006560     -0.016399
     -2.00206      4.58080     11.52496        -0.004185      0.014663     -0.008190
      4.50439      0.32053     12.40483         0.066869      0.017728     -0.053781
     -0.10675      1.35630     12.73782         0.002881     -0.018687      0.019901
      0.27756      5.20766     13.77056        -0.027548     -0.054104      0.196388
      3.81535      6.33952     14.03745         0.001863     -0.019439     -0.000590
      3.88346      3.28441     14.33698        -0.028005      0.007630     -0.085107
      2.74557      0.03117     15.21382         0.008278     -0.008837     -0.014850
     -1.07523      3.36200     16.02631        -0.000792      0.014975      0.011299
      5.62138      0.10876     16.90315         0.006214     -0.021246      0.070356
      1.90192      4.94255     17.20268        -0.019219      0.029808     -0.000576
     -2.39479      6.07441     17.46957         0.020978     -0.018694      0.017562
      1.77709      2.03687     18.50231         0.002650      0.001020      0.027776
      5.00045      3.07263     18.83530        -0.075709     -0.054649     -0.189776
     -0.21230      6.77013     19.71985        -0.002013     -0.008001     -0.006306
      3.04705      7.22792     20.17245         0.003309      0.005179     -0.007778
     -0.74336      3.80133     21.17196        -0.000420      0.005084      0.005357
      2.78247      4.86928     22.35865         0.017379      0.000658      0.009105
     -2.15363      6.59623     22.44548         0.005082      0.011506     -0.010157
      4.34124      2.20222     22.00431        -0.003153      0.009287      0.001943
      0.69062      6.80010     24.23942         0.003434      0.027405     -0.014689
      4.66305      5.76844      9.87217        -0.011851      0.018232      0.004137
     -0.62130      6.37260     12.00744         0.022050     -0.016559     -0.007402
      5.03463      0.30326     14.67858        -0.020845      0.023468      0.058881
     -1.05861      5.64103     15.62007         0.021193     -0.028266     -0.005717
      4.47022      3.08991     16.56155         0.049417      0.018001      0.005732
     -1.51346      4.91371     19.26449         0.006925      0.003596      0.001104
      0.15174      6.78510     22.01836        -0.004651      0.017691      0.012398
      5.02656      4.38995     22.01918        -0.007696      0.007983     -0.019216
 -----------------------------------------------------------------------------------
    total drift:                                0.004236      0.011963      0.008518
```

For each point the relaxation's driver returned the following. Its force is the largest on a free atom, after the crystal's are taken off.

| Point | Energy (eV) | Work added back (eV) | Largest force (eV/Å) | Surface energy (J/m²) | Expected further fall (J/m²) | Electronic cycles |
| --- | --- | --- | --- | --- | --- | --- |
| 1 | −355.5687 | 0.0018 | 0.229 | 0.2937 | 0.0053 | 15 |
| 2 | −355.6155 | 0.0022 | 0.030 | 0.2877 | 0.0010 | 22 |

At the lowest point, γ = (E_slab + W − N e_crystal)/2A = (−355.6155 + (0.0022) − 36 × (−9.93981))/(2 × 61.81) = 0.01796 eV/Å², or 0.288 J/m². PET-MAD gave 0.278. The largest force on a held atom is 0.21 eV/Å. The relaxation ends here, since the forces on free atoms are under 0.04 eV/Å.

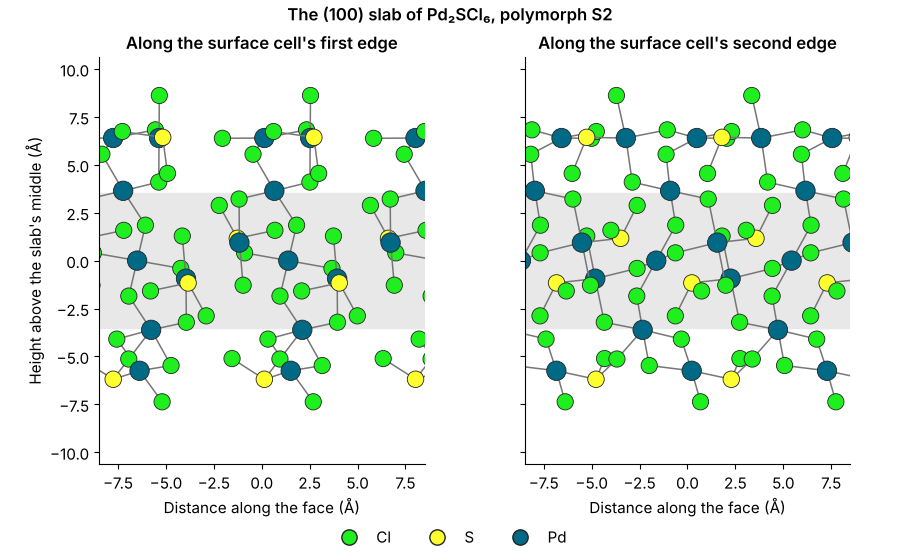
The (100) slab at its lowest point in DFT, seen edge on from two directions, with vacuum above and below. The grey band spans the atoms that were held where the crystal has them.

To test the thickness, the same cut is relaxed in PET-MAD with more repeats and a deeper skin of free atoms, in the cut's own symmetry. It returned:

| Atoms | Thickness (Å) | Energy (eV) | Crystal's energy per atom (eV) | γ (J/m²) |
| --- | --- | --- | --- | --- |
| 36 | 16.96 | −116.8513 | −3.305412 | 0.2778 |
| 54 | 24.16 | −176.3648 | −3.305412 | 0.2757 |
| 72 | 31.35 | −235.8938 | −3.305412 | 0.2717 |

The last repeat changes γ about as much as the one before, or more, so this test hasn't settled. The freed atoms may be relaxing as they would in the crystal, and not because of the face.

Once relaxed it has Cl outermost. The atom that moved most is Cl 5, by 2.66 Å. The atoms are numbered in the order of VASP's output. In the table x and y lie in the face and z is the height above the slab's middle, all in Å. The move is from the atom's place in the crystal, and a positive outward move is away from the middle. Neighbours are counted out to the bonds' cutoffs.

| Atom | x | y | z | Move | Outward | Neighbours in the crystal, as cut and relaxed |
| --- | --- | --- | --- | --- | --- | --- |
| S 1 | 3.030 | 4.393 | −6.192 | 0.186 | +0.159 | 3, 3, 3 |
| S 2 | 7.226 | 0.410 | −1.164 | held |  | 3, 3, 3 |
| S 3 | 2.279 | 2.983 | 1.164 | held |  | 3, 3, 3 |
| S 4 | 2.331 | 6.976 | 6.433 | 0.538 | +0.400 | 3, 3, 3 |
| Cl 5 | 3.588 | 6.945 | −7.368 | 2.663 | −1.112 | 1, 1, 1 |
| Cl 6 | 1.426 | 5.205 | −5.134 | 1.834 | −0.480 | 1, 1, 2 |
| Cl 7 | −1.502 | 7.412 | −5.474 | 0.228 | +0.127 | 2, 1, 2 |
| Cl 8 | 3.344 | 2.705 | −5.112 | 1.387 | +0.797 | 1, 1, 1 |
| Cl 9 | −2.002 | 4.581 | −4.095 | 0.121 | +0.113 | 2, 2, 2 |
| Cl 10 | 4.504 | 0.321 | −3.215 | held |  | 2, 2, 2 |
| Cl 11 | −0.107 | 1.356 | −2.882 | held |  | 1, 1, 1 |
| Cl 12 | 0.278 | 5.208 | −1.850 | held |  | 2, 2, 2 |
| Cl 13 | 3.815 | 6.340 | −1.583 | held |  | 1, 1, 1 |
| Cl 14 | 3.883 | 3.284 | −1.283 | held |  | 1, 1, 1 |
| Cl 15 | 2.746 | 0.031 | −0.406 | held |  | 2, 2, 2 |
| Cl 16 | −1.075 | 3.362 | 0.406 | held |  | 2, 2, 2 |
| Cl 17 | 5.621 | 0.109 | 1.283 | held |  | 1, 1, 1 |
| Cl 18 | 1.902 | 4.943 | 1.583 | held |  | 1, 1, 1 |
| Cl 19 | −2.395 | 6.074 | 1.850 | held |  | 2, 2, 2 |
| Cl 20 | 1.777 | 2.037 | 2.882 | held |  | 1, 1, 1 |
| Cl 21 | 5.000 | 3.073 | 3.215 | held |  | 2, 2, 2 |
| Cl 22 | −0.212 | 6.770 | 4.100 | 0.190 | +0.118 | 2, 2, 2 |
| Cl 23 | 3.047 | 7.228 | 4.552 | 0.579 | +0.238 | 1, 1, 1 |
| Cl 24 | −0.743 | 3.801 | 5.552 | 0.320 | +0.204 | 2, 2, 2 |
| Cl 25 | 2.782 | 4.869 | 6.739 | 1.150 | +1.124 | 1, 1, 2 |
| Cl 26 | −2.154 | 6.596 | 6.825 | 0.366 | +0.035 | 2, 2, 2 |
| Cl 27 | 4.341 | 2.202 | 6.384 | 2.060 | −1.219 | 2, 1, 1 |
| Cl 28 | 0.691 | 6.800 | 8.619 | 0.483 | +0.139 | 1, 1, 1 |
| Pd 29 | 4.663 | 5.768 | −5.748 | 1.417 | −0.508 | 4, 3, 4 |
| Pd 30 | −0.621 | 6.373 | −3.613 | 0.047 | +0.014 | 4, 4, 5 |
| Pd 31 | 5.035 | 0.303 | −0.941 | held |  | 4, 4, 4 |
| Pd 32 | −1.059 | 5.641 | 0.000 | held |  | 4, 4, 4 |
| Pd 33 | 4.470 | 3.090 | 0.941 | held |  | 4, 4, 4 |
| Pd 34 | −1.513 | 4.914 | 3.644 | 0.078 | +0.046 | 4, 4, 4 |
| Pd 35 | 0.152 | 6.785 | 6.398 | 0.347 | +0.143 | 4, 4, 4 |
| Pd 36 | −2.808 | 4.390 | 6.399 | 1.270 | −0.798 | 4, 3, 4 |

These are the cut slab's bonds that have an atom within 2 Å of the outermost ones, with the same pairs of atoms after relaxing.

| Bond | Count | Mean and range as cut (Å) | Relaxed (Å) |
| --- | --- | --- | --- |
| Pd–Cl | 6 | 2.324 (2.31 to 2.37) | 2.317 (2.27 to 2.35) |
| Cl–S | 3 | 2.034 (2.02 to 2.04) | 2.097 (2.03 to 2.18) |
| Pd–S | 1 | 2.205 (2.20) | 2.181 (2.18) |

The surface stress f is the face's pull on the crystal along it. VASP printed these stresses for the slab's lowest point and then for the crystal, where a negative one is tension. x and y are those of the coordinates above, in which the surface cell's edges are (7.835, 0.000) and (−3.788, 7.889) Å.

```
  Direction    XX          YY          ZZ          XY          YZ          ZX
  in kB      -0.67019    -2.08711    -1.31527     0.66800     0.26461     0.14513

  Direction    XX          YY          ZZ          XY          YZ          ZX
  in kB      -2.13714    -2.22131    -2.43964     0.04638     0.00813    -0.09231
```

With the slab's cell of 1930.8 Å³, and the 889.6 Å³ that its atoms fill in the crystal, f = −0.01 (σ_slab V_slab − σ_crystal V_crystal)/2A in N/m. So f_xx = −0.01 × (−0.670 × 1930.8 − (−2.137) × 889.6)/(2 × 61.81) = −0.05 N/m, and likewise f_yy = 0.17 and f_xy = −0.10. Its principal values are −0.09 and 0.21 N/m. A positive value means that the face would shrink, and each is the mean of the slab's two sides.

At point 1, one step from the lowest, the slab's stress was:

```
  Direction    XX          YY          ZZ          XY          YZ          ZX
  in kB      -0.14651    -2.28015    -1.82107     0.77431     0.67550     0.19527
```

That step changes a principal value by at most 0.08 N/m.

The error bar of this face's principal stresses, in N/m, is 0.080 for the last step and 0.004 for the mesh, as tested on (001), which combine as √(0.080² + 0.004²) = 0.080. It leaves out the thickness and the held atoms.

By Tersoff and Hamann's rule, an STM's current follows the density of the states between the Fermi level and the bias, at the tip. The tip is set to follow the density that those states have on average 2.5 Å above the outermost atom, or 8 times their largest near 5 Å if that is more. From VASP's partial densities the program returned:

| States | Window on the slab's zero (eV) | Levels in it | Density followed (e/Å³) | Lowest and highest tip (Å) | Corrugation (Å) |
| --- | --- | --- | --- | --- | --- |
| filled | −3.48 to −2.97 | 54 | 2.51e−05 | −1.85 and 2.76 | at least 4.61 |
| empty | −1.95 to −1.44 | 16 | 4.00e−06 | −0.34 and 3.22 | 3.56 |

The tip is kept between −2.0 and 5 Å. An image that rests on few levels depends on the k-mesh. Narrow numerical spikes, at 2 grid points, were replaced by the median around them. A crystal with a gap would have to be doped, or be a thin film on a conductor, to be imaged.

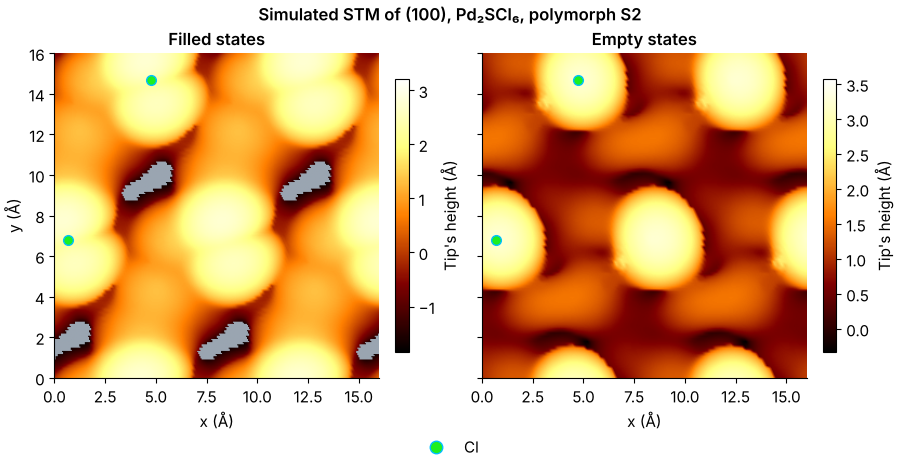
The (100) slab's upper side in a simulated constant-current STM, from its filled and empty states within 0.5 eV of the gap. Heights are from the outermost atom, and the atoms within 1.2 Å of that are marked in the left half. In the grey areas the tip came within 1.5 Å of an atom, or within 0.15 Å of its lowest allowed height, before it reached that current, and gaps of under about 1 Å between such areas are grey too.

### What the slabs give

| Face | DFT (J/m²) | PET-MAD (J/m²) | Ratio | 2γ in DFT (meV/Å²) |
| --- | --- | --- | --- | --- |
| (001) | 0.135 | 0.128 | 1.05 | 16.9 |
| (0 1 −1) | 0.146 | 0.132 | 1.11 | 18.3 |
| (100) | 0.288 | 0.278 | 1.04 | 35.9 |

The errors of (001) in J/m² are 0.000 for further relaxation, 0.001 for the thickness and 0.000 for the mesh, which combine as √(0.000² + 0.001² + 0.000²) = 0.001 (rounded up to 0.01). The errors of (0 1 −1) in J/m² are 0.000 for further relaxation, 0.001 for the thickness and 0.000 for the mesh, which combine as √(0.000² + 0.001² + 0.000²) = 0.001 (rounded up to 0.01). The errors of (100) in J/m² are 0.001 for further relaxation, 0.006 for the thickness and 0.000 for the mesh, which combine as √(0.001² + 0.006² + 0.000²) = 0.006. The mesh's was found on (001), and is taken for every face. The error bars cover further relaxation, the thickness and the mesh. They don't cover the functional's own error.

The least work that parts the crystal along (001) is that of making two faces, 2γ = 0.270 J/m². A real crack takes more. Since that cut breaks no bond of the first shells, it is also the energy of peeling thick flakes apart there.

### Result

Of the 3 faces calculated in r²SCAN+rVV10, the lowest is (001) at 0.14 ± 0.01 J/m², with Cl, S and Pd outermost. Its cut breaks no bond of the crystal's first shells. Making two such faces takes 2γ = 0.27 J/m², or 17 meV/Å². Next come (0 1 −1) at 0.15 ± 0.01 and (100) at 0.29 ± 0.01 J/m². Within the error bars (001) ties with (0 1 −1). PET-MAD gives 0.13, 0.13 and 0.28 for these. The error bars cover further relaxation, the thickness and the mesh. They don't cover the functional's own error. In PET-MAD the 11 faces run from 0.13 to 0.35 J/m².

By PET-MAD's energies the equilibrium crystal has the most area on (0 1 −1) (37% of its area), (001) (35%) and (100) (14%), with a mean of 0.17 J/m².

### Limits

The faces are clean, in vacuum and at 0 K, and have the crystal's own composition. A rearrangement that one shake missed, a reconstruction in a larger cell, another termination or adsorbed molecules could lower them. The two sides of (100) differ, so its energy is their mean. In PET-MAD an atom moves over 2 Å on (1 1 −2), (101), (1 0 −1), (1 1 −1), (1 −1 0) and (110), which may be a reaction. DFT didn't check that, and the ranking depends on it. PET-MAD's test of the thickness didn't settle on (100), so that part of its error bar is unsure.

## Band edges against the vacuum of Pd₂SCl₆, polymorph S2

### Set-up

The slabs are cut from polymorph S2, as DFT relaxed it. The slabs are those of the surface energies, with the same indices.

A crystal's levels have no zero of their own, so a slab ties them to the vacuum. A thin slab's own levels are moved by its faces and by confinement, so the crystal's edges are carried into it instead, by the potential at the cores of the atoms in its middle. The ionisation energy runs from the valence top to the vacuum, and the electron affinity from the conduction bottom. Both depend on the face, through its dipole.

### The crystal

In r²SCAN+rVV10 on a 3×4×3 mesh, VASP printed the potential at each atom's core, and the levels at the k-points of the two edges:

```
 average (electrostatic) potential at core
       1-145.1177       2-145.1177       3-152.4031       4-150.5669       5-152.3946
       6-152.3946       7-151.7433       8-151.7433       9-150.5669      10-152.4031
      11-151.6095      12-151.4803      13-151.6095      14-151.4803      15-100.4682
      16-100.4682      17-100.3232      18-100.3604

 k-point     4 :       0.3333    0.2500    0.0000
  band No.  band energies     occupation 
     82       1.4376      2.00000
     83       1.4977      2.00000
     84       1.8470      2.00000
     85       3.2661      0.00000
     86       3.4351      0.00000
     87       3.6295      0.00000

 k-point    18 :       0.3333   -0.2500    0.3333
  band No.  band energies     occupation 
     82       1.3200      2.00000
     83       1.4919      2.00000
     84       1.7969      2.00000
     85       3.1924      0.00000
     86       3.4326      0.00000
     87       3.6238      0.00000
```

The highest filled level is 1.847 eV and the lowest empty one 3.192, on the crystal's own zero. The band structure of this state, which has more k-points and is given with its DFT results, found its top 0.006 eV above the mesh's, so at 1.853 eV, and a gap of 1.340.

### The (001) face

The slab has 36 atoms in 2 repeats of the crystal, and as cut is 13.6 Å thick. No thicker one was run in DFT.

This is VASP's electrostatic energy of an electron, averaged over planes, on the slab's own zero. Each pair is a height above the slab's middle in Å and the energy in eV.

```
−13.44 4.649; −12.94 4.649; −12.44 4.649; −11.94 4.649; −11.44 4.648; −10.94 4.648; −10.44 4.648; −9.94 4.648; −9.44 4.647; −8.94 4.641; −8.44 4.611; −7.94 4.448; −7.44 3.559; −6.94 −1.159; −6.44 −9.574; −5.94 −9.372; −5.44 −2.123; −4.94 −0.696; −4.44 −4.687; −3.94 −6.792; −3.44 −5.879; −2.94 −1.989; −2.44 −0.557; −1.94 −7.000; −1.44 −9.939; −0.94 −4.545; −0.44 1.623; 0.06 3.231; 0.56 0.537; 1.06 −6.228; 1.56 −10.160; 2.06 −5.294; 2.56 −0.171; 3.06 −3.025; 3.56 −6.265; 4.06 −6.483; 4.56 −3.679; 5.06 −0.189; 5.56 −3.770; 6.06 −10.433; 6.56 −7.990; 7.06 0.654; 7.56 3.908; 8.06 4.512; 8.56 4.623; 9.06 4.643; 9.56 4.647; 10.06 4.648; 10.56 4.648; 11.06 4.648; 11.56 4.649; 12.06 4.649; 12.56 4.649; 13.06 4.649; 13.56 4.649
```

The vacuum level, read 1.5 Å from the cell's edge, is 4.649 eV. It changes by 0.000 eV over the next 0.7 Å inward.

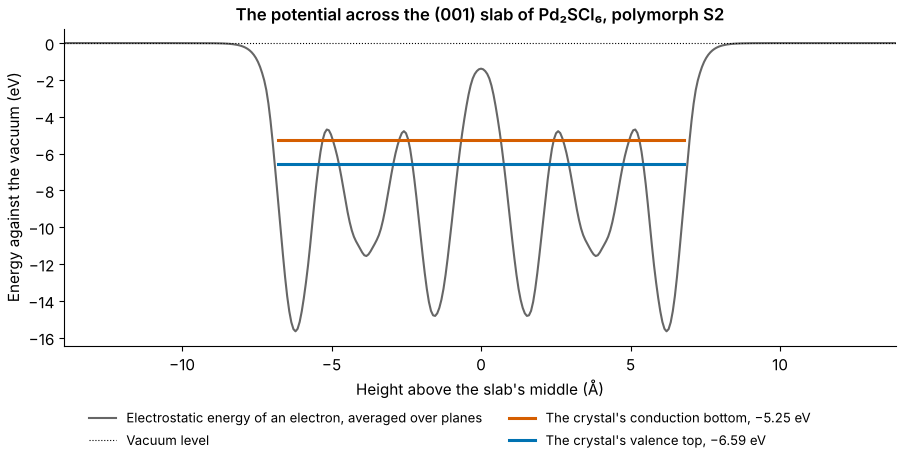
The potential across the (001) slab in r²SCAN+rVV10, with the crystal's band edges placed on it.

VASP printed the potential at each atom's core, and the levels at the k-points of the slab's highest filled one and its lowest empty one:

```
 average (electrostatic) potential at core
       1-148.7722       2-148.9383       3-148.9383       4-148.7723       5-156.0810
       6-154.1491       7-155.2264       8-155.2405       9-155.4790      10-156.1107
      11-156.1846      12-155.4971      13-155.2519      14-155.3691      15-154.4118
      16-156.1978      17-156.1978      18-154.4118      19-155.3691      20-155.2519
      21-155.4971      22-156.1846      23-156.1108      24-155.4790      25-155.2405
      26-155.2264      27-154.1491      28-156.0811      29-104.2172      30-104.0750
      31-104.0920      32-104.2710      33-104.2710      34-104.0750      35-104.0920
      36-104.2172

 k-point     4 :       0.3333    0.3333    0.0000
  band No.  band energies     occupation 
    166      -2.2344      2.00000
    167      -2.2120      2.00000
    168      -2.0018      2.00000
    169      -0.4712      0.00000
    170      -0.4415      0.00000
    171      -0.3318      0.00000

 k-point     5 :      -0.3333    0.3333    0.0000
  band No.  band energies     occupation 
    166      -2.2409      2.00000
    167      -2.2023      2.00000
    168      -2.0025      2.00000
    169      -0.5085      0.00000
    170      -0.4689      0.00000
    171      -0.2943      0.00000
```

The potential at each atom's core, in eV, is compared with that at the same site of the crystal. The atoms marked as inner give the shift between the two zeros, and the others show how far the face's influence reaches.

| Atom | Height (Å) | In the slab | In the crystal | Shift | Inner |
| --- | --- | --- | --- | --- | --- |
| Cl 5 | −6.55 | −156.081 | −152.403 | −3.678 |  |
| Cl 6 | −6.52 | −154.149 | −150.567 | −3.582 |  |
| S 1 | −6.16 | −148.772 | −145.118 | −3.654 |  |
| Pd 29 | −6.14 | −104.217 | −100.468 | −3.749 |  |
| Cl 7 | −6.03 | −155.226 | −151.609 | −3.617 |  |
| Cl 8 | −5.73 | −155.240 | −151.480 | −3.760 |  |
| Cl 9 | −4.66 | −155.479 | −151.743 | −3.736 |  |
| Cl 10 | −4.15 | −156.111 | −152.395 | −3.716 |  |
| Pd 31 | −3.87 | −104.092 | −100.360 | −3.732 |  |
| Pd 30 | −3.87 | −104.075 | −100.323 | −3.752 |  |
| Cl 11 | −3.50 | −156.185 | −152.395 | −3.790 |  |
| Cl 12 | −3.06 | −155.497 | −151.743 | −3.754 | yes |
| Cl 13 | −2.00 | −155.252 | −151.480 | −3.772 | yes |
| Cl 14 | −1.71 | −155.369 | −151.609 | −3.760 | yes |
| Pd 32 | −1.56 | −104.271 | −100.468 | −3.803 | yes |
| S 2 | −1.50 | −148.938 | −145.118 | −3.821 | yes |
| Cl 15 | −1.29 | −154.412 | −150.567 | −3.845 | yes |
| Cl 16 | −0.92 | −156.198 | −152.403 | −3.795 | yes |
| Cl 17 | 0.92 | −156.198 | −152.403 | −3.795 | yes |
| Cl 18 | 1.29 | −154.412 | −150.567 | −3.845 | yes |
| S 3 | 1.50 | −148.938 | −145.118 | −3.821 | yes |
| Pd 33 | 1.56 | −104.271 | −100.468 | −3.803 | yes |
| Cl 19 | 1.71 | −155.369 | −151.609 | −3.760 | yes |
| Cl 20 | 2.00 | −155.252 | −151.480 | −3.772 | yes |
| Cl 21 | 3.06 | −155.497 | −151.743 | −3.754 | yes |
| Cl 22 | 3.50 | −156.185 | −152.395 | −3.790 |  |
| Pd 34 | 3.87 | −104.075 | −100.323 | −3.752 |  |
| Pd 35 | 3.87 | −104.092 | −100.360 | −3.732 |  |
| Cl 23 | 4.15 | −156.111 | −152.395 | −3.716 |  |
| Cl 24 | 4.66 | −155.479 | −151.743 | −3.736 |  |
| Cl 25 | 5.73 | −155.240 | −151.480 | −3.760 |  |
| Cl 26 | 6.03 | −155.226 | −151.609 | −3.617 |  |
| Pd 36 | 6.14 | −104.217 | −100.468 | −3.749 |  |
| S 4 | 6.16 | −148.772 | −145.118 | −3.655 |  |
| Cl 27 | 6.53 | −154.149 | −150.567 | −3.582 |  |
| Cl 28 | 6.55 | −156.081 | −152.403 | −3.678 |  |

The 14 inner atoms' mean shift is −3.793 eV, with a scatter of 0.031.

So the crystal's valence top lies at 1.853 + (−3.793) = −1.940 eV on the slab's zero. The ionisation energy is 4.649 − (−1.940) = 6.589 eV. The electron affinity is that less the gap, 6.589 − 1.340 = 5.249 eV.

To test the mesh, the slab's starting geometry is run on 3×3×1 and on 4×4×1. The cores' potentials and the planar averages, on each in turn:

```
 average (electrostatic) potential at core
       1-148.7496       2-148.9122       3-148.9123       4-148.7496       5-156.0722
       6-154.1719       7-155.2232       8-155.2453       9-155.4878      10-156.1052
      11-156.1717      12-155.4945      13-155.2520      14-155.3654      15-154.4173
      16-156.1890      17-156.1890      18-154.4173      19-155.3655      20-155.2521
      21-155.4945      22-156.1717      23-156.1053      24-155.4878      25-155.2452
      26-155.2232      27-154.1719      28-156.0721      29-104.2348      30-104.0776
      31-104.0897      32-104.2635      33-104.2635      34-104.0776      35-104.0897
      36-104.2348

−12.44 4.648; −10.94 4.647; −9.44 4.644; −7.94 4.465; −6.44 −9.510; −4.94 −0.663; −3.44 −5.928; −1.94 −6.996; −0.44 1.629; 1.06 −6.223; 2.56 −0.169; 4.06 −6.553; 5.56 −3.980; 7.06 1.127; 8.56 4.621; 10.06 4.646; 11.56 4.648; 13.06 4.649

 average (electrostatic) potential at core
       1-148.7497       2-148.9123       3-148.9124       4-148.7497       5-156.0720
       6-154.1716       7-155.2235       8-155.2450       9-155.4874      10-156.1051
      11-156.1716      12-155.4941      13-155.2517      14-155.3657      15-154.4170
      16-156.1889      17-156.1889      18-154.4169      19-155.3657      20-155.2517
      21-155.4941      22-156.1716      23-156.1052      24-155.4874      25-155.2449
      26-155.2235      27-154.1716      28-156.0720      29-104.2346      30-104.0771
      31-104.0901      32-104.2632      33-104.2632      34-104.0772      35-104.0901
      36-104.2346

−12.44 4.648; −10.94 4.646; −9.44 4.643; −7.94 4.466; −6.44 −9.510; −4.94 −0.663; −3.44 −5.927; −1.94 −6.996; −0.44 1.629; 1.06 −6.222; 2.56 −0.168; 4.06 −6.553; 5.56 −3.980; 7.06 1.127; 8.56 4.621; 10.06 4.645; 11.56 4.647; 13.06 4.648
```

The vacuum level less the inner cores' mean is 4.648 − (−147.128) = 151.776 eV on the first, and 4.648 − (−147.128) = 151.776 on the second.

At each point of the relaxation the driver returned the mean vacuum level and the held cores' mean potential, in eV.

| Point | Vacuum | Cores | Difference |
| --- | --- | --- | --- |
| 1 | 4.648 | −147.128 | 151.776 |
| 2 | 4.649 | −147.134 | 151.783 |

For both energies the error in eV is 0.031 for the inner cores' scatter, 0.007 for the last step of the relaxation and 0.000 for the mesh, which combine as √(0.031² + 0.007² + 0.000²) = 0.032. The slab's highest filled level lies 0.06 eV below the crystal's valence top. Within the atoms' spheres it is 72% Pd d, 22% Cl p and 3% Pd s, with 5% on the 44% of the atoms that lie within 2.5 Å of the outermost. The slab's lowest empty level lies 0.09 eV above the crystal's conduction bottom. Within the atoms' spheres it is 68% Pd d, 28% Cl p and 3% Cl s, with 17% on the 44% of the atoms that lie within 2.5 Å of the outermost.

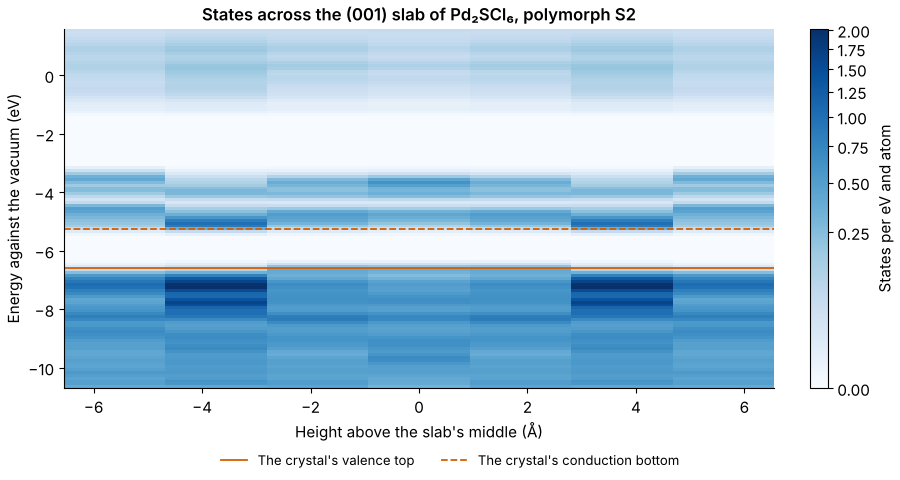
The density of states in slices across the (001) slab in r²SCAN+rVV10, counting only what lies within the atoms' spheres, with each atom shared between its two nearest slices. It comes from a 3×3×1 mesh with each level broadened by a Gaussian of 0.1 eV, so edges are blurred and a wide band can show false dips. The colour scale is stretched at its low end, so that faint states show.

These are the states per eV and atom near the edges, by slices of height in Å, for the upper half of the slab. Energies are in eV from the crystal's valence top.

| Energy | −0.9 to 0.9 | 0.9 to 2.8 | 2.8 to 4.7 | 4.7 to 6.5 |
| --- | --- | --- | --- | --- |
| −2.46 | 0.635 | 0.592 | 0.643 | 0.519 |
| −2.26 | 0.513 | 0.555 | 0.655 | 0.653 |
| −2.06 | 0.462 | 0.503 | 0.510 | 0.640 |
| −1.86 | 0.557 | 0.691 | 0.520 | 0.556 |
| −1.66 | 0.736 | 0.827 | 0.913 | 0.825 |
| −1.46 | 0.488 | 0.526 | 1.000 | 0.591 |
| −1.26 | 0.549 | 0.555 | 1.498 | 0.518 |
| −1.06 | 0.652 | 0.627 | 1.404 | 0.424 |
| −0.86 | 0.532 | 0.600 | 1.122 | 0.696 |
| −0.66 | 0.477 | 0.632 | 2.021 | 0.984 |
| −0.46 | 0.460 | 0.578 | 1.658 | 0.904 |
| −0.26 | 0.266 | 0.346 | 0.801 | 0.545 |
| −0.06 | 0.375 | 0.406 | 0.116 | 0.067 |
| 0.14 | 0.041 | 0.043 | 0.007 | 0.002 |
| 0.34 | 0.000 | 0.000 | 0.000 | 0.000 |
| 0.54 | 0.000 | 0.000 | 0.000 | 0.000 |
| 0.74 | 0.000 | 0.000 | 0.000 | 0.000 |
| 0.94 | 0.000 | 0.000 | 0.000 | 0.000 |
| 1.14 | 0.000 | 0.001 | 0.004 | 0.001 |
| 1.34 | 0.035 | 0.070 | 0.369 | 0.063 |
| 1.54 | 0.208 | 0.323 | 1.010 | 0.201 |
| 1.74 | 0.367 | 0.470 | 0.578 | 0.290 |
| 1.94 | 0.334 | 0.395 | 0.229 | 0.441 |
| 2.14 | 0.046 | 0.056 | 0.060 | 0.287 |
| 2.34 | 0.080 | 0.066 | 0.057 | 0.028 |
| 2.54 | 0.348 | 0.282 | 0.290 | 0.173 |
| 2.74 | 0.335 | 0.229 | 0.243 | 0.247 |
| 2.94 | 0.605 | 0.367 | 0.116 | 0.269 |
| 3.14 | 0.180 | 0.107 | 0.046 | 0.338 |
| 3.34 | 0.006 | 0.004 | 0.003 | 0.042 |
| 3.54 | 0.000 | 0.000 | 0.000 | 0.000 |
| 3.74 | 0.000 | 0.000 | 0.000 | 0.000 |

### The (0 1 −1) face

The slab has 36 atoms in 2 repeats of the crystal, and as cut is 15.0 Å thick. No thicker one was run in DFT.

This is VASP's electrostatic energy of an electron, averaged over planes, on the slab's own zero. Each pair is a height above the slab's middle in Å and the energy in eV.

```
−14.14 3.758; −13.64 3.758; −13.14 3.758; −12.64 3.758; −12.14 3.758; −11.64 3.758; −11.14 3.758; −10.64 3.757; −10.14 3.757; −9.64 3.753; −9.14 3.729; −8.64 3.587; −8.14 2.773; −7.64 0.740; −7.14 1.740; −6.64 1.182; −6.14 −2.283; −5.64 −1.171; −5.14 −3.644; −4.64 −6.155; −4.14 −5.597; −3.64 −6.189; −3.14 −6.209; −2.64 −5.970; −2.14 −6.197; −1.64 −1.166; −1.14 −1.081; −0.64 −5.657; −0.14 −1.900; 0.36 −4.165; 0.86 −4.411; 1.36 0.337; 1.86 −3.605; 2.36 −6.604; 2.86 −6.061; 3.36 −6.275; 3.86 −5.980; 4.36 −5.547; 4.86 −5.815; 5.36 −1.771; 5.86 −2.047; 6.36 −1.033; 6.86 2.106; 7.36 0.959; 7.86 1.444; 8.36 3.305; 8.86 3.681; 9.36 3.745; 9.86 3.755; 10.36 3.757; 10.86 3.757; 11.36 3.758; 11.86 3.758; 12.36 3.758; 12.86 3.758; 13.36 3.758; 13.86 3.758; 14.36 3.758
```

The vacuum level, read 1.5 Å from the cell's edge, is 3.758 eV. It changes by 0.000 eV over the next 0.7 Å inward.

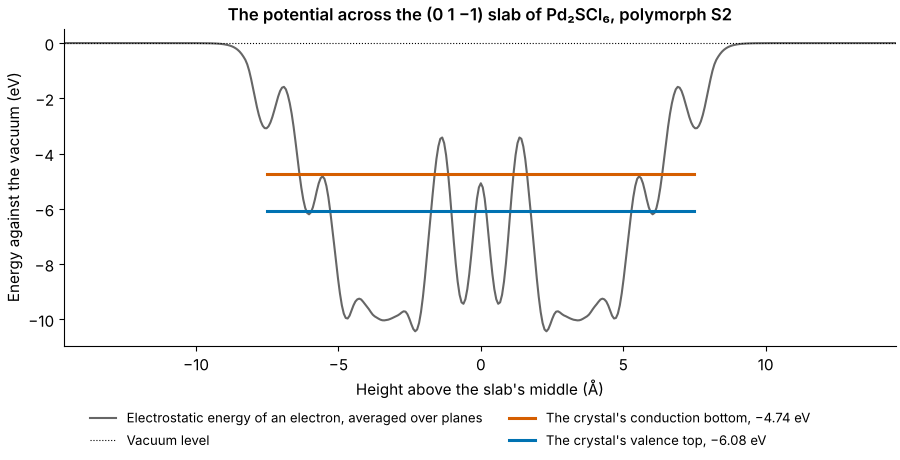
The potential across the (0 1 −1) slab in r²SCAN+rVV10, with the crystal's band edges placed on it.

VASP printed the potential at each atom's core, and the levels at the k-points of the slab's highest filled one and its lowest empty one:

```
 average (electrostatic) potential at core
       1-149.4436       2-149.2950       3-149.2951       4-149.4437       5-156.6050
       6-156.6055       7-154.5581       8-155.9075       9-155.7467      10-155.6277
      11-155.6655      12-155.7625      13-155.9340      14-154.7328      15-156.5791
      16-156.5711      17-156.5710      18-156.5792      19-154.7327      20-155.9340
      21-155.7625      22-155.6655      23-155.6278      24-155.7468      25-155.9076
      26-154.5581      27-156.6055      28-156.6050      29-104.6734      30-104.4904
      31-104.5348      32-104.6382      33-104.6382      34-104.4904      35-104.5348
      36-104.6734

 k-point     5 :      -0.3333    0.3333    0.0000
  band No.  band energies     occupation 
    166      -2.6540      2.00000
    167      -2.4029      2.00000
    168      -2.3611      2.00000
    169      -0.9017      0.00000
    170      -0.8823      0.00000
    171      -0.7161      0.00000

 k-point     2 :       0.3333    0.0000    0.0000
  band No.  band energies     occupation 
    166      -2.6288      2.00000
    167      -2.4130      2.00000
    168      -2.3991      2.00000
    169      -0.9424      0.00000
    170      -0.9144      0.00000
    171      -0.7650      0.00000
```

The potential at each atom's core, in eV, is compared with that at the same site of the crystal. The atoms marked as inner give the shift between the two zeros, and the others show how far the face's influence reaches.

| Atom | Height (Å) | In the slab | In the crystal | Shift | Inner |
| --- | --- | --- | --- | --- | --- |
| Cl 5 | −7.57 | −156.605 | −152.395 | −4.210 |  |
| S 1 | −6.20 | −149.444 | −145.118 | −4.326 |  |
| Cl 6 | −5.97 | −156.606 | −152.403 | −4.202 |  |
| Cl 7 | −5.09 | −154.558 | −150.567 | −3.991 |  |
| Cl 8 | −4.85 | −155.907 | −151.743 | −4.164 |  |
| Cl 9 | −4.52 | −155.747 | −151.609 | −4.137 |  |
| Pd 29 | −4.38 | −104.673 | −100.468 | −4.205 |  |
| Cl 10 | −3.86 | −155.628 | −151.480 | −4.147 |  |
| Pd 31 | −3.49 | −104.535 | −100.360 | −4.174 |  |
| Pd 30 | −3.47 | −104.490 | −100.323 | −4.167 |  |
| Cl 11 | −3.07 | −155.666 | −151.480 | −4.185 |  |
| Pd 32 | −2.60 | −104.638 | −100.468 | −4.170 | yes |
| Cl 12 | −2.46 | −155.762 | −151.609 | −4.153 | yes |
| Cl 13 | −2.10 | −155.934 | −151.743 | −4.191 | yes |
| Cl 14 | −1.98 | −154.733 | −150.567 | −4.166 | yes |
| S 2 | −0.70 | −149.295 | −145.118 | −4.177 | yes |
| Cl 15 | −0.69 | −156.579 | −152.403 | −4.176 | yes |
| Cl 16 | −0.53 | −156.571 | −152.395 | −4.177 | yes |
| Cl 17 | 0.53 | −156.571 | −152.395 | −4.176 | yes |
| Cl 18 | 0.69 | −156.579 | −152.403 | −4.176 | yes |
| S 3 | 0.70 | −149.295 | −145.118 | −4.177 | yes |
| Cl 19 | 1.98 | −154.733 | −150.567 | −4.166 | yes |
| Cl 20 | 2.10 | −155.934 | −151.743 | −4.191 | yes |
| Cl 21 | 2.46 | −155.762 | −151.609 | −4.153 | yes |
| Pd 33 | 2.60 | −104.638 | −100.468 | −4.170 | yes |
| Cl 22 | 3.07 | −155.666 | −151.480 | −4.185 |  |
| Pd 34 | 3.47 | −104.490 | −100.323 | −4.167 |  |
| Pd 35 | 3.49 | −104.535 | −100.360 | −4.174 |  |
| Cl 23 | 3.86 | −155.628 | −151.480 | −4.148 |  |
| Pd 36 | 4.38 | −104.673 | −100.468 | −4.205 |  |
| Cl 24 | 4.52 | −155.747 | −151.609 | −4.137 |  |
| Cl 25 | 4.85 | −155.908 | −151.743 | −4.164 |  |
| Cl 26 | 5.09 | −154.558 | −150.567 | −3.991 |  |
| Cl 27 | 5.97 | −156.606 | −152.403 | −4.202 |  |
| S 4 | 6.20 | −149.444 | −145.118 | −4.326 |  |
| Cl 28 | 7.57 | −156.605 | −152.395 | −4.210 |  |

The 14 inner atoms' mean shift is −4.173 eV, with a scatter of 0.011.

So the crystal's valence top lies at 1.853 + (−4.173) = −2.320 eV on the slab's zero. The ionisation energy is 3.758 − (−2.320) = 6.078 eV. The electron affinity is that less the gap, 6.078 − 1.340 = 4.738 eV.

At each point of the relaxation the driver returned the mean vacuum level and the held cores' mean potential, in eV.

| Point | Vacuum | Cores | Difference |
| --- | --- | --- | --- |
| 1 | 3.754 | −147.639 | 151.393 |
| 2 | 3.758 | −147.645 | 151.403 |

For both energies the error in eV is 0.011 for the inner cores' scatter, 0.010 for the last step of the relaxation and 0.000 for the mesh, which combine as √(0.011² + 0.010² + 0.000²) = 0.015, with the mesh's taken from (001). The slab's highest filled level lies 0.04 eV below the crystal's valence top. Within the atoms' spheres it is 71% Pd d, 24% Cl p and 2% Pd s, with 10% on the 22% of the atoms that lie within 2.5 Å of the outermost. The slab's lowest empty level lies 0.04 eV above the crystal's conduction bottom. Within the atoms' spheres it is 67% Pd d, 28% Cl p and 3% Cl s, with 2% on the 22% of the atoms that lie within 2.5 Å of the outermost.

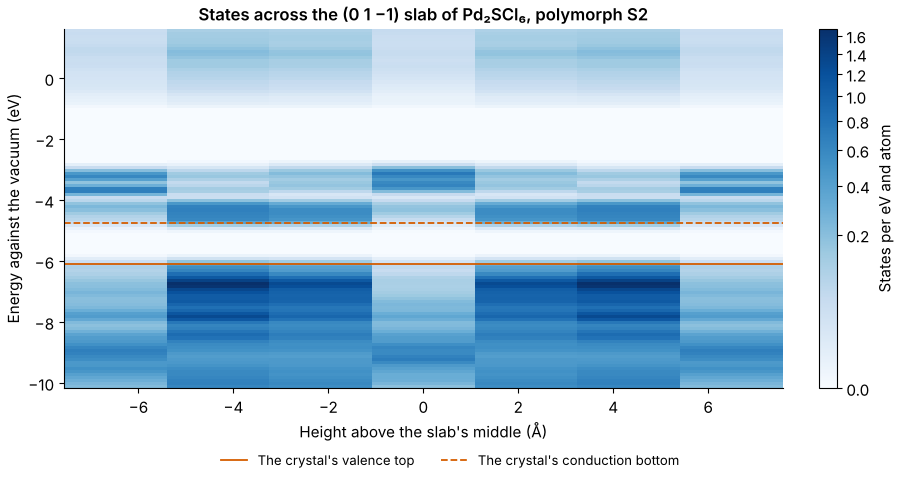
The density of states in slices across the (0 1 −1) slab in r²SCAN+rVV10, counting only what lies within the atoms' spheres, with each atom shared between its two nearest slices. It comes from a 3×3×1 mesh with each level broadened by a Gaussian of 0.1 eV, so edges are blurred and a wide band can show false dips. The colour scale is stretched at its low end, so that faint states show.

These are the states per eV and atom near the edges, by slices of height in Å, for the upper half of the slab. Energies are in eV from the crystal's valence top.

| Energy | −1.1 to 1.1 | 1.1 to 3.2 | 3.2 to 5.4 | 5.4 to 7.6 |
| --- | --- | --- | --- | --- |
| −2.44 | 0.423 | 0.665 | 0.805 | 0.428 |
| −2.24 | 0.299 | 0.636 | 0.772 | 0.282 |
| −2.04 | 0.223 | 0.561 | 0.627 | 0.193 |
| −1.84 | 0.292 | 0.797 | 1.100 | 0.337 |
| −1.64 | 0.299 | 0.862 | 1.137 | 0.403 |
| −1.44 | 0.232 | 0.756 | 0.830 | 0.234 |
| −1.24 | 0.221 | 0.961 | 1.083 | 0.201 |
| −1.04 | 0.145 | 0.964 | 1.057 | 0.223 |
| −0.84 | 0.115 | 1.035 | 1.337 | 0.218 |
| −0.64 | 0.111 | 1.289 | 1.682 | 0.191 |
| −0.44 | 0.100 | 0.828 | 1.096 | 0.131 |
| −0.24 | 0.049 | 0.428 | 0.630 | 0.089 |
| −0.04 | 0.059 | 0.332 | 0.436 | 0.092 |
| 0.16 | 0.004 | 0.023 | 0.030 | 0.006 |
| 0.36 | 0.000 | 0.000 | 0.000 | 0.000 |
| 0.56 | 0.000 | 0.000 | 0.000 | 0.000 |
| 0.76 | 0.000 | 0.000 | 0.000 | 0.000 |
| 0.96 | 0.000 | 0.000 | 0.000 | 0.000 |
| 1.16 | 0.001 | 0.013 | 0.016 | 0.002 |
| 1.36 | 0.027 | 0.318 | 0.397 | 0.050 |
| 1.56 | 0.085 | 0.533 | 0.629 | 0.094 |
| 1.76 | 0.182 | 0.566 | 0.672 | 0.196 |
| 1.96 | 0.118 | 0.315 | 0.469 | 0.179 |
| 2.16 | 0.016 | 0.028 | 0.041 | 0.051 |
| 2.36 | 0.214 | 0.064 | 0.118 | 0.682 |
| 2.56 | 0.638 | 0.170 | 0.075 | 0.289 |
| 2.76 | 0.484 | 0.132 | 0.107 | 0.403 |
| 2.96 | 0.743 | 0.215 | 0.137 | 0.466 |
| 3.16 | 0.203 | 0.062 | 0.019 | 0.047 |
| 3.36 | 0.004 | 0.001 | 0.000 | 0.000 |
| 3.56 | 0.000 | 0.000 | 0.000 | 0.000 |
| 3.76 | 0.000 | 0.000 | 0.000 | 0.000 |

### The (100) face

The slab has 36 atoms in 2 repeats of the crystal, and as cut is 17.0 Å thick. No thicker one was run in DFT.

This is VASP's electrostatic energy of an electron, averaged over planes, on the slab's own zero. Each pair is a height above the slab's middle in Å and the energy in eV.

```
−15.12 4.103; −14.62 4.103; −14.12 4.103; −13.62 4.103; −13.12 4.102; −12.62 4.102; −12.12 4.101; −11.62 4.100; −11.12 4.099; −10.62 4.098; −10.12 4.097; −9.62 4.092; −9.12 4.075; −8.62 3.982; −8.12 3.489; −7.62 1.300; −7.12 0.714; −6.62 0.528; −6.12 −2.877; −5.62 −5.859; −5.12 −6.652; −4.62 −1.627; −4.12 −2.294; −3.62 −3.104; −3.12 −4.235; −2.62 −1.332; −2.12 −2.023; −1.62 −7.603; −1.12 −8.169; −0.62 −5.470; −0.12 −4.707; 0.38 −5.108; 0.88 −6.642; 1.38 −8.927; 1.88 −4.644; 2.38 −0.586; 2.88 −3.171; 3.38 −3.846; 3.88 −3.271; 4.38 −3.064; 4.88 −0.439; 5.38 −1.365; 5.88 −5.288; 6.38 −12.412; 6.88 −9.270; 7.38 0.052; 7.88 2.588; 8.38 1.290; 8.88 1.601; 9.38 3.624; 9.88 4.048; 10.38 4.121; 10.88 4.133; 11.38 4.135; 11.88 4.136; 12.38 4.136; 12.88 4.136; 13.38 4.136; 13.88 4.137; 14.38 4.137; 14.88 4.137
```

The vacuum level, read 1.5 Å from the cell's edge, is 4.103 eV below the slab and 4.137 above it. It changes by 0.001 eV over the next 0.7 Å inward.

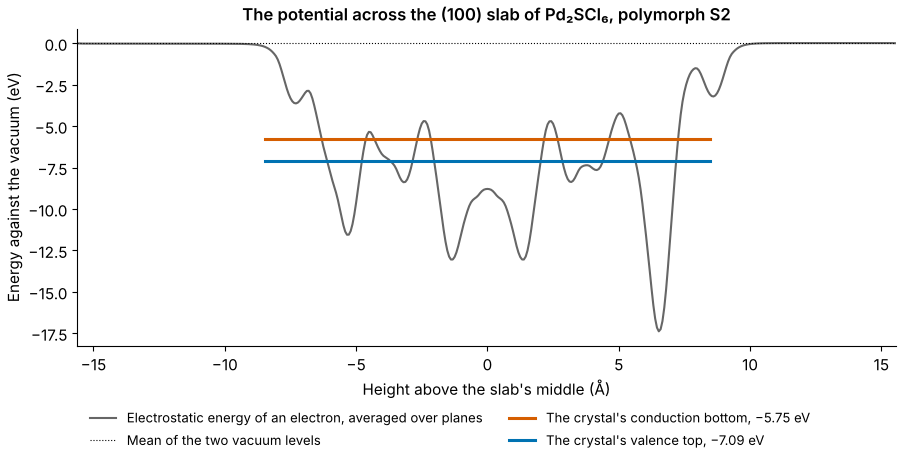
The potential across the (100) slab in r²SCAN+rVV10, with the crystal's band edges placed on it.

VASP printed the potential at each atom's core, and the levels at the k-points of the slab's highest filled one and its lowest empty one:

```
 average (electrostatic) potential at core
       1-149.6026       2-149.9707       3-149.9314       4-150.1201       5-154.8822
       6-156.8048       7-156.2273       8-156.9670       9-156.2887      10-156.4058
      11-157.2122      12-156.5890      13-157.2341      14-155.3262      15-156.4415
      16-156.4134      17-155.4000      18-157.2135      19-156.5818      20-157.1861
      21-156.3031      22-156.3468      23-157.2898      24-156.5776      25-157.9087
      26-156.1913      27-155.1177      28-155.2560      29-105.1172      30-105.3520
      31-105.3233      32-105.1786      33-105.2647      34-105.1768      35-105.5002
      36-105.1262

 k-point     3 :       0.5000    0.0000    0.0000
  band No.  band energies     occupation 
    166      -3.1641      2.00000
    167      -3.0716      2.00000
    168      -2.9803      2.00000
    169      -1.6511      0.00000
    170      -1.5300      0.00000
    171      -1.4013      0.00000

 k-point     1 :       0.0000    0.0000    0.0000
  band No.  band energies     occupation 
    166      -3.1703      2.00000
    167      -3.0811      2.00000
    168      -3.0190      2.00000
    169      -1.9449      0.00000
    170      -1.5608      0.00000
    171      -1.4697      0.00000
```

The potential at each atom's core, in eV, is compared with that at the same site of the crystal. The atoms marked as inner give the shift between the two zeros, and the others show how far the face's influence reaches.

| Atom | Height (Å) | In the slab | In the crystal | Shift | Inner |
| --- | --- | --- | --- | --- | --- |
| Cl 5 | −7.37 | −154.882 | −150.567 | −4.315 |  |
| S 1 | −6.19 | −149.603 | −145.118 | −4.485 |  |
| Pd 29 | −5.75 | −105.117 | −100.468 | −4.649 |  |
| Cl 7 | −5.47 | −156.227 | −151.743 | −4.484 |  |
| Cl 6 | −5.13 | −156.805 | −152.395 | −4.410 |  |
| Cl 8 | −5.11 | −156.967 | −152.403 | −4.564 |  |
| Cl 9 | −4.10 | −156.289 | −151.480 | −4.808 |  |
| Pd 30 | −3.61 | −105.352 | −100.323 | −5.029 |  |
| Cl 10 | −3.22 | −156.406 | −151.480 | −4.925 | yes |
| Cl 11 | −2.88 | −157.212 | −152.403 | −4.809 | yes |
| Cl 12 | −1.85 | −156.589 | −151.743 | −4.846 | yes |
| Cl 13 | −1.58 | −157.234 | −152.395 | −4.840 | yes |
| Cl 14 | −1.28 | −155.326 | −150.567 | −4.759 | yes |
| S 2 | −1.16 | −149.971 | −145.118 | −4.853 | yes |
| Pd 31 | −0.94 | −105.323 | −100.468 | −4.855 | yes |
| Cl 15 | −0.41 | −156.441 | −151.609 | −4.832 | yes |
| Pd 32 | 0.00 | −105.179 | −100.360 | −4.818 | yes |
| Cl 16 | 0.41 | −156.413 | −151.609 | −4.804 | yes |
| Pd 33 | 0.94 | −105.265 | −100.468 | −4.797 | yes |
| S 3 | 1.16 | −149.931 | −145.118 | −4.814 | yes |
| Cl 17 | 1.28 | −155.400 | −150.567 | −4.833 | yes |
| Cl 18 | 1.58 | −157.214 | −152.395 | −4.819 | yes |
| Cl 19 | 1.85 | −156.582 | −151.743 | −4.838 | yes |
| Cl 20 | 2.88 | −157.186 | −152.403 | −4.783 | yes |
| Cl 21 | 3.22 | −156.303 | −151.480 | −4.823 | yes |
| Pd 34 | 3.64 | −105.177 | −100.323 | −4.854 |  |
| Cl 22 | 4.10 | −156.347 | −151.480 | −4.867 |  |
| Cl 23 | 4.55 | −157.290 | −152.403 | −4.887 |  |
| Cl 24 | 5.55 | −156.578 | −151.743 | −4.834 |  |
| Cl 27 | 6.38 | −155.118 | −151.609 | −3.508 |  |
| Pd 35 | 6.40 | −105.500 | −100.468 | −5.032 |  |
| Pd 36 | 6.40 | −105.126 | −100.360 | −4.766 |  |
| S 4 | 6.43 | −150.120 | −145.118 | −5.002 |  |
| Cl 25 | 6.74 | −157.909 | −152.395 | −5.514 |  |
| Cl 26 | 6.83 | −156.191 | −151.609 | −4.582 |  |
| Cl 28 | 8.62 | −155.256 | −150.567 | −4.689 |  |

The 17 inner atoms' mean shift is −4.826 eV, with a scatter of 0.031 about a slope that, if it went on, would drop 0.07 eV from the middle to a side.

So the crystal's valence top lies at 1.853 + (−4.826) = −2.973 eV on the slab's zero. The ionisation energy is 4.120 − (−2.973) = 7.093 eV, as the mean of 7.08 below and 7.11 above. The electron affinity is that less the gap, 7.093 − 1.340 = 5.753 eV.

At each point of the relaxation the driver returned the mean vacuum level and the held cores' mean potential, in eV.

| Point | Vacuum | Cores | Difference |
| --- | --- | --- | --- |
| 1 | 4.156 | −146.746 | 150.902 |
| 2 | 4.120 | −146.704 | 150.824 |

For both energies the error in eV is 0.031 for the inner cores' scatter, 0.069 for the field inside, 0.078 for the last step of the relaxation and 0.000 for the mesh, which combine as √(0.031² + 0.069² + 0.078² + 0.000²) = 0.109, with the mesh's taken from (001). The slab's highest filled level lies 0.01 eV below the crystal's valence top. Within the atoms' spheres it is 71% Pd d, 24% Cl p and 2% Pd s, with 3% on the 36% of the atoms that lie within 2.5 Å of the outermost. The slab's lowest empty level lies 0.31 eV below the crystal's conduction bottom. Within the atoms' spheres it is 56% Pd d, 29% Cl p and 9% S p, with 89% on the 36% of the atoms that lie within 2.5 Å of the outermost.

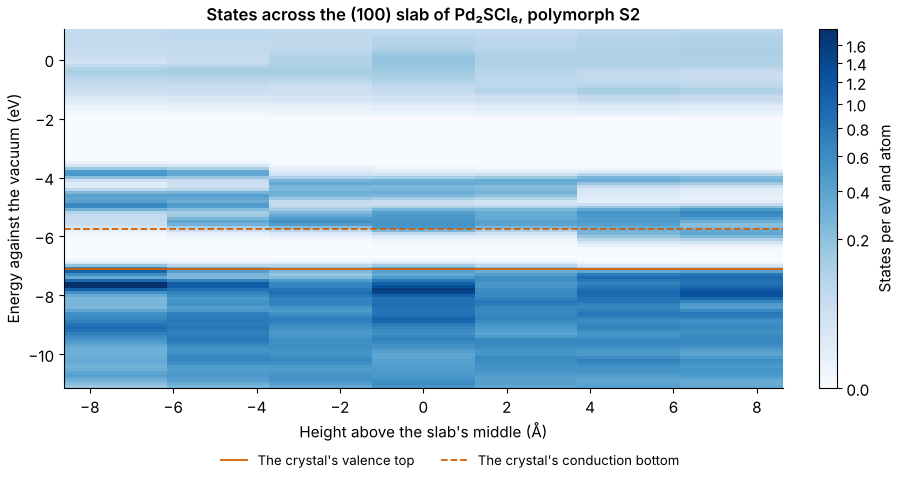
The density of states in slices across the (100) slab in r²SCAN+rVV10, counting only what lies within the atoms' spheres, with each atom shared between its two nearest slices. It comes from a 4×3×1 mesh with each level broadened by a Gaussian of 0.1 eV, so edges are blurred and a wide band can show false dips. The colour scale is stretched at its low end, so that faint states show.

These are the states per eV and atom near the edges, by slices of height in Å. Energies are in eV from the crystal's valence top.

| Energy | −8.6 to −6.2 | −6.2 to −3.7 | −3.7 to −1.2 | −1.2 to 1.2 | 1.2 to 3.7 | 3.7 to 6.2 | 6.2 to 8.6 |
| --- | --- | --- | --- | --- | --- | --- | --- |
| −2.41 | 0.524 | 0.781 | 0.567 | 0.724 | 0.628 | 0.609 | 0.647 |
| −2.21 | 0.727 | 0.730 | 0.490 | 0.573 | 0.403 | 0.522 | 0.566 |
| −2.01 | 0.922 | 0.803 | 0.566 | 0.684 | 0.499 | 0.689 | 0.645 |
| −1.81 | 0.725 | 0.779 | 0.728 | 0.992 | 0.618 | 0.601 | 0.557 |
| −1.61 | 0.612 | 0.776 | 0.655 | 0.922 | 0.669 | 0.739 | 0.763 |
| −1.41 | 0.369 | 0.512 | 0.473 | 0.836 | 0.638 | 0.733 | 0.625 |
| −1.21 | 0.269 | 0.550 | 0.683 | 0.897 | 0.768 | 0.701 | 0.458 |
| −1.01 | 0.251 | 0.502 | 0.690 | 0.874 | 0.706 | 0.865 | 0.984 |
| −0.81 | 0.568 | 0.723 | 0.904 | 1.446 | 0.635 | 0.974 | 1.278 |
| −0.61 | 1.756 | 1.114 | 0.695 | 1.315 | 0.513 | 0.794 | 0.984 |
| −0.41 | 0.951 | 0.694 | 0.477 | 0.793 | 0.580 | 0.793 | 0.883 |
| −0.21 | 0.600 | 0.270 | 0.180 | 0.353 | 0.444 | 0.762 | 0.803 |
| −0.01 | 0.708 | 0.305 | 0.219 | 0.388 | 0.223 | 0.104 | 0.112 |
| 0.19 | 0.020 | 0.009 | 0.012 | 0.024 | 0.012 | 0.001 | 0.001 |
| 0.39 | 0.000 | 0.000 | 0.000 | 0.000 | 0.000 | 0.000 | 0.000 |
| 0.59 | 0.000 | 0.000 | 0.000 | 0.000 | 0.000 | 0.000 | 0.000 |
| 0.79 | 0.000 | 0.000 | 0.000 | 0.000 | 0.000 | 0.002 | 0.003 |
| 0.99 | 0.000 | 0.000 | 0.000 | 0.002 | 0.002 | 0.070 | 0.106 |
| 1.19 | 0.001 | 0.006 | 0.016 | 0.067 | 0.031 | 0.263 | 0.382 |
| 1.39 | 0.019 | 0.129 | 0.223 | 0.496 | 0.264 | 0.337 | 0.243 |
| 1.59 | 0.059 | 0.373 | 0.570 | 0.513 | 0.433 | 0.477 | 0.310 |
| 1.79 | 0.059 | 0.157 | 0.352 | 0.485 | 0.334 | 0.489 | 0.591 |
| 1.99 | 0.293 | 0.235 | 0.140 | 0.275 | 0.245 | 0.373 | 0.486 |
| 2.19 | 0.665 | 0.463 | 0.053 | 0.046 | 0.032 | 0.040 | 0.052 |
| 2.39 | 0.377 | 0.364 | 0.162 | 0.133 | 0.098 | 0.007 | 0.003 |
| 2.59 | 0.249 | 0.268 | 0.303 | 0.321 | 0.277 | 0.018 | 0.006 |
| 2.79 | 0.013 | 0.033 | 0.257 | 0.246 | 0.223 | 0.058 | 0.042 |
| 2.99 | 0.040 | 0.052 | 0.281 | 0.305 | 0.342 | 0.326 | 0.281 |
| 3.19 | 0.510 | 0.376 | 0.031 | 0.029 | 0.038 | 0.087 | 0.079 |
| 3.39 | 0.171 | 0.125 | 0.004 | 0.002 | 0.000 | 0.001 | 0.001 |
| 3.59 | 0.001 | 0.001 | 0.000 | 0.000 | 0.000 | 0.000 | 0.000 |
| 3.79 | 0.000 | 0.000 | 0.000 | 0.000 | 0.000 | 0.000 | 0.000 |

### The hybrid's correction

A semilocal functional usually puts a crystal's filled levels too high and its gap too narrow. The effect of the hybrid HSE06 is found on a thin slab of 18 atoms cut on (001) and relaxed in PET-MAD, and on the crystal. Each is run in both functionals at one geometry, cutoff (500 eV) and mesh, so that those errors cancel. The slab gives the move of the valence top against the vacuum, and the crystal the change of the gap.

The thin slab in r²SCAN+rVV10, with its cycles, its levels at the two edges and its planar average:

```
       N       E                     dE             d eps       ncg     rms          rms(c)
DAV:   1    -0.177905820018E+03   -0.17791E+03   -0.34968E+00   975   0.938E+00    0.288E+00
DAV:   2    -0.177903569467E+03    0.22506E-02   -0.20374E-01  1350   0.266E+00    0.259E+00
DAV:   3    -0.177899053377E+03    0.45161E-02   -0.21959E-02  1335   0.770E-01    0.183E+00
DAV:   4    -0.177902983544E+03   -0.39302E-02   -0.30202E-02  1185   0.819E-01    0.412E-01
DAV:   5    -0.177902640304E+03    0.34324E-03   -0.55940E-03  1260   0.502E-01    0.207E-01
DAV:   6    -0.177902499264E+03    0.14104E-03   -0.97417E-04  1215   0.158E-01    0.136E-01
DAV:   7    -0.177902488654E+03    0.10611E-04   -0.40866E-04  1455   0.177E-01    0.660E-02
DAV:   8    -0.177902514304E+03   -0.25650E-04   -0.12694E-04  1260   0.624E-02    0.333E-02
DAV:   9    -0.177902552658E+03   -0.38355E-04   -0.37202E-05   960   0.278E-02    0.200E-02
DAV:  10    -0.177902611942E+03   -0.59284E-04   -0.18233E-05   885   0.195E-02    0.880E-03
DAV:  11    -0.177902656940E+03   -0.44998E-04   -0.69356E-06   705   0.168E-02    0.571E-03
DAV:  12    -0.177902719313E+03   -0.62374E-04   -0.14561E-05   870   0.194E-02    0.426E-03
DAV:  13    -0.177902791247E+03   -0.71933E-04   -0.28017E-05   915   0.241E-02    0.426E-03
DAV:  14    -0.177902809149E+03   -0.17902E-04   -0.52139E-06   780   0.141E-02    0.337E-03
DAV:  15    -0.177902815295E+03   -0.61458E-05   -0.24499E-06   660   0.128E-02    0.254E-03
DAV:  16    -0.177902834497E+03   -0.19203E-04   -0.93303E-06   765   0.155E-02    0.211E-03
DAV:  17    -0.177902837386E+03   -0.28889E-05   -0.21348E-06   765   0.110E-02
   1 F= -.17790284E+03 E0= -.17790284E+03  d E =-.337320E-23

 k-point     1 :       0.0000    0.0000    0.0000
  band No.  band energies     occupation 
     82      -3.7762      2.00000
     83      -3.7114      2.00000
     84      -3.6164      2.00000
     85      -1.8344      0.00000
     86      -1.6750      0.00000
     87      -1.6729      0.00000

 k-point     2 :       0.3333    0.0000    0.0000
  band No.  band energies     occupation 
     82      -3.8498      2.00000
     83      -3.6899      2.00000
     84      -3.6531      2.00000
     85      -1.8845      0.00000
     86      -1.7212      0.00000
     87      -1.5874      0.00000

−9.58 3.206; −9.08 3.206; −8.58 3.205; −8.08 3.205; −7.58 3.204; −7.08 3.204; −6.58 3.203; −6.08 3.202; −5.58 3.201; −5.08 3.195; −4.58 3.165; −4.08 3.008; −3.58 2.152; −3.08 −2.410; −2.58 −10.618; −2.08 −11.189; −1.58 −3.806; −1.08 −2.147; −0.58 −5.921; −0.08 −9.235; 0.42 −7.228; 0.92 −3.067; 1.42 −2.090; 1.92 −9.274; 2.42 −12.130; 2.92 −5.188; 3.42 1.418; 3.92 2.867; 4.42 3.139; 4.92 3.190; 5.42 3.199; 5.92 3.202; 6.42 3.203; 6.92 3.203; 7.42 3.204; 7.92 3.205; 8.42 3.205; 8.92 3.206; 9.42 3.206
```

The crystal in r²SCAN+rVV10:

```
       N       E                     dE             d eps       ncg     rms          rms(c)
DAV:   1    -0.178852214330E+03   -0.17885E+03   -0.35096E+00  2175   0.959E+00    0.283E+00
DAV:   2    -0.178851163830E+03    0.10505E-02   -0.21485E-01  3660   0.291E+00    0.211E+00
DAV:   3    -0.178850443812E+03    0.72002E-03   -0.34014E-02  3240   0.154E+00    0.864E-01
DAV:   4    -0.178850923530E+03   -0.47972E-03   -0.80602E-03  3360   0.908E-01    0.204E-01
DAV:   5    -0.178850872451E+03    0.51080E-04   -0.10646E-03  3180   0.297E-01    0.105E-01
DAV:   6    -0.178850896473E+03   -0.24022E-04   -0.24057E-04  3345   0.122E-01    0.415E-02
DAV:   7    -0.178850903246E+03   -0.67724E-05   -0.21858E-05  2490   0.499E-02    0.161E-02
DAV:   8    -0.178850905593E+03   -0.23470E-05   -0.66846E-06  1590   0.224E-02
   1 F= -.17885091E+03 E0= -.17885091E+03  d E =-.117514E-10

 k-point     4 :       0.3333    0.3333    0.0000
  band No.  band energies     occupation 
     82       1.4022      2.00000
     83       1.5137      2.00000
     84       1.8531      2.00000
     85       3.2765      0.00000
     86       3.4597      0.00000
     87       3.6912      0.00000

 k-point    10 :      -0.3333    0.3333    0.5000
  band No.  band energies     occupation 
     82       1.3040      2.00000
     83       1.4788      2.00000
     84       1.7823      2.00000
     85       3.2160      0.00000
     86       3.4467      0.00000
     87       3.6883      0.00000
```

The thin slab in HSE06, with its cycles, its levels at the two edges and its planar average:

```
       N       E                     dE             d eps       ncg     rms          rms(c)
DAV:   1    -0.628343147362E+02   -0.62834E+02   -0.28535E+00  1440   0.114E+01    0.530E+00
DAV:   2    -0.629588915948E+02   -0.12458E+00   -0.46448E-01  1380   0.326E+00    0.385E+00
DAV:   3    -0.629373025300E+02    0.21589E-01   -0.46025E-02  1356   0.132E+00    0.244E+00
DAV:   4    -0.629313522079E+02    0.59503E-02   -0.40378E-02  1260   0.131E+00    0.486E-01
DAV:   5    -0.629283060665E+02    0.30461E-02   -0.86666E-03  1344   0.797E-01    0.326E-01
DAV:   6    -0.629279785543E+02    0.32751E-03   -0.49723E-03  1272   0.344E-01    0.154E-01
DAV:   7    -0.629281566015E+02   -0.17805E-03   -0.84765E-04  1212   0.336E-01    0.128E-01
DAV:   8    -0.629281751857E+02   -0.18584E-04   -0.45170E-04  1296   0.140E-01    0.101E-01
DAV:   9    -0.629281044558E+02    0.70730E-04   -0.16272E-04  1368   0.133E-01    0.458E-02
DAV:  10    -0.629281697451E+02   -0.65289E-04   -0.14586E-04  1296   0.882E-02    0.239E-02
DAV:  11    -0.629281994062E+02   -0.29661E-04   -0.10183E-05   936   0.262E-02    0.193E-02
DAV:  12    -0.629282445151E+02   -0.45109E-04   -0.34166E-05  1332   0.632E-02    0.910E-03
DAV:  13    -0.629282697495E+02   -0.25234E-04   -0.53555E-06   852   0.228E-02    0.792E-03
DAV:  14    -0.629282917317E+02   -0.21982E-04   -0.16870E-06   624   0.137E-02    0.484E-03
DAV:  15    -0.629283513901E+02   -0.59658E-04   -0.99765E-06   912   0.153E-02    0.735E-03
DAV:  16    -0.629283666455E+02   -0.15255E-04   -0.20061E-06   732   0.946E-03    0.860E-03
DAV:  17    -0.629283835182E+02   -0.16873E-04   -0.12950E-06   624   0.242E-02    0.427E-03
DAV:  18    -0.629283995772E+02   -0.16059E-04   -0.53265E-06   912   0.114E-02    0.575E-03
DAV:  19    -0.629284064043E+02   -0.68271E-05   -0.85343E-07   636   0.988E-03    0.433E-03
DAV:  20    -0.629284078386E+02   -0.14343E-05   -0.77644E-07   720   0.519E-03
   1 F= -.62928408E+02 E0= -.62928408E+02  d E =-.526757E-27

 k-point     1 :       0.0000    0.0000    0.0000
  band No.  band energies     occupation 
     82      -4.6214      2.00000
     83      -4.5562      2.00000
     84      -4.3887      2.00000
     85      -1.3608      0.00000
     86      -1.2295      0.00000
     87      -1.2179      0.00000

 k-point     3 :       0.0000    0.5000    0.0000
  band No.  band energies     occupation 
     82      -4.5452      2.00000
     83      -4.5443      2.00000
     84      -4.4454      2.00000
     85      -1.4047      0.00000
     86      -1.0383      0.00000
     87      -0.9675      0.00000

−9.58 3.199; −9.08 3.199; −8.58 3.199; −8.08 3.199; −7.58 3.198; −7.08 3.198; −6.58 3.198; −6.08 3.197; −5.58 3.196; −5.08 3.190; −4.58 3.161; −4.08 3.004; −3.58 2.156; −3.08 −2.387; −2.58 −10.580; −2.08 −11.159; −1.58 −3.790; −1.08 −2.152; −0.58 −5.945; −0.08 −9.252; 0.42 −7.252; 0.92 −3.080; 1.42 −2.080; 1.92 −9.247; 2.42 −12.094; 2.92 −5.159; 3.42 1.426; 3.92 2.864; 4.42 3.135; 4.92 3.185; 5.42 3.195; 5.92 3.197; 6.42 3.197; 6.92 3.198; 7.42 3.198; 7.92 3.199; 8.42 3.199; 8.92 3.199; 9.42 3.199
```

The crystal in HSE06:

```
       N       E                     dE             d eps       ncg     rms          rms(c)
DAV:   1    -0.628299946030E+02   -0.62830E+02   -0.28883E+00  3400   0.119E+01    0.515E+00
DAV:   2    -0.629586553209E+02   -0.12866E+00   -0.49116E-01  3408   0.358E+00    0.383E+00
DAV:   3    -0.629369245208E+02    0.21731E-01   -0.50026E-02  3296   0.124E+00    0.243E+00
DAV:   4    -0.629308307954E+02    0.60937E-02   -0.43047E-02  3176   0.133E+00    0.516E-01
DAV:   5    -0.629282800753E+02    0.25507E-02   -0.85449E-03  3240   0.774E-01    0.348E-01
DAV:   6    -0.629278885589E+02    0.39152E-03   -0.58225E-03  2936   0.378E-01    0.140E-01
DAV:   7    -0.629280199369E+02   -0.13138E-03   -0.11036E-03  2840   0.394E-01    0.117E-01
DAV:   8    -0.629280397967E+02   -0.19860E-04   -0.49730E-04  3328   0.143E-01    0.102E-01
DAV:   9    -0.629279468652E+02    0.92932E-04   -0.19274E-04  3128   0.153E-01    0.473E-02
DAV:  10    -0.629279734157E+02   -0.26551E-04   -0.14634E-04  3208   0.798E-02    0.238E-02
DAV:  11    -0.629279750356E+02   -0.16199E-05   -0.93303E-06  2264   0.298E-02
   1 F= -.62927975E+02 E0= -.62927975E+02  d E =-.306591E-70

 k-point     4 :       0.3333    0.3333    0.0000
  band No.  band energies     occupation 
     82       0.5900      2.00000
     83       0.7586      2.00000
     84       1.1213      2.00000
     85       3.7903      0.00000
     86       3.9730      0.00000
     87       4.1779      0.00000

 k-point     8 :       0.0000    0.3333    0.5000
  band No.  band energies     occupation 
     82       0.5781      2.00000
     83       0.7987      2.00000
     84       0.9936      2.00000
     85       3.7128      0.00000
     86       3.9779      0.00000
     87       4.1485      0.00000
```

| eV | r²SCAN+rVV10 | HSE06 |
| --- | --- | --- |
| Slab (3×2×1): vacuum level | 3.205 | 3.199 |
| Slab: highest filled level | −3.616 | −4.389 |
| Slab: their difference | 6.821 | 7.588 |
| Crystal (3×3×2): highest filled level | 1.853 | 1.121 |
| Crystal: lowest empty level | 3.216 | 3.713 |
| Crystal: gap on that mesh | 1.363 | 2.592 |

HSE06 changes the ionisation energy by 7.588 − 6.821 = +0.767 eV, and the gap by +1.229 eV, to 2.57. The electron affinity therefore changes by −0.462 eV. These changes are applied to every face, which assumes that the thin slab's levels respond as the crystal's do. As a test, the thin slab's own gap goes from 1.731 to 2.984 eV, a change that differs from the crystal's by 0.024 eV. That is taken as the error of the shift, though it tests the gap and not the valence top alone.

### The alignment

| Face | Ionisation energy, r²SCAN+rVV10 (eV) | Electron affinity (eV) | Ionisation energy, shifted by HSE06 (eV) | Electron affinity (eV) |
| --- | --- | --- | --- | --- |
| (001) | 6.59 | 5.25 | 7.36 | 4.79 |
| (0 1 −1) | 6.08 | 4.74 | 6.85 | 4.28 |
| (100) | 7.09 | 5.75 | 7.86 | 5.29 |

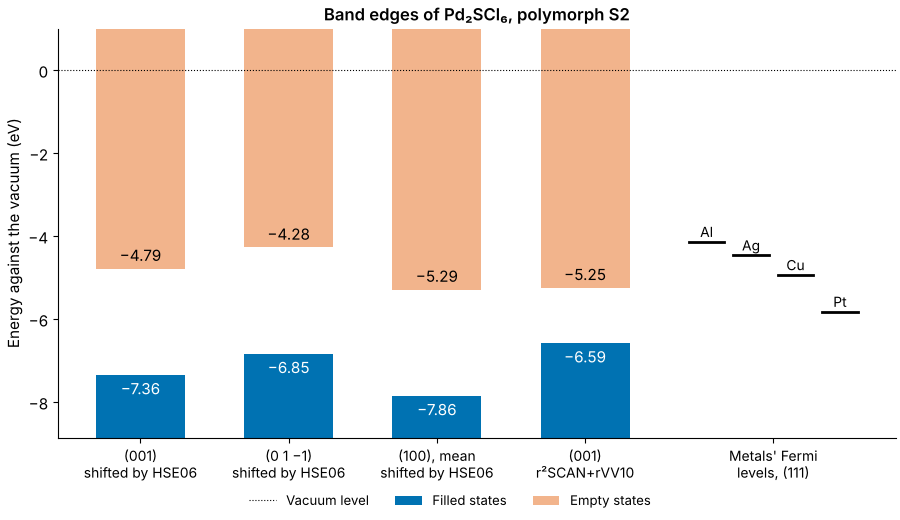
The band edges against the vacuum, face by face, beside the Fermi levels of metals as calculated in r²SCAN+rVV10. A mean is that of a slab's two unlike sides.

In r²SCAN+rVV10 the (001) slab has no state as much as 0.15 eV inside the crystal's gap, on its k-mesh.

By the Schottky–Mott rule a metal of work function Φ has a barrier of Φ less the affinity for electrons, and of the ionisation energy less Φ for holes. A negative barrier means that carriers spill in. Real interfaces have states of their own, which draw the barriers toward a common value. The metals' work functions come from (111) slabs, calculated in r²SCAN+rVV10 by the same method. For each, the Fermi level and the planar average were:

```
Al, 9 layers, 20×20×1 mesh

 E-fermi :   4.0038     XC(G=0):  -7.6679     alpha+bet : -9.9940

−14.64 8.146; −13.14 8.146; −11.64 8.032; −10.14 3.371; −8.64 −3.695; −7.14 −11.490; −5.64 3.044; −4.14 −6.661; −2.64 −9.401; −1.14 3.188; 0.36 −9.142; 1.86 −6.858; 3.36 3.047; 4.86 −11.383; 6.36 −4.547; 7.86 2.814; 9.36 −13.411; 10.86 7.278; 12.36 8.130; 13.86 8.147; 15.36 8.145
```

So Al has 8.146 − (4.004) = 4.14 eV.

```
Ag, 9 layers, 20×20×1 mesh

 E-fermi :   3.0705     XC(G=0):  -8.9833     alpha+bet : -6.3007

−15.12 7.538; −13.62 7.537; −12.12 7.489; −10.62 5.384; −9.12 −10.134; −7.62 −4.396; −6.12 2.654; −4.62 −13.264; −3.12 0.235; −1.62 −0.237; −0.12 −13.071; 1.38 2.918; 2.88 −5.026; 4.38 −9.917; 5.88 3.656; 7.38 −9.875; 8.88 −4.741; 10.38 3.585; 11.88 7.450; 13.38 7.536; 14.88 7.538
```

So Ag has 7.538 − (3.070) = 4.47 eV.

```
Cu, 10 layers, 22×22×1 mesh

 E-fermi :   1.7365     XC(G=0):  -9.4817     alpha+bet : -7.3724

−14.81 6.679; −13.31 6.674; −11.81 6.627; −10.31 4.255; −8.81 −5.879; −7.31 −8.695; −5.81 −1.137; −4.31 0.255; −2.81 −7.567; −1.31 −7.301; 0.19 0.661; 1.69 −1.623; 3.19 −9.003; 4.69 −5.147; 6.19 1.355; 7.69 −3.765; 9.19 −9.046; 10.69 5.743; 12.19 6.656; 13.69 6.675; 15.19 6.680
```

So Cu has 6.679 − (1.736) = 4.94 eV.

```
Pt, 9 layers, 20×20×1 mesh

 E-fermi :   4.3449     XC(G=0): -10.1580     alpha+bet : -9.2344

−14.69 10.172; −13.19 10.170; −11.69 10.127; −10.19 6.765; −8.69 −10.223; −7.19 −10.721; −5.69 3.965; −4.19 −12.144; −2.69 −10.215; −1.19 3.995; 0.31 −12.902; 1.81 −9.117; 3.31 3.831; 4.81 −13.684; 6.31 −8.427; 7.81 4.113; 9.31 −14.334; 10.81 9.616; 12.31 10.164; 13.81 10.171; 15.31 10.172
```

So Pt has 10.172 − (4.345) = 5.83 eV.

The barriers are those on (001) in the HSE06-shifted levels, whose ionisation energy is 7.36 eV and affinity 4.79 eV. Another face's differ as its edges do.

| Metal | Φ on (111) (eV) | Barrier for electrons (eV) | Barrier for holes (eV) |
| --- | --- | --- | --- |
| Al | 4.14 | −0.64 | 3.21 |
| Ag | 4.47 | −0.32 | 2.89 |
| Cu | 4.94 | 0.16 | 2.41 |
| Pt | 5.83 | 1.04 | 1.53 |



### Result

On (001), the lowest of the faces that give band edges in DFT, the ionisation energy is 7.36 ± 0.04 eV and the electron affinity 4.79 ± 0.04 eV in the HSE06-shifted levels, with a gap of 2.57 eV. The error in eV is 0.031 for the inner cores' scatter, 0.007 for the last step of the relaxation, 0.000 for the mesh and 0.024 for the hybrid's shift, which combine as √(0.031² + 0.007² + 0.000² + 0.024²) = 0.040, and leaves out the functional's own. In r²SCAN+rVV10 they are 6.59 and 5.25 eV, which shows how much the functional matters. In the HSE06-shifted levels they are 6.85 and 4.28 eV on (0 1 −1) and 7.86 and 5.29 eV on (100).

By the Schottky–Mott rule, which ignores the interface's own states, the barrier for electrons from Al is none, and that for holes from Pt is 1.53 eV. Water's redox levels weren't simulated, so nothing is claimed about splitting it.

### Limits

The faces are clean and in vacuum. Water, adsorbates or another termination add dipoles, which would move these levels. Spin–orbit coupling is left out, and would move an edge that lies on a heavy element.

## Native point defects in polymorph S2 of Pd₂SCl₆

### The set-up

The host is state S2. Its space group is P-1, with 18 atoms in its smallest cell.

Each defect is put in a supercell of 72 atoms, whose edges are 11.33, 12.20 and 14.68 Å and whose angles are 82.0°, 108.7° and 73.2°. A defect lies 11.33 Å from its nearest image. The supercell's vectors are the rows (1, −1, 0), (1, 0, −1) and (1, 2, 1) in the small cell's. The cell is held at the perfect crystal's size and shape, as suits a dilute defect, and all the atoms move, with no symmetry imposed.

The energies are from VASP in r²SCAN+rVV10, with plane waves to 330 eV and lighter PAW datasets than the crystal's own relaxation had, as is usual for supercells. The supercell has one k-point, (0.230, 0.270, 0.375), chosen so that the waves of the shortest lattice vectors are small there, which is meant to average a defect level's dispersion. A second point, (0.188, 0.395, −0.208), is used to measure the error of that choice. VASP's output for the small cell, with these settings, ended as follows.

```
       N       E                     dE             d eps       ncg     rms          rms(c)
DAV:   1    -0.185741532219E+03   -0.18574E+03   -0.34006E+00  3306   0.849E+00    0.481E+00
DAV:   2    -0.185668116364E+03    0.73416E-01   -0.58644E-01  3705   0.644E+00    0.277E+00
DAV:   3    -0.185650339988E+03    0.17776E-01   -0.11566E-01  3513   0.267E+00    0.154E+00
DAV:   4    -0.185651647649E+03   -0.13077E-02   -0.18671E-02  3708   0.555E-01    0.549E-01
DAV:   5    -0.185651547801E+03    0.99848E-04   -0.22254E-03  3876   0.280E-01    0.188E-01
DAV:   6    -0.185651518483E+03    0.29318E-04   -0.81011E-04  3732   0.150E-01    0.987E-02
DAV:   7    -0.185651512574E+03    0.59089E-05   -0.12331E-04  3705   0.562E-02    0.582E-02
DAV:   8    -0.185651508203E+03    0.43717E-05   -0.35169E-05  3273   0.332E-02
   1 F= -.18565151E+03 E0= -.18565151E+03  d E =-.250928E-20

  free  energy   TOTEN  =      -185.65150820 eV
  energy  without entropy=     -185.65150820  energy(sigma->0) =     -185.65150820
```

VASP's last iterations for it, and its energy in eV, were these.

```
       N       E                     dE             d eps       ncg     rms          rms(c)
...
DAV:   2    -0.742641247318E+03    0.15979E+00   -0.18479E+00   648   0.516E+00    0.493E+00
DAV:   3    -0.742632934967E+03    0.83124E-02   -0.36038E-01   592   0.185E+00    0.240E+00
DAV:   4    -0.742639502201E+03   -0.65672E-02   -0.96780E-02   792   0.790E-01    0.106E+00
DAV:   5    -0.742638983001E+03    0.51920E-03   -0.22976E-02   728   0.500E-01    0.420E-01
DAV:   6    -0.742638580786E+03    0.40222E-03   -0.66323E-03   648   0.275E-01    0.195E-01
DAV:   7    -0.742638596876E+03   -0.16090E-04   -0.13474E-03   592   0.114E-01
   1 F= -.74263860E+03 E0= -.74263860E+03  d E =-.100403E-11

  free  energy   TOTEN  =      -742.63859688 eV
  energy  without entropy=     -742.63859688  energy(sigma->0) =     -742.63859688
```

With the second sampling of k, which measures the error of the first, it gave this.

```
   1 F= -.74262425E+03 E0= -.74262425E+03  d E =-.165782E-15
```

Its levels round the gap, in eV, were these.

```
 k-point     1 :       0.2300    0.2700    0.3750
  band No.  band energies     occupation
    267       1.3481      2.00000
    268       1.3513      2.00000
    269       1.5181      2.00000
    270       1.5893      2.00000
    271       1.6028      2.00000
    272       1.6091      2.00000
    273       2.9852      0.00000
    274       3.0358      0.00000
    275       3.0455      0.00000
    276       3.0752      0.00000
    277       3.1314      0.00000
    278       3.2089      0.00000
```

It printed this electrostatic potential at each atom, as an electron's energy in eV. Its atoms are S 1 to 8, Cl 9 to 56 and Pd 57 to 72.

```
       1 -95.1152       2 -95.1152       3 -95.1151       4 -95.1149       5 -95.1151
       6 -95.1150       7 -95.1151       8 -95.1150       9 -97.7171      10 -95.8552
      11 -97.7005      12 -97.6989      13 -97.0433      14 -97.0430      15 -95.8538
      16 -97.7155      17 -96.9157      18 -96.7803      19 -96.9159      20 -96.7804
      21 -97.7163      22 -95.8542      23 -97.6989      24 -97.7000      25 -97.0427
      26 -97.0432      27 -95.8550      28 -97.7165      29 -96.9171      30 -96.7799
      31 -96.9139      32 -96.7814      33 -97.7157      34 -95.8553      35 -97.6986
      36 -97.6984      37 -97.0428      38 -97.0427      39 -95.8548      40 -97.7153
      41 -96.9156      42 -96.7809      43 -96.9163      44 -96.7813      45 -97.7163
      46 -95.8544      47 -97.6999      48 -97.6996      49 -97.0428      50 -97.0427
      51 -95.8542      52 -97.7166      53 -96.9164      54 -96.7813      55 -96.9167
      56 -96.7814      57 -83.3621      58 -83.3622      59 -83.2250      60 -83.2669
      61 -83.3626      62 -83.3625      63 -83.2243      64 -83.2670      65 -83.3625
      66 -83.3625      67 -83.2249      68 -83.2647      69 -83.3625      70 -83.3620
      71 -83.2261      72 -83.2645
```

With these settings the largest force in the small cell was 0.129 eV/Å, so its atoms were relaxed again, which left 0.030 eV/Å on a 3×4×3 mesh. The perfect supercell's energy is −742.6386 eV, or −10.3144 eV per atom, against −185.6515/18 = −10.3140 from the small cell on that mesh. Defects are compared with the perfect supercell, and the second sampling shows how much of that difference cancels.

A defect's formation energy is

E_f = E_defect − E_perfect + E_corr − Σ n_i μ_i + q (E_v + E_F),

where n_i atoms of element i are added from a reservoir at the chemical potential μ_i, q is the defect's charge, E_v is the top of the valence band, E_F is the Fermi level above it, and E_corr removes what the charge owes to the cell's finite size. The sections that follow find each term.

### The band edges and the screening

These are the small cell's levels, in eV, at the k-points that hold the valence band's top and the conduction band's bottom.

```
 k-point     1 :       0.5000   -0.5000    0.0000
  band No.  band energies     occupation
     65       1.0633      2.00000
     66       1.1434      2.00000
     67       1.3458      2.00000
     68       1.6474      2.00000
     69       3.0357      0.00000
     70       3.2127      0.00000
     71       3.5722      0.00000

 k-point     2 :       0.3333   -0.2500    0.3333
  band No.  band energies     occupation
     66       1.1148      2.00000
     67       1.2864      2.00000
     68       1.5906      2.00000
     69       2.9675      0.00000
     70       3.2037      0.00000
     71       3.4026      0.00000
     72       3.4910      0.00000
```

In the small cell the valence band's top is at 1.647 eV and the conduction band's bottom at 2.967 eV, from the cell's mean electrostatic potential. That is a gap of 1.32 eV, against 1.34 eV with the fuller PAW datasets and cutoff of the crystal's own relaxation.

A semilocal gap is too narrow, and it's mostly the edges that are wrong, while a localised level stays nearly put against the mean potential. So the edges were also calculated in HSE06, at the same geometry, and both functionals were given the same 2×2×2 mesh.

r²SCAN+rVV10 gave these levels at the two edges.

```
 k-point     4 :       0.5000    0.5000    0.0000
  band No.  band energies     occupation
     65       1.0621      2.00000
     66       1.1398      2.00000
     67       1.3421      2.00000
     68       1.6445      2.00000
     69       3.0386      0.00000
     70       3.2112      0.00000
     71       3.5699      0.00000

 k-point     7 :       0.0000    0.5000    0.5000
  band No.  band energies     occupation
     66       1.2086      2.00000
     67       1.3803      2.00000
     68       1.4929      2.00000
     69       2.9797      0.00000
     70       3.3173      0.00000
     71       3.3849      0.00000
     72       3.7070      0.00000
```

HSE06 gave these levels at the two edges.

```
 k-point     4 :       0.5000    0.5000    0.0000
  band No.  band energies     occupation
     65       0.2357      2.00000
     66       0.3088      2.00000
     67       0.5778      2.00000
     68       0.8979      2.00000
     69       3.5227      0.00000
     70       3.7184      0.00000
     71       4.0345      0.00000

 k-point     7 :       0.0000    0.5000    0.5000
  band No.  band energies     occupation
     66       0.3146      2.00000
     67       0.5870      2.00000
     68       0.7355      2.00000
     69       3.4262      0.00000
     70       3.7852      0.00000
     71       3.8392      0.00000
     72       4.1732      0.00000
```

| Edge on that mesh | r²SCAN+rVV10 (eV) | HSE06 (eV) | Shift (eV) |
|---|---|---|---|
| Valence top | 1.645 | 0.898 | −0.747 |
| Conduction bottom | 2.980 | 3.426 | +0.447 |

With those shifts E_v = 1.647 + (−0.747) = 0.901 eV, and the gap is 2.967 + (0.447) − (0.901) = 2.51 eV. All Fermi levels and transition levels below are measured from this E_v. The defects' own energies stay those of r²SCAN+rVV10. Spin–orbit coupling is left out.

A charged defect is screened by both the electrons and the relaxed ions, so its correction needs the static permittivity.

The tensor is the one that DFT gave for this polymorph's dielectric response, and its principal values are 4.9, 5.5 and 7.2.

| Static permittivity | x | y | z |
|---|---|---|---|
| x | 6.21 | −0.09 | −0.84 |
| y | −0.09 | 4.88 | −0.10 |
| z | −0.84 | −0.10 | 6.45 |

### The chemical potentials

The potentials must add up to the crystal's energy, and mustn't be so high that another phase would grow instead. From the competing phases that the structure search had relaxed in its learned potential, those that bound this region were picked, with the pure elements, and calculated with the supercells' settings. Each takes the form that that potential puts lowest at 0 K, or a nearly equal one, so molecular elements are solids or lone molecules with no thermal energy. A phase whose cell had already been relaxed in DFT, for the crystal's stability, keeps that cell, and only its atoms move. A large or difficult phase's cell was relaxed in the machine-learned potential that the table names, and only its atoms in DFT.

VASP's last line for each phase is this, with the cell that it's for.

```
Cl4             1 F= -.23795499E+02 E0= -.23795499E+02  d E =-.137388E-20
Cl4Pd2          1 F= -.72571414E+02 E0= -.72571414E+02  d E =-.161919E-22
S8Cl8           1 F= -.11322019E+03 E0= -.11322019E+03  d E =-.101299E-25
Pd2S2Cl2        1 F= -.75920487E+02 E0= -.75920487E+02  d E =-.850665E-21
S2Cl6Pd1        1 F= -.77047738E+02 E0= -.77047738E+02  d E =-.318240E-31
S32             1 F= -.25202777E+03 E0= -.25202777E+03  d E =-.457657E-12
S8Cl32          1 F= -.26008505E+03 E0= -.26008505E+03  d E =-.115387E-14
Cl4S12Pd2       1 F= -.16715387E+03 E0= -.16715387E+03  d E =-.786498E-17
S4Cl16Pd2       1 F= -.17911370E+03 E0= -.17911370E+03  d E =-.105384E-27
Pd1             1 F= -.22695751E+02 E0= -.22690832E+02  d E =-.983715E-02
```

A phase's energy is its E0 over its atoms, and its formation energy is that less the pure elements' in the same proportions. For the crystal that is −10.3140 − (0.2222 × (−22.6908) + 0.1111 × (−7.8759) + 0.6667 × (−5.9489)) = −0.431 eV per atom.

| Phase | Space group | Energy (eV/atom) | Formation energy (eV/atom) | In the learned potential | Source |
|---|---|---|---|---|---|
| Cl | Cmce | −5.9489 | 0.000 | 0.000 | DFT |
| PdCl₂ | P2_1/c | −12.0952 | −0.566 | −0.522 | DFT |
| SCl | Fdd2 | −7.0763 | −0.164 | −0.139 | DFT |
| PdSCl | P-1 | −12.6534 | −0.482 | −0.449 | DFT |
| PdS₂Cl₆ | P-1 | −8.5609 | −0.324 | −0.285 | DFT |
| S | Fddd | −7.8759 | 0.000 | 0.000 | DFT |
| SCl₄ | C2/c | −6.5021 | −0.168 | −0.106 | DFT, in PET-MAD's cell |
| PdS₆Cl₂ | P2_1/c | −9.2863 | −0.193 | −0.190 | DFT |
| PdS₂Cl₈ | P2_1/c | −8.1415 | −0.320 | −0.244 | DFT |
| Pd | Fm-3m | −22.6908 | 0.000 | 0.000 | DFT |
| Pd₂SCl₆ | P-1 | −10.3140 | −0.431 |  | DFT |

With these settings the crystal lies 16 meV per atom above a mixture of PdCl₂, PdSCl and PdS₂Cl₈, so no chemical potentials make it stable. A choice has to be made, and the one made here is to raise every other phase by those 16 meV per atom. The crystal then just touches that mixture, and the potentials can move only as far as the mixture's own can. This describes a metastable crystal that is kept from splitting, and a potential can exceed its pure element's by that much.

Writing Δμ for a potential less the pure element's, the crystal requires 0.2222 Δμ(Pd) + 0.1111 Δμ(S) + 0.6667 Δμ(Cl) = −0.431 eV. The region's corners are these, in eV.

| Δμ(Pd) | Δμ(S) | Δμ(Cl) | Phases that it touches |
|---|---|---|---|
| −1.10 | −0.02 | −0.28 | PdCl₂, SCl, PdSCl, PdS₂Cl₈ |

So the neighbouring phases leave the potentials no room, and there is only one condition, fixed by those rival phases.

### Choosing each defect's site

The small cell has 10 distinct sites, and the widest corners of the atoms' Voronoi cells give 8 distinct voids. Its vectors are (7.394, −0.014, 0.014), (−0.825, 7.791, 0.014) and (−1.215, −3.951, 7.713) Å.

| Site | Fractional coordinates | In the small cell | Nearest atom (Å) |
|---|---|---|---|
| Pd1 | 0.631 0.075 0.701 | 2 |  |
| Pd2 | 0.000 0.500 0.000 | 1 |  |
| Pd3 | 0.500 0.500 0.000 | 1 |  |
| S1 | 0.338 0.206 0.306 | 2 |  |
| Cl1 | 0.900 0.718 0.619 | 2 |  |
| Cl2 | 0.678 0.048 0.333 | 2 |  |
| Cl3 | 0.720 0.878 0.953 | 2 |  |
| Cl4 | 0.243 0.594 0.896 | 2 |  |
| Cl5 | 0.444 0.631 0.278 | 2 |  |
| Cl6 | 0.947 0.202 0.759 | 2 |  |
| void 1 | 0.324 0.597 0.615 | 2 | 2.62 |
| void 2 | 0.162 0.626 0.417 | 2 | 2.56 |
| void 3 | 0.628 0.446 0.485 | 2 | 2.5 |
| void 4 | 0.221 0.226 0.630 | 2 | 2.48 |
| void 5 | 0.961 0.170 0.074 | 2 | 2.46 |
| void 6 | 0.983 0.438 0.647 | 2 | 2.44 |
| void 7 | 0.109 0.076 0.522 | 2 | 2.42 |
| void 8 | 0.125 0.524 0.280 | 2 | 2.42 |

Every vacancy, interstitial and antisite was first relaxed, shaken and neutral, in the potential PET-MAD, with the far atoms held, and the lowest site of each kind went on to DFT. Cations and anions were put on one another's sites only where their electronegativities are close. Such a potential knows no charge states, so a charged defect may prefer another site. The table gives the energy that it returned for each, in eV, with a star where the relaxation hadn't ended. The perfect supercell's was −230.240.

| Defect | Sites | Chosen |
|---|---|---|
| Pd vacancy | Pd1 −223.664; Pd2 −223.871; Pd3 −224.156 | Pd3 |
| Pd interstitial | void 1 −233.468; void 2 −233.476; void 3 −233.455*; void 4 −234.397*; void 5 −232.764; void 6 −233.346; void 7 −234.328*; void 8 −233.302 | void 4 |
| Pd-on-S antisite | S1 −229.790 | S1 |
| S vacancy | S1 −224.742 | S1 |
| S interstitial | void 1 −232.624; void 2 −232.226; void 3 −233.023; void 4 −231.973; void 5 −232.204; void 6 −232.088; void 7 −231.920; void 8 −232.085* | void 3 |
| S-on-Pd antisite | Pd1 −228.537; Pd2 −228.413; Pd3 −228.312 | Pd1 |
| S-on-Cl antisite | Cl1 −231.687; Cl2 −230.844; Cl3 −231.737; Cl4 −231.433; Cl5 −231.175; Cl6 −231.189 | Cl3 |
| Cl vacancy | Cl1 −227.157; Cl2 −226.769; Cl3 −227.273; Cl4 −225.733; Cl5 −226.479*; Cl6 −225.962* | Cl3 |
| Cl interstitial | void 1 −231.082; void 2 −231.053*; void 3 −231.050; void 4 −231.019; void 5 −230.495*; void 6 −230.797; void 7 −231.022*; void 8 −230.761* | void 1 |
| Cl-on-S antisite | S1 −225.628* | S1 |

Together these 45 relaxations took 2 min of wall time on 60 CPU cores.

### How a charged supercell is read

A charged supercell has a neutralising background, and its charge meets its own images. The correction is that of Kumagai and Oba: the energy of a point charge's lattice in the permittivity above is taken away, and so is q times the constant by which the potential at the far atoms differs from that point charge's. The scatter about that constant, to which strain, shifted layers and any carrier held far from the defect also add, goes into the error bar. One thing is added to their method. A host atom whose potential misses the far atoms' median by over 1.5 V, and five times their median miss, has usually changed its charge or its bonds. So it and its nearest neighbours aren't counted among the far atoms.

Each defect's orbitals are measured from the perfect supercell's highest filled level, 1.609 eV, after aligning the two cells' mean potentials. Those well inside its gap, which ends at 1.38 eV on this scale, are listed, with the last filled and first empty ones. That highest level isn't E_v, since the supercell's one k-point misses the true band edges. In the same functional those lie at 0.04 and 1.36 eV on this scale. Atoms are numbered as in each supercell.

An orbital spans 1/Σw² atoms, where w are its shares in the atoms' spheres. The perfect supercell's highest filled and lowest empty orbitals span 17.2 and 18.9. A carrier counts as gone to a band if its orbital spans over 40% as many atoms as that band's, and lies no more than 0.35 eV into the gap from it. If the orbital closely resembles the band's own, twice that depth is allowed. An orbital that spans at most 12 atoms, and is centred within 3.2 Å of the defect, always counts as the defect's own. So does one that is mostly on a single ion, or whose band's edge is itself a level of single ions.

### The defects, one by one

Each energy's error bar adds these in quadrature, in this order: its change with the second sampling of k, the charge times the scatter of the far atoms' potentials, and the energy that the optimiser still expected to gain, or that of the last three steps where a large force was left. The sum goes up to the next 0.01 eV, unless it's within 0.003 eV of the one below, and is never under 0.01 eV. In VASP's lines F is the free energy and E0 the energy without smearing, which is the one used, and the count of steps starts again whenever the program did. Each defect's first charges were guessed from its ions' nominal charges or valence electrons, and go up to three steps towards neutral or just past it. The cheaper defects at least got a further charge where the last had a half-filled level or lost a carrier to a band, and some a second start where two charges had relaxed to different structures. A transition level's error bar is found in the same way, from the difference of its two states' changes with k and from their other parts, over the change of charge.

The nominal charges, +4 for Pd, −2 for S and −1 for Cl, balance the formula and choose the charges and dopants that are tried. They needn't be the ions' real ones.

#### The Pd vacancy, on site Pd3

##### Charge −1

VASP printed this energy after each step of the relaxation, in eV, and then these last iterations.

```
   1 F= -.71499058E+03 E0= -.71498919E+03  d E =-.278169E-02  mag=     0.9999
   1 F= -.71556346E+03 E0= -.71556208E+03  d E =-.275977E-02  mag=     1.0000
   1 F= -.71585861E+03 E0= -.71585390E+03  d E =-.940863E-02  mag=    -0.5354
   1 F= -.71596945E+03 E0= -.71596830E+03  d E =-.229140E-02  mag=    -1.0000
   1 F= -.71603969E+03 E0= -.71603847E+03  d E =-.244886E-02  mag=    -0.9980
   1 F= -.71605813E+03 E0= -.71605690E+03  d E =-.246107E-02  mag=    -1.0000
   1 F= -.71608418E+03 E0= -.71608285E+03  d E =-.266901E-02  mag=    -0.9999
   1 F= -.71608956E+03 E0= -.71608801E+03  d E =-.310150E-02  mag=    -0.9999
   1 F= -.71609681E+03 E0= -.71609526E+03  d E =-.309998E-02  mag=    -1.0000
   1 F= -.71609952E+03 E0= -.71609794E+03  d E =-.315104E-02  mag=    -1.0000
   1 F= -.71610145E+03 E0= -.71609981E+03  d E =-.328719E-02  mag=    -1.0000

       N       E                     dE             d eps       ncg     rms          rms(c)
...
DAV:   7    -0.716106958185E+03   -0.12040E-01   -0.17565E-01  1504   0.500E-01    0.228E+00
DAV:   8    -0.716097840463E+03    0.91177E-02   -0.74688E-02  1184   0.432E-01    0.489E-01
DAV:   9    -0.716104336472E+03   -0.64960E-02   -0.35608E-02  1200   0.351E-01    0.156E+00
DAV:  10    -0.716098224245E+03    0.61122E-02   -0.21647E-02  1248   0.234E-01    0.250E-01
DAV:  11    -0.716101316440E+03   -0.30922E-02   -0.23008E-03  1224   0.134E-01    0.161E-01
DAV:  12    -0.716101449092E+03   -0.13265E-03   -0.10471E-03   832   0.597E-02
   1 F= -.71610145E+03 E0= -.71609981E+03  d E =-.328719E-02  mag=    -1.0000

  free  energy   TOTEN  =      -716.10144909 eV
  energy  without entropy=     -716.09816190  energy(sigma->0) =     -716.09980550
```

It started from the perfect crystal's positions, with the bonds round one or two ions bent to hold the extra charge, slightly shaken. In 11 steps F fell by 1.11 eV, E0 ended at −716.0998 eV, and the largest force ended at 0.030 eV/Å. The cell's moment is −1.00 μB.

Its atoms are S 1 to 8, Cl 9 to 56 and Pd 57 to 71. These are the relaxed atoms nearest to the defect, and any others that moved far or hold much spin, with the moments that VASP found in their spheres.

| Atom | From the defect (Å) | Offset x, y, z (Å) | Moved (Å) | Moment (μB) |
|---|---|---|---|---|
| Cl49 | 2.39 | −1.97 1.25 −0.51 | 0.34 | −0.10 |
| Cl14 | 2.39 | 1.98 −1.24 0.54 | 0.30 | −0.09 |
| Cl55 | 2.63 | 0.83 0.21 −2.48 | 0.36 | −0.01 |
| Cl17 | 2.64 | −0.85 −0.23 2.49 | 0.38 | −0.01 |
| Cl47 | 3.29 | 1.29 3.01 −0.39 | 0.15 | 0.00 |
| Cl12 | 3.30 | −1.29 −3.01 0.39 | 0.14 | 0.00 |
| Pd58 | 3.46 | −1.68 1.93 2.33 | 0.20 | −0.24 |
| Pd68 | 3.47 | 1.67 −1.95 −2.33 | 0.19 | −0.19 |
| Pd59 | 3.77 | −3.77 0.00 0.10 | 0.13 | −0.02 |
| Pd62 | 3.77 | 3.77 0.00 −0.08 | 0.12 | −0.02 |
| Cl22 | 3.78 | 0.46 2.79 2.51 | 0.17 | −0.01 |
| Cl39 | 3.81 | −0.46 −2.81 −2.52 | 0.15 | −0.01 |
| Cl42 | 4.21 | −3.57 −1.23 −1.86 | 0.13 | 0.00 |
| Cl32 | 4.22 | 3.58 1.24 1.87 | 0.12 | 0.00 |

VASP's levels round the last filled one were these, in eV.

```
 spin component 1
 k-point     1 :       0.2300    0.2700    0.3750
  band No.  band energies     occupation
    262       1.2346      1.00000
    263       1.2662      1.00000
    264       1.2732      1.00000
    265       1.3717      1.00000
    266       1.4348      1.00000
    267       1.6650      0.94186
    268       1.7094      0.05814
    269       2.7273      0.00000
    270       2.8458      0.00000
    271       2.8578      0.00000
    272       2.9402      0.00000
    273       2.9878      0.00000
 spin component 2
 k-point     1 :       0.2300    0.2700    0.3750
  band No.  band energies     occupation
    263       1.2234      1.00000
    264       1.2441      1.00000
    265       1.3301      1.00000
    266       1.3719      1.00000
    267       1.4032      1.00000
    268       1.4410      1.00000
    269       2.7249      0.00000
    270       2.8438      0.00000
    271       2.8511      0.00000
    272       2.9321      0.00000
    273       2.9769      0.00000
    274       3.0421      0.00000
```

The mean potential at the atoms differs from the perfect cell's so that +0.120 eV is added to each, and the perfect cell's highest filled level, 1.609 eV, is taken away. The shares are from VASP's projections on the atoms.

| Spin | Band | Level (eV) | Filling | Atoms spanned | Largest shares |
|---|---|---|---|---|---|
| up | 267 | 0.18 | 0.94 | 7.6 | Pd68 25%, Pd58 21%, Cl14 10% |
| up | 268 | 0.22 | 0.06 | 7.5 | Pd58 26%, Pd68 20%, Cl49 10% |
| up | 269 | 1.24 | 0.00 | 4.5 | Pd67 44%, Cl25 8%, Cl38 8% |
| down | 268 | −0.05 | 1.00 | 8.5 | Pd61 23%, Pd64 22%, Pd57 6% |
| down | 269 | 1.24 | 0.00 | 4.5 | Pd67 43%, Cl25 8%, Cl38 8% |

The orbital that holds the hole, or part of it, spans 7.5 atoms and lies near the valence band's edge, so the hole has gone to the band. From this start the defect doesn't localise that carrier, so this isn't counted as a charge state of its own. The carrier is taken as free, which leaves out any weaker binding.

##### Charge −2

VASP printed this energy after each step of the relaxation, in eV, and then these last iterations.

```
   1 F= -.71349183E+03 E0= -.71349183E+03  d E =-.863316E-23  mag=    -0.0000
   1 F= -.71409735E+03 E0= -.71409735E+03  d E =-.751609E-24  mag=     0.0036
   1 F= -.71428969E+03 E0= -.71428969E+03  d E =-.544832E-23  mag=     0.0000
   1 F= -.71437528E+03 E0= -.71437528E+03  d E =-.337173E-20  mag=     0.0000
   1 F= -.71439993E+03 E0= -.71439993E+03  d E =-.230785E-26  mag=     0.0000
   1 F= -.71441549E+03 E0= -.71441549E+03  d E =-.573610E-15  mag=     0.0000
   1 F= -.71442232E+03 E0= -.71442232E+03  d E =-.434348E-12  mag=    -0.0000
   1 F= -.71442503E+03 E0= -.71442503E+03  d E =-.106749E-12  mag=    -0.0000
   1 F= -.71442869E+03 E0= -.71442869E+03  d E =-.707731E-28  mag=    -0.0000
   1 F= -.71442530E+03 E0= -.71442530E+03  d E =-.825842E-12  mag=    -0.0000
   1 F= -.71443004E+03 E0= -.71443004E+03  d E =-.940932E-14  mag=    -0.0000
   1 F= -.71441948E+03 E0= -.71441948E+03  d E =-.102733E-18  mag=    -0.0000
   1 F= -.71443101E+03 E0= -.71443101E+03  d E =-.284912E-11  mag=    -0.0000

       N       E                     dE             d eps       ncg     rms          rms(c)
...
DAV:   6    -0.714440257620E+03    0.33939E-01   -0.13590E-01  1264   0.118E+00    0.103E+00
DAV:   7    -0.714434031882E+03    0.62257E-02   -0.52872E-02  1256   0.690E-01    0.562E-01
DAV:   8    -0.714432259226E+03    0.17727E-02   -0.10572E-02  1408   0.316E-01    0.305E-01
DAV:   9    -0.714431123311E+03    0.11359E-02   -0.53481E-03  1560   0.254E-01    0.141E-01
DAV:  10    -0.714431085801E+03    0.37510E-04   -0.26984E-03  1440   0.122E-01    0.120E-01
DAV:  11    -0.714431007105E+03    0.78696E-04   -0.40866E-04   760   0.715E-02
   1 F= -.71443101E+03 E0= -.71443101E+03  d E =-.284912E-11  mag=    -0.0000

  free  energy   TOTEN  =      -714.43100711 eV
  energy  without entropy=     -714.43100711  energy(sigma->0) =     -714.43100711
```

It has 2 holes more than the nominal charges would give. It started from the perfect crystal's positions, with the bonds round one or two ions bent to hold the extra charge, slightly shaken. In 13 steps F fell by 0.94 eV, E0 ended at −714.4310 eV, and the largest force ended at 0.018 eV/Å. The cell's moment is 0.00 μB.

Its atoms are S 1 to 8, Cl 9 to 56 and Pd 57 to 71. These are the relaxed atoms nearest to the defect, and any others that moved far or hold much spin, with the moments that VASP found in their spheres.

| Atom | From the defect (Å) | Offset x, y, z (Å) | Moved (Å) | Moment (μB) |
|---|---|---|---|---|
| Cl49 | 2.49 | −2.03 1.22 −0.76 | 0.20 | 0.00 |
| Cl14 | 2.49 | 2.03 −1.22 0.76 | 0.20 | 0.00 |
| Cl55 | 2.63 | 0.85 0.16 −2.48 | 0.34 | 0.00 |
| Cl17 | 2.63 | −0.85 −0.16 2.48 | 0.34 | 0.00 |
| Cl47 | 3.26 | 1.24 2.99 −0.36 | 0.19 | 0.00 |
| Cl12 | 3.26 | −1.24 −2.99 0.36 | 0.18 | 0.00 |
| Pd58 | 3.49 | −1.65 2.02 2.32 | 0.12 | 0.00 |
| Pd68 | 3.49 | 1.65 −2.02 −2.32 | 0.12 | 0.00 |
| Pd59 | 3.77 | −3.77 0.01 0.02 | 0.08 | 0.00 |
| Pd62 | 3.78 | 3.78 −0.01 −0.02 | 0.09 | 0.00 |
| Cl39 | 3.86 | −0.49 −2.86 −2.55 | 0.11 | 0.00 |
| Cl22 | 3.86 | 0.50 2.86 2.55 | 0.11 | 0.00 |
| Cl42 | 4.27 | −3.60 −1.30 −1.89 | 0.08 | 0.00 |
| Cl32 | 4.27 | 3.60 1.30 1.89 | 0.08 | 0.00 |
| Cl52 | 4.95 | −1.87 0.72 −4.53 | 0.31 | 0.00 |
| Cl9 | 4.95 | 1.87 −0.72 4.53 | 0.31 | 0.00 |

VASP's levels round the last filled one were these, in eV. The second spin's were the same.

```
 spin component 1
 k-point     1 :       0.2300    0.2700    0.3750
  band No.  band energies     occupation
    263       1.3780      1.00000
    264       1.3841      1.00000
    265       1.4392      1.00000
    266       1.4758      1.00000
    267       1.6199      1.00000
    268       1.6587      1.00000
    269       2.6740      0.00000
    270       2.7888      0.00000
    271       2.8057      0.00000
    272       2.8850      0.00000
    273       2.9473      0.00000
    274       3.0348      0.00000
```

The mean potential at the atoms differs from the perfect cell's so that +0.086 eV is added to each, and the perfect cell's highest filled level, 1.609 eV, is taken away. The shares are from VASP's projections on the atoms.

| Band | Level (eV) | Filling | Atoms spanned | Largest shares |
|---|---|---|---|---|
| 268 | 0.14 | 1.00 | 8.3 | Pd68 22%, Pd58 20%, Cl14 10% |
| 269 | 1.15 | 0.00 | 4.9 | Pd67 42%, Pd70 8%, Cl38 7% |
| 270 | 1.27 | 0.00 | 11.5 | Pd63 16%, Pd66 16%, Pd70 11% |

VASP's potentials at the atoms were these, in eV.

```
       1 -95.3306       2 -95.2980       3 -95.0842       4 -95.3533       5 -95.3549
       6 -95.0816       7 -95.2966       8 -95.3308       9 -97.8723      10 -96.1027
      11 -97.5770      12 -97.8653      13 -97.0921      14 -95.3878      15 -96.1352
      16 -97.9500      17 -95.6284      18 -97.1296      19 -97.1782      20 -96.7476
      21 -98.0189      22 -95.9733      23 -97.9733      24 -97.7392      25 -97.4001
      26 -97.3679      27 -96.0569      28 -97.7589      29 -97.1858      30 -97.0673
      31 -97.2791      32 -96.8624      33 -97.7570      34 -96.0590      35 -97.7367
      36 -97.9742      37 -97.3677      38 -97.3985      39 -95.9716      40 -98.0203
      41 -97.2786      42 -96.8605      43 -97.1846      44 -97.0677      45 -97.9517
      46 -96.1339      47 -97.8665      48 -97.5762      49 -95.3867      50 -97.0889
      51 -96.1028      52 -97.8713      53 -97.1760      54 -96.7464      55 -95.6257
      56 -97.1287      57 -83.6037      58 -83.3281      59 -83.0050      60 -83.5584
      61 -83.6072      62 -83.0063      63 -83.4758      64 -83.6064      65 -83.5573
      66 -83.5774      67 -83.6246      68 -83.3234      69 -83.6012      70 -83.5760
      71 -83.4726
```

The point-charge model gives +1.156 eV for the images. Beyond 5.67 Å the 41 far atoms' potentials differ from the model's by +0.025 V, with a scatter of 0.111 V. So E_corr = 1.156 − (−2)(0.025) = +1.206 eV.

E_defect − E_perfect = −714.4310 − (−742.6386) = 28.208 eV.

With the second sampling of k the same atoms gave this.

```
   1 F= -.71441320E+03 E0= -.71441320E+03  d E =-.148244E-19  mag=    -0.0000
```

There the difference is −714.4132 − (−742.6242) = 28.211 eV. The error bar is √(0.003² + 0.222² + 0.001²), which is rounded to 0.22 eV.

Against the pure elements, with E_F = 0, E_f = 28.208 + (1.206) + (−22.691) + (−2)(0.901) = 4.92 ± 0.22 eV. It becomes 4.92 + (−1.10) = 3.82 eV when fixed by the rival phases.

##### Charge −3

VASP printed this energy after each step of the relaxation, in eV, and then these last iterations.

```
   1 F= -.71093526E+03 E0= -.71093340E+03  d E =-.371650E-02  mag=     1.0019
   1 F= -.71147356E+03 E0= -.71147153E+03  d E =-.711474E+03  mag=    -0.3741
   2 F= -.71161777E+03 E0= -.71161536E+03  d E =-.711618E+03  mag=    -0.9993
   3 F= -.71167927E+03 E0= -.71167654E+03  d E =-.711679E+03  mag=    -0.9991
   4 F= -.71170754E+03 E0= -.71170506E+03  d E =-.711708E+03  mag=    -0.9997
   5 F= -.71172894E+03 E0= -.71172776E+03  d E =-.711729E+03  mag=    -1.0001
   6 F= -.71174314E+03 E0= -.71174306E+03  d E =-.711743E+03  mag=    -0.9989
   7 F= -.71175281E+03 E0= -.71175281E+03  d E =-.711753E+03  mag=    -1.0011
   8 F= -.71175696E+03 E0= -.71175696E+03  d E =-.711757E+03  mag=    -1.0003
   9 F= -.71175878E+03 E0= -.71175878E+03  d E =-.711759E+03  mag=    -0.9995
  10 F= -.71175995E+03 E0= -.71175995E+03  d E =-.711760E+03  mag=    -0.9997
   1 F= -.71176066E+03 E0= -.71176066E+03  d E =-.135622E-07  mag=    -1.0000

       N       E                     dE             d eps       ncg     rms          rms(c)
...
DAV:   3    -0.711769130943E+03    0.38534E-01   -0.24099E-01  1204   0.131E+00    0.983E-01
DAV:   4    -0.711761678992E+03    0.74520E-02   -0.82469E-02  1232   0.813E-01    0.568E-01
DAV:   5    -0.711761378620E+03    0.30037E-03   -0.12395E-02  1300   0.294E-01    0.345E-01
DAV:   6    -0.711760978801E+03    0.39982E-03   -0.22648E-03  1384   0.116E-01    0.225E-01
DAV:   7    -0.711760711363E+03    0.26744E-03   -0.98929E-04  1184   0.111E-01    0.790E-02
DAV:   8    -0.711760661214E+03    0.50149E-04   -0.29087E-04   688   0.484E-02
   1 F= -.71176066E+03 E0= -.71176066E+03  d E =-.135622E-07  mag=    -1.0000

  free  energy   TOTEN  =      -711.76066121 eV
  energy  without entropy=     -711.76066120  energy(sigma->0) =     -711.76066121
```

It has 1 hole more than the nominal charges would give. It started from the perfect crystal's positions, with the bonds round one or two ions bent to hold the extra charge, slightly shaken. In 12 steps F fell by 0.83 eV, E0 ended at −711.7607 eV, and the largest force ended at 0.023 eV/Å. The cell's moment is −1.00 μB.

Its atoms are S 1 to 8, Cl 9 to 56 and Pd 57 to 71. These are the relaxed atoms nearest to the defect, and any others that moved far or hold much spin, with the moments that VASP found in their spheres.

| Atom | From the defect (Å) | Offset x, y, z (Å) | Moved (Å) | Moment (μB) |
|---|---|---|---|---|
| Cl14 | 2.56 | 2.08 −1.25 0.80 | 0.25 | 0.00 |
| Cl49 | 2.56 | −2.08 1.26 −0.80 | 0.25 | 0.00 |
| Cl55 | 2.61 | 0.88 0.18 −2.45 | 0.32 | 0.00 |
| Cl17 | 2.61 | −0.88 −0.18 2.45 | 0.32 | 0.00 |
| Cl12 | 3.27 | −1.23 −3.00 0.37 | 0.19 | 0.00 |
| Cl47 | 3.27 | 1.22 3.01 −0.38 | 0.19 | 0.00 |
| Pd68 | 3.47 | 1.64 −2.00 −2.31 | 0.14 | 0.00 |
| Pd58 | 3.47 | −1.64 2.00 2.31 | 0.14 | 0.00 |
| Cl39 | 3.77 | −0.53 −2.79 −2.49 | 0.20 | 0.00 |
| Cl22 | 3.78 | 0.53 2.79 2.49 | 0.19 | 0.00 |
| Pd62 | 3.78 | 3.78 −0.01 −0.02 | 0.08 | 0.00 |
| Pd59 | 3.78 | −3.78 0.01 0.02 | 0.09 | 0.00 |
| Cl32 | 4.27 | 3.60 1.32 1.87 | 0.06 | 0.00 |
| Cl42 | 4.27 | −3.60 −1.31 −1.88 | 0.07 | 0.00 |
| Pd67 | 8.86 | −2.02 3.83 7.73 | 0.02 | −0.64 |

VASP's levels round the last filled one were these, in eV.

```
 spin component 1
 k-point     1 :       0.2300    0.2700    0.3750
  band No.  band energies     occupation
    263       1.3893      1.00000
    264       1.5610      1.00000
    265       1.5818      1.00000
    266       1.6662      1.00000
    267       1.7249      1.00000
    268       1.9626      1.00000
    269       2.7907      0.00000
    270       2.8505      0.00000
    271       2.9547      0.00000
    272       3.0280      0.00000
    273       3.0509      0.00000
    274       3.0892      0.00000
 spin component 2
 k-point     1 :       0.2300    0.2700    0.3750
  band No.  band energies     occupation
    264       1.3941      1.00000
    265       1.4437      1.00000
    266       1.5790      1.00000
    267       1.5920      1.00000
    268       1.6572      1.00000
    269       2.6151      1.00000
    270       2.7627      0.00000
    271       2.8271      0.00000
    272       2.9439      0.00000
    273       3.0354      0.00000
    274       3.0408      0.00000
    275       3.0880      0.00000
```

The mean potential at the atoms differs from the perfect cell's so that +0.039 eV is added to each, and the perfect cell's highest filled level, 1.609 eV, is taken away. The shares are from VASP's projections on the atoms.

| Spin | Band | Level (eV) | Filling | Atoms spanned | Largest shares |
|---|---|---|---|---|---|
| up | 267 | 0.15 | 1.00 | 2.6 | Pd67 61%, Pd68 5%, Pd58 5% |
| up | 268 | 0.39 | 1.00 | 1.3 | Pd67 86% |
| up | 269 | 1.22 | 0.00 | 7 | Pd71 26%, Pd63 25%, Cl50 4% |
| down | 269 | 1.04 | 1.00 | 3.4 | Pd67 52%, Cl25 8%, Cl38 8% |
| down | 270 | 1.19 | 0.00 | 6.9 | Pd71 26%, Pd63 25%, Cl50 4% |
| down | 271 | 1.26 | 0.00 | 7.8 | Pd63 25%, Pd71 23%, Cl26 4% |

But the nominal charges don't describe this state. The highest filled orbital is led by Pd67, where an electron's potential energy has changed by +1.4 eV, so that ion has been reduced.

VASP's potentials at the atoms were these, in eV.

```
       1 -95.3841       2 -95.2330       3 -95.1332       4 -95.4107       5 -95.4119
       6 -95.1301       7 -95.2285       8 -95.3865       9 -97.8463      10 -96.1477
      11 -97.6352      12 -97.9290      13 -97.1624      14 -95.4853      15 -96.0945
      16 -98.0380      17 -95.6202      18 -97.0751      19 -97.2339      20 -96.8400
      21 -98.0766      22 -96.0284      23 -98.0187      24 -97.7487      25 -96.6078
      26 -97.2747      27 -96.1352      28 -97.8088      29 -97.2462      30 -96.9764
      31 -96.5213      32 -96.9700      33 -97.8038      34 -96.1364      35 -97.7442
      36 -98.0215      37 -97.2826      38 -96.6197      39 -96.0296      40 -98.0793
      41 -96.5185      42 -96.9670      43 -97.2447      44 -96.9654      45 -98.0363
      46 -96.0914      47 -97.9294      48 -97.6271      49 -95.4860      50 -97.1581
      51 -96.1427      52 -97.8389      53 -97.2319      54 -96.8415      55 -95.6215
      56 -97.0820      57 -83.6574      58 -83.3708      59 -83.1022      60 -83.4656
      61 -83.6740      62 -83.1036      63 -83.4835      64 -83.6715      65 -83.4574
      66 -83.3167      67 -81.8812      68 -83.3691      69 -83.6582      70 -83.3357
      71 -83.4786
```

Pd67, 8.9 Å away, lies 1.8 V from the far atoms' median, and its moment has gone from 0.00 to −0.64 μB, so it holds a carrier. So the alignment leaves out Cl25, Cl31, Cl38, Cl41 and Pd67.

The point-charge model gives +2.601 eV for the images. Beyond 5.67 Å the 36 remaining far atoms' potentials differ from the model's by −0.083 V, with a scatter of 0.138 V. So E_corr = 2.601 − (−3)(−0.083) = +2.352 eV.

E_defect − E_perfect = −711.7607 − (−742.6386) = 30.878 eV.

With the second sampling of k the same atoms gave this.

```
   1 F= -.71173927E+03 E0= -.71173927E+03  d E =-.491328E-09  mag=    -0.9991
```

There the difference is −711.7393 − (−742.6242) = 30.885 eV. The error bar is √(0.007² + 0.415² + 0.001²), which is rounded to 0.42 eV.

Against the pure elements, with E_F = 0, E_f = 30.878 + (2.352) + (−22.691) + (−3)(0.901) = 7.84 ± 0.42 eV. It becomes 7.84 + (−1.10) = 6.74 eV when fixed by the rival phases.

##### Charge −4

VASP printed this energy after each step of the relaxation, in eV, and then these last iterations.

```
   1 F= -.70810582E+03 E0= -.70809452E+03  d E =-.226175E-01
   1 F= -.70859300E+03 E0= -.70858482E+03  d E =-.708593E+03
   2 F= -.70868897E+03 E0= -.70868336E+03  d E =-.708689E+03
   3 F= -.70873300E+03 E0= -.70872899E+03  d E =-.708733E+03
   4 F= -.70875454E+03 E0= -.70875202E+03  d E =-.708755E+03
   5 F= -.70876279E+03 E0= -.70876131E+03  d E =-.708763E+03
   6 F= -.70876581E+03 E0= -.70876409E+03  d E =-.708766E+03
   7 F= -.70876769E+03 E0= -.70876611E+03  d E =-.708768E+03
   1 F= -.70876899E+03 E0= -.70876767E+03  d E =-.263155E-02

       N       E                     dE             d eps       ncg     rms          rms(c)
...
DAV:   9    -0.708773041008E+03   -0.26167E-02   -0.81756E-02   616   0.538E-01    0.163E+00
DAV:  10    -0.708769698976E+03    0.33420E-02   -0.13863E-02   608   0.334E-01    0.104E+00
DAV:  11    -0.708769033892E+03    0.66508E-03   -0.65917E-03   616   0.199E-01    0.543E-01
DAV:  12    -0.708769044758E+03   -0.10866E-04   -0.55642E-03   672   0.157E-01    0.377E-01
DAV:  13    -0.708768928798E+03    0.11596E-03   -0.22647E-03   392   0.765E-02    0.145E-01
DAV:  14    -0.708768990466E+03   -0.61668E-04   -0.58807E-04   320   0.451E-02
   1 F= -.70876899E+03 E0= -.70876767E+03  d E =-.263155E-02

  free  energy   TOTEN  =      -708.76899047 eV
  energy  without entropy=     -708.76635892  energy(sigma->0) =     -708.76767469
```

It started from the perfect crystal's positions, slightly shaken. In 9 steps F fell by 0.66 eV, E0 ended at −708.7677 eV, and the largest force ended at 0.030 eV/Å. Its electrons are even in number, and this run had no unpaired spins.

Its atoms are S 1 to 8, Cl 9 to 56 and Pd 57 to 71. These are the relaxed atoms nearest to the defect, and any others that moved far.

| Atom | From the defect (Å) | Offset x, y, z (Å) | Moved (Å) |
|---|---|---|---|
| Cl55 | 2.55 | 0.83 0.15 −2.40 | 0.27 |
| Cl17 | 2.55 | −0.83 −0.15 2.41 | 0.27 |
| Cl49 | 2.60 | −2.10 1.30 −0.82 | 0.29 |
| Cl14 | 2.61 | 2.10 −1.31 0.82 | 0.30 |
| Cl47 | 3.29 | 1.26 3.01 −0.37 | 0.16 |
| Cl12 | 3.29 | −1.26 −3.01 0.38 | 0.16 |
| Pd58 | 3.49 | −1.63 2.02 2.33 | 0.13 |
| Pd68 | 3.49 | 1.64 −2.02 −2.33 | 0.13 |
| Pd59 | 3.75 | −3.75 0.00 0.01 | 0.06 |
| Pd62 | 3.75 | 3.75 0.00 −0.01 | 0.06 |
| Cl22 | 3.85 | 0.52 2.86 2.53 | 0.12 |
| Cl39 | 3.85 | −0.51 −2.86 −2.53 | 0.11 |
| Cl42 | 4.26 | −3.58 −1.31 −1.90 | 0.07 |
| Cl32 | 4.26 | 3.58 1.31 1.90 | 0.07 |

VASP's levels round the last filled one were these, in eV.

```
 k-point     1 :       0.2300    0.2700    0.3750
  band No.  band energies     occupation
    264       1.3804      2.00000
    265       1.3970      2.00000
    266       1.4524      2.00000
    267       1.5481      2.00000
    268       1.5966      2.00000
    269       2.8957      1.96352
    270       2.9564      0.02758
    271       2.9623      0.00890
    272       2.9888      0.00001
    273       3.0722      0.00000
    274       3.0981      0.00000
    275       3.1479      0.00000
```

The mean potential at the atoms differs from the perfect cell's so that −0.004 eV is added to each, and the perfect cell's highest filled level, 1.609 eV, is taken away. The shares are from VASP's projections on the atoms.

| Band | Level (eV) | Filling | Atoms spanned | Largest shares |
|---|---|---|---|---|
| 269 | 1.28 | 0.98 | 17.9 | Pd67 12%, Pd63 11%, Pd71 11% |
| 270 | 1.34 | 0.01 | 18.7 | Pd67 17%, Pd64 7%, Pd63 6% |

The defect, or an ion beside it, has given up one or more of the electrons that its nominal charge would keep. The orbital that holds the electron, or part of it, spans 17.9 atoms and lies near the conduction band's edge, so the electron has gone to the band. From this start the defect doesn't localise that carrier, so this isn't counted as a charge state of its own. The carrier is taken as free, which leaves out any weaker binding.

##### Its transition levels

Of these states, that at −2 is lowest for every Fermi level in the gap.

#### The Pd interstitial, from void 4

##### Charge +4

VASP printed this energy after each step of the relaxation, in eV, and then these last iterations.

```
   1 F= -.77150699E+03 E0= -.77149333E+03  d E =-.273051E-01
   1 F= -.77190657E+03 E0= -.77189416E+03  d E =-.771907E+03
   2 F= -.77214557E+03 E0= -.77213354E+03  d E =-.772146E+03
   3 F= -.77221379E+03 E0= -.77220061E+03  d E =-.772214E+03
   4 F= -.77228391E+03 E0= -.77227148E+03  d E =-.772284E+03
   5 F= -.77230573E+03 E0= -.77229380E+03  d E =-.772306E+03
   6 F= -.77232601E+03 E0= -.77231492E+03  d E =-.772326E+03
   7 F= -.77233436E+03 E0= -.77232501E+03  d E =-.772334E+03
   8 F= -.77234567E+03 E0= -.77233829E+03  d E =-.772346E+03
   9 F= -.77235280E+03 E0= -.77234830E+03  d E =-.772353E+03
  10 F= -.77235842E+03 E0= -.77235501E+03  d E =-.772358E+03
  11 F= -.77236158E+03 E0= -.77235906E+03  d E =-.772362E+03
  12 F= -.77236326E+03 E0= -.77236123E+03  d E =-.772363E+03
  13 F= -.77236457E+03 E0= -.77236259E+03  d E =-.772365E+03
   1 F= -.77236566E+03 E0= -.77236400E+03  d E =-.333559E-02

       N       E                     dE             d eps       ncg     rms          rms(c)
...
DAV:   9    -0.772367148950E+03   -0.19410E-02   -0.41048E-02   632   0.547E-01    0.770E-01
DAV:  10    -0.772371236500E+03   -0.40875E-02   -0.92786E-02   752   0.359E-01    0.167E+00
DAV:  11    -0.772363477467E+03    0.77590E-02   -0.41350E-02   632   0.274E-01    0.393E-01
DAV:  12    -0.772365688312E+03   -0.22108E-02   -0.51987E-03   640   0.188E-01    0.186E-01
DAV:  13    -0.772365761574E+03   -0.73262E-04   -0.18861E-03   536   0.113E-01    0.195E-01
DAV:  14    -0.772365662874E+03    0.98700E-04   -0.11003E-03   344   0.679E-02
   1 F= -.77236566E+03 E0= -.77236400E+03  d E =-.333559E-02

  free  energy   TOTEN  =      -772.36566287 eV
  energy  without entropy=     -772.36232728  energy(sigma->0) =     -772.36399508
```

It started from PET-MAD's structure, slightly shaken. In 15 steps F fell by 0.86 eV, E0 ended at −772.3640 eV, and the largest force ended at 0.028 eV/Å. Its electrons are even in number, and this run had no unpaired spins.

Its atoms are S 1 to 8, Cl 9 to 56 and Pd 57 to 73. These are the relaxed atoms nearest to the defect, and any others that moved far.

| Atom | From the defect (Å) | Offset x, y, z (Å) | Moved (Å) |
|---|---|---|---|
| Pd73 (the defect's) | 0.00 | 0.00 0.00 0.00 |  |
| S1 | 2.24 | 1.63 0.58 −1.41 | 0.39 |
| Cl16 | 2.25 | −1.04 1.85 −0.75 | 1.10 |
| Cl51 | 2.45 | 1.12 −1.93 1.02 | 0.66 |
| Cl54 | 2.55 | −1.73 −0.80 1.70 | 0.21 |
| Cl56 | 3.12 | −0.04 −2.06 −2.34 | 0.12 |
| Pd70 | 3.20 | 2.19 −1.55 −1.75 | 0.25 |
| Cl13 | 3.33 | −0.02 1.67 2.88 | 0.17 |
| Cl19 | 3.42 | 2.87 0.79 1.69 | 0.46 |
| Cl12 | 3.55 | 0.95 1.10 −3.24 | 0.78 |
| Cl46 | 3.58 | −3.18 −0.72 −1.48 | 0.24 |
| Pd57 | 3.97 | 3.41 −1.50 1.37 | 0.25 |
| Pd63 | 4.10 | −1.93 0.54 3.58 | 0.17 |
| Pd64 | 4.14 | 1.78 0.46 3.71 | 0.11 |
| Cl33 | 4.32 | −1.62 −3.98 0.42 | 0.35 |
| Pd69 | 4.37 | −3.94 −1.50 1.14 | 0.30 |
| Cl45 | 4.56 | −2.80 3.53 0.71 | 0.38 |
| Cl10 | 4.57 | 4.31 −1.05 −1.09 | 0.70 |
| Cl24 | 5.03 | 0.09 −2.82 4.16 | 0.32 |
| Cl53 | 5.18 | 2.83 −3.80 −2.09 | 0.32 |
| S8 | 5.37 | 3.62 −3.74 1.34 | 0.31 |
| Cl15 | 5.64 | 0.43 5.57 0.78 | 0.46 |
| Cl11 | 5.95 | 3.36 3.73 3.18 | 0.36 |
| Cl35 | 6.06 | −3.29 −4.05 3.09 | 0.33 |

VASP's levels round the last filled one were these, in eV.

```
 k-point     1 :       0.2300    0.2700    0.3750
  band No.  band energies     occupation
    270       1.4729      2.00000
    271       1.5207      2.00000
    272       1.5704      2.00000
    273       1.6081      2.00000
    274       1.7065      1.99888
    275       1.7246      1.95176
    276       1.7806      0.04732
    277       1.7962      0.00205
    278       2.9568      0.00000
    279       3.0276      0.00000
    280       3.0849      0.00000
    281       3.1262      0.00000
```

The mean potential at the atoms differs from the perfect cell's so that +0.002 eV is added to each, and the perfect cell's highest filled level, 1.609 eV, is taken away. The shares are from VASP's projections on the atoms.

| Band | Level (eV) | Filling | Atoms spanned | Largest shares |
|---|---|---|---|---|
| 275 | 0.12 | 0.98 | 16.7 | Pd66 12%, Pd62 11%, Pd65 11% |
| 276 | 0.17 | 0.02 | 12.4 | Pd65 19%, Pd66 12%, Pd62 10% |
| 277 | 0.19 | 0.00 | 13.4 | Pd58 15%, Pd57 14%, Pd61 10% |

The defect, or an ion beside it, has taken one or more electrons from the host, each of which leaves a hole. The orbital that holds the hole, or part of it, spans 12.4 atoms and lies near the valence band's edge, so the hole has gone to the band. From this start the defect doesn't localise that carrier, so this isn't counted as a charge state of its own. The carrier is taken as free, which leaves out any weaker binding.

##### Charge +3

VASP printed this energy after each step of the relaxation, in eV, and then these last iterations.

```
   1 F= -.76995187E+03 E0= -.76994717E+03  d E =-.939962E-02  mag=     1.1670
   1 F= -.77050517E+03 E0= -.77050075E+03  d E =-.770505E+03  mag=     1.7752
   2 F= -.77069729E+03 E0= -.77069120E+03  d E =-.770697E+03  mag=     1.7544
   1 F= -.77076718E+03 E0= -.77076112E+03  d E =-.121222E-01  mag=     1.4986
   1 F= -.77082213E+03 E0= -.77081579E+03  d E =-.126787E-01  mag=     1.4523
   1 F= -.77084819E+03 E0= -.77084267E+03  d E =-.110490E-01  mag=     1.4250
   1 F= -.77086580E+03 E0= -.77086109E+03  d E =-.942631E-02  mag=     1.3594
   1 F= -.77087561E+03 E0= -.77087216E+03  d E =-.689297E-02  mag=     1.2433
   1 F= -.77088302E+03 E0= -.77087997E+03  d E =-.610275E-02  mag=     1.1811
   1 F= -.77088970E+03 E0= -.77088694E+03  d E =-.552687E-02  mag=     1.1210
   1 F= -.77089536E+03 E0= -.77089397E+03  d E =-.277826E-02  mag=     1.0184
   1 F= -.77089720E+03 E0= -.77089633E+03  d E =-.173292E-02  mag=     1.0017
   1 F= -.77090221E+03 E0= -.77090137E+03  d E =-.168595E-02  mag=     1.0004

       N       E                     dE             d eps       ncg     rms          rms(c)
...
DAV:   7    -0.770914876212E+03    0.28709E-01   -0.10415E-01  1472   0.109E+00    0.152E+00
DAV:   8    -0.770904520424E+03    0.10356E-01   -0.13291E-01  1536   0.106E+00    0.116E+00
DAV:   9    -0.770902037659E+03    0.24828E-02   -0.44502E-02  1256   0.605E-01    0.422E-01
DAV:  10    -0.770902440589E+03   -0.40293E-03   -0.65159E-03  1424   0.234E-01    0.346E-01
DAV:  11    -0.770902212705E+03    0.22788E-03   -0.64521E-03  1448   0.183E-01    0.227E-01
DAV:  12    -0.770902209916E+03    0.27896E-05   -0.13103E-03  1080   0.108E-01
   1 F= -.77090221E+03 E0= -.77090137E+03  d E =-.168595E-02  mag=     1.0004

  free  energy   TOTEN  =      -770.90220992 eV
  energy  without entropy=     -770.90052396  energy(sigma->0) =     -770.90136694
```

It has 1 electron more than the nominal charges would give. It started from PET-MAD's structure, with the bonds round one or two ions bent to hold the extra charge, slightly shaken. In 13 steps F fell by 0.95 eV, E0 ended at −770.9014 eV, and the largest force ended at 0.037 eV/Å. The cell's moment is 1.00 μB.

Its atoms are S 1 to 8, Cl 9 to 56 and Pd 57 to 73. These are the relaxed atoms nearest to the defect, and any others that moved far or hold much spin, with the moments that VASP found in their spheres.

| Atom | From the defect (Å) | Offset x, y, z (Å) | Moved (Å) | Moment (μB) |
|---|---|---|---|---|
| Pd73 (the defect's) | 0.00 | 0.00 0.00 0.00 |  | 0.02 |
| S1 | 2.23 | 1.64 0.57 −1.39 | 0.35 | 0.01 |
| Cl16 | 2.26 | −0.90 1.96 −0.67 | 1.20 | 0.01 |
| Cl51 | 2.45 | 1.12 −1.98 0.93 | 0.72 | 0.06 |
| Cl54 | 2.53 | −1.74 −0.82 1.65 | 0.28 | 0.01 |
| Cl56 | 3.14 | −0.01 −2.13 −2.30 | 0.11 | 0.01 |
| Pd70 | 3.21 | 2.21 −1.57 −1.71 | 0.19 | 0.27 |
| Cl13 | 3.29 | 0.02 1.60 2.88 | 0.16 | 0.00 |
| Cl19 | 3.44 | 2.90 0.71 1.71 | 0.43 | 0.00 |
| Cl46 | 3.50 | −3.04 −0.67 −1.59 | 0.16 | 0.01 |
| Cl12 | 3.54 | 0.98 1.04 −3.23 | 0.80 | 0.01 |
| Pd57 | 3.98 | 3.38 −1.59 1.38 | 0.25 | 0.23 |
| Pd63 | 4.06 | −1.90 0.49 3.56 | 0.20 | 0.00 |
| Pd64 | 4.17 | 1.81 0.39 3.74 | 0.10 | 0.01 |
| Cl45 | 4.50 | −2.86 3.40 0.69 | 0.52 | 0.00 |
| Cl10 | 4.62 | 4.36 −0.97 −1.19 | 0.50 | 0.12 |
| Cl24 | 5.08 | 0.07 −2.91 4.16 | 0.39 | −0.01 |
| S8 | 5.41 | 3.58 −3.82 1.37 | 0.40 | 0.00 |
| Cl15 | 5.54 | 0.53 5.44 0.93 | 0.35 | −0.12 |
| Cl11 | 5.95 | 3.44 3.65 3.20 | 0.38 | −0.01 |
| Cl9 | 6.23 | 5.01 3.68 0.47 | 0.33 | 0.00 |
| Pd62 | 6.49 | 0.06 2.36 6.05 | 0.12 | 0.15 |
| Cl47 | 6.50 | 3.69 −4.17 3.35 | 0.35 | 0.01 |
| Pd58 | 6.58 | 1.23 6.25 −1.65 | 0.19 | −0.26 |
| Pd61 | 6.83 | 2.70 6.15 1.24 | 0.24 | −0.29 |
| Cl28 | 7.21 | 7.11 0.88 −0.82 | 0.33 | 0.00 |
| Pd65 | 7.35 | −2.62 2.30 −6.48 | 0.22 | 0.41 |
| Cl34 | 7.50 | 2.24 2.88 6.55 | 0.49 | 0.17 |
| Cl22 | 7.86 | 3.39 6.98 −1.28 | 0.31 | −0.12 |

VASP's levels round the last filled one were these, in eV.

```
 spin component 1
 k-point     1 :       0.2300    0.2700    0.3750
  band No.  band energies     occupation
    271       1.4396      1.00000
    272       1.4737      1.00000
    273       1.5249      1.00000
    274       1.5414      1.00000
    275       1.6155      1.00000
    276       1.7956      1.00000
    277       1.9255      0.00016
    278       2.9120      0.00000
    279       2.9810      0.00000
    280       3.0631      0.00000
    281       3.1315      0.00000
    282       3.1818      0.00000
 spin component 2
 k-point     1 :       0.2300    0.2700    0.3750
  band No.  band energies     occupation
    270       1.4342      1.00000
    271       1.4812      1.00000
    272       1.5274      1.00000
    273       1.5846      1.00000
    274       1.6353      1.00000
    275       1.8472      0.97449
    276       1.9024      0.02535
    277       2.0157      0.00000
    278       2.9685      0.00000
    279       3.0210      0.00000
    280       3.0940      0.00000
    281       3.1346      0.00000
```

The mean potential at the atoms differs from the perfect cell's so that −0.034 eV is added to each, and the perfect cell's highest filled level, 1.609 eV, is taken away. The shares are from VASP's projections on the atoms.

| Spin | Band | Level (eV) | Filling | Atoms spanned | Largest shares |
|---|---|---|---|---|---|
| up | 276 | 0.15 | 1.00 | 4.9 | Pd66 32%, Pd69 30%, Cl39 9% |
| up | 277 | 0.28 | 0.00 | 5 | Pd61 31%, Pd58 28%, Cl22 11% |
| up | 278 | 1.27 | 0.00 | 7.4 | Pd65 33%, S4 9%, Cl27 8% |
| down | 275 | 0.20 | 0.97 | 5.5 | Pd66 30%, Pd69 28%, Cl39 8% |
| down | 276 | 0.26 | 0.03 | 6.2 | Pd70 29%, Pd57 24%, Cl10 11% |
| down | 277 | 0.37 | 0.00 | 4.2 | Pd65 42%, Pd62 16%, Cl34 16% |

VASP's potentials at the atoms were these, in eV.

```
       1 -93.9014       2 -95.3077       3 -95.2834       4 -95.2062       5 -95.2189
       6 -94.9670       7 -94.8609       8 -95.0533       9 -97.8162      10 -96.1318
      11 -97.7906      12 -97.1804      13 -96.9707      14 -96.8570      15 -96.3156
      16 -95.5533      17 -96.7559      18 -96.7937      19 -96.9117      20 -96.7518
      21 -97.7474      22 -96.4459      23 -97.7147      24 -97.8029      25 -96.7612
      26 -96.8801      27 -96.1656      28 -97.8167      29 -96.8740      30 -96.7192
      31 -96.8385      32 -96.8615      33 -97.4494      34 -96.6207      35 -97.4574
      36 -97.7179      37 -96.7450      38 -96.7925      39 -95.6596      40 -97.7452
      41 -96.6355      42 -96.8155      43 -96.8267      44 -96.5676      45 -97.6243
      46 -95.6369      47 -97.7245      48 -97.4015      49 -96.8852      50 -96.8673
      51 -97.0132      52 -97.3877      53 -96.5693      54 -97.2720      55 -96.6720
      56 -96.5777      57 -83.9008      58 -83.9538      59 -83.0762      60 -83.0966
      61 -83.9999      62 -83.7105      63 -83.1723      64 -83.2346      65 -84.2115
      66 -83.1759      67 -83.0367      68 -83.0628      69 -83.2649      70 -83.6055
      71 -82.9461      72 -83.0598      73 -82.9673
```

The point-charge model gives +2.601 eV for the images. Beyond 5.67 Å the 44 far atoms' potentials differ from the model's by +0.306 V, with a scatter of 0.351 V. So E_corr = 2.601 − (+3)(0.306) = +1.682 eV.

E_defect − E_perfect = −770.9014 − (−742.6386) = −28.263 eV.

With the second sampling of k the same atoms gave this.

```
   1 F= -.77091305E+03 E0= -.77091303E+03  d E =-.380554E-04  mag=     1.0000
```

There the difference is −770.9130 − (−742.6242) = −28.289 eV. The error bar is √(0.026² + 1.054² + 0.002²), which is rounded to 1.06 eV.

Against the pure elements, with E_F = 0, E_f = −28.263 + (1.682) − (−22.691) + (+3)(0.901) = −1.19 ± 1.06 eV. It becomes −1.19 − (−1.10) = −0.09 eV when fixed by the rival phases.

##### Charge +2

VASP printed this energy after each step of the relaxation, in eV, and then these last iterations.

```
   1 F= -.76811810E+03 E0= -.76811221E+03  d E =-.117736E-01  mag=     1.1837
   1 F= -.76868794E+03 E0= -.76868174E+03  d E =-.768688E+03  mag=     0.2577
   2 F= -.76890032E+03 E0= -.76889394E+03  d E =-.768900E+03  mag=     0.5067
   1 F= -.76894179E+03 E0= -.76893646E+03  d E =-.106639E-01  mag=     2.0000
   1 F= -.76885462E+03 E0= -.76884376E+03  d E =-.217222E-01  mag=     0.0151
   1 F= -.76888898E+03 E0= -.76887998E+03  d E =-.179955E-01  mag=     0.4795
   1 F= -.76897881E+03 E0= -.76897017E+03  d E =-.172774E-01  mag=    -0.2294
   1 F= -.76898857E+03 E0= -.76898010E+03  d E =-.169475E-01  mag=    -0.2413
   1 F= -.76899544E+03 E0= -.76898743E+03  d E =-.160173E-01  mag=    -0.2894
   1 F= -.76898182E+03 E0= -.76897487E+03  d E =-.139013E-01  mag=     0.1721
   1 F= -.76883118E+03 E0= -.76882149E+03  d E =-.193853E-01  mag=    -0.0121
   1 F= -.76889305E+03 E0= -.76888384E+03  d E =-.184098E-01  mag=     0.0369
   1 F= -.76889718E+03 E0= -.76888783E+03  d E =-.187019E-01  mag=    -0.0005
   1 F= -.76890040E+03 E0= -.76889131E+03  d E =-.181816E-01  mag=     0.0024
   1 F= -.76889309E+03 E0= -.76888398E+03  d E =-.182389E-01  mag=    -0.0123
   1 F= -.76900966E+03 E0= -.76900396E+03  d E =-.113876E-01  mag=     2.0016
   1 F= -.76901301E+03 E0= -.76900737E+03  d E =-.769013E+03  mag=     2.0000
   2 F= -.76901816E+03 E0= -.76901250E+03  d E =-.769018E+03  mag=     2.0000
   3 F= -.76902386E+03 E0= -.76901812E+03  d E =-.769024E+03  mag=     2.0000
   4 F= -.76902925E+03 E0= -.76902349E+03  d E =-.769029E+03  mag=     2.0000
   5 F= -.76902434E+03 E0= -.76901982E+03  d E =-.769024E+03  mag=     2.0000
   6 F= -.76903882E+03 E0= -.76903359E+03  d E =-.769039E+03  mag=     2.0000
   7 F= -.76904545E+03 E0= -.76904080E+03  d E =-.769045E+03  mag=     2.0000
   8 F= -.76901871E+03 E0= -.76901780E+03  d E =-.769019E+03  mag=     2.0000
   9 F= -.76905961E+03 E0= -.76905722E+03  d E =-.769060E+03  mag=     1.9995
  10 F= -.76905444E+03 E0= -.76905429E+03  d E =-.769054E+03  mag=     1.9906
  11 F= -.76907217E+03 E0= -.76907144E+03  d E =-.769072E+03  mag=     1.9915
  12 F= -.76907808E+03 E0= -.76907766E+03  d E =-.769078E+03  mag=     2.0001
  13 F= -.76907067E+03 E0= -.76907067E+03  d E =-.769071E+03  mag=     2.0026
  14 F= -.76908937E+03 E0= -.76908937E+03  d E =-.769089E+03  mag=     1.9938
  15 F= -.76909180E+03 E0= -.76909179E+03  d E =-.769092E+03  mag=     2.0015
  16 F= -.76909362E+03 E0= -.76909362E+03  d E =-.769094E+03  mag=     2.0035
  17 F= -.76909472E+03 E0= -.76909472E+03  d E =-.769095E+03  mag=     2.0064
   1 F= -.76909529E+03 E0= -.76909529E+03  d E =-.144959E-07  mag=     2.0000

       N       E                     dE             d eps       ncg     rms          rms(c)
...
DAV:   3    -0.769120052127E+03    0.60923E-01   -0.46543E-01  1256   0.243E+00    0.191E+00
DAV:   4    -0.769097164912E+03    0.22887E-01   -0.21226E-01  1248   0.179E+00    0.100E+00
DAV:   5    -0.769095961456E+03    0.12035E-02   -0.34103E-02  1200   0.610E-01    0.499E-01
DAV:   6    -0.769095938768E+03    0.22688E-04   -0.76846E-03  1368   0.260E-01    0.403E-01
DAV:   7    -0.769095349917E+03    0.58885E-03   -0.33599E-03  1272   0.200E-01    0.163E-01
DAV:   8    -0.769095289033E+03    0.60885E-04   -0.10916E-03  1200   0.111E-01
   1 F= -.76909529E+03 E0= -.76909529E+03  d E =-.144959E-07  mag=     2.0000

  free  energy   TOTEN  =      -769.09528903 eV
  energy  without entropy=     -769.09528902  energy(sigma->0) =     -769.09528903
```

It has 2 electrons more than the nominal charges would give. It started from PET-MAD's structure, with the bonds round one or two ions bent to hold the extra charge, slightly shaken. In 34 steps F fell by 0.98 eV, E0 ended at −769.0953 eV, and the largest force ended at 0.024 eV/Å. The cell's moment is 2.00 μB.

Its atoms are S 1 to 8, Cl 9 to 56 and Pd 57 to 73. These are the relaxed atoms nearest to the defect, and any others that moved far or hold much spin, with the moments that VASP found in their spheres.

| Atom | From the defect (Å) | Offset x, y, z (Å) | Moved (Å) | Moment (μB) |
|---|---|---|---|---|
| Pd73 (the defect's) | 0.00 | 0.00 0.00 0.00 |  | 0.01 |
| S1 | 2.24 | 1.65 0.55 −1.41 | 0.34 | 0.00 |
| Cl16 | 2.26 | −0.90 1.96 −0.65 | 1.20 | 0.00 |
| Cl51 | 2.44 | 1.07 −1.98 0.95 | 0.73 | 0.03 |
| Cl54 | 2.54 | −1.78 −0.80 1.62 | 0.32 | 0.00 |
| Cl56 | 3.20 | 0.00 −2.07 −2.44 | 0.26 | 0.01 |
| Pd70 | 3.24 | 2.20 −1.58 −1.79 | 0.20 | 0.14 |
| Cl13 | 3.29 | 0.00 1.60 2.87 | 0.19 | 0.00 |
| Cl19 | 3.45 | 2.89 0.68 1.75 | 0.47 | 0.01 |
| Cl12 | 3.54 | 0.96 1.12 −3.22 | 0.79 | 0.00 |
| Cl46 | 3.56 | −3.10 −0.62 −1.64 | 0.16 | 0.00 |
| Pd57 | 3.97 | 3.36 −1.61 1.39 | 0.24 | 0.38 |
| Pd63 | 4.07 | −1.93 0.51 3.55 | 0.24 | 0.00 |
| Pd64 | 4.17 | 1.76 0.38 3.76 | 0.11 | 0.01 |
| Cl45 | 4.48 | −2.89 3.35 0.71 | 0.51 | 0.00 |
| Cl10 | 4.55 | 4.29 −1.12 −1.00 | 0.72 | 0.20 |
| Cl24 | 4.95 | 0.03 −2.83 4.06 | 0.35 | 0.00 |
| Cl53 | 5.20 | 2.80 −3.84 −2.10 | 0.32 | 0.00 |
| S8 | 5.39 | 3.52 −3.87 1.31 | 0.40 | 0.01 |
| Cl11 | 5.97 | 3.41 3.58 3.34 | 0.34 | 0.00 |
| Cl18 | 6.09 | 5.56 −1.32 2.10 | 0.38 | 0.03 |
| Cl47 | 6.37 | 3.49 −4.18 3.30 | 0.49 | 0.02 |
| Pd62 | 6.50 | 0.01 2.36 6.06 | 0.12 | 0.17 |
| Pd65 | 7.35 | −2.66 2.26 −6.47 | 0.20 | 0.39 |
| Cl34 | 7.49 | 2.21 2.85 6.56 | 0.51 | 0.17 |
| Cl27 | 8.48 | −4.85 1.59 −6.77 | 0.32 | 0.08 |

VASP's levels round the last filled one were these, in eV.

```
 spin component 1
 k-point     1 :       0.2300    0.2700    0.3750
  band No.  band energies     occupation
    272       1.4610      1.00000
    273       1.5008      1.00000
    274       1.5549      1.00000
    275       1.5877      1.00000
    276       1.7215      1.00000
    277       1.7807      1.00000
    278       2.7597      0.00000
    279       2.8795      0.00000
    280       2.9906      0.00000
    281       3.0909      0.00000
    282       3.1316      0.00000
    283       3.2084      0.00000
 spin component 2
 k-point     1 :       0.2300    0.2700    0.3750
  band No.  band energies     occupation
    270       1.4903      1.00000
    271       1.5299      1.00000
    272       1.5675      1.00000
    273       1.6007      1.00000
    274       1.7313      1.00000
    275       1.7891      1.00000
    276       1.9366      0.00000
    277       1.9475      0.00000
    278       2.9281      0.00000
    279       2.9973      0.00000
    280       3.0613      0.00000
    281       3.1387      0.00000
```

The mean potential at the atoms differs from the perfect cell's so that −0.069 eV is added to each, and the perfect cell's highest filled level, 1.609 eV, is taken away. The shares are from VASP's projections on the atoms.

| Spin | Band | Level (eV) | Filling | Atoms spanned | Largest shares |
|---|---|---|---|---|---|
| up | 277 | 0.10 | 1.00 | 8.8 | Pd61 19%, Pd58 16%, Pd66 16% |
| up | 278 | 1.08 | 0.00 | 4.5 | Pd57 43%, S8 12%, Cl18 9% |
| up | 279 | 1.20 | 0.00 | 4.5 | Pd65 43%, S4 12%, Cl27 10% |
| down | 275 | 0.11 | 1.00 | 8.9 | Pd61 20%, Pd58 17%, Pd66 14% |
| down | 276 | 0.26 | 0.00 | 6.7 | Pd57 32%, Cl10 15%, Pd70 11% |
| down | 277 | 0.27 | 0.00 | 6.5 | Pd65 32%, Pd62 15%, Cl34 12% |
| down | 278 | 1.25 | 0.00 | 5.5 | Pd57 39%, S8 10%, Cl18 8% |

But the nominal charges don't describe this state. The lowest empty orbital is led by Pd57, where an electron's potential energy has changed by −1.0 eV, so that ion has been oxidised.

VASP's potentials at the atoms were these, in eV.

```
       1 -93.8560       2 -94.9694       3 -94.9880       4 -95.2615       5 -95.1356
       6 -95.0474       7 -94.9284       8 -95.0694       9 -97.4801      10 -96.6394
      11 -97.4937      12 -97.1439      13 -97.0464      14 -96.8892      15 -95.5737
      16 -95.5946      17 -96.5671      18 -96.9439      19 -97.0501      20 -96.5921
      21 -97.8476      22 -95.7109      23 -97.7903      24 -97.5463      25 -96.8093
      26 -97.0011      27 -96.2773      28 -97.5324      29 -96.9710      30 -96.5145
      31 -96.6271      32 -96.9062      33 -97.5288      34 -96.6897      35 -97.5289
      36 -97.6790      37 -96.7442      38 -96.7262      39 -95.6769      40 -97.7703
      41 -96.6558      42 -96.8574      43 -96.9360      44 -96.6687      45 -97.7471
      46 -95.6764      47 -97.7960      48 -97.4688      49 -96.8533      50 -96.8774
      51 -96.9803      52 -97.4702      53 -96.6720      54 -97.2984      55 -96.6972
      56 -96.6212      57 -84.3022      58 -83.2084      59 -83.0702      60 -83.0606
      61 -83.1750      62 -83.7890      63 -83.2234      64 -83.3479      65 -84.2406
      66 -83.1720      67 -83.1606      68 -82.9933      69 -83.2518      70 -83.4070
      71 -82.9273      72 -83.1257      73 -82.9701
```

The point-charge model gives +1.156 eV for the images. Beyond 5.67 Å the 44 far atoms' potentials differ from the model's by +0.148 V, with a scatter of 0.294 V. So E_corr = 1.156 − (+2)(0.148) = +0.860 eV.

E_defect − E_perfect = −769.0953 − (−742.6386) = −26.457 eV.

With the second sampling of k the same atoms gave this.

```
   1 F= -.76910762E+03 E0= -.76910762E+03  d E =-.436430E-11  mag=     2.0000
```

There the difference is −769.1076 − (−742.6242) = −26.483 eV. The error bar is √(0.027² + 0.589² + 0.003²), which is rounded to 0.59 eV.

Against the pure elements, with E_F = 0, E_f = −26.457 + (0.860) − (−22.691) + (+2)(0.901) = −1.10 ± 0.59 eV. It becomes −1.10 − (−1.10) = 0.00 eV when fixed by the rival phases.

##### Charge +1

VASP printed this energy after each step of the relaxation, in eV, and then these last iterations.

```
   1 F= -.76622684E+03 E0= -.76622065E+03  d E =-.123676E-01  mag=     1.0103
   1 F= -.76690258E+03 E0= -.76689727E+03  d E =-.766903E+03  mag=    -0.9991
   2 F= -.76714287E+03 E0= -.76713748E+03  d E =-.767143E+03  mag=    -1.0053
   3 F= -.76717406E+03 E0= -.76716859E+03  d E =-.767174E+03  mag=    -0.9966
   4 F= -.76719517E+03 E0= -.76718978E+03  d E =-.767195E+03  mag=    -0.9994
   5 F= -.76720327E+03 E0= -.76719792E+03  d E =-.767203E+03  mag=    -1.0006
   6 F= -.76721234E+03 E0= -.76720699E+03  d E =-.767212E+03  mag=    -0.9998
   7 F= -.76722007E+03 E0= -.76721507E+03  d E =-.767220E+03  mag=    -1.0021
   8 F= -.76722418E+03 E0= -.76721931E+03  d E =-.767224E+03  mag=    -0.9989
   9 F= -.76722713E+03 E0= -.76722246E+03  d E =-.767227E+03  mag=    -0.9995
   1 F= -.76722961E+03 E0= -.76722533E+03  d E =-.855737E-02  mag=    -0.9991

       N       E                     dE             d eps       ncg     rms          rms(c)
...
DAV:  12    -0.767230666472E+03   -0.38176E-03   -0.10377E-03   952   0.602E-02    0.451E-01
DAV:  13    -0.767229940679E+03    0.72579E-03   -0.14136E-03  1024   0.127E-01    0.306E-01
DAV:  14    -0.767229964142E+03   -0.23463E-04   -0.95964E-03  1504   0.316E-01    0.487E-01
DAV:  15    -0.767229384501E+03    0.57964E-03   -0.37051E-03  1176   0.129E-01    0.104E-01
DAV:  16    -0.767229601792E+03   -0.21729E-03   -0.18138E-04   704   0.373E-02    0.573E-02
DAV:  17    -0.767229610904E+03   -0.91123E-05   -0.15755E-04   680   0.340E-02
   1 F= -.76722961E+03 E0= -.76722533E+03  d E =-.855737E-02  mag=    -0.9991

  free  energy   TOTEN  =      -767.22961090 eV
  energy  without entropy=     -767.22105354  energy(sigma->0) =     -767.22533222
```

It started from PET-MAD's structure, with the bonds round one or two ions bent to hold the extra charge, slightly shaken. In 11 steps F fell by 1.00 eV, E0 ended at −767.2253 eV, and the largest force ended at 0.039 eV/Å. The cell's moment is −1.00 μB.

Its atoms are S 1 to 8, Cl 9 to 56 and Pd 57 to 73. These are the relaxed atoms nearest to the defect, and any others that moved far or hold much spin, with the moments that VASP found in their spheres.

| Atom | From the defect (Å) | Offset x, y, z (Å) | Moved (Å) | Moment (μB) |
|---|---|---|---|---|
| Pd73 (the defect's) | 0.00 | 0.00 0.00 0.00 |  | −0.01 |
| S1 | 2.24 | 1.63 0.57 −1.42 | 0.35 | −0.01 |
| Cl16 | 2.26 | −0.88 1.98 −0.62 | 1.20 | −0.01 |
| Cl51 | 2.44 | 1.07 −1.99 0.93 | 0.70 | −0.03 |
| Cl54 | 2.54 | −1.75 −0.78 1.66 | 0.28 | 0.00 |
| Cl56 | 3.16 | 0.02 −2.15 −2.31 | 0.12 | −0.01 |
| Pd70 | 3.25 | 2.24 −1.54 −1.78 | 0.20 | −0.17 |
| Cl13 | 3.34 | 0.00 1.64 2.91 | 0.18 | 0.00 |
| Cl19 | 3.38 | 2.85 0.69 1.69 | 0.39 | 0.00 |
| Cl46 | 3.50 | −3.06 −0.64 −1.57 | 0.14 | 0.00 |
| Cl12 | 3.53 | 0.91 1.09 −3.24 | 0.85 | −0.01 |
| Pd57 | 3.93 | 3.32 −1.59 1.38 | 0.25 | −0.11 |
| Pd63 | 4.10 | −1.90 0.51 3.60 | 0.18 | 0.00 |
| Pd64 | 4.18 | 1.80 0.42 3.75 | 0.13 | −0.01 |
| Cl45 | 4.53 | −2.87 3.43 0.71 | 0.51 | 0.00 |
| Cl10 | 4.67 | 4.38 −0.88 −1.35 | 0.38 | −0.05 |
| Cl24 | 4.90 | 0.10 −2.77 4.05 | 0.30 | 0.00 |
| S8 | 5.37 | 3.53 −3.81 1.34 | 0.42 | 0.00 |
| Cl47 | 6.43 | 3.59 −4.16 3.34 | 0.42 | 0.00 |
| Pd62 | 6.51 | 0.07 2.45 6.03 | 0.07 | −0.12 |
| Pd65 | 7.31 | −2.68 2.23 −6.43 | 0.10 | −0.14 |

VASP's levels round the last filled one were these, in eV.

```
 spin component 1
 k-point     1 :       0.2300    0.2700    0.3750
  band No.  band energies     occupation
    271       1.5021      1.00000
    272       1.5278      1.00000
    273       1.5651      1.00000
    274       1.6845      1.00000
    275       1.7582      0.97953
    276       1.7745      0.81312
    277       1.7986      0.20758
    278       2.9865      0.00000
    279       3.1042      0.00000
    280       3.1477      0.00000
    281       3.1830      0.00000
    282       3.2214      0.00000
 spin component 2
 k-point     1 :       0.2300    0.2700    0.3750
  band No.  band energies     occupation
    272       1.4921      1.00000
    273       1.5285      1.00000
    274       1.5465      1.00000
    275       1.5635      1.00000
    276       1.6731      1.00000
    277       1.7376      0.99977
    278       2.9795      0.00000
    279       3.0890      0.00000
    280       3.1279      0.00000
    281       3.1713      0.00000
    282       3.2079      0.00000
    283       3.2208      0.00000
```

The mean potential at the atoms differs from the perfect cell's so that −0.107 eV is added to each, and the perfect cell's highest filled level, 1.609 eV, is taken away. The shares are from VASP's projections on the atoms.

| Spin | Band | Level (eV) | Filling | Atoms spanned | Largest shares |
|---|---|---|---|---|---|
| up | 276 | 0.06 | 0.81 | 11.4 | Pd65 17%, Pd62 16%, Pd70 13% |
| up | 277 | 0.08 | 0.21 | 9.8 | Pd70 19%, Pd65 15%, Pd57 13% |
| up | 278 | 1.27 | 0.00 | 7.3 | Pd63 29%, Pd64 19%, Cl13 7% |
| down | 277 | 0.02 | 1.00 | 6.4 | Pd61 30%, Pd58 23%, Cl22 7% |
| down | 278 | 1.26 | 0.00 | 7.5 | Pd63 29%, Pd64 18%, Cl13 7% |

The defect, or an ion beside it, has taken one or more electrons from the host, each of which leaves a hole. The orbital that holds the hole, or part of it, spans 11.4 atoms and lies near the valence band's edge, so the hole has gone to the band. From this start the defect doesn't localise that carrier, so this isn't counted as a charge state of its own. The carrier is taken as free, which leaves out any weaker binding.

##### Charge 0

VASP printed this energy after each step of the relaxation, in eV, and then these last iterations.

```
   1 F= -.76423127E+03 E0= -.76423127E+03  d E =-.762737E-26  mag=    -0.0001
   1 F= -.76508747E+03 E0= -.76508747E+03  d E =-.765087E+03  mag=     0.0003
   2 F= -.76535298E+03 E0= -.76535298E+03  d E =-.765353E+03  mag=    -0.0002
   3 F= -.76537906E+03 E0= -.76537906E+03  d E =-.765379E+03  mag=    -0.0001
   4 F= -.76540378E+03 E0= -.76540378E+03  d E =-.765404E+03  mag=     0.0000
   5 F= -.76541547E+03 E0= -.76541547E+03  d E =-.765415E+03  mag=    -0.0000
   6 F= -.76542327E+03 E0= -.76542327E+03  d E =-.765423E+03  mag=     0.0000
   7 F= -.76542721E+03 E0= -.76542721E+03  d E =-.765427E+03  mag=     0.0000
   8 F= -.76543106E+03 E0= -.76543106E+03  d E =-.765431E+03  mag=     0.0000
   9 F= -.76543291E+03 E0= -.76543291E+03  d E =-.765433E+03  mag=    -0.0000
  10 F= -.76543447E+03 E0= -.76543447E+03  d E =-.765434E+03  mag=    -0.0000
   1 F= -.76543500E+03 E0= -.76543500E+03  d E =-.203081E-16  mag=    -0.0000

       N       E                     dE             d eps       ncg     rms          rms(c)
...
DAV:   3    -0.765436825592E+03    0.31468E-01   -0.13409E-01  1312   0.883E-01    0.592E-01
DAV:   4    -0.765436179241E+03    0.64635E-03   -0.49188E-02  1456   0.609E-01    0.495E-01
DAV:   5    -0.765435794333E+03    0.38491E-03   -0.78865E-03  1312   0.246E-01    0.329E-01
DAV:   6    -0.765435248408E+03    0.54592E-03   -0.16160E-03  1280   0.142E-01    0.173E-01
DAV:   7    -0.765435025204E+03    0.22320E-03   -0.10542E-03  1184   0.877E-02    0.636E-02
DAV:   8    -0.765434995934E+03    0.29270E-04   -0.24510E-04   704   0.472E-02
   1 F= -.76543500E+03 E0= -.76543500E+03  d E =-.203081E-16  mag=    -0.0000

  free  energy   TOTEN  =      -765.43499593 eV
  energy  without entropy=     -765.43499593  energy(sigma->0) =     -765.43499593
```

It has 4 electrons more than the nominal charges would give. It started from PET-MAD's structure, with the bonds round one or two ions bent to hold the extra charge, slightly shaken. In 12 steps F fell by 1.20 eV, E0 ended at −765.4350 eV, and the largest force ended at 0.022 eV/Å. The cell's moment is 0.00 μB.

Its atoms are S 1 to 8, Cl 9 to 56 and Pd 57 to 73. These are the relaxed atoms nearest to the defect, and any others that moved far or hold much spin, with the moments that VASP found in their spheres.

| Atom | From the defect (Å) | Offset x, y, z (Å) | Moved (Å) | Moment (μB) |
|---|---|---|---|---|
| Pd73 (the defect's) | 0.00 | 0.00 0.00 0.00 |  | 0.00 |
| S1 | 2.24 | 1.63 0.58 −1.43 | 0.35 | 0.00 |
| Cl16 | 2.26 | −0.88 2.00 −0.61 | 1.22 | 0.00 |
| Cl51 | 2.44 | 1.04 −1.98 0.97 | 0.69 | 0.00 |
| Cl54 | 2.55 | −1.77 −0.78 1.67 | 0.27 | 0.00 |
| Cl56 | 3.16 | 0.04 −2.16 −2.30 | 0.12 | 0.00 |
| Pd70 | 3.28 | 2.27 −1.49 −1.84 | 0.20 | 0.00 |
| Cl13 | 3.32 | 0.00 1.63 2.89 | 0.17 | 0.00 |
| Cl19 | 3.38 | 2.85 0.69 1.68 | 0.38 | 0.00 |
| Cl46 | 3.48 | −3.06 −0.62 −1.54 | 0.11 | 0.00 |
| Cl12 | 3.54 | 0.87 1.13 −3.24 | 0.88 | 0.00 |
| Pd57 | 3.93 | 3.31 −1.59 1.39 | 0.25 | 0.00 |
| Pd63 | 4.11 | −1.89 0.52 3.61 | 0.17 | 0.00 |
| Pd64 | 4.19 | 1.82 0.45 3.75 | 0.15 | 0.00 |
| Cl45 | 4.54 | −2.90 3.42 0.71 | 0.53 | 0.00 |
| S8 | 5.35 | 3.52 −3.80 1.36 | 0.44 | 0.00 |
| Cl47 | 6.46 | 3.61 −4.16 3.36 | 0.40 | 0.00 |

VASP's levels round the last filled one were these, in eV. The second spin's were the same.

```
 spin component 1
 k-point     1 :       0.2300    0.2700    0.3750
  band No.  band energies     occupation
    272       1.5885      1.00000
    273       1.6198      1.00000
    274       1.6467      1.00000
    275       1.7104      1.00000
    276       1.7409      1.00000
    277       1.8176      1.00000
    278       2.9659      0.00000
    279       3.0923      0.00000
    280       3.1296      0.00000
    281       3.1800      0.00000
    282       3.2256      0.00000
    283       3.2637      0.00000
```

The mean potential at the atoms differs from the perfect cell's so that −0.143 eV is added to each, and the perfect cell's highest filled level, 1.609 eV, is taken away. The shares are from VASP's projections on the atoms.

| Band | Level (eV) | Filling | Atoms spanned | Largest shares |
|---|---|---|---|---|
| 277 | 0.07 | 1.00 | 4.2 | Pd70 44%, Pd57 18%, Cl10 7% |
| 278 | 1.21 | 0.00 | 6.9 | Pd63 32%, Pd64 15%, Cl13 7% |

E_defect − E_perfect = −765.4350 − (−742.6386) = −22.796 eV.

With the second sampling of k the same atoms gave this.

```
   1 F= -.76543161E+03 E0= -.76543161E+03  d E =-.387586E-20  mag=     0.0000
```

There the difference is −765.4316 − (−742.6242) = −22.807 eV. The error bar is √(0.011² + 0.001²), which is rounded to 0.01 eV.

Against the pure elements, with E_F = 0, E_f = −22.796 − (−22.691) = −0.11 ± 0.01 eV. It becomes −0.11 − (−1.10) = 0.99 eV when fixed by the rival phases.

##### Its transition levels

Its lowest states cross where E_F = (−1.10 − (−1.19))/1 = 0.08 eV, from +3 to +2 and E_F = (−0.11 − (−1.10))/2 = 0.50 eV, from +2 to 0.

#### The Pd-on-S antisite, on site S1

##### Charge 0

VASP printed this energy after each step of the relaxation, in eV, and then these last iterations.

```
   1 F= -.75696400E+03 E0= -.75696400E+03  d E =-.298376E-19
   1 F= -.75703464E+03 E0= -.75703464E+03  d E =-.757035E+03
   2 F= -.75706275E+03 E0= -.75706275E+03  d E =-.757063E+03
   3 F= -.75708200E+03 E0= -.75708200E+03  d E =-.757082E+03
   4 F= -.75709797E+03 E0= -.75709797E+03  d E =-.757098E+03
   5 F= -.75710720E+03 E0= -.75710720E+03  d E =-.757107E+03
   6 F= -.75710978E+03 E0= -.75710978E+03  d E =-.757110E+03
   7 F= -.75711231E+03 E0= -.75711231E+03  d E =-.757112E+03
   8 F= -.75711375E+03 E0= -.75711375E+03  d E =-.757114E+03
   9 F= -.75711518E+03 E0= -.75711518E+03  d E =-.757115E+03
   1 F= -.75711628E+03 E0= -.75711628E+03  d E =-.105422E-12
   1 F= -.75706195E+03 E0= -.75706195E+03  d E =-.393468E-12
   1 F= -.75711686E+03 E0= -.75711686E+03  d E =-.211468E-11

       N       E                     dE             d eps       ncg     rms          rms(c)
...
DAV:  27    -0.757118301709E+03    0.27423E-02   -0.14074E-02   776   0.347E-01    0.408E-01
DAV:  28    -0.757117785845E+03    0.51586E-03   -0.47876E-03   616   0.191E-01    0.375E-01
DAV:  29    -0.757117562502E+03    0.22334E-03   -0.61721E-04   464   0.673E-02    0.355E-01
DAV:  30    -0.757117240792E+03    0.32171E-03   -0.21425E-04   336   0.788E-02    0.288E-01
DAV:  31    -0.757116855782E+03    0.38501E-03   -0.11443E-03   624   0.150E-01    0.209E-01
DAV:  32    -0.757116864654E+03   -0.88721E-05   -0.57556E-04   520   0.457E-02
   1 F= -.75711686E+03 E0= -.75711686E+03  d E =-.211468E-11

  free  energy   TOTEN  =      -757.11686465 eV
  energy  without entropy=     -757.11686465  energy(sigma->0) =     -757.11686465
```

It started from PET-MAD's structure, slightly shaken. In 13 steps F fell by 0.15 eV, E0 ended at −757.1169 eV, and the largest force ended at 0.053 eV/Å. Its electrons are even in number, and this run had no unpaired spins.

Its atoms are S 1 to 7, Cl 8 to 55 and Pd 56 to 72. These are the relaxed atoms nearest to the defect, and any others that moved far.

| Atom | From the defect (Å) | Offset x, y, z (Å) | Moved (Å) |
|---|---|---|---|
| Pd56 (the defect's) | 0.00 | 0.00 0.00 0.00 | 1.12 |
| Cl15 | 2.25 | −2.05 0.83 0.40 | 1.16 |
| Cl11 | 2.29 | −0.58 −0.09 −2.22 | 0.93 |
| Cl18 | 2.38 | 0.77 −0.41 2.22 | 0.18 |
| Cl9 | 2.40 | 2.00 −1.06 −0.77 | 0.60 |
| Pd70 | 2.79 | 0.18 −2.22 −1.67 | 0.56 |
| Cl16 | 3.47 | 0.10 3.23 −1.25 | 0.11 |
| S1 | 3.60 | 1.06 2.85 1.92 | 0.12 |
| Pd57 | 3.68 | 1.50 −2.70 2.00 | 0.09 |
| Cl50 | 3.82 | −0.64 −3.40 1.62 | 0.23 |
| Cl8 | 4.07 | 2.95 2.47 1.32 | 0.17 |
| Cl55 | 4.13 | −1.91 −3.12 −1.92 | 0.34 |
| Cl12 | 4.25 | −2.07 0.53 3.68 | 0.21 |
| Cl13 | 4.37 | 2.83 2.14 −2.56 | 0.11 |
| Cl34 | 5.48 | 3.64 −1.41 −3.84 | 0.39 |
| Cl36 | 5.70 | 0.07 −3.47 −4.53 | 0.31 |

These pairs are much closer than any of their kind in the perfect crystal: Pd–Pd at 2.79 Å.

VASP's levels round the last filled one were these, in eV.

```
 k-point     1 :       0.2300    0.2700    0.3750
  band No.  band energies     occupation
    269       1.3867      2.00000
    270       1.4929      2.00000
    271       1.5384      2.00000
    272       1.5849      2.00000
    273       1.6116      2.00000
    274       1.7336      2.00000
    275       2.6614      0.00000
    276       2.9625      0.00000
    277       2.9996      0.00000
    278       3.0291      0.00000
    279       3.0841      0.00000
    280       3.1034      0.00000
```

The mean potential at the atoms differs from the perfect cell's so that +0.010 eV is added to each, and the perfect cell's highest filled level, 1.609 eV, is taken away. The shares are from VASP's projections on the atoms.

| Band | Level (eV) | Filling | Atoms spanned | Largest shares |
|---|---|---|---|---|
| 274 | 0.14 | 1.00 | 3.9 | Pd56 35%, Pd70 33%, Cl15 12% |
| 275 | 1.06 | 0.00 | 5.9 | Pd64 36%, Pd56 16%, Cl28 7% |

E_defect − E_perfect = −757.1169 − (−742.6386) = −14.478 eV.

With the second sampling of k the same atoms gave this.

```
   1 F= -.75710763E+03 E0= -.75710763E+03  d E =-.139021E-19
```

There the difference is −757.1076 − (−742.6242) = −14.483 eV. The error bar is √(0.005² + 0.001²), which is rounded to 0.01 eV.

Against the pure elements, with E_F = 0, E_f = −14.478 − (−22.691) + (−7.876) = 0.34 ± 0.01 eV. It becomes 0.34 − (−1.10) + (−0.02) = 1.41 eV when fixed by the rival phases.

##### Charge −1

VASP printed this energy after each step of the relaxation, in eV, and then these last iterations.

```
   1 F= -.75248302E+03 E0= -.75248294E+03  d E =-.168072E-03  mag=     1.0000
   1 F= -.75376411E+03 E0= -.75376411E+03  d E =-.753764E+03  mag=     0.9984
   2 F= -.75392270E+03 E0= -.75392270E+03  d E =-.753923E+03  mag=     1.0015
   3 F= -.75397862E+03 E0= -.75397862E+03  d E =-.753979E+03  mag=     0.9968
   4 F= -.75402963E+03 E0= -.75402963E+03  d E =-.754030E+03  mag=     0.9995
   5 F= -.75409187E+03 E0= -.75409187E+03  d E =-.754092E+03  mag=     1.0045
   6 F= -.75413113E+03 E0= -.75413113E+03  d E =-.754131E+03  mag=     1.0004
   7 F= -.75417160E+03 E0= -.75417160E+03  d E =-.754172E+03  mag=     1.0002
   8 F= -.75421318E+03 E0= -.75421318E+03  d E =-.754213E+03  mag=     1.0007
   9 F= -.75427972E+03 E0= -.75427972E+03  d E =-.754280E+03  mag=     0.9990
  10 F= -.75416776E+03 E0= -.75416776E+03  d E =-.754168E+03  mag=     0.9990
  11 F= -.75437050E+03 E0= -.75437050E+03  d E =-.754370E+03  mag=     1.0005
  12 F= -.75441798E+03 E0= -.75441798E+03  d E =-.754418E+03  mag=     0.9998
  13 F= -.75444632E+03 E0= -.75444632E+03  d E =-.754446E+03  mag=     0.9997
  14 F= -.75445464E+03 E0= -.75445464E+03  d E =-.754455E+03  mag=     1.0002
  15 F= -.75446040E+03 E0= -.75446040E+03  d E =-.754460E+03  mag=     1.0000
  16 F= -.75446564E+03 E0= -.75446564E+03  d E =-.754466E+03  mag=     1.0001
  17 F= -.75446843E+03 E0= -.75446843E+03  d E =-.754468E+03  mag=     0.9999
  18 F= -.75446975E+03 E0= -.75446975E+03  d E =-.754470E+03  mag=     0.9999
   1 F= -.75447063E+03 E0= -.75447063E+03  d E =-.258766E-12  mag=     1.0000
   1 F= -.75439193E+03 E0= -.75439193E+03  d E =-.214876E-20  mag=    -1.0007
   1 F= -.75447043E+03 E0= -.75447043E+03  d E =-.143944E-13  mag=    -1.0030

       N       E                     dE             d eps       ncg     rms          rms(c)
...
DAV:  16    -0.754471540068E+03   -0.23652E-02   -0.27065E-02  1288   0.396E-01    0.125E+00
DAV:  17    -0.754470560108E+03    0.97996E-03   -0.64634E-03  1592   0.251E-01    0.866E-01
DAV:  18    -0.754470502413E+03    0.57696E-04   -0.61590E-03  1536   0.240E-01    0.463E-01
DAV:  19    -0.754470689762E+03   -0.18735E-03   -0.21744E-03  1272   0.110E-01    0.356E-01
DAV:  20    -0.754470545120E+03    0.14464E-03   -0.21653E-04   672   0.550E-02    0.323E-01
DAV:  21    -0.754470425331E+03    0.11979E-03   -0.61091E-04   960   0.850E-02
   1 F= -.75447043E+03 E0= -.75447043E+03  d E =-.143944E-13  mag=    -1.0030

  free  energy   TOTEN  =      -754.47042533 eV
  energy  without entropy=     -754.47042533  energy(sigma->0) =     -754.47042533
```

It started from the perfect crystal's positions, slightly shaken. In 22 steps F fell by 1.99 eV, E0 ended at −754.4704 eV, and the largest force ended at 0.029 eV/Å. The cell's moment is −1.00 μB.

Its atoms are S 1 to 7, Cl 8 to 55 and Pd 56 to 72. These are the relaxed atoms nearest to the defect, and any others that moved far or hold much spin, with the moments that VASP found in their spheres.

| Atom | From the defect (Å) | Offset x, y, z (Å) | Moved (Å) | Moment (μB) |
|---|---|---|---|---|
| Pd56 (the defect's) | 0.00 | 0.00 0.00 0.00 | 1.03 | −0.15 |
| Cl15 | 2.27 | −2.04 0.88 0.49 | 1.20 | −0.02 |
| Cl11 | 2.34 | −0.63 −0.13 −2.25 | 0.82 | −0.02 |
| Cl18 | 2.37 | 0.65 −0.44 2.24 | 0.15 | −0.02 |
| Cl9 | 2.39 | 1.97 −1.12 −0.77 | 0.54 | −0.01 |
| Pd70 | 2.76 | 0.11 −2.25 −1.60 | 0.59 | −0.03 |
| Cl16 | 3.42 | 0.02 3.21 −1.16 | 0.13 | 0.00 |
| S1 | 3.59 | 0.96 2.81 2.01 | 0.17 | 0.00 |
| Pd57 | 3.69 | 1.44 −2.69 2.08 | 0.12 | 0.00 |
| Cl50 | 3.91 | −0.71 −3.44 1.72 | 0.22 | 0.00 |
| Cl8 | 4.00 | 2.85 2.43 1.39 | 0.23 | 0.00 |
| Cl55 | 4.16 | −1.99 −3.15 −1.84 | 0.36 | −0.01 |
| Cl13 | 4.24 | 2.74 2.10 −2.46 | 0.15 | 0.00 |
| Cl12 | 4.41 | −2.18 0.52 3.80 | 0.25 | −0.04 |
| Pd64 | 4.56 | −0.22 −0.63 4.51 | 0.12 | −0.49 |
| Cl34 | 5.43 | 3.64 −1.41 −3.78 | 0.44 | 0.00 |
| Cl36 | 5.66 | 0.00 −3.50 −4.44 | 0.34 | 0.00 |
| Cl32 | 6.24 | −3.49 −5.04 1.17 | 0.34 | 0.00 |

These pairs are much closer than any of their kind in the perfect crystal: Pd–Pd at 2.76 Å.

VASP's levels round the last filled one were these, in eV.

```
 spin component 1
 k-point     1 :       0.2300    0.2700    0.3750
  band No.  band energies     occupation
    269       1.5596      1.00000
    270       1.5986      1.00000
    271       1.6565      1.00000
    272       1.8022      1.00000
    273       1.8776      1.00000
    274       1.9894      1.00000
    275       2.9198      0.00000
    276       2.9595      0.00000
    277       3.0328      0.00000
    278       3.0708      0.00000
    279       3.1117      0.00000
    280       3.1732      0.00000
 spin component 2
 k-point     1 :       0.2300    0.2700    0.3750
  band No.  band energies     occupation
    270       1.5435      1.00000
    271       1.5768      1.00000
    272       1.6107      1.00000
    273       1.8008      1.00000
    274       1.9287      1.00000
    275       2.6152      1.00000
    276       2.9168      0.00000
    277       2.9514      0.00000
    278       3.0373      0.00000
    279       3.0546      0.00000
    280       3.1115      0.00000
    281       3.1686      0.00000
```

The mean potential at the atoms differs from the perfect cell's so that −0.030 eV is added to each, and the perfect cell's highest filled level, 1.609 eV, is taken away. The shares are from VASP's projections on the atoms.

| Spin | Band | Level (eV) | Filling | Atoms spanned | Largest shares |
|---|---|---|---|---|---|
| up | 272 | 0.16 | 1.00 | 2.8 | Pd64 58%, Cl15 10%, Cl12 6% |
| up | 273 | 0.24 | 1.00 | 3.8 | Pd64 47%, Cl15 14%, Pd56 11% |
| up | 274 | 0.35 | 1.00 | 3.7 | Pd56 42%, Pd70 28%, Cl15 12% |
| up | 275 | 1.28 | 0.00 | 5.7 | Pd72 39%, Cl49 7%, Pd71 7% |
| down | 273 | 0.16 | 1.00 | 6.8 | Cl15 26%, Pd56 18%, Pd64 14% |
| down | 274 | 0.29 | 1.00 | 3.6 | Pd56 42%, Pd70 28%, Cl15 14% |
| down | 275 | 0.98 | 1.00 | 5.1 | Pd64 40%, Pd56 14%, Cl28 7% |
| down | 276 | 1.28 | 0.00 | 6.3 | Pd72 36%, Cl49 7%, Pd71 6% |

VASP's potentials at the atoms were these, in eV.

```
       1 -95.2298       2 -95.2274       3 -95.1746       4 -95.0778       5 -95.2982
       6 -95.2083       7 -95.0457       8 -97.8158       9 -96.6569      10 -97.7906
      11 -96.5847      12 -96.4763      13 -96.9782      14 -95.8628      15 -95.0386
      16 -96.9665      17 -96.8044      18 -97.2533      19 -96.9315      20 -97.7696
      21 -96.0186      22 -97.7149      23 -97.8267      24 -97.0651      25 -96.6326
      26 -95.9399      27 -97.8430      28 -96.4392      29 -96.9035      30 -97.0049
      31 -96.7138      32 -97.8228      33 -95.8952      34 -97.8631      35 -97.6750
      36 -97.1274      37 -97.1587      38 -95.7263      39 -97.7249      40 -97.0006
      41 -96.8658      42 -97.0441      43 -96.8071      44 -97.6590      45 -95.8519
      46 -97.6906      47 -97.8188      48 -97.1256      49 -97.1354      50 -95.8357
      51 -97.8232      52 -97.1214      53 -96.6773      54 -96.9471      55 -96.9670
      56 -82.6458      57 -83.3454      58 -83.4585      59 -83.3047      60 -83.2845
      61 -83.4601      62 -83.3115      63 -83.0598      64 -82.1307      65 -83.4313
      66 -83.4394      67 -83.1448      68 -83.3249      69 -83.4338      70 -83.0830
      71 -83.3494      72 -83.3676
```

The point-charge model gives +0.289 eV for the images. Beyond 5.67 Å the 41 far atoms' potentials differ from the model's by −0.070 V, with a scatter of 0.131 V. So E_corr = 0.289 − (−1)(−0.070) = +0.219 eV.

E_defect − E_perfect = −754.4704 − (−742.6386) = −11.832 eV.

With the second sampling of k the same atoms gave this.

```
   1 F= -.75446503E+03 E0= -.75446503E+03  d E =-.243300E-21  mag=    -1.0000
```

There the difference is −754.4650 − (−742.6242) = −11.841 eV. The error bar is √(0.009² + 0.131² + 0.001²), which is rounded to 0.13 eV.

Against the pure elements, with E_F = 0, E_f = −11.832 + (0.219) − (−22.691) + (−7.876) + (−1)(0.901) = 2.30 ± 0.13 eV. It becomes 2.30 − (−1.10) + (−0.02) = 3.38 eV when fixed by the rival phases.

##### Charge −2

VASP printed this energy after each step of the relaxation, in eV, and then these last iterations.

```
   1 F= -.74932370E+03 E0= -.74931387E+03  d E =-.196715E-01
   1 F= -.75064259E+03 E0= -.75063765E+03  d E =-.750643E+03
   2 F= -.75086469E+03 E0= -.75086290E+03  d E =-.750865E+03
   3 F= -.75100120E+03 E0= -.75100103E+03  d E =-.751001E+03
   4 F= -.75106757E+03 E0= -.75106747E+03  d E =-.751068E+03
   5 F= -.75114534E+03 E0= -.75114492E+03  d E =-.751145E+03
   6 F= -.75117636E+03 E0= -.75117578E+03  d E =-.751176E+03
   7 F= -.75120654E+03 E0= -.75120596E+03  d E =-.751207E+03
   8 F= -.75120105E+03 E0= -.75119989E+03  d E =-.751201E+03
   9 F= -.75128068E+03 E0= -.75127917E+03  d E =-.751281E+03
  10 F= -.75131668E+03 E0= -.75131511E+03  d E =-.751317E+03
  11 F= -.75130241E+03 E0= -.75130116E+03  d E =-.751302E+03
  12 F= -.75137461E+03 E0= -.75137247E+03  d E =-.751375E+03
  13 F= -.75139132E+03 E0= -.75138957E+03  d E =-.751391E+03
  14 F= -.75139791E+03 E0= -.75139598E+03  d E =-.751398E+03
  15 F= -.75140264E+03 E0= -.75140047E+03  d E =-.751403E+03
  16 F= -.75140513E+03 E0= -.75140283E+03  d E =-.751405E+03
  17 F= -.75140727E+03 E0= -.75140487E+03  d E =-.751407E+03
  18 F= -.75140833E+03 E0= -.75140580E+03  d E =-.751408E+03
   1 F= -.75140914E+03 E0= -.75140656E+03  d E =-.516470E-02

       N       E                     dE             d eps       ncg     rms          rms(c)
...
DAV:   9    -0.751414440297E+03    0.52622E-02   -0.20108E-02   632   0.359E-01    0.157E+00
DAV:  10    -0.751409932375E+03    0.45079E-02   -0.26005E-02   744   0.322E-01    0.834E-01
DAV:  11    -0.751409973316E+03   -0.40941E-04   -0.64688E-03   608   0.202E-01    0.725E-01
DAV:  12    -0.751409535446E+03    0.43787E-03   -0.11680E-03   480   0.877E-02    0.572E-01
DAV:  13    -0.751409285819E+03    0.24963E-03   -0.11628E-03   456   0.749E-02    0.398E-01
DAV:  14    -0.751409142607E+03    0.14321E-03   -0.11110E-03   336   0.585E-02
   1 F= -.75140914E+03 E0= -.75140656E+03  d E =-.516470E-02

  free  energy   TOTEN  =      -751.40914261 eV
  energy  without entropy=     -751.40397791  energy(sigma->0) =     -751.40656026
```

It started from the perfect crystal's positions, slightly shaken. In 20 steps F fell by 2.09 eV, E0 ended at −751.4066 eV, and the largest force ended at 0.049 eV/Å. Its electrons are even in number, and this run had no unpaired spins.

Its atoms are S 1 to 7, Cl 8 to 55 and Pd 56 to 72. These are the relaxed atoms nearest to the defect, and any others that moved far.

| Atom | From the defect (Å) | Offset x, y, z (Å) | Moved (Å) |
|---|---|---|---|
| Pd56 (the defect's) | 0.00 | 0.00 0.00 0.00 | 1.02 |
| Cl15 | 2.30 | −2.09 0.85 0.45 | 1.19 |
| Cl11 | 2.37 | −0.58 −0.20 −2.29 | 0.74 |
| Cl9 | 2.41 | 2.02 −1.11 −0.69 | 0.61 |
| Cl18 | 2.41 | 0.59 −0.55 2.27 | 0.15 |
| Pd70 | 2.75 | 0.17 −2.28 −1.52 | 0.56 |
| Cl16 | 3.32 | 0.09 3.12 −1.12 | 0.09 |
| S1 | 3.55 | 1.00 2.72 2.05 | 0.16 |
| Pd57 | 3.77 | 1.44 −2.79 2.09 | 0.12 |
| Cl8 | 3.99 | 2.89 2.34 1.44 | 0.21 |
| Cl50 | 4.06 | −0.71 −3.58 1.77 | 0.17 |
| Cl55 | 4.16 | −1.94 −3.23 −1.75 | 0.31 |
| Cl13 | 4.23 | 2.81 2.01 −2.44 | 0.10 |
| Cl12 | 4.37 | −2.13 0.43 3.79 | 0.20 |

These pairs are much closer than any of their kind in the perfect crystal: Pd–Pd at 2.75 Å.

VASP's levels round the last filled one were these, in eV.

```
 k-point     1 :       0.2300    0.2700    0.3750
  band No.  band energies     occupation
    270       1.6339      2.00000
    271       1.6779      2.00000
    272       1.8190      2.00000
    273       1.9365      2.00000
    274       2.2067      2.00000
    275       2.9509      1.91412
    276       2.9995      0.08584
    277       3.0332      0.00004
    278       3.0766      0.00000
    279       3.1066      0.00000
    280       3.1773      0.00000
    281       3.1994      0.00000
```

The mean potential at the atoms differs from the perfect cell's so that −0.068 eV is added to each, and the perfect cell's highest filled level, 1.609 eV, is taken away. The shares are from VASP's projections on the atoms.

| Band | Level (eV) | Filling | Atoms spanned | Largest shares |
|---|---|---|---|---|
| 272 | 0.14 | 1.00 | 3.1 | Pd56 49%, Cl15 26%, Pd70 5% |
| 273 | 0.26 | 1.00 | 3.6 | Pd56 43%, Cl15 29%, Pd64 6% |
| 274 | 0.53 | 1.00 | 3.3 | Pd56 46%, Pd70 29%, Cl15 9% |
| 275 | 1.27 | 0.96 | 11.1 | Pd64 21%, Pd56 17%, Pd68 8% |
| 276 | 1.32 | 0.04 | 18.9 | Pd60 13%, Pd72 10%, Pd68 9% |

The orbital that holds the electron, or part of it, spans 11.1 atoms and lies near the conduction band's edge, so the electron has gone to the band. From this start the defect doesn't localise that carrier, so this isn't counted as a charge state of its own. The carrier is taken as free, which leaves out any weaker binding.

##### Its transition levels

Its lowest states cross where E_F = (2.30 − (0.34))/1 = 1.96 eV, from 0 to −1.

#### The S vacancy, on site S1

##### Charge +2

VASP printed this energy after each step of the relaxation, in eV, and then these last iterations.

```
   1 F= -.73376338E+03 E0= -.73375300E+03  d E =-.207541E-01
   1 F= -.73439430E+03 E0= -.73438386E+03  d E =-.734394E+03
   2 F= -.73500918E+03 E0= -.73499811E+03  d E =-.735009E+03
   3 F= -.73560193E+03 E0= -.73559062E+03  d E =-.735602E+03
   4 F= -.73555741E+03 E0= -.73554621E+03  d E =-.735557E+03
   5 F= -.73573438E+03 E0= -.73572321E+03  d E =-.735734E+03
   6 F= -.73599067E+03 E0= -.73597973E+03  d E =-.735991E+03
   7 F= -.73624047E+03 E0= -.73622984E+03  d E =-.736240E+03
   8 F= -.73637088E+03 E0= -.73636035E+03  d E =-.736371E+03
   9 F= -.73643255E+03 E0= -.73642251E+03  d E =-.736433E+03
  10 F= -.73648965E+03 E0= -.73648001E+03  d E =-.736490E+03
  11 F= -.73653082E+03 E0= -.73652168E+03  d E =-.736531E+03
  12 F= -.73656008E+03 E0= -.73655191E+03  d E =-.736560E+03
  13 F= -.73658160E+03 E0= -.73657400E+03  d E =-.736582E+03
  14 F= -.73659993E+03 E0= -.73659285E+03  d E =-.736600E+03
  15 F= -.73661543E+03 E0= -.73660926E+03  d E =-.736615E+03
  16 F= -.73662515E+03 E0= -.73661974E+03  d E =-.736625E+03
  17 F= -.73663234E+03 E0= -.73662712E+03  d E =-.736632E+03
  18 F= -.73663680E+03 E0= -.73663178E+03  d E =-.736637E+03
  19 F= -.73664024E+03 E0= -.73663558E+03  d E =-.736640E+03
  20 F= -.73664212E+03 E0= -.73663748E+03  d E =-.736642E+03
   1 F= -.73664328E+03 E0= -.73663848E+03  d E =-.958914E-02

       N       E                     dE             d eps       ncg     rms          rms(c)
...
DAV:  13    -0.736643642831E+03   -0.28152E-03   -0.10535E-02   344   0.847E-02    0.569E-01
DAV:  14    -0.736643005555E+03    0.63728E-03   -0.28618E-03   400   0.651E-02    0.210E-01
DAV:  15    -0.736643383385E+03   -0.37783E-03   -0.78944E-04   328   0.377E-02    0.347E-01
DAV:  16    -0.736643102987E+03    0.28040E-03   -0.15442E-03   320   0.356E-02    0.375E-02
DAV:  17    -0.736643270734E+03   -0.16775E-03   -0.11619E-04   304   0.238E-02    0.181E-02
DAV:  18    -0.736643277737E+03   -0.70025E-05   -0.32190E-05   304   0.859E-03
   1 F= -.73664328E+03 E0= -.73663848E+03  d E =-.958914E-02

  free  energy   TOTEN  =      -736.64327774 eV
  energy  without entropy=     -736.63368859  energy(sigma->0) =     -736.63848317
```

It started from the perfect crystal's positions, slightly shaken. In 22 steps F fell by 2.88 eV, E0 ended at −736.6385 eV, and the largest force ended at 0.022 eV/Å. Its electrons are even in number, and this run had no unpaired spins.

Its atoms are S 1 to 7, Cl 8 to 55 and Pd 56 to 71. These are the relaxed atoms nearest to the defect, and any others that moved far.

| Atom | From the defect (Å) | Offset x, y, z (Å) | Moved (Å) |
|---|---|---|---|
| Cl15 | 0.23 | −0.16 −0.03 −0.17 | 1.97 |
| Pd69 | 2.29 | 0.44 −2.25 −0.08 | 0.11 |
| Cl11 | 2.39 | 0.28 0.28 −2.36 | 0.53 |
| Cl9 | 3.13 | 2.56 −1.72 0.56 | 0.51 |
| Cl16 | 3.36 | 0.38 3.33 −0.19 | 0.11 |
| Cl55 | 3.37 | −1.73 −2.82 −0.66 | 0.19 |
| Cl18 | 3.44 | 1.03 −0.24 3.27 | 0.16 |
| Cl50 | 4.22 | −0.34 −3.21 2.72 | 0.21 |
| Cl13 | 4.25 | 3.17 2.37 −1.54 | 0.03 |
| Pd56 | 4.28 | 1.82 −2.45 3.00 | 0.16 |
| Pd59 | 4.38 | 1.28 3.49 −2.31 | 0.03 |
| S1 | 4.53 | 1.40 3.10 2.99 | 0.06 |
| Cl36 | 4.55 | 0.27 −3.16 −3.26 | 0.11 |
| Cl52 | 4.60 | 1.12 −4.46 −0.29 | 0.19 |
| Cl34 | 4.78 | 3.80 −1.15 −2.67 | 0.31 |
| Cl26 | 8.14 | 6.16 4.63 2.61 | 0.34 |

These pairs are much closer than any of their kind in the perfect crystal: Cl–Cl at 2.25 Å and Cl–Cl at 2.40 Å.

Cl15 has moved to within 0.23 Å of the emptied site, so the defect has ended as Cl on the S site. Its own old place is the empty one.

VASP's levels round the last filled one were these, in eV.

```
 k-point     1 :       0.2300    0.2700    0.3750
  band No.  band energies     occupation
    263       1.1570      2.00000
    264       1.1886      2.00000
    265       1.1983      2.00000
    266       1.3198      2.00000
    267       1.4013      1.99858
    268       1.4278      1.81182
    269       1.4649      0.18959
    270       2.8182      0.00000
    271       2.8715      0.00000
    272       2.9183      0.00000
    273       2.9355      0.00000
    274       2.9522      0.00000
```

The mean potential at the atoms differs from the perfect cell's so that +0.222 eV is added to each, and the perfect cell's highest filled level, 1.609 eV, is taken away. The shares are from VASP's projections on the atoms.

| Band | Level (eV) | Filling | Atoms spanned | Largest shares |
|---|---|---|---|---|
| 268 | 0.04 | 0.91 | 11.4 | Pd64 17%, Pd61 16%, Pd57 12% |
| 269 | 0.08 | 0.09 | 12.6 | Pd56 18%, Pd61 10%, Pd69 9% |

The defect, or an ion beside it, has taken one or more electrons from the host, each of which leaves a hole. The orbital that holds the hole, or part of it, spans 12.6 atoms and lies near the valence band's edge, so the hole has gone to the band. From this start the defect doesn't localise that carrier, so this isn't counted as a charge state of its own. The carrier is taken as free, which leaves out any weaker binding.

##### Charge +1

VASP printed this energy after each step of the relaxation, in eV, and then these last iterations.

```
   1 F= -.73240126E+03 E0= -.73239487E+03  d E =-.127825E-01  mag=     0.8318
   1 F= -.73330018E+03 E0= -.73329454E+03  d E =-.733300E+03  mag=    -0.6936
   2 F= -.73383527E+03 E0= -.73383159E+03  d E =-.733835E+03  mag=    -0.6591
   3 F= -.73405518E+03 E0= -.73405510E+03  d E =-.734055E+03  mag=    -2.1581
   4 F= -.73429259E+03 E0= -.73428722E+03  d E =-.734293E+03  mag=    -0.9996
   5 F= -.73428615E+03 E0= -.73428017E+03  d E =-.734286E+03  mag=     0.5325
   6 F= -.73458794E+03 E0= -.73458329E+03  d E =-.734588E+03  mag=     0.7864
   7 F= -.73473166E+03 E0= -.73472677E+03  d E =-.734732E+03  mag=     0.8470
   8 F= -.73477521E+03 E0= -.73477030E+03  d E =-.734775E+03  mag=     1.0189
   9 F= -.73482698E+03 E0= -.73482217E+03  d E =-.734827E+03  mag=     0.9986
  10 F= -.73484852E+03 E0= -.73484354E+03  d E =-.734849E+03  mag=     1.0084
  11 F= -.73486294E+03 E0= -.73485781E+03  d E =-.734863E+03  mag=     1.0300
  12 F= -.73487849E+03 E0= -.73487327E+03  d E =-.734878E+03  mag=     1.0002
  13 F= -.73489184E+03 E0= -.73488650E+03  d E =-.734892E+03  mag=     1.0005
  14 F= -.73490482E+03 E0= -.73489936E+03  d E =-.734905E+03  mag=     1.0003
  15 F= -.73491302E+03 E0= -.73490750E+03  d E =-.734913E+03  mag=     0.9998
  16 F= -.73491854E+03 E0= -.73491317E+03  d E =-.734919E+03  mag=     1.0022
  17 F= -.73492394E+03 E0= -.73491862E+03  d E =-.734924E+03  mag=     1.0028
  18 F= -.73492809E+03 E0= -.73492293E+03  d E =-.734928E+03  mag=     1.0010
  19 F= -.73493130E+03 E0= -.73492632E+03  d E =-.734931E+03  mag=     0.9992
  20 F= -.73493461E+03 E0= -.73493008E+03  d E =-.734935E+03  mag=     0.9998
  21 F= -.73493891E+03 E0= -.73493480E+03  d E =-.734939E+03  mag=     0.9989
  22 F= -.73494392E+03 E0= -.73494037E+03  d E =-.734944E+03  mag=     1.0005
  23 F= -.73494862E+03 E0= -.73494611E+03  d E =-.734949E+03  mag=     1.0006
  24 F= -.73495231E+03 E0= -.73494980E+03  d E =-.734952E+03  mag=     0.9991
  25 F= -.73495606E+03 E0= -.73495396E+03  d E =-.734956E+03  mag=     0.9992
   1 F= -.73495752E+03 E0= -.73495536E+03  d E =-.432021E-02  mag=     0.9999

       N       E                     dE             d eps       ncg     rms          rms(c)
...
DAV:   8    -0.734951651035E+03    0.77507E-02   -0.63825E-02  1224   0.430E-01    0.269E-01
DAV:   9    -0.734957643189E+03   -0.59922E-02   -0.54215E-03  1208   0.176E-01    0.382E-01
DAV:  10    -0.734957817531E+03   -0.17434E-03   -0.22679E-03  1144   0.115E-01    0.678E-01
DAV:  11    -0.734956768397E+03    0.10491E-02   -0.32494E-03   896   0.838E-02    0.164E-01
DAV:  12    -0.734957460895E+03   -0.69250E-03   -0.36951E-04   776   0.502E-02    0.111E-01
DAV:  13    -0.734957516619E+03   -0.55724E-04   -0.20317E-04   640   0.318E-02
   1 F= -.73495752E+03 E0= -.73495536E+03  d E =-.432021E-02  mag=     0.9999

  free  energy   TOTEN  =      -734.95751662 eV
  energy  without entropy=     -734.95319641  energy(sigma->0) =     -734.95535651
```

It started from the perfect crystal's positions, with the bonds round one or two ions bent to hold the extra charge, slightly shaken. In 27 steps F fell by 2.56 eV, E0 ended at −734.9554 eV, and the largest force ended at 0.032 eV/Å. The cell's moment is 1.00 μB.

Its atoms are S 1 to 7, Cl 8 to 55 and Pd 56 to 71. These are the relaxed atoms nearest to the defect, and any others that moved far or hold much spin, with the moments that VASP found in their spheres.

| Atom | From the defect (Å) | Offset x, y, z (Å) | Moved (Å) | Moment (μB) |
|---|---|---|---|---|
| Cl11 | 0.11 | −0.06 0.06 −0.07 | 1.97 | 0.00 |
| Cl15 | 2.07 | −1.99 0.46 0.36 | 0.27 | 0.00 |
| Pd69 | 2.22 | 0.46 −2.17 −0.11 | 0.04 | 0.00 |
| Cl9 | 2.85 | 2.55 −1.27 0.13 | 0.12 | 0.00 |
| Cl16 | 3.36 | 0.37 3.32 −0.30 | 0.15 | 0.00 |
| Cl18 | 3.40 | 0.96 −0.36 3.24 | 0.05 | 0.00 |
| Cl55 | 3.45 | −1.68 −2.98 −0.49 | 0.07 | 0.00 |
| Cl13 | 4.23 | 3.15 2.33 −1.59 | 0.04 | 0.01 |
| Pd56 | 4.38 | 1.79 −2.57 3.06 | 0.04 | 0.00 |
| Cl50 | 4.41 | −0.34 −3.39 2.80 | 0.04 | 0.00 |
| Pd59 | 4.44 | 1.31 3.49 −2.40 | 0.04 | 0.01 |
| S1 | 4.48 | 1.42 3.08 2.93 | 0.07 | 0.00 |
| Cl36 | 4.48 | 0.27 −3.12 −3.21 | 0.05 | 0.00 |
| Cl52 | 4.50 | 1.32 −4.30 −0.27 | 0.08 | 0.00 |
| Pd57 | 5.57 | −0.39 5.55 −0.06 | 0.09 | 0.12 |
| Pd68 | 5.82 | 3.05 1.45 −4.74 | 0.12 | 0.19 |
| Pd60 | 6.13 | 0.98 5.27 2.98 | 0.10 | 0.13 |
| Pd65 | 7.28 | −6.94 −2.21 −0.03 | 0.09 | 0.14 |

These pairs are much closer than any of their kind in the perfect crystal: Cl–Cl at 2.02 Å.

Cl11 has moved to within 0.11 Å of the emptied site, so the defect has ended as Cl on the S site. Its own old place is the empty one.

VASP's levels round the last filled one were these, in eV.

```
 spin component 1
 k-point     1 :       0.2300    0.2700    0.3750
  band No.  band energies     occupation
    264       1.2085      1.00000
    265       1.2142      1.00000
    266       1.2691      1.00000
    267       1.3194      1.00000
    268       1.4354      1.00000
    269       1.5101      0.99997
    270       2.7369      0.00000
    271       2.8724      0.00000
    272       2.9092      0.00000
    273       2.9310      0.00000
    274       2.9715      0.00000
    275       3.0040      0.00000
 spin component 2
 k-point     1 :       0.2300    0.2700    0.3750
  band No.  band energies     occupation
    263       1.2194      1.00000
    264       1.2419      1.00000
    265       1.2524      1.00000
    266       1.4347      1.00000
    267       1.5122      0.99994
    268       1.5471      0.91726
    269       1.5863      0.08283
    270       2.7451      0.00000
    271       2.8803      0.00000
    272       2.9191      0.00000
    273       2.9611      0.00000
    274       2.9874      0.00000
```

The mean potential at the atoms differs from the perfect cell's so that +0.181 eV is added to each, and the perfect cell's highest filled level, 1.609 eV, is taken away. The shares are from VASP's projections on the atoms.

| Spin | Band | Level (eV) | Filling | Atoms spanned | Largest shares |
|---|---|---|---|---|---|
| up | 269 | 0.08 | 1.00 | 6.7 | Pd61 26%, Pd64 25%, Pd69 8% |
| up | 270 | 1.31 | 0.00 | 7.3 | Pd69 27%, Cl15 16%, Cl11 16% |
| down | 268 | 0.12 | 0.92 | 9.8 | Pd60 18%, Pd57 17%, Pd68 13% |
| down | 269 | 0.16 | 0.08 | 8.7 | Pd68 20%, Pd65 16%, Pd60 14% |

The defect, or an ion beside it, has taken one or more electrons from the host, each of which leaves a hole. The orbital that holds the hole, or part of it, spans 8.7 atoms and lies near the valence band's edge, so the hole has gone to the band. From this start the defect doesn't localise that carrier, so this isn't counted as a charge state of its own. The carrier is taken as free, which leaves out any weaker binding.

##### Charge 0

VASP printed this energy after each step of the relaxation, in eV, and then these last iterations.

```
   1 F= -.73280587E+03 E0= -.73280587E+03  d E =-.800838E-19  mag=     0.0001
   1 F= -.73320853E+03 E0= -.73320853E+03  d E =-.733209E+03  mag=    -0.0017
   2 F= -.73339755E+03 E0= -.73339755E+03  d E =-.733398E+03  mag=     0.0004
   3 F= -.73341727E+03 E0= -.73341727E+03  d E =-.733417E+03  mag=     0.0007
   4 F= -.73343695E+03 E0= -.73343695E+03  d E =-.733437E+03  mag=    -0.0003
   5 F= -.73343856E+03 E0= -.73343856E+03  d E =-.733439E+03  mag=     0.0001
   6 F= -.73344043E+03 E0= -.73344043E+03  d E =-.733440E+03  mag=    -0.0000
   1 F= -.73344086E+03 E0= -.73344086E+03  d E =-.444817E-27  mag=     0.0000

       N       E                     dE             d eps       ncg     rms          rms(c)
...
DAV:   3    -0.733444602842E+03    0.47544E-01   -0.20048E-01  1200   0.109E+00    0.729E-01
DAV:   4    -0.733442628284E+03    0.19746E-02   -0.68730E-02  1328   0.748E-01    0.560E-01
DAV:   5    -0.733442215944E+03    0.41234E-03   -0.12293E-02  1232   0.282E-01    0.402E-01
DAV:   6    -0.733441271625E+03    0.94432E-03   -0.28289E-03  1280   0.218E-01    0.181E-01
DAV:   7    -0.733440880955E+03    0.39067E-03   -0.17088E-03  1328   0.108E-01    0.715E-02
DAV:   8    -0.733440857493E+03    0.23462E-04   -0.47833E-04   816   0.578E-02
   1 F= -.73344086E+03 E0= -.73344086E+03  d E =-.444817E-27  mag=     0.0000

  free  energy   TOTEN  =      -733.44085749 eV
  energy  without entropy=     -733.44085749  energy(sigma->0) =     -733.44085749
```

It has 2 electrons more than the nominal charges would give. It started from PET-MAD's structure, with the bonds round one or two ions bent to hold the extra charge, slightly shaken. In 8 steps F fell by 0.64 eV, E0 ended at −733.4409 eV, and the largest force ended at 0.029 eV/Å. The cell's moment is 0.00 μB.

Its atoms are S 1 to 7, Cl 8 to 55 and Pd 56 to 71. These are the relaxed atoms nearest to the defect, and any others that moved far or hold much spin, with the moments that VASP found in their spheres.

| Atom | From the defect (Å) | Offset x, y, z (Å) | Moved (Å) | Moment (μB) |
|---|---|---|---|---|
| Cl11 | 0.15 | −0.04 0.13 −0.07 | 1.94 | 0.00 |
| Cl15 | 2.08 | −2.01 0.55 0.08 | 0.56 | 0.00 |
| Pd69 | 2.16 | 0.44 −2.11 −0.11 | 0.08 | 0.00 |
| Cl9 | 2.79 | 2.52 −1.19 0.21 | 0.17 | 0.00 |
| Cl55 | 3.41 | −1.69 −2.91 −0.53 | 0.03 | 0.00 |
| Cl18 | 3.42 | 0.98 −0.37 3.26 | 0.04 | 0.00 |
| Cl16 | 3.45 | 0.44 3.42 −0.23 | 0.03 | 0.00 |
| Cl13 | 4.24 | 3.16 2.36 −1.56 | 0.02 | 0.00 |
| Cl50 | 4.39 | −0.34 −3.39 2.78 | 0.02 | 0.00 |
| Pd56 | 4.39 | 1.80 −2.58 3.07 | 0.02 | 0.00 |
| Pd59 | 4.41 | 1.30 3.49 −2.37 | 0.03 | 0.00 |
| Cl52 | 4.44 | 1.29 −4.24 −0.25 | 0.13 | 0.00 |
| Cl36 | 4.49 | 0.26 −3.11 −3.23 | 0.08 | 0.00 |
| S1 | 4.52 | 1.43 3.04 3.01 | 0.01 | 0.00 |

These pairs are much closer than any of their kind in the perfect crystal: Cl–Cl at 2.02 Å.

Cl11 has moved to within 0.15 Å of the emptied site, so the defect has ended as Cl on the S site. Its own old place is the empty one.

VASP's levels round the last filled one were these, in eV. The second spin's were the same.

```
 spin component 1
 k-point     1 :       0.2300    0.2700    0.3750
  band No.  band energies     occupation
    264       1.2252      1.00000
    265       1.2577      1.00000
    266       1.3717      1.00000
    267       1.4377      1.00000
    268       1.4793      1.00000
    269       1.4910      1.00000
    270       2.6814      0.00000
    271       2.8775      0.00000
    272       2.9087      0.00000
    273       2.9535      0.00000
    274       2.9729      0.00000
    275       3.0323      0.00000
```

The mean potential at the atoms differs from the perfect cell's so that +0.145 eV is added to each, and the perfect cell's highest filled level, 1.609 eV, is taken away. The shares are from VASP's projections on the atoms.

| Band | Level (eV) | Filling | Atoms spanned | Largest shares |
|---|---|---|---|---|
| 269 | 0.03 | 1.00 | 10.6 | Pd68 16%, Pd61 16%, Pd64 16% |
| 270 | 1.22 | 0.00 | 7.1 | Pd69 26%, Cl11 16%, Cl15 16% |

E_defect − E_perfect = −733.4409 − (−742.6386) = 9.198 eV.

With the second sampling of k the same atoms gave this.

```
   1 F= -.73342793E+03 E0= -.73342793E+03  d E =-.640033E-16  mag=     0.0000
```

There the difference is −733.4279 − (−742.6242) = 9.196 eV. The error bar is √(0.001² + 0.001²), which is rounded to 0.01 eV.

Against the pure elements, with E_F = 0, E_f = 9.198 + (−7.876) = 1.32 ± 0.01 eV. It becomes 1.32 + (−0.02) = 1.30 eV when fixed by the rival phases.

##### Its transition levels

Only charge 0 counts as a state of its own, so no level is found.

#### The S interstitial, from void 3

##### Charge 0

VASP printed this energy after each step of the relaxation, in eV, and then these last iterations.

```
   1 F= -.74841869E+03 E0= -.74841869E+03  d E =-.860754E-25  mag=    -0.0000
   1 F= -.74894166E+03 E0= -.74894166E+03  d E =-.800443E-23  mag=    -0.0000
   1 F= -.74912046E+03 E0= -.74912046E+03  d E =-.167213E-25  mag=     0.0000
   1 F= -.74915960E+03 E0= -.74915960E+03  d E =-.150651E-27  mag=    -0.0000
   1 F= -.74918053E+03 E0= -.74918053E+03  d E =-.300117E-22  mag=     0.0000
   1 F= -.74918867E+03 E0= -.74918867E+03  d E =-.232894E-21  mag=    -0.0000
   1 F= -.74919674E+03 E0= -.74919674E+03  d E =-.978769E-22  mag=    -0.0000
   1 F= -.74919644E+03 E0= -.74919644E+03  d E =-.130293E-22  mag=     0.0000
   1 F= -.74920201E+03 E0= -.74920201E+03  d E =-.108944E-22  mag=     0.0000
   1 F= -.74920066E+03 E0= -.74920066E+03  d E =-.781289E-25  mag=    -0.0000
   1 F= -.74920375E+03 E0= -.74920375E+03  d E =-.173465E-20  mag=     0.0000
   1 F= -.74920081E+03 E0= -.74920081E+03  d E =-.135015E-22  mag=    -0.0000
   1 F= -.74920424E+03 E0= -.74920424E+03  d E =-.600191E-23  mag=     0.0000

       N       E                     dE             d eps       ncg     rms          rms(c)
...
DAV:   5    -0.749214472331E+03    0.56832E-02   -0.61788E-02  1392   0.620E-01    0.769E-01
DAV:   6    -0.749207642593E+03    0.68297E-02   -0.15188E-02  1328   0.453E-01    0.395E-01
DAV:   7    -0.749204630709E+03    0.30119E-02   -0.11025E-02  1376   0.247E-01    0.184E-01
DAV:   8    -0.749204228151E+03    0.40256E-03   -0.35267E-03  1536   0.164E-01    0.194E-01
DAV:   9    -0.749204274946E+03   -0.46795E-04   -0.16506E-03  1248   0.841E-02    0.128E-01
DAV:  10    -0.749204241562E+03    0.33384E-04   -0.43278E-04   752   0.558E-02
   1 F= -.74920424E+03 E0= -.74920424E+03  d E =-.600191E-23  mag=     0.0000

  free  energy   TOTEN  =      -749.20424156 eV
  energy  without entropy=     -749.20424156  energy(sigma->0) =     -749.20424156
```

It has 2 holes more than the nominal charges would give. It started from PET-MAD's structure, with the bonds round one or two ions bent to hold the extra charge, slightly shaken. In 13 steps F fell by 0.79 eV, E0 ended at −749.2042 eV, and the largest force ended at 0.040 eV/Å. The cell's moment is 0.00 μB.

Its atoms are S 1 to 9, Cl 10 to 57 and Pd 58 to 73. These are the relaxed atoms nearest to the defect, and any others that moved far or hold much spin, with the moments that VASP found in their spheres.

| Atom | From the defect (Å) | Offset x, y, z (Å) | Moved (Å) | Moment (μB) |
|---|---|---|---|---|
| S9 (the defect's) | 0.00 | 0.00 0.00 0.00 |  | 0.00 |
| S1 | 1.86 | −1.36 −1.10 −0.64 | 0.35 | 0.00 |
| Cl18 | 3.12 | −1.06 2.81 −0.84 | 0.29 | 0.00 |
| Cl15 | 3.16 | 1.57 1.61 −2.22 | 0.17 | 0.00 |
| Cl20 | 3.16 | −0.59 −1.31 2.82 | 0.19 | 0.00 |
| Cl13 | 3.24 | −1.82 −0.60 −2.60 | 0.20 | 0.00 |
| Cl11 | 3.26 | 1.22 −3.00 −0.37 | 0.82 | 0.00 |
| Cl17 | 3.28 | −3.20 −0.67 0.26 | 0.43 | 0.00 |
| Cl10 | 3.31 | 1.78 1.90 2.05 | 0.19 | 0.00 |
| S2 | 3.35 | −0.17 2.19 2.53 | 0.09 | 0.00 |
| Pd71 | 3.53 | −1.03 −3.31 −0.67 | 0.31 | 0.00 |
| Cl29 | 3.74 | 3.70 −0.56 −0.02 | 0.17 | 0.00 |
| Pd61 | 4.09 | −0.29 2.75 −3.02 | 0.16 | 0.00 |
| Cl36 | 4.26 | 1.89 −2.02 −3.23 | 0.06 | 0.00 |
| Cl54 | 5.66 | −0.49 −5.57 −0.91 | 0.38 | 0.00 |

These pairs are much closer than any of their kind in the perfect crystal: S–S at 1.86 Å.

VASP's levels round the last filled one were these, in eV. The second spin's were the same.

```
 spin component 1
 k-point     1 :       0.2300    0.2700    0.3750
  band No.  band energies     occupation
    270       1.4683      1.00000
    271       1.4954      1.00000
    272       1.5909      1.00000
    273       1.7055      1.00000
    274       1.7217      1.00000
    275       1.7662      1.00000
    276       2.9684      0.00000
    277       3.0870      0.00000
    278       3.1354      0.00000
    279       3.1932      0.00000
    280       3.2361      0.00000
    281       3.2942      0.00000
```

The mean potential at the atoms differs from the perfect cell's so that −0.102 eV is added to each, and the perfect cell's highest filled level, 1.609 eV, is taken away. The shares are from VASP's projections on the atoms.

| Band | Level (eV) | Filling | Atoms spanned | Largest shares |
|---|---|---|---|---|
| 275 | 0.06 | 1.00 | 12.5 | Pd58 17%, Pd67 12%, Pd71 10% |
| 276 | 1.26 | 0.00 | 7.2 | Pd71 32%, Cl17 10%, S1 10% |

E_defect − E_perfect = −749.2042 − (−742.6386) = −6.566 eV.

With the second sampling of k the same atoms gave this.

```
   1 F= -.74918531E+03 E0= -.74918531E+03  d E =-.131253E-17  mag=     0.0000
```

There the difference is −749.1853 − (−742.6242) = −6.561 eV. The error bar is √(0.005² + 0.003²), which is rounded to 0.01 eV.

Against the pure elements, with E_F = 0, E_f = −6.566 − (−7.876) = 1.31 ± 0.01 eV. It becomes 1.31 − (−0.02) = 1.33 eV when fixed by the rival phases.

##### Charge −1, from the atoms of charge −2

VASP printed this energy after each step of the relaxation, in eV, and then these last iterations.

```
   1 F= -.74621422E+03 E0= -.74621422E+03  d E =-.558431E-14  mag=     1.0000
   1 F= -.74631132E+03 E0= -.74631132E+03  d E =-.746311E+03  mag=     1.0000
   2 F= -.74634009E+03 E0= -.74634009E+03  d E =-.746340E+03  mag=     1.0000
   3 F= -.74636632E+03 E0= -.74636632E+03  d E =-.746366E+03  mag=     1.0000
   4 F= -.74639243E+03 E0= -.74639243E+03  d E =-.746392E+03  mag=     1.0000
   5 F= -.74641699E+03 E0= -.74641699E+03  d E =-.746417E+03  mag=     1.0000
   6 F= -.74643489E+03 E0= -.74643489E+03  d E =-.746435E+03  mag=     1.0000
   7 F= -.74644516E+03 E0= -.74644516E+03  d E =-.746445E+03  mag=     1.0000
   8 F= -.74645483E+03 E0= -.74645483E+03  d E =-.746455E+03  mag=     1.0000
   9 F= -.74645979E+03 E0= -.74645979E+03  d E =-.746460E+03  mag=     1.0000
  10 F= -.74646249E+03 E0= -.74646249E+03  d E =-.746462E+03  mag=     1.0000
  11 F= -.74646362E+03 E0= -.74646362E+03  d E =-.746464E+03  mag=     1.0000
  12 F= -.74646432E+03 E0= -.74646432E+03  d E =-.746464E+03  mag=     1.0000
  13 F= -.74646482E+03 E0= -.74646482E+03  d E =-.746465E+03  mag=     1.0000
   1 F= -.74646517E+03 E0= -.74646517E+03  d E =-.339039E-14  mag=     1.0000

       N       E                     dE             d eps       ncg     rms          rms(c)
...
DAV:   3    -0.746465815043E+03    0.28169E-01   -0.12276E-01  1256   0.686E-01    0.510E-01
DAV:   4    -0.746466127014E+03   -0.31197E-03   -0.36318E-02  1336   0.464E-01    0.518E-01
DAV:   5    -0.746465961500E+03    0.16551E-03   -0.56390E-03  1344   0.188E-01    0.314E-01
DAV:   6    -0.746465413372E+03    0.54813E-03   -0.12779E-03  1208   0.135E-01    0.159E-01
DAV:   7    -0.746465195705E+03    0.21767E-03   -0.12110E-03  1192   0.810E-02    0.664E-02
DAV:   8    -0.746465168091E+03    0.27615E-04   -0.26900E-04   696   0.465E-02
   1 F= -.74646517E+03 E0= -.74646517E+03  d E =-.339039E-14  mag=     1.0000

  free  energy   TOTEN  =      -746.46516809 eV
  energy  without entropy=     -746.46516809  energy(sigma->0) =     -746.46516809
```

It has 1 hole more than the nominal charges would give. It started from an earlier relaxed structure of charge −2, whose atoms had ended in other places. In 15 steps F fell by 0.25 eV, E0 ended at −746.4652 eV, and the largest force ended at 0.023 eV/Å. The cell's moment is 1.00 μB.

Its atoms are S 1 to 9, Cl 10 to 57 and Pd 58 to 73. These are the relaxed atoms nearest to the defect, and any others that moved far or hold much spin, with the moments that VASP found in their spheres.

| Atom | From the defect (Å) | Offset x, y, z (Å) | Moved (Å) | Moment (μB) |
|---|---|---|---|---|
| S9 (the defect's) | 0.00 | 0.00 0.00 0.00 |  | 0.06 |
| S2 | 1.89 | 1.49 1.00 0.59 | 0.23 | 0.13 |
| Cl20 | 3.12 | 1.10 −2.80 0.83 | 0.28 | 0.00 |
| Cl14 | 3.14 | −1.52 −1.60 2.24 | 0.16 | 0.00 |
| Cl18 | 3.15 | 0.67 1.33 −2.77 | 0.18 | 0.00 |
| Cl16 | 3.19 | −1.17 2.94 0.43 | 0.76 | 0.02 |
| Cl12 | 3.24 | 1.82 0.56 2.62 | 0.12 | 0.03 |
| Cl17 | 3.30 | −1.72 −1.93 −2.05 | 0.22 | 0.00 |
| S1 | 3.34 | 0.24 −2.20 −2.49 | 0.09 | 0.00 |
| Pd62 | 3.47 | 1.10 3.22 0.70 | 0.22 | 0.22 |
| Cl46 | 3.65 | −3.61 0.56 0.09 | 0.21 | 0.00 |
| Cl10 | 3.68 | 3.67 0.03 −0.24 | 0.61 | 0.23 |
| Pd65 | 4.08 | 0.36 −2.73 3.01 | 0.13 | 0.01 |
| Cl37 | 4.22 | −1.80 2.03 3.23 | 0.09 | 0.00 |
| Cl32 | 5.66 | 0.59 5.55 0.93 | 0.38 | 0.04 |
| Cl52 | 5.89 | −0.05 −5.88 0.36 | 0.31 | 0.00 |

These pairs are much closer than any of their kind in the perfect crystal: S–S at 1.89 Å.

VASP's levels round the last filled one were these, in eV.

```
 spin component 1
 k-point     1 :       0.2300    0.2700    0.3750
  band No.  band energies     occupation
    271       1.5309      1.00000
    272       1.5664      1.00000
    273       1.6046      1.00000
    274       1.6795      1.00000
    275       1.8427      1.00000
    276       2.3799      1.00000
    277       3.0539      0.00000
    278       3.1105      0.00000
    279       3.1335      0.00000
    280       3.1840      0.00000
    281       3.2186      0.00000
    282       3.2905      0.00000
 spin component 2
 k-point     1 :       0.2300    0.2700    0.3750
  band No.  band energies     occupation
    270       1.5261      1.00000
    271       1.5668      1.00000
    272       1.6114      1.00000
    273       1.6530      1.00000
    274       1.6987      1.00000
    275       1.9385      1.00000
    276       2.9162      0.00000
    277       3.0581      0.00000
    278       3.1213      0.00000
    279       3.1430      0.00000
    280       3.1932      0.00000
    281       3.2338      0.00000
```

The mean potential at the atoms differs from the perfect cell's so that −0.132 eV is added to each, and the perfect cell's highest filled level, 1.609 eV, is taken away. The shares are from VASP's projections on the atoms.

| Spin | Band | Level (eV) | Filling | Atoms spanned | Largest shares |
|---|---|---|---|---|---|
| up | 275 | 0.10 | 1.00 | 5.6 | Pd62 32%, Pd59 24%, Cl16 10% |
| up | 276 | 0.64 | 1.00 | 7.6 | Pd62 26%, Cl10 16%, S2 13% |
| up | 277 | 1.31 | 0.00 | 9.8 | Pd73 27%, Pd65 10%, Pd60 7% |
| down | 275 | 0.20 | 1.00 | 4.5 | Pd62 41%, Pd59 19%, Cl16 9% |
| down | 276 | 1.18 | 0.00 | 10.3 | Pd62 21%, Cl10 17%, S2 11% |

VASP's potentials at the atoms were these, in eV.

```
       1 -95.1177       2 -94.6029       3 -94.9237       4 -95.0727       5 -95.0108
       6 -95.1460       7 -95.0856       8 -94.9796       9 -91.9224      10 -94.8807
      11 -95.8083      12 -96.6691      13 -97.7008      14 -97.0760      15 -96.8878
      16 -95.4541      17 -97.7495      18 -96.8377      19 -96.7066      20 -96.8406
      21 -96.7283      22 -97.6728      23 -95.7201      24 -97.6559      25 -97.6244
      26 -96.8517      27 -97.0107      28 -95.7966      29 -97.5296      30 -96.8505
      31 -96.4869      32 -96.6084      33 -96.6636      34 -97.7711      35 -95.7713
      36 -97.7442      37 -97.6066      38 -97.0173      39 -96.9214      40 -95.9416
      41 -97.6602      42 -96.8835      43 -96.7529      44 -96.8918      45 -96.7552
      46 -97.6368      47 -95.8994      48 -97.6779      49 -97.6659      50 -96.9808
      51 -97.0432      52 -95.6993      53 -97.7169      54 -96.9048      55 -96.7729
      56 -96.8568      57 -96.7672      58 -83.2647      59 -83.2369      60 -83.1889
      61 -83.1577      62 -82.7787      63 -83.3081      64 -83.1640      65 -83.2000
      66 -83.3044      67 -83.3571      68 -83.1178      69 -83.1003      70 -83.3886
      71 -83.3634      72 -83.1256      73 -83.2476
```

Cl10, 3.7 Å away, lies 2.5 V from the far atoms' median. So the alignment leaves out Cl29.

The point-charge model gives +0.289 eV for the images. Beyond 5.67 Å the 40 remaining far atoms' potentials differ from the model's by −0.149 V, with a scatter of 0.058 V. So E_corr = 0.289 − (−1)(−0.149) = +0.140 eV.

E_defect − E_perfect = −746.4652 − (−742.6386) = −3.827 eV.

With the second sampling of k the same atoms gave this.

```
   1 F= -.74645078E+03 E0= -.74645078E+03  d E =-.428126E-11  mag=     1.0000
```

There the difference is −746.4508 − (−742.6242) = −3.827 eV. The error bar is √(0.000² + 0.058² + 0.003²), which is rounded to 0.06 eV.

Against the pure elements, with E_F = 0, E_f = −3.827 + (0.140) − (−7.876) + (−1)(0.901) = 3.29 ± 0.06 eV. It becomes 3.29 − (−0.02) = 3.31 eV when fixed by the rival phases.

Another start, from the atoms of charge 0, ended at nearly the same energy.

```
1 F= -.74646561E+03 E0= -.74646561E+03  d E =-.472030E-12  mag=     1.0000
```

Another start ended at nearly the same energy.

```
1 F= -.74646559E+03 E0= -.74646559E+03  d E =-.154468E-20  mag=    -1.0031
```

##### Charge −2, started in void 1, away from the host's anions

VASP printed this energy after each step of the relaxation, in eV, and then these last iterations.

```
   1 F= -.74086259E+03 E0= -.74086227E+03  d E =-.645210E-03
   1 F= -.74171347E+03 E0= -.74171340E+03  d E =-.741713E+03
   2 F= -.74230985E+03 E0= -.74230985E+03  d E =-.742310E+03
   3 F= -.74282938E+03 E0= -.74282938E+03  d E =-.742829E+03
   4 F= -.74148690E+03 E0= -.74148690E+03  d E =-.741487E+03
   5 F= -.74316759E+03 E0= -.74316759E+03  d E =-.743168E+03
   6 F= -.74345204E+03 E0= -.74345204E+03  d E =-.743452E+03
   7 F= -.74357827E+03 E0= -.74357827E+03  d E =-.743578E+03
   8 F= -.74369693E+03 E0= -.74369693E+03  d E =-.743697E+03
   9 F= -.74378924E+03 E0= -.74378924E+03  d E =-.743789E+03
  10 F= -.74384239E+03 E0= -.74384239E+03  d E =-.743842E+03
  11 F= -.74386544E+03 E0= -.74386544E+03  d E =-.743865E+03
  12 F= -.74389103E+03 E0= -.74389103E+03  d E =-.743891E+03
  13 F= -.74390032E+03 E0= -.74390032E+03  d E =-.743900E+03
  14 F= -.74390623E+03 E0= -.74390623E+03  d E =-.743906E+03
  15 F= -.74390987E+03 E0= -.74390987E+03  d E =-.743910E+03
  16 F= -.74391172E+03 E0= -.74391172E+03  d E =-.743912E+03
  17 F= -.74391407E+03 E0= -.74391407E+03  d E =-.743914E+03
  18 F= -.74391552E+03 E0= -.74391552E+03  d E =-.743916E+03
   1 F= -.74391660E+03 E0= -.74391660E+03  d E =-.577836E-26
   1 F= -.74386072E+03 E0= -.74386072E+03  d E =-.475626E-27
   1 F= -.74391715E+03 E0= -.74391715E+03  d E =-.607714E-11

       N       E                     dE             d eps       ncg     rms          rms(c)
...
DAV:  20    -0.743920599384E+03    0.99205E-03   -0.13240E-02   608   0.235E-01    0.851E-01
DAV:  21    -0.743919948790E+03    0.65059E-03   -0.15674E-03   696   0.691E-02    0.739E-01
DAV:  22    -0.743918880397E+03    0.10684E-02   -0.81253E-04   520   0.903E-02    0.591E-01
DAV:  23    -0.743917360804E+03    0.15196E-02   -0.52487E-03   768   0.222E-01    0.269E-01
DAV:  24    -0.743917206665E+03    0.15414E-03   -0.20465E-03   640   0.100E-01    0.186E-01
DAV:  25    -0.743917145264E+03    0.61401E-04   -0.17945E-04   344   0.325E-02
   1 F= -.74391715E+03 E0= -.74391715E+03  d E =-.607714E-11

  free  energy   TOTEN  =      -743.91714526 eV
  energy  without entropy=     -743.91714526  energy(sigma->0) =     -743.91714526
```

At this charge every ion could keep its nominal one. It started from the perfect crystal's positions, slightly shaken. In 22 steps F fell by 3.05 eV, E0 ended at −743.9171 eV, and the largest force ended at 0.053 eV/Å. Its electrons are even in number, and this run had no unpaired spins.

Its atoms are S 1 to 9, Cl 10 to 57 and Pd 58 to 73. These are the relaxed atoms nearest to the defect, and any others that moved far.

| Atom | From the defect (Å) | Offset x, y, z (Å) | Moved (Å) |
|---|---|---|---|
| S9 (the defect's) | 0.00 | 0.00 0.00 0.00 |  |
| S2 | 1.92 | 1.56 0.99 0.52 | 0.37 |
| Cl14 | 3.11 | −1.31 −1.61 2.31 | 0.16 |
| Cl18 | 3.13 | 0.83 1.23 −2.75 | 0.22 |
| Cl16 | 3.19 | −1.06 2.96 0.50 | 0.83 |
| Cl20 | 3.21 | 1.27 −2.81 0.89 | 0.30 |
| Cl17 | 3.24 | −1.54 −1.99 −2.04 | 0.30 |
| Cl12 | 3.27 | 1.96 0.48 2.57 | 0.10 |
| S1 | 3.34 | 0.44 −2.25 −2.43 | 0.11 |
| Cl46 | 3.43 | −3.38 0.54 0.30 | 0.31 |
| Pd62 | 3.49 | 1.19 3.18 0.78 | 0.28 |
| Cl37 | 4.16 | −1.61 2.02 3.26 | 0.13 |
| Pd65 | 4.17 | 0.56 −2.75 3.08 | 0.13 |
| Cl10 | 4.19 | 4.14 −0.52 −0.33 | 1.22 |
| Cl32 | 5.70 | 0.79 5.55 1.03 | 0.40 |
| Cl52 | 5.93 | 0.15 −5.92 0.35 | 0.35 |
| Cl29 | 6.41 | 6.06 −1.55 −1.42 | 0.50 |

These pairs are much closer than any of their kind in the perfect crystal: S–S at 1.92 Å and Cl–Cl at 2.43 Å.

VASP's levels round the last filled one were these, in eV.

```
 k-point     1 :       0.2300    0.2700    0.3750
  band No.  band energies     occupation
    271       1.6785      2.00000
    272       1.7100      2.00000
    273       1.7680      2.00000
    274       1.7913      2.00000
    275       1.9941      2.00000
    276       2.4225      2.00000
    277       2.9765      0.00000
    278       3.0930      0.00000
    279       3.1150      0.00000
    280       3.1428      0.00000
    281       3.1807      0.00000
    282       3.2460      0.00000
```

The mean potential at the atoms differs from the perfect cell's so that −0.166 eV is added to each, and the perfect cell's highest filled level, 1.609 eV, is taken away. The shares are from VASP's projections on the atoms.

| Band | Level (eV) | Filling | Atoms spanned | Largest shares |
|---|---|---|---|---|
| 275 | 0.22 | 1.00 | 5.8 | Pd62 31%, Pd59 25%, Cl16 8% |
| 276 | 0.65 | 1.00 | 6.7 | Pd62 30%, S9 20%, S2 8% |
| 277 | 1.20 | 0.00 | 5.1 | Pd73 41%, Pd60 8%, Cl51 7% |

VASP's potentials at the atoms were these, in eV.

```
       1 -95.1659       2 -93.7817       3 -93.7583       4 -95.2107       5 -95.0313
       6 -95.2340       7 -95.2080       8 -94.8523       9 -91.4912      10 -94.3098
      11 -95.8498      12 -96.2808      13 -97.7179      14 -97.1146      15 -96.8703
      16 -95.3818      17 -97.8052      18 -96.7232      19 -96.7131      20 -96.7890
      21 -96.6400      22 -97.8100      23 -95.5684      24 -97.7839      25 -97.2223
      26 -96.8508      27 -97.0305      28 -95.9244      29 -96.5821      30 -96.8656
      31 -96.4126      32 -96.4872      33 -96.7203      34 -97.8874      35 -95.8060
      36 -97.8360      37 -97.6426      38 -97.0970      39 -96.9352      40 -96.0786
      41 -97.7289      42 -96.9571      43 -96.8458      44 -97.0232      45 -96.8454
      46 -97.5680      47 -96.0464      48 -97.6250      49 -97.7895      50 -97.0027
      51 -97.1343      52 -95.6749      53 -97.8510      54 -96.9900      55 -96.8618
      56 -96.9200      57 -96.8146      58 -83.2301      59 -82.9018      60 -83.2296
      61 -83.1225      62 -82.4995      63 -83.3745      64 -83.1813      65 -83.1705
      66 -83.4354      67 -83.4760      68 -83.1388      69 -83.0727      70 -83.5049
      71 -83.3932      72 -83.1601      73 -83.3389
```

Cl10, 4.2 Å away, lies 3.0 V from the far atoms' median. So the alignment leaves out Cl29.

The point-charge model gives +1.156 eV for the images. Beyond 5.67 Å the 41 remaining far atoms' potentials differ from the model's by −0.235 V, with a scatter of 0.231 V. So E_corr = 1.156 − (−2)(−0.235) = +0.686 eV.

E_defect − E_perfect = −743.9171 − (−742.6386) = −1.279 eV.

With the second sampling of k the same atoms gave this.

```
   1 F= -.74391343E+03 E0= -.74391343E+03  d E =-.131677E-21
```

There the difference is −743.9134 − (−742.6242) = −1.289 eV. The error bar is √(0.011² + 0.462² + 0.001²), which is rounded to 0.46 eV.

Against the pure elements, with E_F = 0, E_f = −1.279 + (0.686) − (−7.876) + (−2)(0.901) = 5.48 ± 0.46 eV. It becomes 5.48 − (−0.02) = 5.51 eV when fixed by the rival phases.

Another start, from the atoms of charge −1, ended at nearly the same energy.

```
1 F= -.74392059E+03 E0= -.74392059E+03  d E =-.108258E-27
```

Another start ended at nearly the same energy.

```
1 F= -.74392003E+03 E0= -.74392003E+03  d E =-.548913E-22
```

##### Its transition levels

Its lowest states cross where E_F = (3.29 − (1.31))/1 = 1.98 eV, from 0 to −1 and E_F = (5.48 − (3.29))/1 = 2.19 eV, from −1 to −2.

#### The S-on-Pd antisite, on site Pd1

##### Charge +2

VASP printed this energy after each step of the relaxation, in eV, and then these last iterations.

```
   1 F= -.72856753E+03 E0= -.72855432E+03  d E =-.264167E-01
   1 F= -.72886194E+03 E0= -.72884960E+03  d E =-.728862E+03
   2 F= -.72893484E+03 E0= -.72892321E+03  d E =-.728935E+03
   3 F= -.72900166E+03 E0= -.72899137E+03  d E =-.729002E+03
   4 F= -.72904339E+03 E0= -.72903392E+03  d E =-.729043E+03
   5 F= -.72906256E+03 E0= -.72905343E+03  d E =-.729063E+03
   6 F= -.72907716E+03 E0= -.72906828E+03  d E =-.729077E+03
   7 F= -.72908612E+03 E0= -.72907751E+03  d E =-.729086E+03
   8 F= -.72909290E+03 E0= -.72908477E+03  d E =-.729093E+03
   9 F= -.72909645E+03 E0= -.72908908E+03  d E =-.729096E+03
  10 F= -.72909861E+03 E0= -.72909147E+03  d E =-.729099E+03
  11 F= -.72910019E+03 E0= -.72909313E+03  d E =-.729100E+03
  12 F= -.72910168E+03 E0= -.72909464E+03  d E =-.729102E+03
   1 F= -.72910330E+03 E0= -.72909635E+03  d E =-.138964E-01

       N       E                     dE             d eps       ncg     rms          rms(c)
...
DAV:  12    -0.729102871873E+03    0.27872E-02   -0.16066E-02   616   0.365E-01    0.111E+00
DAV:  13    -0.729101704655E+03    0.11672E-02   -0.10413E-02   592   0.141E-01    0.365E-01
DAV:  14    -0.729103038934E+03   -0.13343E-02   -0.34578E-03   512   0.829E-02    0.119E-01
DAV:  15    -0.729103393927E+03   -0.35499E-03   -0.20806E-03   344   0.650E-02    0.258E-01
DAV:  16    -0.729103210612E+03    0.18331E-03   -0.11192E-03   320   0.407E-02    0.298E-02
DAV:  17    -0.729103298814E+03   -0.88202E-04   -0.99087E-05   296   0.252E-02
   1 F= -.72910330E+03 E0= -.72909635E+03  d E =-.138964E-01

  free  energy   TOTEN  =      -729.10329881 eV
  energy  without entropy=     -729.08940245  energy(sigma->0) =     -729.09635063
```

It started from the perfect crystal's positions, slightly shaken. In 14 steps F fell by 0.54 eV, E0 ended at −729.0964 eV, and the largest force ended at 0.043 eV/Å. Its electrons are even in number, and this run had no unpaired spins.

Its atoms are S 1 to 9, Cl 10 to 57 and Pd 58 to 72. These are the relaxed atoms nearest to the defect, and any others that moved far.

| Atom | From the defect (Å) | Offset x, y, z (Å) | Moved (Å) |
|---|---|---|---|
| S3 (the defect's) | 0.00 | 0.00 0.00 0.00 | 0.25 |
| S9 | 2.08 | 0.57 −1.99 0.12 | 0.19 |
| Cl52 | 2.17 | −2.00 −0.80 −0.25 | 0.24 |
| Cl19 | 2.51 | 2.29 0.92 0.46 | 0.11 |
| Cl20 | 2.78 | −0.84 2.65 0.16 | 0.21 |
| Cl48 | 3.26 | 0.86 −2.34 2.10 | 0.33 |
| Cl27 | 3.29 | 0.21 1.26 3.04 | 0.09 |
| Cl46 | 3.31 | 2.43 −2.16 −0.62 | 0.06 |
| Cl11 | 3.47 | 0.87 1.57 −2.96 | 0.15 |
| Pd70 | 3.48 | −1.25 0.70 −3.17 | 0.07 |
| Cl54 | 3.65 | −0.41 −1.51 −3.29 | 0.05 |
| Pd64 | 3.71 | −1.66 2.41 2.28 | 0.07 |
| Pd67 | 3.85 | 2.07 2.36 2.24 | 0.08 |
| Cl25 | 4.30 | −3.14 −0.84 2.81 | 0.23 |
| Cl23 | 5.82 | −0.34 −2.72 5.13 | 0.37 |
| Cl40 | 8.22 | −1.23 −8.11 −0.54 | 0.38 |

These pairs are much closer than any of their kind in the perfect crystal: S–S at 2.08 Å.

VASP's levels round the last filled one were these, in eV.

```
 k-point     1 :       0.2300    0.2700    0.3750
  band No.  band energies     occupation
    264       1.3189      2.00000
    265       1.3546      2.00000
    266       1.3956      2.00000
    267       1.4243      2.00000
    268       1.5338      1.97282
    269       1.5496      1.72275
    270       1.5795      0.30443
    271       2.9944      0.00000
    272       3.0225      0.00000
    273       3.0450      0.00000
    274       3.0803      0.00000
    275       3.1105      0.00000
```

The mean potential at the atoms differs from the perfect cell's so that +0.092 eV is added to each, and the perfect cell's highest filled level, 1.609 eV, is taken away. The shares are from VASP's projections on the atoms.

| Band | Level (eV) | Filling | Atoms spanned | Largest shares |
|---|---|---|---|---|
| 269 | 0.03 | 0.86 | 15.5 | Pd65 11%, Pd61 11%, Pd62 11% |
| 270 | 0.06 | 0.15 | 14.4 | Pd61 13%, Pd66 13%, Pd58 9% |

The orbital that holds the hole, or part of it, spans 14.4 atoms and lies near the valence band's edge, so the hole has gone to the band. From this start the defect doesn't localise that carrier, so this isn't counted as a charge state of its own. The carrier is taken as free, which leaves out any weaker binding.

##### Charge +1

VASP printed this energy after each step of the relaxation, in eV, and then these last iterations.

```
   1 F= -.72719644E+03 E0= -.72719014E+03  d E =-.125942E-01  mag=     1.0014
   1 F= -.72743678E+03 E0= -.72743109E+03  d E =-.727437E+03  mag=     1.0007
   2 F= -.72748665E+03 E0= -.72748127E+03  d E =-.727487E+03  mag=     1.0003
   3 F= -.72753266E+03 E0= -.72752744E+03  d E =-.727533E+03  mag=     1.0014
   4 F= -.72755305E+03 E0= -.72754803E+03  d E =-.727553E+03  mag=     1.0002
   5 F= -.72756188E+03 E0= -.72755694E+03  d E =-.727562E+03  mag=     0.9998
   6 F= -.72756835E+03 E0= -.72756349E+03  d E =-.727568E+03  mag=     0.9997
   7 F= -.72757222E+03 E0= -.72756751E+03  d E =-.727572E+03  mag=     1.0000
   8 F= -.72757571E+03 E0= -.72757120E+03  d E =-.727576E+03  mag=     1.0002
   9 F= -.72757785E+03 E0= -.72757356E+03  d E =-.727578E+03  mag=     0.9999
  10 F= -.72758042E+03 E0= -.72757648E+03  d E =-.727580E+03  mag=     1.0002
  11 F= -.72758350E+03 E0= -.72758068E+03  d E =-.727583E+03  mag=     1.0000
  12 F= -.72758703E+03 E0= -.72758434E+03  d E =-.727587E+03  mag=     1.0001
  13 F= -.72759003E+03 E0= -.72758745E+03  d E =-.727590E+03  mag=     1.0001
  14 F= -.72759115E+03 E0= -.72758897E+03  d E =-.727591E+03  mag=     0.9999
  15 F= -.72759242E+03 E0= -.72759003E+03  d E =-.727592E+03  mag=     1.0001
   1 F= -.72759328E+03 E0= -.72759093E+03  d E =-.469568E-02  mag=     1.0000

       N       E                     dE             d eps       ncg     rms          rms(c)
...
DAV:   7    -0.727593880825E+03    0.12831E-03   -0.88896E-02  1248   0.471E-01    0.134E+00
DAV:   8    -0.727591361716E+03    0.25191E-02   -0.18762E-02  1248   0.216E-01    0.309E-01
DAV:   9    -0.727593274022E+03   -0.19123E-02   -0.32862E-03  1288   0.141E-01    0.363E-01
DAV:  10    -0.727593075073E+03    0.19895E-03   -0.13132E-03   936   0.927E-02    0.115E-01
DAV:  11    -0.727593285480E+03   -0.21041E-03   -0.23049E-04   664   0.490E-02    0.130E-01
DAV:  12    -0.727593275766E+03    0.97135E-05   -0.28611E-04   648   0.460E-02
   1 F= -.72759328E+03 E0= -.72759093E+03  d E =-.469568E-02  mag=     1.0000

  free  energy   TOTEN  =      -727.59327577 eV
  energy  without entropy=     -727.58858008  energy(sigma->0) =     -727.59092793
```

It started from the perfect crystal's positions, slightly shaken. In 17 steps F fell by 0.40 eV, E0 ended at −727.5909 eV, and the largest force ended at 0.022 eV/Å. The cell's moment is 1.00 μB.

Its atoms are S 1 to 9, Cl 10 to 57 and Pd 58 to 72. These are the relaxed atoms nearest to the defect, and any others that moved far or hold much spin, with the moments that VASP found in their spheres.

| Atom | From the defect (Å) | Offset x, y, z (Å) | Moved (Å) | Moment (μB) |
|---|---|---|---|---|
| S3 (the defect's) | 0.00 | 0.00 0.00 0.00 | 0.27 | 0.00 |
| S9 | 2.09 | 0.61 −2.00 0.07 | 0.20 | 0.00 |
| Cl52 | 2.17 | −1.99 −0.83 −0.27 | 0.29 | 0.00 |
| Cl19 | 2.50 | 2.28 0.93 0.45 | 0.11 | 0.00 |
| Cl20 | 2.76 | −0.84 2.62 0.11 | 0.17 | 0.00 |
| Cl48 | 3.27 | 1.00 −2.35 2.03 | 0.44 | 0.00 |
| Cl27 | 3.30 | 0.21 1.29 3.03 | 0.08 | 0.00 |
| Cl46 | 3.32 | 2.43 −2.13 −0.74 | 0.11 | 0.00 |
| Cl11 | 3.46 | 0.86 1.60 −2.95 | 0.13 | 0.00 |
| Pd70 | 3.48 | −1.26 0.73 −3.17 | 0.05 | 0.00 |
| Cl54 | 3.64 | −0.41 −1.48 −3.30 | 0.06 | 0.00 |
| Pd64 | 3.71 | −1.65 2.44 2.26 | 0.06 | 0.00 |
| Pd67 | 3.86 | 2.08 2.37 2.23 | 0.07 | 0.00 |
| Cl25 | 4.29 | −3.17 −0.77 2.78 | 0.23 | 0.00 |
| Cl23 | 5.73 | −0.34 −2.65 5.07 | 0.31 | 0.09 |
| Pd58 | 6.25 | −2.50 −3.33 4.66 | 0.11 | 0.14 |
| Pd61 | 7.53 | 7.52 0.34 −0.05 | 0.12 | 0.22 |
| Pd66 | 7.60 | 4.07 4.46 4.61 | 0.06 | 0.12 |

These pairs are much closer than any of their kind in the perfect crystal: S–S at 2.09 Å.

VASP's levels round the last filled one were these, in eV.

```
 spin component 1
 k-point     1 :       0.2300    0.2700    0.3750
  band No.  band energies     occupation
    265       1.3218      1.00000
    266       1.3506      1.00000
    267       1.3742      1.00000
    268       1.3926      1.00000
    269       1.4781      1.00000
    270       1.6170      1.00000
    271       2.9811      0.00000
    272       2.9997      0.00000
    273       3.0546      0.00000
    274       3.0692      0.00000
    275       3.0973      0.00000
    276       3.1614      0.00000
 spin component 2
 k-point     1 :       0.2300    0.2700    0.3750
  band No.  band energies     occupation
    264       1.3259      1.00000
    265       1.3686      1.00000
    266       1.3740      1.00000
    267       1.4013      1.00000
    268       1.6222      1.00000
    269       1.6740      0.90728
    270       1.7115      0.09272
    271       2.9892      0.00000
    272       3.0419      0.00000
    273       3.0785      0.00000
    274       3.0876      0.00000
    275       3.1520      0.00000
```

The mean potential at the atoms differs from the perfect cell's so that +0.053 eV is added to each, and the perfect cell's highest filled level, 1.609 eV, is taken away. The shares are from VASP's projections on the atoms.

| Spin | Band | Level (eV) | Filling | Atoms spanned | Largest shares |
|---|---|---|---|---|---|
| up | 270 | 0.06 | 1.00 | 4.5 | Pd62 34%, Pd65 31%, Cl28 8% |
| up | 271 | 1.42 | 0.00 | 7.5 | Pd60 33%, Pd68 9%, Cl50 5% |
| down | 269 | 0.12 | 0.91 | 9.8 | Pd66 20%, Pd69 18%, Pd61 11% |
| down | 270 | 0.16 | 0.09 | 8.1 | Pd61 25%, Pd58 15%, Pd66 12% |

The orbital that holds the hole, or part of it, spans 8.1 atoms and lies near the valence band's edge, so the hole has gone to the band. From this start the defect doesn't localise that carrier, so this isn't counted as a charge state of its own. The carrier is taken as free, which leaves out any weaker binding.

##### Charge 0

VASP printed this energy after each step of the relaxation, in eV, and then these last iterations.

```
   1 F= -.72582911E+03 E0= -.72582911E+03  d E =-.171544E-22
   1 F= -.72589575E+03 E0= -.72589575E+03  d E =-.725896E+03
   2 F= -.72592755E+03 E0= -.72592755E+03  d E =-.725928E+03
   3 F= -.72593436E+03 E0= -.72593436E+03  d E =-.725934E+03
   4 F= -.72594189E+03 E0= -.72594189E+03  d E =-.725942E+03
   5 F= -.72594283E+03 E0= -.72594283E+03  d E =-.725943E+03
   6 F= -.72594434E+03 E0= -.72594434E+03  d E =-.725944E+03
   1 F= -.72594516E+03 E0= -.72594516E+03  d E =-.545911E-13
   1 F= -.72593054E+03 E0= -.72593054E+03  d E =-.303631E-13
   1 F= -.72594558E+03 E0= -.72594558E+03  d E =-.924211E-14

       N       E                     dE             d eps       ncg     rms          rms(c)
...
DAV:   5    -0.725979224742E+03    0.11304E-01   -0.46648E-01   628   0.216E+00    0.247E+00
DAV:   6    -0.725952103439E+03    0.27121E-01   -0.10777E-01   640   0.109E+00    0.102E+00
DAV:   7    -0.725946078877E+03    0.60246E-02   -0.53657E-02   652   0.619E-01    0.583E-01
DAV:   8    -0.725945630307E+03    0.44857E-03   -0.83535E-03   664   0.256E-01    0.256E-01
DAV:   9    -0.725945453599E+03    0.17671E-03   -0.34568E-03   752   0.140E-01    0.109E-01
DAV:  10    -0.725945583780E+03   -0.13018E-03   -0.10364E-03   608   0.819E-02
   1 F= -.72594558E+03 E0= -.72594558E+03  d E =-.924211E-14

  free  energy   TOTEN  =      -725.94558378 eV
  energy  without entropy=     -725.94558378  energy(sigma->0) =     -725.94558378
```

It started from PET-MAD's structure, slightly shaken. In 10 steps F fell by 0.12 eV, E0 ended at −725.9456 eV, and the largest force ended at 0.035 eV/Å. Its electrons are even in number, and this run had no unpaired spins.

Its atoms are S 1 to 9, Cl 10 to 57 and Pd 58 to 72. These are the relaxed atoms nearest to the defect, and any others that moved far.

| Atom | From the defect (Å) | Offset x, y, z (Å) | Moved (Å) |
|---|---|---|---|
| S3 (the defect's) | 0.00 | 0.00 0.00 0.00 | 0.34 |
| S9 | 2.09 | 0.71 −1.97 −0.04 | 0.21 |
| Cl52 | 2.17 | −1.97 −0.83 −0.34 | 0.35 |
| Cl19 | 2.52 | 2.28 0.95 0.49 | 0.16 |
| Cl20 | 2.73 | −0.83 2.60 0.11 | 0.11 |
| Cl48 | 3.27 | 1.33 −2.35 1.84 | 0.74 |
| Cl46 | 3.31 | 2.43 −1.98 −1.05 | 0.40 |
| Cl27 | 3.33 | 0.21 1.32 3.05 | 0.05 |
| Cl11 | 3.45 | 0.89 1.61 −2.92 | 0.05 |
| Pd70 | 3.51 | −1.24 0.79 −3.19 | 0.04 |
| Cl54 | 3.67 | −0.43 −1.43 −3.35 | 0.04 |
| Pd64 | 3.73 | −1.63 2.48 2.25 | 0.05 |
| Pd67 | 3.91 | 2.08 2.40 2.27 | 0.06 |
| Cl25 | 4.28 | −3.26 −0.62 2.70 | 0.31 |

These pairs are much closer than any of their kind in the perfect crystal: S–S at 2.09 Å.

VASP's levels round the last filled one were these, in eV.

```
 k-point     1 :       0.2300    0.2700    0.3750
  band No.  band energies     occupation
    265       1.3294      2.00000
    266       1.3548      2.00000
    267       1.3815      2.00000
    268       1.5438      2.00000
    269       1.6049      2.00000
    270       1.6216      2.00000
    271       2.9850      0.00000
    272       3.0179      0.00000
    273       3.0787      0.00000
    274       3.1306      0.00000
    275       3.1646      0.00000
    276       3.2178      0.00000
```

The mean potential at the atoms differs from the perfect cell's so that +0.016 eV is added to each, and the perfect cell's highest filled level, 1.609 eV, is taken away. The shares are from VASP's projections on the atoms.

| Band | Level (eV) | Filling | Atoms spanned | Largest shares |
|---|---|---|---|---|
| 270 | 0.03 | 1.00 | 7.5 | Pd62 24%, Pd65 22%, Pd61 11% |
| 271 | 1.39 | 0.00 | 10.2 | Pd60 25%, Pd72 11%, Pd59 10% |

E_defect − E_perfect = −725.9456 − (−742.6386) = 16.693 eV.

With the second sampling of k the same atoms gave this.

```
   1 F= -.72593538E+03 E0= -.72593538E+03  d E =-.312119E-12
```

There the difference is −725.9354 − (−742.6242) = 16.689 eV. The error bar is √(0.004² + 0.001²), which is rounded to 0.01 eV.

Against the pure elements, with E_F = 0, E_f = 16.693 + (−22.691) − (−7.876) = 1.88 ± 0.01 eV. It becomes 1.88 + (−1.10) − (−0.02) = 0.80 eV when fixed by the rival phases.

##### Its transition levels

Only charge 0 counts as a state of its own, so no level is found.

#### The S-on-Cl antisite, on site Cl3

##### Charge +1

VASP printed this energy after each step of the relaxation, in eV, and then these last iterations.

```
   1 F= -.74437923E+03 E0= -.74437408E+03  d E =-.102970E-01  mag=     1.9999
   1 F= -.74513429E+03 E0= -.74512670E+03  d E =-.151761E-01  mag=     0.5434
   1 F= -.74519318E+03 E0= -.74518580E+03  d E =-.147457E-01  mag=     0.5151
   1 F= -.74527958E+03 E0= -.74527234E+03  d E =-.144744E-01  mag=     0.5485
   1 F= -.74529132E+03 E0= -.74528394E+03  d E =-.147588E-01  mag=     0.5349
   1 F= -.74530307E+03 E0= -.74529589E+03  d E =-.143627E-01  mag=     0.5479
   1 F= -.74531946E+03 E0= -.74531287E+03  d E =-.131802E-01  mag=     0.0011
   1 F= -.74535947E+03 E0= -.74535447E+03  d E =-.100018E-01  mag=     0.0000
   1 F= -.74536413E+03 E0= -.74535997E+03  d E =-.831888E-02  mag=    -0.0000
   1 F= -.74540392E+03 E0= -.74540044E+03  d E =-.696251E-02  mag=    -0.0000
   1 F= -.74548423E+03 E0= -.74548365E+03  d E =-.116185E-02  mag=    -0.0000
   1 F= -.74545822E+03 E0= -.74545822E+03  d E =-.182486E-21  mag=     0.0086
   1 F= -.74558739E+03 E0= -.74558739E+03  d E =-.591814E-16  mag=    -0.0000
   1 F= -.74559516E+03 E0= -.74559516E+03  d E =-.586948E-21  mag=    -0.0001
   1 F= -.74566688E+03 E0= -.74566688E+03  d E =-.974035E-13  mag=     0.0000
   1 F= -.74569048E+03 E0= -.74569048E+03  d E =-.233150E-12  mag=     0.0000
   1 F= -.74572319E+03 E0= -.74572319E+03  d E =-.409634E-15  mag=    -0.0000
   1 F= -.74573343E+03 E0= -.74573343E+03  d E =-.433759E-14  mag=    -0.0000
   1 F= -.74574030E+03 E0= -.74574030E+03  d E =-.417341E-28  mag=    -0.0000
   1 F= -.74574441E+03 E0= -.74574441E+03  d E =-.237074E-11  mag=     0.0000

       N       E                     dE             d eps       ncg     rms          rms(c)
...
DAV:   5    -0.745760010097E+03    0.25290E-01   -0.24308E-01  1248   0.173E+00    0.146E+00
DAV:   6    -0.745750268433E+03    0.97417E-02   -0.43241E-02  1320   0.612E-01    0.809E-01
DAV:   7    -0.745745287213E+03    0.49812E-02   -0.19528E-02  1288   0.394E-01    0.325E-01
DAV:   8    -0.745744737371E+03    0.54984E-03   -0.49070E-03  1408   0.195E-01    0.197E-01
DAV:   9    -0.745744419887E+03    0.31748E-03   -0.16725E-03  1384   0.141E-01    0.973E-02
DAV:  10    -0.745744406854E+03    0.13033E-04   -0.88326E-04  1024   0.794E-02
   1 F= -.74574441E+03 E0= -.74574441E+03  d E =-.237074E-11  mag=     0.0000

  free  energy   TOTEN  =      -745.74440685 eV
  energy  without entropy=     -745.74440685  energy(sigma->0) =     -745.74440685
```

It has 2 holes more than the nominal charges would give. It started from the perfect crystal's positions, with the bonds round one or two ions bent to hold the extra charge, slightly shaken. In 20 steps F fell by 1.37 eV, E0 ended at −745.7444 eV, and the largest force ended at 0.099 eV/Å. The cell's moment is 0.00 μB.

Its atoms are S 1 to 9, Cl 10 to 56 and Pd 57 to 72. These are the relaxed atoms nearest to the defect, and any others that moved far or hold much spin, with the moments that VASP found in their spheres.

| Atom | From the defect (Å) | Offset x, y, z (Å) | Moved (Å) | Moment (μB) |
|---|---|---|---|---|
| S3 (the defect's) | 0.00 | 0.00 0.00 0.00 | 0.78 | 0.00 |
| S2 | 1.97 | 0.34 −0.58 −1.84 | 0.32 | 0.00 |
| Pd61 | 2.40 | −0.10 1.69 −1.71 | 0.21 | 0.00 |
| Cl34 | 3.19 | −0.71 −0.73 3.03 | 0.21 | 0.00 |
| Cl38 | 3.20 | −0.04 2.75 1.65 | 0.24 | 0.00 |
| Cl10 | 3.29 | 2.32 −0.89 −2.16 | 0.37 | 0.00 |
| Cl15 | 3.29 | −2.28 1.03 −2.14 | 0.22 | 0.00 |
| Cl30 | 3.33 | 2.03 2.42 −1.06 | 0.28 | 0.00 |
| Cl36 | 3.80 | −3.54 0.92 1.01 | 0.27 | 0.00 |
| Pd64 | 3.95 | −1.10 −3.74 0.64 | 0.07 | 0.00 |
| Cl13 | 3.98 | −2.98 −2.63 −0.15 | 0.06 | 0.00 |
| Cl19 | 3.99 | −0.25 −3.69 −1.50 | 0.05 | 0.00 |
| Cl44 | 4.22 | 2.46 −2.37 2.48 | 0.07 | 0.00 |
| Cl31 | 4.23 | −0.93 3.92 −1.29 | 0.30 | 0.00 |
| Cl22 | 4.77 | 0.46 2.63 −3.95 | 0.76 | 0.00 |
| Cl17 | 5.23 | −0.96 −0.03 −5.14 | 0.31 | 0.00 |
| Cl20 | 6.91 | −3.76 1.71 −5.55 | 0.35 | 0.00 |

These pairs are much closer than any of their kind in the perfect crystal: S–S at 1.97 Å.

VASP's levels round the last filled one were these, in eV. The second spin's were the same.

```
 spin component 1
 k-point     1 :       0.2300    0.2700    0.3750
  band No.  band energies     occupation
    266       1.3894      1.00000
    267       1.4156      1.00000
    268       1.4484      1.00000
    269       1.5649      1.00000
    270       1.6194      1.00000
    271       1.7733      1.00000
    272       2.2573      0.00000
    273       2.4814      0.00000
    274       3.0026      0.00000
    275       3.0516      0.00000
    276       3.0853      0.00000
    277       3.1259      0.00000
```

The mean potential at the atoms differs from the perfect cell's so that +0.026 eV is added to each, and the perfect cell's highest filled level, 1.609 eV, is taken away. The shares are from VASP's projections on the atoms.

| Band | Level (eV) | Filling | Atoms spanned | Largest shares |
|---|---|---|---|---|
| 271 | 0.19 | 1.00 | 4.3 | Pd66 33%, Pd69 33%, Cl46 9% |
| 272 | 0.67 | 0.00 | 4 | Pd61 45%, Cl15 15%, Cl30 12% |
| 273 | 0.90 | 0.00 | 5.1 | Pd61 33%, S2 20%, S3 20% |

VASP's potentials at the atoms were these, in eV.

```
       1 -94.9847       2 -95.3897       3 -93.5403       4 -95.2090       5 -95.0157
       6 -95.1750       7 -94.9342       8 -94.9653       9 -95.2551      10 -97.8916
      11 -95.7747      12 -97.5646      13 -96.9803      14 -96.9284      15 -96.2602
      16 -97.5920      17 -96.9263      18 -96.7786      19 -96.9826      20 -96.8945
      21 -97.6225      22 -96.9423      23 -97.5872      24 -97.8224      25 -97.0263
      26 -97.0269      27 -95.8025      28 -97.8560      29 -96.8713      30 -97.2278
      31 -97.1510      32 -96.7457      33 -97.5396      34 -95.8242      35 -97.5113
      36 -97.7314      37 -97.0329      38 -97.2076      39 -95.7330      40 -97.7116
      41 -96.8689      42 -96.6976      43 -96.8008      44 -96.6777      45 -97.7669
      46 -95.7169      47 -97.7833      48 -97.5464      49 -96.9430      50 -96.9392
      51 -95.8606      52 -97.5680      53 -96.7965      54 -96.6490      55 -96.8095
      56 -96.8110      57 -83.4204      58 -83.5946      59 -83.1409      60 -83.2031
      61 -85.0868      62 -83.3601      63 -83.1309      64 -83.3076      65 -83.2775
      66 -83.2006      67 -83.2041      68 -83.3741      69 -83.1829      70 -83.2786
      71 -83.3561      72 -83.1711
```

The point-charge model gives +0.289 eV for the images. Beyond 5.67 Å the 42 far atoms' potentials differ from the model's by +0.046 V, with a scatter of 0.090 V. So E_corr = 0.289 − (+1)(0.046) = +0.243 eV.

E_defect − E_perfect = −745.7444 − (−742.6386) = −3.106 eV.

With the second sampling of k the same atoms gave this.

```
   1 F= -.74573407E+03 E0= -.74573407E+03  d E =-.207757E-11  mag=     0.0000
```

There the difference is −745.7341 − (−742.6242) = −3.110 eV. The error bar is √(0.004² + 0.090² + 0.021²), which is rounded to 0.09 eV.

Against the pure elements, with E_F = 0, E_f = −3.106 + (0.243) − (−7.876) + (−5.949) + (+1)(0.901) = −0.04 ± 0.09 eV. It becomes −0.04 − (−0.02) + (−0.28) = −0.29 eV when fixed by the rival phases.

##### Charge 0

VASP printed this energy after each step of the relaxation, in eV, and then these last iterations.

```
   1 F= -.74352274E+03 E0= -.74352274E+03  d E =-.490091E-18  mag=     1.0000
   1 F= -.74364597E+03 E0= -.74364597E+03  d E =-.743646E+03  mag=     0.9999
   2 F= -.74365748E+03 E0= -.74365748E+03  d E =-.743657E+03  mag=     0.9999
   3 F= -.74367181E+03 E0= -.74367181E+03  d E =-.743672E+03  mag=     0.9999
   4 F= -.74367664E+03 E0= -.74367664E+03  d E =-.743677E+03  mag=     1.0000
   5 F= -.74368372E+03 E0= -.74368372E+03  d E =-.743684E+03  mag=     1.0000
   6 F= -.74368841E+03 E0= -.74368841E+03  d E =-.743688E+03  mag=     1.0000
   7 F= -.74369061E+03 E0= -.74369061E+03  d E =-.743691E+03  mag=     1.0000
   8 F= -.74369146E+03 E0= -.74369146E+03  d E =-.743691E+03  mag=     1.0000
   1 F= -.74369218E+03 E0= -.74369218E+03  d E =-.377275E-27  mag=     1.0000
   1 F= -.74354527E+03 E0= -.74354527E+03  d E =-.202854E-16  mag=     0.9847
   1 F= -.74369208E+03 E0= -.74369208E+03  d E =-.859398E-28  mag=     0.9635
   1 F= -.74369253E+03 E0= -.74369253E+03  d E =-.155997E-22  mag=     1.0000

       N       E                     dE             d eps       ncg     rms          rms(c)
...
DAV:   3    -0.743693474118E+03    0.17404E-01   -0.77398E-02  1288   0.657E-01    0.434E-01
DAV:   4    -0.743693305785E+03    0.16833E-03   -0.27060E-02  1360   0.405E-01    0.388E-01
DAV:   5    -0.743693035168E+03    0.27062E-03   -0.41689E-03  1296   0.192E-01    0.255E-01
DAV:   6    -0.743692709877E+03    0.32529E-03   -0.10041E-03  1168   0.106E-01    0.135E-01
DAV:   7    -0.743692550925E+03    0.15895E-03   -0.63375E-04   920   0.837E-02    0.492E-02
DAV:   8    -0.743692525930E+03    0.24995E-04   -0.23073E-04   648   0.428E-02
   1 F= -.74369253E+03 E0= -.74369253E+03  d E =-.155997E-22  mag=     1.0000

  free  energy   TOTEN  =      -743.69252593 eV
  energy  without entropy=     -743.69252593  energy(sigma->0) =     -743.69252593
```

It has 1 hole more than the nominal charges would give. It started from PET-MAD's structure, with the bonds round one or two ions bent to hold the extra charge, slightly shaken. In 13 steps F fell by 0.17 eV, E0 ended at −743.6925 eV, and the largest force ended at 0.048 eV/Å. The cell's moment is 1.00 μB.

Its atoms are S 1 to 9, Cl 10 to 56 and Pd 57 to 72. These are the relaxed atoms nearest to the defect, and any others that moved far or hold much spin, with the moments that VASP found in their spheres.

| Atom | From the defect (Å) | Offset x, y, z (Å) | Moved (Å) | Moment (μB) |
|---|---|---|---|---|
| S3 (the defect's) | 0.00 | 0.00 0.00 0.00 | 0.18 | 0.30 |
| S2 | 1.94 | 0.10 0.18 −1.93 | 0.18 | 0.03 |
| Pd61 | 3.00 | −0.37 2.39 −1.78 | 0.13 | 0.27 |
| Cl34 | 3.16 | −0.84 −0.04 3.05 | 0.16 | 0.00 |
| Cl10 | 3.30 | 2.07 −0.05 −2.57 | 0.19 | 0.00 |
| Pd64 | 3.32 | −1.23 −3.05 0.45 | 0.11 | 0.05 |
| Cl19 | 3.54 | −0.41 −3.07 −1.71 | 0.06 | 0.01 |
| Cl13 | 3.69 | −3.12 −1.95 −0.35 | 0.06 | 0.00 |
| Cl44 | 3.72 | 2.31 −1.74 2.34 | 0.05 | 0.00 |
| Cl38 | 3.73 | −0.23 3.45 1.39 | 0.10 | 0.00 |
| Cl15 | 3.74 | −2.54 1.69 −2.17 | 0.10 | 0.03 |
| Cl30 | 3.81 | 1.79 3.12 −1.25 | 0.19 | 0.03 |
| Cl36 | 3.94 | −3.53 1.56 0.81 | 0.10 | 0.00 |
| Pd67 | 3.98 | 2.46 −3.10 0.47 | 0.06 | 0.01 |

These pairs are much closer than any of their kind in the perfect crystal: S–S at 1.94 Å.

VASP's levels round the last filled one were these, in eV.

```
 spin component 1
 k-point     1 :       0.2300    0.2700    0.3750
  band No.  band energies     occupation
    267       1.3483      1.00000
    268       1.4340      1.00000
    269       1.4952      1.00000
    270       1.5640      1.00000
    271       1.6080      1.00000
    272       1.6510      1.00000
    273       2.9377      0.00000
    274       3.0363      0.00000
    275       3.0538      0.00000
    276       3.0769      0.00000
    277       3.1185      0.00000
    278       3.2061      0.00000
 spin component 2
 k-point     1 :       0.2300    0.2700    0.3750
  band No.  band energies     occupation
    266       1.3430      1.00000
    267       1.3609      1.00000
    268       1.4968      1.00000
    269       1.5313      1.00000
    270       1.5721      1.00000
    271       1.6132      1.00000
    272       2.3729      0.00000
    273       2.9626      0.00000
    274       3.0429      0.00000
    275       3.0567      0.00000
    276       3.0852      0.00000
    277       3.1431      0.00000
```

The mean potential at the atoms differs from the perfect cell's so that −0.003 eV is added to each, and the perfect cell's highest filled level, 1.609 eV, is taken away. The shares are from VASP's projections on the atoms.

| Spin | Band | Level (eV) | Filling | Atoms spanned | Largest shares |
|---|---|---|---|---|---|
| up | 272 | 0.04 | 1.00 | 8 | Pd61 27%, Pd58 14%, S3 12% |
| up | 273 | 1.33 | 0.00 | 5 | Pd64 42%, Cl13 7%, Cl26 7% |
| down | 271 | 0.00 | 1.00 | 5.7 | Pd66 29%, Pd69 28%, Cl46 7% |
| down | 272 | 0.76 | 0.00 | 4.3 | Pd61 38%, S3 28%, Pd64 6% |

E_defect − E_perfect = −743.6925 − (−742.6386) = −1.054 eV.

With the second sampling of k the same atoms gave this.

```
   1 F= -.74368434E+03 E0= -.74368434E+03  d E =-.105275E-16  mag=     1.0000
```

There the difference is −743.6843 − (−742.6242) = −1.060 eV. The error bar is √(0.006² + 0.001²), which is rounded to 0.01 eV.

Against the pure elements, with E_F = 0, E_f = −1.054 − (−7.876) + (−5.949) = 0.87 ± 0.01 eV. It becomes 0.87 − (−0.02) + (−0.28) = 0.62 eV when fixed by the rival phases.

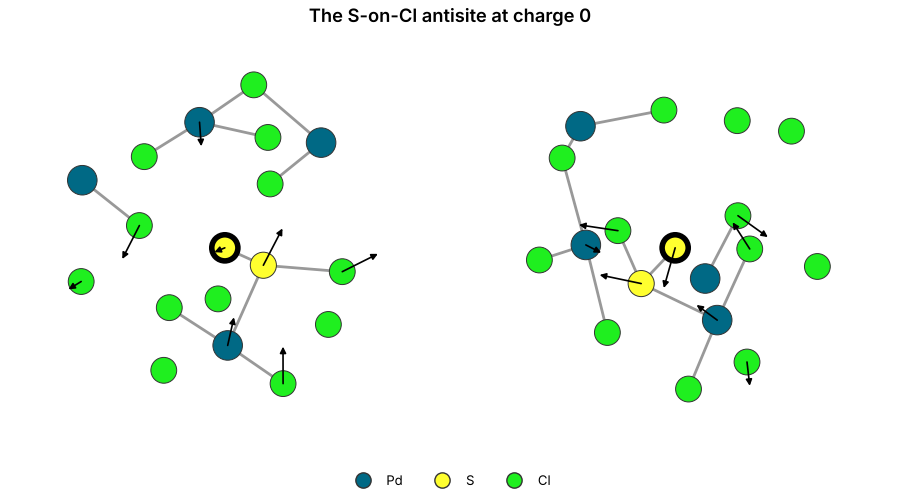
The relaxed atoms within 4.5 Å of the S-on-Cl antisite at charge 0, in two views. The defect's own atom has a thick black ring. An arrow starts at an atom's new place and shows the move that brought it there, 6 times enlarged, where that is over 0.1 Å.

##### Charge −1

VASP printed this energy after each step of the relaxation, in eV, and then these last iterations.

```
   1 F= -.74103820E+03 E0= -.74103820E+03  d E =-.279862E-15
   1 F= -.74124408E+03 E0= -.74124408E+03  d E =-.741244E+03
   2 F= -.74129724E+03 E0= -.74129724E+03  d E =-.741297E+03
   3 F= -.74131437E+03 E0= -.74131437E+03  d E =-.741314E+03
   4 F= -.74132149E+03 E0= -.74132149E+03  d E =-.741321E+03
   5 F= -.74132625E+03 E0= -.74132625E+03  d E =-.741326E+03
   6 F= -.74133010E+03 E0= -.74133010E+03  d E =-.741330E+03
   7 F= -.74133245E+03 E0= -.74133245E+03  d E =-.741332E+03
   8 F= -.74133381E+03 E0= -.74133381E+03  d E =-.741334E+03
   1 F= -.74133470E+03 E0= -.74133470E+03  d E =-.336164E-18
   1 F= -.74121131E+03 E0= -.74121131E+03  d E =-.255196E-25
   1 F= -.74133444E+03 E0= -.74133444E+03  d E =-.392528E-19
   1 F= -.74133497E+03 E0= -.74133497E+03  d E =-.193385E-20
   1 F= -.74130534E+03 E0= -.74130534E+03  d E =-.166257E-19
   1 F= -.74133512E+03 E0= -.74133512E+03  d E =-.891684E-19

       N       E                     dE             d eps       ncg     rms          rms(c)
...
DAV:  13    -0.741337063280E+03    0.88481E-02   -0.77555E-02   720   0.954E-01    0.939E-01
DAV:  14    -0.741337633846E+03   -0.57057E-03   -0.21864E-02   592   0.326E-01    0.697E-01
DAV:  15    -0.741336555514E+03    0.10783E-02   -0.30581E-03   792   0.132E-01    0.537E-01
DAV:  16    -0.741335536494E+03    0.10190E-02   -0.15424E-03   624   0.134E-01    0.310E-01
DAV:  17    -0.741335145689E+03    0.39081E-03   -0.11155E-03   568   0.118E-01    0.161E-01
DAV:  18    -0.741335116325E+03    0.29364E-04   -0.21944E-04   328   0.423E-02
   1 F= -.74133512E+03 E0= -.74133512E+03  d E =-.891684E-19

  free  energy   TOTEN  =      -741.33511633 eV
  energy  without entropy=     -741.33511633  energy(sigma->0) =     -741.33511633
```

At this charge every ion could keep its nominal one. It started from the perfect crystal's positions, slightly shaken. In 15 steps F fell by 0.30 eV, E0 ended at −741.3351 eV, and the largest force ended at 0.053 eV/Å. Its electrons are even in number, and this run had no unpaired spins.

Its atoms are S 1 to 9, Cl 10 to 56 and Pd 57 to 72. These are the relaxed atoms nearest to the defect, and any others that moved far.

| Atom | From the defect (Å) | Offset x, y, z (Å) | Moved (Å) |
|---|---|---|---|
| S3 (the defect's) | 0.00 | 0.00 0.00 0.00 | 0.26 |
| S2 | 1.92 | −0.25 0.36 −1.86 | 0.22 |
| Cl34 | 3.24 | −1.18 0.03 3.02 | 0.15 |
| Pd61 | 3.27 | −0.75 2.54 −1.93 | 0.13 |
| Cl10 | 3.34 | 1.65 0.19 −2.89 | 0.30 |
| Pd64 | 3.35 | −1.60 −2.93 0.28 | 0.08 |
| Cl44 | 3.44 | 1.99 −1.70 2.23 | 0.08 |
| Cl19 | 3.60 | −0.80 −2.96 −1.89 | 0.11 |
| Pd67 | 3.65 | 2.09 −2.99 0.31 | 0.03 |
| Cl38 | 3.82 | −0.57 3.61 1.13 | 0.04 |
| Cl30 | 3.91 | 1.43 3.32 −1.48 | 0.10 |
| Cl13 | 3.94 | −3.46 −1.81 −0.53 | 0.06 |
| Cl52 | 3.98 | 1.73 1.56 3.23 | 0.05 |
| Cl48 | 4.03 | 3.62 1.62 0.68 | 0.05 |

These pairs are much closer than any of their kind in the perfect crystal: S–S at 1.92 Å.

VASP's levels round the last filled one were these, in eV.

```
 k-point     1 :       0.2300    0.2700    0.3750
  band No.  band energies     occupation
    267       1.4618      2.00000
    268       1.5039      2.00000
    269       1.6013      2.00000
    270       1.6768      2.00000
    271       1.8188      2.00000
    272       2.4374      2.00000
    273       2.9434      0.00000
    274       2.9841      0.00000
    275       3.0092      0.00000
    276       3.0722      0.00000
    277       3.1062      0.00000
    278       3.1598      0.00000
```

The mean potential at the atoms differs from the perfect cell's so that −0.022 eV is added to each, and the perfect cell's highest filled level, 1.609 eV, is taken away. The shares are from VASP's projections on the atoms.

| Band | Level (eV) | Filling | Atoms spanned | Largest shares |
|---|---|---|---|---|
| 271 | 0.19 | 1.00 | 4.8 | Pd61 41%, Pd58 13%, Cl15 9% |
| 272 | 0.81 | 1.00 | 4.3 | Pd61 38%, S3 27%, S2 6% |
| 273 | 1.31 | 0.00 | 14.9 | Pd60 15%, Pd64 12%, Pd72 10% |

VASP's potentials at the atoms were these, in eV.

```
       1 -95.2290       2 -93.7017       3 -91.3599       4 -95.1585       5 -95.1978
       6 -95.0694       7 -95.2764       8 -95.1817       9 -95.1486      10 -96.0596
      11 -95.9733      12 -97.8302      13 -97.1019      14 -97.0960      15 -95.3959
      16 -97.8382      17 -96.8899      18 -96.8080      19 -96.9428      20 -96.8378
      21 -97.7970      22 -95.8757      23 -97.7952      24 -97.7374      25 -96.9868
      26 -97.1043      27 -95.8941      28 -97.7478      29 -96.9580      30 -96.4217
      31 -96.5107      32 -96.8371      33 -97.8870      34 -95.8173      35 -97.8605
      36 -97.6684      37 -97.0697      38 -96.9569      39 -96.0399      40 -97.7517
      41 -96.9339      42 -96.8531      43 -96.9794      44 -96.8233      45 -97.7895
      46 -95.9722      47 -97.7787      48 -97.7679      49 -97.1427      50 -97.1360
      51 -95.9428      52 -97.7885      53 -97.0193      54 -96.9094      55 -97.0397
      56 -96.7898      57 -83.4325      58 -83.3677      59 -83.3165      60 -83.3522
      61 -82.4116      62 -83.3862      63 -83.3100      64 -83.2840      65 -83.3909
      66 -83.4452      67 -83.2244      68 -83.1459      69 -83.5153      70 -83.4645
      71 -83.1475      72 -83.3152
```

The point-charge model gives +0.289 eV for the images. Beyond 5.67 Å the 42 far atoms' potentials differ from the model's by −0.022 V, with a scatter of 0.040 V. So E_corr = 0.289 − (−1)(−0.022) = +0.267 eV.

E_defect − E_perfect = −741.3351 − (−742.6386) = 1.303 eV.

With the second sampling of k the same atoms gave this.

```
   1 F= -.74132349E+03 E0= -.74132349E+03  d E =-.778858E-20
```

There the difference is −741.3235 − (−742.6242) = 1.301 eV. The error bar is √(0.003² + 0.040² + 0.001²), which is rounded to 0.04 eV.

Against the pure elements, with E_F = 0, E_f = 1.303 + (0.267) − (−7.876) + (−5.949) + (−1)(0.901) = 2.60 ± 0.04 eV. It becomes 2.60 − (−0.02) + (−0.28) = 2.34 eV when fixed by the rival phases.

##### Its transition levels

Its lowest states cross where E_F = (0.87 − (−0.04))/1 = 0.91 eV, from +1 to 0 and E_F = (2.60 − (0.87))/1 = 1.72 eV, from 0 to −1.

#### The Cl vacancy, on site Cl3

##### Charge +1

VASP printed this energy after each step of the relaxation, in eV, and then these last iterations.

```
   1 F= -.73678306E+03 E0= -.73677538E+03  d E =-.153501E-01
   1 F= -.73687466E+03 E0= -.73686805E+03  d E =-.736875E+03
   2 F= -.73689210E+03 E0= -.73688513E+03  d E =-.736892E+03
   3 F= -.73691125E+03 E0= -.73690459E+03  d E =-.736911E+03
   4 F= -.73692586E+03 E0= -.73691994E+03  d E =-.736926E+03
   5 F= -.73694124E+03 E0= -.73693545E+03  d E =-.736941E+03
   6 F= -.73694260E+03 E0= -.73693757E+03  d E =-.736943E+03
   7 F= -.73695594E+03 E0= -.73694992E+03  d E =-.736956E+03
   8 F= -.73696047E+03 E0= -.73695453E+03  d E =-.736960E+03
   9 F= -.73696521E+03 E0= -.73696044E+03  d E =-.736965E+03
  10 F= -.73685922E+03 E0= -.73685735E+03  d E =-.736859E+03
  11 F= -.73697099E+03 E0= -.73696596E+03  d E =-.736971E+03
  12 F= -.73697573E+03 E0= -.73696997E+03  d E =-.736976E+03
  13 F= -.73697875E+03 E0= -.73697397E+03  d E =-.736979E+03
  14 F= -.73698294E+03 E0= -.73697985E+03  d E =-.736983E+03
  15 F= -.73697182E+03 E0= -.73696862E+03  d E =-.736972E+03
  16 F= -.73698720E+03 E0= -.73698417E+03  d E =-.736987E+03
  17 F= -.73697093E+03 E0= -.73696679E+03  d E =-.736971E+03
  18 F= -.73698811E+03 E0= -.73698414E+03  d E =-.736988E+03
   1 F= -.73698951E+03 E0= -.73698594E+03  d E =-.713577E-02

       N       E                     dE             d eps       ncg     rms          rms(c)
...
DAV:  11    -0.736990762946E+03    0.83358E-02   -0.30808E-01   624   0.618E-01    0.142E+00
DAV:  12    -0.736988055912E+03    0.27070E-02   -0.31183E-02   624   0.366E-01    0.374E-01
DAV:  13    -0.736990537124E+03   -0.24812E-02   -0.19191E-02   728   0.157E-01    0.936E-01
DAV:  14    -0.736988640845E+03    0.18963E-02   -0.93273E-03   584   0.133E-01    0.162E-01
DAV:  15    -0.736989489561E+03   -0.84872E-03   -0.81916E-04   520   0.827E-02    0.132E-01
DAV:  16    -0.736989506867E+03   -0.17306E-04   -0.30807E-04   328   0.368E-02
   1 F= -.73698951E+03 E0= -.73698594E+03  d E =-.713577E-02

  free  energy   TOTEN  =      -736.98950687 eV
  energy  without entropy=     -736.98237110  energy(sigma->0) =     -736.98593898
```

It started from the perfect crystal's positions, slightly shaken. In 20 steps F fell by 0.21 eV, E0 ended at −736.9859 eV, and the largest force ended at 0.070 eV/Å. Its electrons are even in number, and this run had no unpaired spins.

Its atoms are S 1 to 8, Cl 9 to 55 and Pd 56 to 71. These are the relaxed atoms nearest to the defect, and any others that moved far.

| Atom | From the defect (Å) | Offset x, y, z (Å) | Moved (Å) |
|---|---|---|---|
| S2 | 1.90 | −0.09 0.36 −1.87 | 0.16 |
| Cl9 | 2.77 | 1.83 −0.09 −2.08 | 0.54 |
| Cl33 | 2.85 | −0.96 −0.11 2.68 | 0.24 |
| Pd60 | 3.28 | −0.40 2.53 −2.05 | 0.15 |
| Pd63 | 3.41 | −1.37 −3.10 0.37 | 0.03 |
| Cl43 | 3.50 | 2.16 −1.70 2.16 | 0.06 |
| Cl18 | 3.53 | −0.51 −3.00 −1.78 | 0.04 |
| Cl37 | 3.67 | −0.32 3.45 1.21 | 0.10 |
| Cl12 | 3.83 | −3.25 −1.99 −0.41 | 0.07 |
| Cl29 | 3.88 | 1.74 3.18 −1.37 | 0.21 |
| Pd66 | 3.91 | 2.35 −3.10 0.34 | 0.03 |
| Cl14 | 3.93 | −2.59 1.81 −2.33 | 0.15 |
| Cl35 | 4.02 | −3.64 1.55 0.69 | 0.07 |
| Cl51 | 4.11 | 1.99 1.45 3.29 | 0.04 |
| Cl21 | 5.55 | 0.23 3.44 −4.34 | 0.59 |
| Cl46 | 7.10 | −7.10 0.04 0.01 | 0.30 |

VASP's levels round the last filled one were these, in eV.

```
 k-point     1 :       0.2300    0.2700    0.3750
  band No.  band energies     occupation
    263       1.2077      2.00000
    264       1.2360      2.00000
    265       1.2520      2.00000
    266       1.4239      2.00000
    267       1.4836      1.99544
    268       1.5019      1.87781
    269       1.5453      0.12675
    270       2.8640      0.00000
    271       2.9047      0.00000
    272       2.9337      0.00000
    273       2.9466      0.00000
    274       2.9710      0.00000
```

The mean potential at the atoms differs from the perfect cell's so that +0.147 eV is added to each, and the perfect cell's highest filled level, 1.609 eV, is taken away. The shares are from VASP's projections on the atoms.

| Band | Level (eV) | Filling | Atoms spanned | Largest shares |
|---|---|---|---|---|
| 268 | 0.04 | 0.94 | 7.8 | Pd65 24%, Pd68 22%, Cl38 8% |
| 269 | 0.08 | 0.06 | 7.7 | Pd60 28%, S2 16%, Cl21 10% |

The defect, or an ion beside it, has taken one or more electrons from the host, each of which leaves a hole. The orbital that holds the hole, or part of it, spans 7.7 atoms and lies near the valence band's edge, so the hole has gone to the band. From this start the defect doesn't localise that carrier, so this isn't counted as a charge state of its own. The carrier is taken as free, which leaves out any weaker binding.

##### Charge 0

VASP printed this energy after each step of the relaxation, in eV, and then these last iterations.

```
   1 F= -.73534130E+03 E0= -.73534130E+03  d E =-.783416E-24  mag=     1.0002
   1 F= -.73553356E+03 E0= -.73553356E+03  d E =-.735534E+03  mag=     1.0007
   2 F= -.73564473E+03 E0= -.73564473E+03  d E =-.735645E+03  mag=     1.0012
   3 F= -.73565537E+03 E0= -.73565537E+03  d E =-.735655E+03  mag=     1.0004
   4 F= -.73567143E+03 E0= -.73567143E+03  d E =-.735671E+03  mag=     1.0007
   5 F= -.73567201E+03 E0= -.73567201E+03  d E =-.735672E+03  mag=     0.9999
   6 F= -.73567324E+03 E0= -.73567324E+03  d E =-.735673E+03  mag=     1.0000
   7 F= -.73567389E+03 E0= -.73567389E+03  d E =-.735674E+03  mag=     0.9998
   1 F= -.73567441E+03 E0= -.73567441E+03  d E =-.407227E-12  mag=     1.0000
   1 F= -.73554942E+03 E0= -.73554942E+03  d E =-.379748E-15  mag=     1.0134
   1 F= -.73567421E+03 E0= -.73567421E+03  d E =-.161327E-14  mag=    -0.9967
   1 F= -.73567485E+03 E0= -.73567485E+03  d E =-.251599E-12  mag=    -1.0000
   1 F= -.73565959E+03 E0= -.73565959E+03  d E =-.380905E-22  mag=    -1.0000
   1 F= -.73567479E+03 E0= -.73567479E+03  d E =-.139131E-12  mag=    -0.9999

       N       E                     dE             d eps       ncg     rms          rms(c)
...
DAV:   6    -0.735706692954E+03    0.59169E-01   -0.43154E-01  1432   0.198E+00    0.221E+00
DAV:   7    -0.735676824172E+03    0.29869E-01   -0.23660E-01  1288   0.143E+00    0.110E+00
DAV:   8    -0.735674683363E+03    0.21408E-02   -0.38911E-02  1224   0.581E-01    0.481E-01
DAV:   9    -0.735674431504E+03    0.25186E-03   -0.90807E-03  1552   0.205E-01    0.236E-01
DAV:  10    -0.735674719825E+03   -0.28832E-03   -0.24693E-03  1496   0.116E-01    0.116E-01
DAV:  11    -0.735674790582E+03   -0.70757E-04   -0.39345E-04   720   0.734E-02
   1 F= -.73567479E+03 E0= -.73567479E+03  d E =-.139131E-12  mag=    -0.9999

  free  energy   TOTEN  =      -735.67479058 eV
  energy  without entropy=     -735.67479058  energy(sigma->0) =     -735.67479058
```

It has 1 electron more than the nominal charges would give. It started from PET-MAD's structure, with the bonds round one or two ions bent to hold the extra charge, slightly shaken. In 14 steps F fell by 0.33 eV, E0 ended at −735.6748 eV, and the largest force ended at 0.029 eV/Å. The cell's moment is −1.00 μB.

Its atoms are S 1 to 8, Cl 9 to 55 and Pd 56 to 71. These are the relaxed atoms nearest to the defect, and any others that moved far or hold much spin, with the moments that VASP found in their spheres.

| Atom | From the defect (Å) | Offset x, y, z (Å) | Moved (Å) | Moment (μB) |
|---|---|---|---|---|
| S2 | 1.94 | −0.09 0.32 −1.91 | 0.11 | −0.38 |
| Cl9 | 2.86 | 1.84 −0.07 −2.18 | 0.41 | −0.11 |
| Cl33 | 2.89 | −0.93 −0.10 2.74 | 0.21 | 0.00 |
| Pd60 | 3.13 | −0.49 2.45 −1.88 | 0.10 | −0.21 |
| Pd63 | 3.40 | −1.35 −3.10 0.37 | 0.04 | 0.00 |
| Cl18 | 3.53 | −0.48 −3.02 −1.76 | 0.05 | 0.00 |
| Cl43 | 3.54 | 2.19 −1.71 2.19 | 0.07 | 0.00 |
| Cl37 | 3.72 | −0.33 3.49 1.23 | 0.06 | 0.00 |
| Cl12 | 3.80 | −3.22 −1.97 −0.43 | 0.02 | 0.00 |
| Cl14 | 3.80 | −2.62 1.63 −2.22 | 0.09 | 0.00 |
| Cl29 | 3.89 | 1.66 3.22 −1.42 | 0.10 | 0.00 |
| Pd66 | 3.92 | 2.35 −3.12 0.37 | 0.03 | 0.00 |
| Cl35 | 4.00 | −3.62 1.55 0.72 | 0.05 | 0.00 |
| Cl51 | 4.13 | 2.00 1.47 3.30 | 0.05 | 0.00 |

VASP's levels round the last filled one were these, in eV.

```
 spin component 1
 k-point     1 :       0.2300    0.2700    0.3750
  band No.  band energies     occupation
    263       1.2327      1.00000
    264       1.2568      1.00000
    265       1.3557      1.00000
    266       1.4320      1.00000
    267       1.4850      1.00000
    268       1.5001      1.00000
    269       1.9986      0.00000
    270       2.8879      0.00000
    271       2.9321      0.00000
    272       2.9514      0.00000
    273       2.9712      0.00000
    274       3.0295      0.00000
 spin component 2
 k-point     1 :       0.2300    0.2700    0.3750
  band No.  band energies     occupation
    264       1.2324      1.00000
    265       1.2559      1.00000
    266       1.3353      1.00000
    267       1.4305      1.00000
    268       1.4843      1.00000
    269       1.4991      1.00000
    270       2.8832      0.00000
    271       2.9249      0.00000
    272       2.9420      0.00000
    273       2.9666      0.00000
    274       3.0137      0.00000
    275       3.0933      0.00000
```

The mean potential at the atoms differs from the perfect cell's so that +0.105 eV is added to each, and the perfect cell's highest filled level, 1.609 eV, is taken away. The shares are from VASP's projections on the atoms.

| Spin | Band | Level (eV) | Filling | Atoms spanned | Largest shares |
|---|---|---|---|---|---|
| up | 268 | 0.00 | 1.00 | 8.5 | Pd65 20%, Pd68 20%, Pd61 14% |
| up | 269 | 0.49 | 0.00 | 3.2 | S2 45%, Pd60 29%, Cl9 14% |
| down | 269 | −0.01 | 1.00 | 8.5 | Pd65 20%, Pd68 19%, Pd61 15% |
| down | 270 | 1.38 | 0.00 | 15.8 | Pd71 17%, Pd63 10%, Pd67 8% |

E_defect − E_perfect = −735.6748 − (−742.6386) = 6.964 eV.

With the second sampling of k the same atoms gave this.

```
   1 F= -.73566228E+03 E0= -.73566228E+03  d E =-.297350E-14  mag=    -1.0000
```

There the difference is −735.6623 − (−742.6242) = 6.962 eV. The error bar is √(0.002² + 0.002²), which is rounded to 0.01 eV.

Against the pure elements, with E_F = 0, E_f = 6.964 + (−5.949) = 1.01 ± 0.01 eV. It becomes 1.01 + (−0.28) = 0.74 eV when fixed by the rival phases.

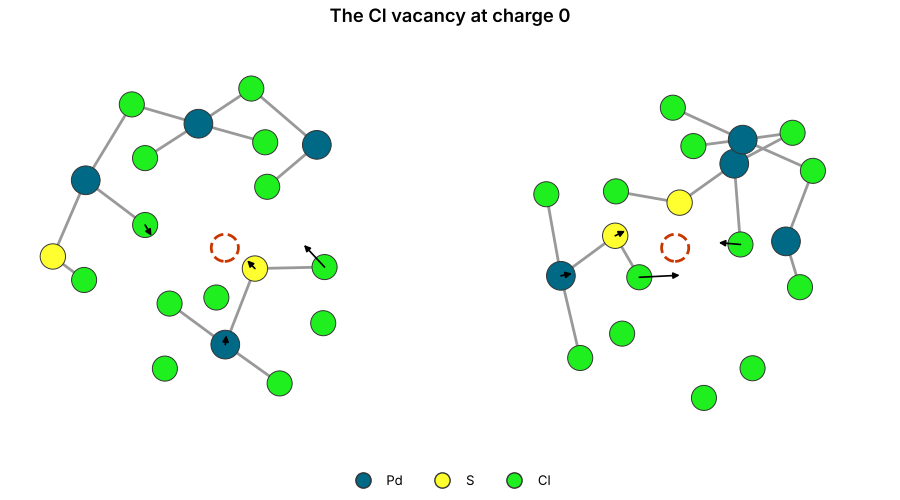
The relaxed atoms within 4.7 Å of the Cl vacancy at charge 0, in two views. The dashed ring is the site that was emptied. An arrow starts at an atom's new place and shows the move that brought it there, 3 times enlarged, where that is over 0.1 Å.

##### Charge −1

VASP printed this energy after each step of the relaxation, in eV, and then these last iterations.

```
   1 F= -.73289136E+03 E0= -.73289084E+03  d E =-.104162E-02  mag=     0.1869
   1 F= -.73327174E+03 E0= -.73327174E+03  d E =-.733272E+03  mag=     0.0000
   2 F= -.73337541E+03 E0= -.73337541E+03  d E =-.733375E+03  mag=     0.0000
   3 F= -.73335332E+03 E0= -.73335332E+03  d E =-.733353E+03  mag=    -0.0000
   4 F= -.73333031E+03 E0= -.73333031E+03  d E =-.733330E+03  mag=    -0.0000
   5 F= -.73333975E+03 E0= -.73333975E+03  d E =-.733340E+03  mag=    -0.0000
   6 F= -.73306371E+03 E0= -.73306371E+03  d E =-.733064E+03  mag=    -0.0000
   7 F= -.73338686E+03 E0= -.73338686E+03  d E =-.733387E+03  mag=    -0.0000
   8 F= -.73340386E+03 E0= -.73340386E+03  d E =-.733404E+03  mag=    -0.0000
   9 F= -.73310700E+03 E0= -.73310700E+03  d E =-.733107E+03  mag=     0.0000
  10 F= -.73339988E+03 E0= -.73339988E+03  d E =-.733400E+03  mag=     0.0000
  11 F= -.73341897E+03 E0= -.73341897E+03  d E =-.733419E+03  mag=    -0.0000
  12 F= -.73316744E+03 E0= -.73316744E+03  d E =-.733167E+03  mag=     0.0000
  13 F= -.73341235E+03 E0= -.73341235E+03  d E =-.733412E+03  mag=     0.0000
  14 F= -.73342563E+03 E0= -.73342563E+03  d E =-.733426E+03  mag=     0.0000
  15 F= -.73293490E+03 E0= -.73293490E+03  d E =-.732935E+03  mag=     0.0000
  16 F= -.73339444E+03 E0= -.73339444E+03  d E =-.733394E+03  mag=    -0.0000
  17 F= -.73342392E+03 E0= -.73342392E+03  d E =-.733424E+03  mag=    -0.0000
  18 F= -.73342514E+03 E0= -.73342514E+03  d E =-.733425E+03  mag=     0.0000
  19 F= -.73340566E+03 E0= -.73340566E+03  d E =-.733406E+03  mag=    -0.0000
  20 F= -.73331027E+03 E0= -.73331027E+03  d E =-.733310E+03  mag=    -0.0000
  21 F= -.73339859E+03 E0= -.73339859E+03  d E =-.733399E+03  mag=     0.0000
   1 F= -.73339961E+03 E0= -.73339961E+03  d E =-.532138E-25  mag=     0.0000
   1 F= -.73342634E+03 E0= -.73342634E+03  d E =-.815296E-24  mag=     0.0000

       N       E                     dE             d eps       ncg     rms          rms(c)
DAV:   1    -0.733426324910E+03   -0.73343E+03   -0.53281E-04   672   0.371E-02    0.417E-02
DAV:   2    -0.733426333378E+03   -0.84679E-05   -0.95815E-05   568   0.173E-02    0.396E-02
DAV:   3    -0.733426336120E+03   -0.27418E-05   -0.40160E-05   568   0.948E-03
   1 F= -.73342634E+03 E0= -.73342634E+03  d E =-.815296E-24  mag=     0.0000

  free  energy   TOTEN  =      -733.42633612 eV
  energy  without entropy=     -733.42633612  energy(sigma->0) =     -733.42633612
```

It has 2 electrons more than the nominal charges would give. It started from the perfect crystal's positions, with the bonds round one or two ions bent to hold the extra charge, slightly shaken. In 24 steps F fell by 0.53 eV, E0 ended at −733.4263 eV, and the largest force ended at 0.094 eV/Å. The cell's moment is 0.00 μB.

Its atoms are S 1 to 8, Cl 9 to 55 and Pd 56 to 71. These are the relaxed atoms nearest to the defect, and any others that moved far or hold much spin, with the moments that VASP found in their spheres.

| Atom | From the defect (Å) | Offset x, y, z (Å) | Moved (Å) | Moment (μB) |
|---|---|---|---|---|
| S2 | 1.94 | −0.16 0.24 −1.92 | 0.20 | 0.00 |
| Cl33 | 2.94 | −0.93 −0.11 2.79 | 0.14 | 0.00 |
| Cl9 | 2.96 | 1.80 −0.08 −2.35 | 0.28 | 0.00 |
| Pd60 | 3.10 | −0.56 2.43 −1.85 | 0.15 | 0.00 |
| Pd63 | 3.39 | −1.36 −3.08 0.33 | 0.04 | 0.00 |
| Cl43 | 3.48 | 2.16 −1.67 2.16 | 0.11 | 0.00 |
| Cl18 | 3.56 | −0.51 −3.03 −1.81 | 0.02 | 0.00 |
| Cl37 | 3.75 | −0.36 3.51 1.26 | 0.09 | 0.00 |
| Cl29 | 3.79 | 1.61 3.14 −1.39 | 0.19 | 0.00 |
| Cl12 | 3.80 | −3.22 −1.96 −0.47 | 0.02 | 0.00 |
| Pd66 | 3.86 | 2.31 −3.07 0.32 | 0.07 | 0.00 |
| Cl35 | 3.89 | −3.52 1.54 0.64 | 0.09 | 0.00 |
| Cl14 | 3.91 | −2.74 1.74 −2.18 | 0.09 | 0.00 |
| Pd61 | 4.14 | −3.06 −0.97 2.62 | 0.04 | 0.00 |

VASP's levels round the last filled one were these, in eV. The second spin's were the same.

```
 spin component 1
 k-point     1 :       0.2300    0.2700    0.3750
  band No.  band energies     occupation
    264       1.3278      1.00000
    265       1.3795      1.00000
    266       1.4259      1.00000
    267       1.5370      1.00000
    268       1.7714      1.00000
    269       2.4144      1.00000
    270       2.8126      0.00000
    271       2.8964      0.00000
    272       2.9376      0.00000
    273       2.9735      0.00000
    274       3.0019      0.00000
    275       3.0722      0.00000
```

The mean potential at the atoms differs from the perfect cell's so that +0.074 eV is added to each, and the perfect cell's highest filled level, 1.609 eV, is taken away. The shares are from VASP's projections on the atoms.

| Band | Level (eV) | Filling | Atoms spanned | Largest shares |
|---|---|---|---|---|
| 268 | 0.24 | 1.00 | 2.6 | Pd60 59%, Pd57 14%, Cl14 5% |
| 269 | 0.88 | 1.00 | 3.6 | S2 43%, Pd60 26%, Cl9 14% |
| 270 | 1.28 | 0.00 | 5.6 | Pd71 39%, Pd58 8%, Cl49 7% |

VASP's potentials at the atoms were these, in eV.

```
       1 -95.3605       2 -92.2531       3 -95.2439       4 -95.3387       5 -95.1549
       6 -95.3521       7 -95.3291       8 -95.2851       9 -96.7312      10 -96.0922
      11 -97.9529      12 -97.1892      13 -97.1255      14 -95.6548      15 -97.9645
      16 -96.9221      17 -96.9490      18 -97.0885      19 -96.9384      20 -97.9374
      21 -95.9825      22 -97.9183      23 -97.8401      24 -97.0962      25 -97.2367
      26 -96.0409      27 -97.8473      28 -97.0698      29 -96.6605      30 -96.7103
      31 -96.9044      32 -97.9776      33 -95.8468      34 -97.9460      35 -97.7470
      36 -97.2127      37 -97.0242      38 -96.1029      39 -97.8105      40 -97.0043
      41 -96.9776      42 -97.1474      43 -96.9526      44 -97.9237      45 -96.0639
      46 -97.9007      47 -97.9097      48 -97.1647      49 -97.2543      50 -96.0556
      51 -97.9274      52 -97.1484      53 -96.9917      54 -97.0019      55 -96.9253
      56 -83.5527      57 -83.4614      58 -83.4104      59 -83.2060      60 -82.7120
      61 -83.4577      62 -83.3773      63 -83.4306      64 -83.5697      65 -83.5522
      66 -83.3567      67 -83.1915      68 -83.5878      69 -83.5885      70 -83.2786
      71 -83.4799
```

The point-charge model gives +0.289 eV for the images. Beyond 5.67 Å the 42 far atoms' potentials differ from the model's by +0.075 V, with a scatter of 0.065 V. So E_corr = 0.289 − (−1)(0.075) = +0.364 eV.

E_defect − E_perfect = −733.4263 − (−742.6386) = 9.212 eV.

With the second sampling of k the same atoms gave this.

```
   1 F= -.73340982E+03 E0= -.73340982E+03  d E =-.120070E-12  mag=     0.0000
```

There the difference is −733.4098 − (−742.6242) = 9.214 eV. The error bar is √(0.002² + 0.065² + 0.006²), which is rounded to 0.07 eV.

Against the pure elements, with E_F = 0, E_f = 9.212 + (0.364) + (−5.949) + (−1)(0.901) = 2.73 ± 0.07 eV. It becomes 2.73 + (−0.28) = 2.45 eV when fixed by the rival phases.

##### Its transition levels

Its lowest states cross where E_F = (2.73 − (1.01))/1 = 1.71 eV, from 0 to −1.

#### The Cl interstitial, from void 1

##### Charge +1

VASP printed this energy after each step of the relaxation, in eV, and then these last iterations.

```
   1 F= -.74567956E+03 E0= -.74567414E+03  d E =-.108303E-01  mag=     0.6454
   1 F= -.74814284E+03 E0= -.74813745E+03  d E =-.748143E+03  mag=     0.7439
   2 F= -.74889369E+03 E0= -.74888866E+03  d E =-.748894E+03  mag=     0.6063
   3 F= -.74876468E+03 E0= -.74875960E+03  d E =-.748765E+03  mag=     0.4386
   4 F= -.74896289E+03 E0= -.74895826E+03  d E =-.748963E+03  mag=     0.4158
   5 F= -.74872481E+03 E0= -.74871916E+03  d E =-.748725E+03  mag=     0.5394
   6 F= -.74899659E+03 E0= -.74899119E+03  d E =-.748997E+03  mag=     0.6557
   7 F= -.74886029E+03 E0= -.74885431E+03  d E =-.748860E+03  mag=     0.5647
   8 F= -.74892742E+03 E0= -.74892147E+03  d E =-.748927E+03  mag=     0.8969
   9 F= -.74904190E+03 E0= -.74903634E+03  d E =-.749042E+03  mag=     0.7018
  10 F= -.74900056E+03 E0= -.74899480E+03  d E =-.749001E+03  mag=     0.5924
  11 F= -.74856974E+03 E0= -.74856416E+03  d E =-.748570E+03  mag=     0.7949
  12 F= -.74742109E+03 E0= -.74741561E+03  d E =-.747421E+03  mag=     1.1933
  13 F= -.74862222E+03 E0= -.74861691E+03  d E =-.748622E+03  mag=     1.2715
  14 F= -.74891275E+03 E0= -.74890764E+03  d E =-.748913E+03  mag=     1.3449
  15 F= -.74842208E+03 E0= -.74841700E+03  d E =-.748422E+03  mag=     1.3512
  16 F= -.74892608E+03 E0= -.74892099E+03  d E =-.748926E+03  mag=     1.3488
   1 F= -.74895390E+03 E0= -.74895066E+03  d E =-.649048E-02  mag=     1.3681
   1 F= -.74906128E+03 E0= -.74905616E+03  d E =-.102338E-01  mag=     0.6498

       N       E                     dE             d eps       ncg     rms          rms(c)
DAV:   1    -0.749061976035E+03   -0.74906E+03   -0.47096E-03   680   0.104E-01    0.679E-01
DAV:   2    -0.749061186262E+03    0.78977E-03   -0.85102E-04   640   0.561E-02    0.473E-01
DAV:   3    -0.749061278748E+03   -0.92486E-04   -0.25834E-04   624   0.302E-02
   1 F= -.74906128E+03 E0= -.74905616E+03  d E =-.102338E-01  mag=     0.6498

  free  energy   TOTEN  =      -749.06127875 eV
  energy  without entropy=     -749.05104492  energy(sigma->0) =     -749.05616183
```

It has 2 holes more than the nominal charges would give. It started from PET-MAD's structure, with the bonds round one or two ions bent to hold the extra charge, slightly shaken. In 19 steps F fell by 3.38 eV, E0 ended at −749.0562 eV, and the largest force ended at 0.410 eV/Å. The cell's moment is 0.54 μB.

Its atoms are S 1 to 8, Cl 9 to 57 and Pd 58 to 73. These are the relaxed atoms nearest to the defect, and any others that moved far or hold much spin, with the moments that VASP found in their spheres.

| Atom | From the defect (Å) | Offset x, y, z (Å) | Moved (Å) | Moment (μB) |
|---|---|---|---|---|
| Cl57 (the defect's) | 0.00 | 0.00 0.00 0.00 |  | 0.21 |
| S2 | 2.22 | 1.83 1.10 0.61 | 0.24 | 0.16 |
| Cl13 | 3.08 | −1.19 −1.54 2.39 | 0.25 | 0.00 |
| Cl19 | 3.15 | 1.51 −2.60 0.95 | 0.17 | 0.00 |
| Cl15 | 3.16 | −0.79 3.02 0.52 | 0.78 | 0.01 |
| Cl17 | 3.17 | 1.01 1.34 −2.69 | 0.11 | 0.00 |
| Cl11 | 3.22 | 1.86 0.57 2.56 | 0.20 | 0.02 |
| Cl16 | 3.28 | −1.51 −1.91 −2.20 | 0.43 | 0.01 |
| S1 | 3.34 | 0.47 −2.16 −2.51 | 0.16 | 0.00 |
| Cl45 | 3.39 | −3.32 0.65 0.13 | 0.18 | 0.00 |
| Pd62 | 3.66 | 1.45 3.27 0.77 | 0.22 | 0.08 |
| Cl9 | 3.92 | 3.87 0.63 0.06 | 0.05 | 0.19 |
| Pd65 | 4.15 | 0.71 −2.65 3.11 | 0.16 | −0.01 |
| Cl36 | 4.23 | −1.55 2.03 3.38 | 0.09 | 0.00 |
| Pd63 | 5.51 | −1.03 −0.53 5.39 | 0.14 | −0.12 |
| Cl31 | 5.74 | 0.92 5.58 0.97 | 0.37 | 0.02 |

VASP's levels round the last filled one were these, in eV.

```
 spin component 1
 k-point     1 :       0.2300    0.2700    0.3750
  band No.  band energies     occupation
    270       1.4300      1.00000
    271       1.4539      1.00000
    272       1.5274      1.00000
    273       1.5688      1.00000
    274       1.6712      1.00000
    275       1.7119      0.97942
    276       1.7485      0.29124
    277       3.0901      0.00000
    278       3.1354      0.00000
    279       3.1726      0.00000
    280       3.1994      0.00000
    281       3.2333      0.00000
 spin component 2
 k-point     1 :       0.2300    0.2700    0.3750
  band No.  band energies     occupation
    270       1.4336      1.00000
    271       1.4437      1.00000
    272       1.5259      1.00000
    273       1.5759      1.00000
    274       1.6422      1.00000
    275       1.7321      0.72934
    276       2.2796      0.00000
    277       3.0982      0.00000
    278       3.1350      0.00000
    279       3.1681      0.00000
    280       3.2091      0.00000
    281       3.2387      0.00000
```

The mean potential at the atoms differs from the perfect cell's so that −0.055 eV is added to each, and the perfect cell's highest filled level, 1.609 eV, is taken away. The shares are from VASP's projections on the atoms.

| Spin | Band | Level (eV) | Filling | Atoms spanned | Largest shares |
|---|---|---|---|---|---|
| up | 275 | 0.05 | 0.98 | 14.7 | Pd58 12%, Pd59 11%, Pd66 10% |
| up | 276 | 0.08 | 0.29 | 10.7 | Pd63 18%, Pd66 15%, Pd58 14% |
| down | 275 | 0.07 | 0.73 | 4.9 | Pd67 31%, Pd70 30%, Cl39 10% |
| down | 276 | 0.62 | 0.00 | 7.2 | Pd62 20%, Cl57 19%, Cl9 18% |

Some of these orbitals are only partly filled, so a further distortion or another spin state could lower the energy.

VASP's potentials at the atoms were these, in eV.

```
       1 -95.0094       2 -95.8300       3 -94.9754       4 -95.1237       5 -95.0927
       6 -95.1154       7 -95.1250       8 -94.9382       9 -96.9648      10 -95.7889
      11 -97.9085      12 -97.5790      13 -96.9790      14 -96.8723      15 -95.7747
      16 -97.6473      17 -96.7933      18 -96.6689      19 -96.7248      20 -96.6223
      21 -97.6789      22 -95.7422      23 -97.6494      24 -97.5640      25 -96.8629
      26 -96.9183      27 -95.9675      28 -97.5630      29 -96.8537      30 -96.7444
      31 -96.8287      32 -96.6570      33 -97.6801      34 -96.0186      35 -97.6672
      36 -97.6547      37 -96.9288      38 -96.9492      39 -96.0065      40 -97.6861
      41 -96.8668      42 -96.6898      43 -96.8574      44 -96.7503      45 -97.5736
      46 -95.9715      47 -97.5801      48 -97.6745      49 -96.8518      50 -96.9300
      51 -95.7011      52 -97.6965      53 -96.7477      54 -96.6655      55 -96.7892
      56 -96.7104      57 -96.6927      58 -83.3326      59 -83.2987      60 -83.0767
      61 -83.1096      62 -83.5911      63 -83.5308      64 -83.1049      65 -83.1767
      66 -83.5110      67 -83.5480      68 -83.0963      69 -83.1621      70 -83.5114
      71 -83.3422      72 -83.1113      73 -83.1692
```

The point-charge model gives +0.289 eV for the images. Beyond 5.67 Å the 40 far atoms' potentials differ from the model's by +0.056 V, with a scatter of 0.120 V. So E_corr = 0.289 − (+1)(0.056) = +0.233 eV.

E_defect − E_perfect = −749.0562 − (−742.6386) = −6.418 eV.

With the second sampling of k the same atoms gave this.

```
   1 F= -.74905595E+03 E0= -.74905030E+03  d E =-.113067E-01  mag=     1.0000
```

There the difference is −749.0503 − (−742.6242) = −6.426 eV. The error bar is √(0.008² + 0.120² + 0.043²), which is rounded to 0.13 eV.

Against the pure elements, with E_F = 0, E_f = −6.418 + (0.233) − (−5.949) + (+1)(0.901) = 0.67 ± 0.13 eV. It becomes 0.67 − (−0.28) = 0.94 eV when fixed by the rival phases.

##### Charge 0

VASP printed this energy after each step of the relaxation, in eV, and then these last iterations.

```
   1 F= -.74428245E+03 E0= -.74428245E+03  d E =-.413688E-11  mag=     1.0003
   1 F= -.74656243E+03 E0= -.74656243E+03  d E =-.746562E+03  mag=     0.9999
   2 F= -.74726747E+03 E0= -.74726747E+03  d E =-.747267E+03  mag=     0.9998
   3 F= -.74735534E+03 E0= -.74735534E+03  d E =-.747355E+03  mag=     1.0004
   4 F= -.74738490E+03 E0= -.74738490E+03  d E =-.747385E+03  mag=     0.9999
   5 F= -.74740066E+03 E0= -.74740066E+03  d E =-.747401E+03  mag=     0.9994
   6 F= -.74740632E+03 E0= -.74740632E+03  d E =-.747406E+03  mag=     0.9998
   7 F= -.74741017E+03 E0= -.74741017E+03  d E =-.747410E+03  mag=     1.0000
   8 F= -.74741334E+03 E0= -.74741334E+03  d E =-.747413E+03  mag=     1.0000
   9 F= -.74741440E+03 E0= -.74741440E+03  d E =-.747414E+03  mag=     0.9998
  10 F= -.74741534E+03 E0= -.74741534E+03  d E =-.747415E+03  mag=     0.9995
  11 F= -.74741607E+03 E0= -.74741607E+03  d E =-.747416E+03  mag=     1.0000
   1 F= -.74741647E+03 E0= -.74741647E+03  d E =-.629880E-11  mag=     1.0000

       N       E                     dE             d eps       ncg     rms          rms(c)
...
DAV:   2    -0.747440583289E+03    0.66086E-01   -0.20903E-01  1152   0.107E+00    0.131E+00
DAV:   3    -0.747415118593E+03    0.25465E-01   -0.11355E-01  1216   0.622E-01    0.375E-01
DAV:   4    -0.747416610711E+03   -0.14921E-02   -0.26888E-02  1360   0.315E-01    0.456E-01
DAV:   5    -0.747416673082E+03   -0.62371E-04   -0.19392E-03  1320   0.120E-01    0.300E-01
DAV:   6    -0.747416506939E+03    0.16614E-03   -0.68396E-04   976   0.808E-02    0.120E-01
DAV:   7    -0.747416468543E+03    0.38395E-04   -0.59061E-04   888   0.559E-02
   1 F= -.74741647E+03 E0= -.74741647E+03  d E =-.629880E-11  mag=     1.0000

  free  energy   TOTEN  =      -747.41646854 eV
  energy  without entropy=     -747.41646854  energy(sigma->0) =     -747.41646854
```

It has 1 hole more than the nominal charges would give. It started from PET-MAD's structure, with the bonds round one or two ions bent to hold the extra charge, slightly shaken. In 13 steps F fell by 3.13 eV, E0 ended at −747.4165 eV, and the largest force ended at 0.025 eV/Å. The cell's moment is 1.00 μB.

Its atoms are S 1 to 8, Cl 9 to 57 and Pd 58 to 73. These are the relaxed atoms nearest to the defect, and any others that moved far or hold much spin, with the moments that VASP found in their spheres.

| Atom | From the defect (Å) | Offset x, y, z (Å) | Moved (Å) | Moment (μB) |
|---|---|---|---|---|
| Cl57 (the defect's) | 0.00 | 0.00 0.00 0.00 |  | 0.21 |
| S2 | 2.21 | 1.86 1.05 0.55 | 0.27 | 0.17 |
| Cl13 | 3.06 | −1.19 −1.67 2.27 | 0.24 | 0.01 |
| Cl15 | 3.14 | −0.78 3.01 0.40 | 0.83 | 0.02 |
| Cl17 | 3.18 | 1.03 1.27 −2.72 | 0.10 | 0.00 |
| Cl11 | 3.19 | 1.87 0.56 2.52 | 0.24 | 0.02 |
| Cl19 | 3.23 | 1.48 −2.75 0.84 | 0.23 | 0.00 |
| Cl16 | 3.25 | −1.43 −1.97 −2.15 | 0.33 | 0.00 |
| Cl45 | 3.35 | −3.30 0.59 0.04 | 0.15 | 0.00 |
| S1 | 3.40 | 0.54 −2.20 −2.53 | 0.12 | 0.00 |
| Pd62 | 3.63 | 1.48 3.26 0.65 | 0.25 | 0.09 |
| Cl9 | 3.97 | 3.92 0.63 0.03 | 0.08 | 0.20 |
| Cl36 | 4.12 | −1.54 2.00 3.25 | 0.09 | 0.00 |
| Pd65 | 4.15 | 0.71 −2.76 3.02 | 0.15 | 0.00 |
| Cl31 | 5.70 | 0.97 5.54 0.91 | 0.39 | 0.02 |

VASP's levels round the last filled one were these, in eV.

```
 spin component 1
 k-point     1 :       0.2300    0.2700    0.3750
  band No.  band energies     occupation
    271       1.4643      1.00000
    272       1.5255      1.00000
    273       1.6037      1.00000
    274       1.6683      1.00000
    275       1.7055      1.00000
    276       1.7451      1.00000
    277       3.0747      0.00000
    278       3.1231      0.00000
    279       3.1680      0.00000
    280       3.2228      0.00000
    281       3.2501      0.00000
    282       3.3197      0.00000
 spin component 2
 k-point     1 :       0.2300    0.2700    0.3750
  band No.  band energies     occupation
    270       1.4508      1.00000
    271       1.4726      1.00000
    272       1.5979      1.00000
    273       1.6539      1.00000
    274       1.7067      1.00000
    275       1.7490      1.00000
    276       2.2797      0.00000
    277       3.0856      0.00000
    278       3.1266      0.00000
    279       3.1734      0.00000
    280       3.2277      0.00000
    281       3.2709      0.00000
```

The mean potential at the atoms differs from the perfect cell's so that −0.093 eV is added to each, and the perfect cell's highest filled level, 1.609 eV, is taken away. The shares are from VASP's projections on the atoms.

| Spin | Band | Level (eV) | Filling | Atoms spanned | Largest shares |
|---|---|---|---|---|---|
| up | 276 | 0.04 | 1.00 | 7.4 | Pd59 29%, Pd62 16%, Cl15 9% |
| up | 277 | 1.37 | 0.00 | 8.4 | Pd69 30%, Pd68 9%, Cl25 6% |
| down | 275 | 0.05 | 1.00 | 7.3 | Pd59 31%, Pd62 15%, Cl15 10% |
| down | 276 | 0.58 | 0.00 | 7.4 | Pd62 19%, Cl57 18%, Cl9 18% |

E_defect − E_perfect = −747.4165 − (−742.6386) = −4.778 eV.

With the second sampling of k the same atoms gave this.

```
   1 F= -.74740024E+03 E0= -.74740024E+03  d E =-.107259E-17  mag=     1.0000
```

There the difference is −747.4002 − (−742.6242) = −4.776 eV. The error bar is √(0.002² + 0.001²), which is rounded to 0.01 eV.

Against the pure elements, with E_F = 0, E_f = −4.778 − (−5.949) = 1.17 ± 0.01 eV. It becomes 1.17 − (−0.28) = 1.45 eV when fixed by the rival phases.

##### Charge −1, started in void 1, away from the host's anions

VASP printed this energy after each step of the relaxation, in eV, and then these last iterations.

```
   1 F= -.74369858E+03 E0= -.74369858E+03  d E =-.309156E-17
   1 F= -.74473693E+03 E0= -.74473693E+03  d E =-.744737E+03
   2 F= -.74520111E+03 E0= -.74520111E+03  d E =-.745201E+03
   3 F= -.74531421E+03 E0= -.74531421E+03  d E =-.745314E+03
   4 F= -.74537986E+03 E0= -.74537986E+03  d E =-.745380E+03
   5 F= -.74539775E+03 E0= -.74539775E+03  d E =-.745398E+03
   6 F= -.74541177E+03 E0= -.74541177E+03  d E =-.745412E+03
   7 F= -.74541766E+03 E0= -.74541766E+03  d E =-.745418E+03
   8 F= -.74542113E+03 E0= -.74542113E+03  d E =-.745421E+03
   9 F= -.74542258E+03 E0= -.74542258E+03  d E =-.745423E+03
  10 F= -.74542355E+03 E0= -.74542355E+03  d E =-.745424E+03
   1 F= -.74542415E+03 E0= -.74542415E+03  d E =-.387676E-18
   1 F= -.74522668E+03 E0= -.74522668E+03  d E =-.172421E-19
   1 F= -.74542380E+03 E0= -.74542380E+03  d E =-.132673E-19

       N       E                     dE             d eps       ncg     rms          rms(c)
...
DAV:  16    -0.745428107003E+03    0.15224E-01   -0.40489E-02   696   0.765E-01    0.851E-01
DAV:  17    -0.745424994719E+03    0.31123E-02   -0.21135E-02   736   0.438E-01    0.551E-01
DAV:  18    -0.745424369110E+03    0.62561E-03   -0.45996E-03   632   0.203E-01    0.395E-01
DAV:  19    -0.745424042204E+03    0.32691E-03   -0.18334E-03   680   0.129E-01    0.219E-01
DAV:  20    -0.745423819714E+03    0.22249E-03   -0.62634E-04   440   0.108E-01    0.112E-01
DAV:  21    -0.745423797262E+03    0.22452E-04   -0.84546E-04   544   0.860E-02
   1 F= -.74542380E+03 E0= -.74542380E+03  d E =-.132673E-19

  free  energy   TOTEN  =      -745.42379726 eV
  energy  without entropy=     -745.42379726  energy(sigma->0) =     -745.42379726
```

At this charge every ion could keep its nominal one. It started from the perfect crystal's positions, slightly shaken. In 14 steps F fell by 1.73 eV, E0 ended at −745.4238 eV, and the largest force ended at 0.058 eV/Å. Its electrons are even in number, and this run had no unpaired spins.

Its atoms are S 1 to 8, Cl 9 to 57 and Pd 58 to 73. These are the relaxed atoms nearest to the defect, and any others that moved far.

| Atom | From the defect (Å) | Offset x, y, z (Å) | Moved (Å) |
|---|---|---|---|
| Cl57 (the defect's) | 0.00 | 0.00 0.00 0.00 |  |
| S2 | 2.54 | 2.29 0.97 0.52 | 0.25 |
| Cl45 | 2.91 | −2.83 0.60 0.33 | 0.29 |
| Cl13 | 3.04 | −0.83 −1.67 2.40 | 0.26 |
| Cl15 | 3.09 | −0.38 3.01 0.57 | 0.82 |
| Cl17 | 3.17 | 1.37 1.25 −2.57 | 0.12 |
| Cl16 | 3.21 | −1.16 −2.04 −2.20 | 0.56 |
| S1 | 3.35 | 0.83 −2.18 −2.40 | 0.20 |
| Cl11 | 3.37 | 2.21 0.48 2.50 | 0.34 |
| Cl19 | 3.40 | 1.80 −2.72 0.93 | 0.25 |
| Pd62 | 3.79 | 1.90 3.19 0.77 | 0.17 |
| Cl36 | 4.05 | −1.09 2.01 3.34 | 0.10 |
| Pd59 | 4.22 | 0.62 3.47 −2.32 | 0.04 |
| Cl20 | 4.24 | −1.55 2.76 −2.82 | 0.07 |
| Cl31 | 5.78 | 1.40 5.51 1.03 | 0.38 |

VASP's levels round the last filled one were these, in eV.

```
 k-point     1 :       0.2300    0.2700    0.3750
  band No.  band energies     occupation
    271       1.5556      2.00000
    272       1.6003      2.00000
    273       1.6251      2.00000
    274       1.6793      2.00000
    275       1.8527      2.00000
    276       1.9543      2.00000
    277       3.0444      0.00000
    278       3.0883      0.00000
    279       3.1433      0.00000
    280       3.1886      0.00000
    281       3.2221      0.00000
    282       3.2986      0.00000
```

The mean potential at the atoms differs from the perfect cell's so that −0.109 eV is added to each, and the perfect cell's highest filled level, 1.609 eV, is taken away. The shares are from VASP's projections on the atoms.

| Band | Level (eV) | Filling | Atoms spanned | Largest shares |
|---|---|---|---|---|
| 275 | 0.13 | 1.00 | 7.2 | Cl15 26%, Cl57 22%, Pd62 8% |
| 276 | 0.24 | 1.00 | 5.3 | Pd62 37%, Pd59 18%, Cl15 8% |
| 277 | 1.33 | 0.00 | 9.9 | Pd73 26%, Pd69 12%, Pd60 7% |

VASP's potentials at the atoms were these, in eV.

```
       1 -94.9948       2 -94.5527       3 -95.0609       4 -95.1133       5 -95.0221
       6 -95.1595       7 -95.1493       8 -94.6782       9 -96.2533      10 -95.7550
      11 -97.2535      12 -97.5470      13 -96.9796      14 -96.8838      15 -95.4264
      16 -97.5839      17 -96.8733      18 -96.7059      19 -96.6939      20 -96.7382
      21 -97.7136      22 -95.8002      23 -97.6962      24 -97.6734      25 -96.8890
      26 -96.9859      27 -95.8883      28 -97.6695      29 -96.8453      30 -96.5854
      31 -96.7030      32 -96.6756      33 -97.7816      34 -95.8110      35 -97.7676
      36 -97.5921      37 -97.0271      38 -96.9671      39 -95.9264      40 -97.6689
      41 -96.9024      42 -96.7680      43 -96.9107      44 -96.7893      45 -97.3539
      46 -95.9278      47 -97.4884      48 -97.7355      49 -96.9735      50 -97.0717
      51 -95.6721      52 -97.7656      53 -96.8658      54 -96.7455      55 -96.8262
      56 -96.7454      57 -94.7730      58 -83.1629      59 -83.2687      60 -83.1980
      61 -83.1410      62 -82.9323      63 -83.3142      64 -83.1173      65 -83.1627
      66 -83.3469      67 -83.3759      68 -83.1471      69 -83.1374      70 -83.3845
      71 -83.2759      72 -83.1332      73 -83.2601
```

The point-charge model gives +0.289 eV for the images. Beyond 5.67 Å the 41 far atoms' potentials differ from the model's by −0.142 V, with a scatter of 0.059 V. So E_corr = 0.289 − (−1)(−0.142) = +0.147 eV.

E_defect − E_perfect = −745.4238 − (−742.6386) = −2.785 eV.

With the second sampling of k the same atoms gave this.

```
   1 F= -.74541154E+03 E0= -.74541154E+03  d E =-.133340E-26
```

There the difference is −745.4115 − (−742.6242) = −2.787 eV. The error bar is √(0.002² + 0.059² + 0.001²), which is rounded to 0.06 eV.

Against the pure elements, with E_F = 0, E_f = −2.785 + (0.147) − (−5.949) + (−1)(0.901) = 2.41 ± 0.06 eV. It becomes 2.41 − (−0.28) = 2.69 eV when fixed by the rival phases.

Another start ended at nearly the same energy.

```
1 F= -.74542400E+03 E0= -.74542400E+03  d E =-.464323E-17
```

##### Its transition levels

Its lowest states cross where E_F = (1.17 − (0.67))/1 = 0.51 eV, from +1 to 0 and E_F = (2.41 − (1.17))/1 = 1.24 eV, from 0 to −1.

#### The Cl-on-S antisite, on site S1

##### Charge +1

VASP printed this energy after each step of the relaxation, in eV, and then these last iterations.

```
   1 F= -.73931646E+03 E0= -.73931646E+03  d E =-.191382E-07
   1 F= -.73986197E+03 E0= -.73986187E+03  d E =-.739862E+03
   2 F= -.74015110E+03 E0= -.74015090E+03  d E =-.740151E+03
   3 F= -.74024571E+03 E0= -.74024571E+03  d E =-.740246E+03
   4 F= -.74037706E+03 E0= -.74037706E+03  d E =-.740377E+03
   5 F= -.74052817E+03 E0= -.74052817E+03  d E =-.740528E+03
   6 F= -.74056665E+03 E0= -.74056665E+03  d E =-.740567E+03
   7 F= -.74063506E+03 E0= -.74063506E+03  d E =-.740635E+03
   8 F= -.74065991E+03 E0= -.74065991E+03  d E =-.740660E+03
   9 F= -.74068390E+03 E0= -.74068390E+03  d E =-.740684E+03
  10 F= -.74069637E+03 E0= -.74069637E+03  d E =-.740696E+03
  11 F= -.74070501E+03 E0= -.74070501E+03  d E =-.740705E+03
  12 F= -.74071061E+03 E0= -.74071061E+03  d E =-.740711E+03
  13 F= -.74071363E+03 E0= -.74071363E+03  d E =-.740714E+03
  14 F= -.74071497E+03 E0= -.74071497E+03  d E =-.740715E+03
  15 F= -.74071579E+03 E0= -.74071579E+03  d E =-.740716E+03
   1 F= -.74071641E+03 E0= -.74071641E+03  d E =-.211880E-17

       N       E                     dE             d eps       ncg     rms          rms(c)
...
DAV:   3    -0.740715399059E+03    0.62214E-01   -0.28868E-01   612   0.113E+00    0.747E-01
DAV:   4    -0.740717655878E+03   -0.22568E-02   -0.77334E-02   600   0.806E-01    0.717E-01
DAV:   5    -0.740716932418E+03    0.72346E-03   -0.11455E-02   596   0.372E-01    0.440E-01
DAV:   6    -0.740716572706E+03    0.35971E-03   -0.24991E-03   712   0.121E-01    0.187E-01
DAV:   7    -0.740716428344E+03    0.14436E-03   -0.12452E-03   588   0.829E-02    0.754E-02
DAV:   8    -0.740716414359E+03    0.13985E-04   -0.17516E-04   336   0.436E-02
   1 F= -.74071641E+03 E0= -.74071641E+03  d E =-.211880E-17

  free  energy   TOTEN  =      -740.71641436 eV
  energy  without entropy=     -740.71641436  energy(sigma->0) =     -740.71641436
```

At this charge every ion could keep its nominal one. It started from the perfect crystal's positions, slightly shaken. In 17 steps F fell by 1.40 eV, E0 ended at −740.7164 eV, and the largest force ended at 0.032 eV/Å. Its electrons are even in number, and this run had no unpaired spins.

Its atoms are S 1 to 7, Cl 8 to 56 and Pd 57 to 72. These are the relaxed atoms nearest to the defect, and any others that moved far.

| Atom | From the defect (Å) | Offset x, y, z (Å) | Moved (Å) |
|---|---|---|---|
| Cl8 (the defect's) | 0.00 | 0.00 0.00 0.00 | 0.14 |
| Cl16 | 2.02 | −1.97 0.44 0.13 | 0.51 |
| Pd70 | 2.29 | 0.49 −2.24 −0.17 | 0.11 |
| Cl10 | 2.85 | 2.55 −1.27 0.11 | 0.24 |
| Cl12 | 3.27 | 0.44 0.21 −3.23 | 1.27 |
| Cl17 | 3.32 | 0.52 3.26 −0.29 | 0.08 |
| Cl19 | 3.43 | 1.05 −0.46 3.23 | 0.05 |
| Cl56 | 3.51 | −1.63 −3.06 −0.56 | 0.05 |
| Cl14 | 4.25 | 3.28 2.23 −1.54 | 0.05 |
| Pd60 | 4.40 | 1.47 3.40 −2.38 | 0.06 |
| S1 | 4.41 | 1.49 2.92 2.95 | 0.05 |
| Cl51 | 4.42 | −0.25 −3.47 2.73 | 0.05 |
| Pd57 | 4.44 | 1.88 −2.65 3.03 | 0.05 |
| Cl53 | 4.57 | 1.38 −4.35 −0.32 | 0.14 |
| Cl35 | 4.96 | 3.90 −1.23 −2.82 | 0.30 |
| Cl39 | 5.41 | 0.99 0.83 −5.26 | 0.50 |

These pairs are much closer than any of their kind in the perfect crystal: Cl–Cl at 2.02 Å and Cl–Cl at 2.19 Å.

VASP's levels round the last filled one were these, in eV.

```
 k-point     1 :       0.2300    0.2700    0.3750
  band No.  band energies     occupation
    267       1.3717      2.00000
    268       1.3988      2.00000
    269       1.4374      2.00000
    270       1.5609      2.00000
    271       1.6402      2.00000
    272       1.7322      2.00000
    273       2.3870      0.00000
    274       2.7556      0.00000
    275       2.8234      0.00000
    276       2.9225      0.00000
    277       2.9987      0.00000
    278       3.0466      0.00000
```

The mean potential at the atoms differs from the perfect cell's so that +0.058 eV is added to each, and the perfect cell's highest filled level, 1.609 eV, is taken away. The shares are from VASP's projections on the atoms.

| Band | Level (eV) | Filling | Atoms spanned | Largest shares |
|---|---|---|---|---|
| 272 | 0.18 | 1.00 | 4.4 | Pd61 33%, Pd58 32%, Cl15 9% |
| 273 | 0.84 | 0.00 | 4.1 | Cl12 34%, Cl39 30%, Pd66 19% |
| 274 | 1.21 | 0.00 | 9.2 | Pd66 27%, Pd70 10%, Cl8 7% |
| 275 | 1.27 | 0.00 | 4.5 | Pd69 44%, S5 9%, Cl54 9% |

VASP's potentials at the atoms were these, in eV.

```
       1 -94.9806       2 -94.9858       3 -95.1353       4 -95.0046       5 -95.4610
       6 -95.4539       7 -94.9781       8 -98.9865       9 -97.5689      10 -95.9867
      11 -97.5674      12 -97.1424      13 -96.9527      14 -97.0041      15 -95.7129
      16 -97.8080      17 -96.8379      18 -96.7602      19 -96.7296      20 -96.7035
      21 -97.6740      22 -95.7279      23 -97.6822      24 -97.5693      25 -97.1239
      26 -96.9974      27 -95.8274      28 -97.5837      29 -96.7909      30 -96.6961
      31 -96.8502      32 -96.7403      33 -98.0429      34 -95.7798      35 -98.0036
      36 -97.5871      37 -96.9892      38 -97.0264      39 -98.7497      40 -97.6133
      41 -97.2019      42 -96.7186      43 -96.8771      44 -97.1478      45 -97.5913
      46 -96.2441      47 -97.5742      48 -97.9902      49 -96.9616      50 -97.0223
      51 -95.7646      52 -98.0435      53 -97.1654      54 -97.0946      55 -97.0753
      56 -96.8613      57 -83.2678      58 -83.2309      59 -83.1559      60 -83.2484
      61 -83.2213      62 -83.2854      63 -83.2151      64 -83.1557      65 -83.3307
      66 -84.3476      67 -83.2825      68 -83.3347      69 -83.8690      70 -83.2808
      71 -83.1985      72 -83.2778
```

Cl39, 5.4 Å away, lies 2.8 V from the far atoms' median. So the alignment leaves out Pd66 and Pd69.

The point-charge model gives +0.289 eV for the images. Beyond 5.67 Å the 35 remaining far atoms' potentials differ from the model's by +0.131 V, with a scatter of 0.165 V. So E_corr = 0.289 − (+1)(0.131) = +0.158 eV.

E_defect − E_perfect = −740.7164 − (−742.6386) = 1.922 eV.

With the second sampling of k the same atoms gave this.

```
   1 F= -.74069832E+03 E0= -.74069832E+03  d E =-.818832E-25
```

There the difference is −740.6983 − (−742.6242) = 1.926 eV. The error bar is √(0.004² + 0.165² + 0.002²), which is rounded to 0.17 eV.

Against the pure elements, with E_F = 0, E_f = 1.922 + (0.158) + (−7.876) − (−5.949) + (+1)(0.901) = 1.05 ± 0.17 eV. It becomes 1.05 + (−0.02) − (−0.28) = 1.31 eV when fixed by the rival phases.

##### Charge 0, from the atoms of charge −1

VASP printed this energy after each step of the relaxation, in eV, and then these last iterations.

```
   1 F= -.73886569E+03 E0= -.73886036E+03  d E =-.106466E-01  mag=     0.9969
   1 F= -.73892022E+03 E0= -.73891557E+03  d E =-.738920E+03  mag=     0.9992
   2 F= -.73897354E+03 E0= -.73897206E+03  d E =-.738974E+03  mag=     0.9994
   3 F= -.73898069E+03 E0= -.73898069E+03  d E =-.738981E+03  mag=     0.9989
   4 F= -.73903671E+03 E0= -.73903671E+03  d E =-.739037E+03  mag=     0.9989
   5 F= -.73904616E+03 E0= -.73904616E+03  d E =-.739046E+03  mag=     1.0007
   6 F= -.73905905E+03 E0= -.73905905E+03  d E =-.739059E+03  mag=     1.0010
   7 F= -.73906356E+03 E0= -.73906356E+03  d E =-.739064E+03  mag=     0.9997
   8 F= -.73906763E+03 E0= -.73906763E+03  d E =-.739068E+03  mag=     1.0001
   9 F= -.73907038E+03 E0= -.73907038E+03  d E =-.739070E+03  mag=     1.0000
  10 F= -.73907284E+03 E0= -.73907284E+03  d E =-.739073E+03  mag=     1.0001
  11 F= -.73907492E+03 E0= -.73907492E+03  d E =-.739075E+03  mag=     0.9997
   1 F= -.73907657E+03 E0= -.73907657E+03  d E =-.565693E-20  mag=     1.0000
   1 F= -.73903379E+03 E0= -.73903379E+03  d E =-.472428E-13  mag=     1.0000
   1 F= -.73907747E+03 E0= -.73907747E+03  d E =-.169968E-26  mag=     0.9943

       N       E                     dE             d eps       ncg     rms          rms(c)
...
DAV:  24    -0.739081833666E+03    0.17826E-02   -0.23302E-02  1480   0.455E-01    0.990E-01
DAV:  25    -0.739079551509E+03    0.22822E-02   -0.93359E-03  1448   0.319E-01    0.827E-01
DAV:  26    -0.739079759962E+03   -0.20845E-03   -0.20023E-03  1272   0.139E-01    0.677E-01
DAV:  27    -0.739077542332E+03    0.22176E-02   -0.66237E-03  1536   0.355E-01    0.411E-01
DAV:  28    -0.739077441909E+03    0.10042E-03   -0.25619E-03  1256   0.106E-01    0.359E-01
DAV:  29    -0.739077466075E+03   -0.24166E-04   -0.19664E-04   680   0.385E-02
   1 F= -.73907747E+03 E0= -.73907747E+03  d E =-.169968E-26  mag=     0.9943

  free  energy   TOTEN  =      -739.07746608 eV
  energy  without entropy=     -739.07746608  energy(sigma->0) =     -739.07746608
```

It has 1 electron more than the nominal charges would give. It started from an earlier relaxed structure of charge −1, whose atoms had ended in other places. In 15 steps F fell by 0.21 eV, E0 ended at −739.0775 eV, and the largest force ended at 0.044 eV/Å. The cell's moment is 1.00 μB.

Its atoms are S 1 to 7, Cl 8 to 56 and Pd 57 to 72. These are the relaxed atoms nearest to the defect, and any others that moved far or hold much spin, with the moments that VASP found in their spheres.

| Atom | From the defect (Å) | Offset x, y, z (Å) | Moved (Å) | Moment (μB) |
|---|---|---|---|---|
| Cl8 (the defect's) | 0.00 | 0.00 0.00 0.00 | 0.95 | 0.01 |
| Cl16 | 2.16 | −1.15 0.15 1.82 | 0.73 | 0.03 |
| Pd70 | 2.34 | 1.07 −2.07 0.24 | 0.37 | 0.12 |
| Cl12 | 2.45 | 1.27 −0.08 −2.10 | 0.87 | 0.15 |
| Cl56 | 3.28 | −0.96 −3.14 −0.11 | 0.14 | 0.00 |
| Cl10 | 3.32 | 3.05 −1.06 0.78 | 0.56 | 0.01 |
| Cl17 | 3.38 | 1.14 3.17 0.34 | 0.14 | 0.00 |
| Cl23 | 3.90 | −2.91 −1.35 −2.22 | 0.19 | 0.00 |
| Pd59 | 4.11 | −1.61 3.32 −1.81 | 0.04 | 0.00 |
| Cl19 | 4.21 | 1.71 −0.52 3.81 | 0.08 | 0.00 |
| Pd60 | 4.29 | 2.12 3.29 −1.75 | 0.10 | 0.00 |
| Cl50 | 4.29 | −3.50 2.26 −1.02 | 0.09 | 0.00 |
| Cl46 | 4.39 | −4.04 −1.51 0.80 | 0.10 | 0.02 |
| Cl42 | 4.39 | −1.46 1.94 −3.66 | 0.06 | 0.00 |
| Cl53 | 4.66 | 2.10 −4.15 0.28 | 0.38 | 0.00 |
| Cl39 | 5.16 | 1.68 0.81 −4.82 | 0.59 | 0.21 |
| Cl35 | 5.35 | 4.69 −1.33 −2.21 | 0.39 | 0.00 |
| Cl33 | 6.34 | −2.64 −5.13 2.63 | 0.37 | 0.00 |
| Pd66 | 6.62 | −6.18 −2.31 0.47 | 0.04 | 0.26 |

These pairs are much closer than any of their kind in the perfect crystal: Cl–Cl at 2.16 Å and Cl–Cl at 2.45 Å.

VASP's levels round the last filled one were these, in eV.

```
 spin component 1
 k-point     1 :       0.2300    0.2700    0.3750
  band No.  band energies     occupation
    268       1.3174      1.00000
    269       1.3419      1.00000
    270       1.4752      1.00000
    271       1.5228      1.00000
    272       1.5804      1.00000
    273       1.5983      1.00000
    274       2.8359      0.00000
    275       2.9231      0.00000
    276       2.9812      0.00000
    277       3.0174      0.00000
    278       3.0773      0.00000
    279       3.0865      0.00000
 spin component 2
 k-point     1 :       0.2300    0.2700    0.3750
  band No.  band energies     occupation
    267       1.2968      1.00000
    268       1.3355      1.00000
    269       1.4698      1.00000
    270       1.5175      1.00000
    271       1.5961      1.00000
    272       1.6258      1.00000
    273       1.9942      0.00000
    274       2.9154      0.00000
    275       2.9499      0.00000
    276       2.9878      0.00000
    277       3.0256      0.00000
    278       3.0924      0.00000
```

The mean potential at the atoms differs from the perfect cell's so that +0.034 eV is added to each, and the perfect cell's highest filled level, 1.609 eV, is taken away. The shares are from VASP's projections on the atoms.

| Spin | Band | Level (eV) | Filling | Atoms spanned | Largest shares |
|---|---|---|---|---|---|
| up | 273 | 0.02 | 1.00 | 5.9 | Pd61 30%, Pd58 26%, Cl22 7% |
| up | 274 | 1.26 | 0.00 | 4.9 | Pd66 41%, S6 10%, Cl46 10% |
| down | 272 | 0.05 | 1.00 | 6.3 | Pd70 28%, Pd57 24%, Cl10 14% |
| down | 273 | 0.42 | 0.00 | 6.1 | Pd66 29%, Cl39 19%, Cl12 14% |

But the nominal charges don't describe this state. The lowest empty orbital is led by Pd66, where an electron's potential energy has changed by −0.7 eV, so that ion has been oxidised.

E_defect − E_perfect = −739.0775 − (−742.6386) = 3.561 eV.

With the second sampling of k the same atoms gave this.

```
   1 F= -.73905924E+03 E0= -.73905924E+03  d E =-.345721E-13  mag=     1.0000
```

There the difference is −739.0592 − (−742.6242) = 3.565 eV. The error bar is √(0.004² + 0.001²), which is rounded to 0.01 eV.

Against the pure elements, with E_F = 0, E_f = 3.561 + (−7.876) − (−5.949) = 1.63 ± 0.01 eV. It becomes 1.63 + (−0.02) − (−0.28) = 1.89 eV when fixed by the rival phases.

##### Charge 0, another start

VASP printed this energy after each step of the relaxation, in eV, and then these last iterations.

```
   1 F= -.73835362E+03 E0= -.73835362E+03  d E =-.638651E-16  mag=     0.9990
   1 F= -.73861616E+03 E0= -.73861616E+03  d E =-.738616E+03  mag=     1.0002
   2 F= -.73870655E+03 E0= -.73870655E+03  d E =-.738707E+03  mag=     1.0006
   3 F= -.73871765E+03 E0= -.73871765E+03  d E =-.738718E+03  mag=     1.0000
   4 F= -.73873440E+03 E0= -.73873440E+03  d E =-.738734E+03  mag=     1.0002
   5 F= -.73873789E+03 E0= -.73873789E+03  d E =-.738738E+03  mag=     0.9998
   6 F= -.73874401E+03 E0= -.73874401E+03  d E =-.738744E+03  mag=     1.0004
   7 F= -.73874830E+03 E0= -.73874830E+03  d E =-.738748E+03  mag=     1.0000
   8 F= -.73875326E+03 E0= -.73875326E+03  d E =-.738753E+03  mag=     1.0000
   9 F= -.73875799E+03 E0= -.73875799E+03  d E =-.738758E+03  mag=     0.9999
  10 F= -.73876208E+03 E0= -.73876208E+03  d E =-.738762E+03  mag=     1.0000
  11 F= -.73876489E+03 E0= -.73876489E+03  d E =-.738765E+03  mag=     1.0000
  12 F= -.73876269E+03 E0= -.73876269E+03  d E =-.738763E+03  mag=     1.0000
  13 F= -.73876836E+03 E0= -.73876836E+03  d E =-.738768E+03  mag=     1.0000
  14 F= -.73877030E+03 E0= -.73877030E+03  d E =-.738770E+03  mag=     1.0000
  15 F= -.73877254E+03 E0= -.73877254E+03  d E =-.738773E+03  mag=     1.0000
  16 F= -.73877295E+03 E0= -.73877295E+03  d E =-.738773E+03  mag=     1.0000
  17 F= -.73877338E+03 E0= -.73877338E+03  d E =-.738773E+03  mag=     1.0000
  18 F= -.73877466E+03 E0= -.73877466E+03  d E =-.738775E+03  mag=     1.0000
  19 F= -.73877443E+03 E0= -.73877443E+03  d E =-.738774E+03  mag=     1.0001
   1 F= -.73877650E+03 E0= -.73877650E+03  d E =-.725338E-28  mag=     1.0000

       N       E                     dE             d eps       ncg     rms          rms(c)
...
DAV:   2    -0.738828600021E+03    0.13919E+00   -0.50091E-01  1184   0.165E+00    0.212E+00
DAV:   3    -0.738776451966E+03    0.52148E-01   -0.22367E-01  1232   0.929E-01    0.860E-01
DAV:   4    -0.738777529474E+03   -0.10775E-02   -0.67105E-02  1368   0.625E-01    0.659E-01
DAV:   5    -0.738777264907E+03    0.26457E-03   -0.95502E-03  1280   0.290E-01    0.398E-01
DAV:   6    -0.738776645385E+03    0.61952E-03   -0.22894E-03  1312   0.150E-01    0.148E-01
DAV:   7    -0.738776503976E+03    0.14141E-03   -0.11564E-03  1176   0.793E-02
   1 F= -.73877650E+03 E0= -.73877650E+03  d E =-.725338E-28  mag=     1.0000

  free  energy   TOTEN  =      -738.77650398 eV
  energy  without entropy=     -738.77650398  energy(sigma->0) =     -738.77650398
```

It has 1 electron more than the nominal charges would give. It started from PET-MAD's structure, with the bonds round one or two ions bent to hold the extra charge, slightly shaken. In 21 steps F fell by 0.42 eV, E0 ended at −738.7765 eV, and the largest force ended at 0.036 eV/Å. The cell's moment is 1.00 μB.

Its atoms are S 1 to 7, Cl 8 to 56 and Pd 57 to 72. These are the relaxed atoms nearest to the defect, and any others that moved far or hold much spin, with the moments that VASP found in their spheres.

| Atom | From the defect (Å) | Offset x, y, z (Å) | Moved (Å) | Moment (μB) |
|---|---|---|---|---|
| Cl8 (the defect's) | 0.00 | 0.00 0.00 0.00 | 0.54 | 0.03 |
| Cl16 | 2.01 | −1.97 0.39 −0.10 | 0.42 | 0.00 |
| Pd70 | 2.31 | 0.62 −2.16 −0.56 | 0.17 | 0.02 |
| Cl10 | 2.89 | 2.64 −1.17 −0.13 | 0.40 | 0.00 |
| Cl12 | 3.11 | 0.54 0.12 −3.06 | 0.70 | 0.44 |
| Cl19 | 3.27 | 1.31 −0.52 2.95 | 0.24 | 0.00 |
| Cl17 | 3.34 | 0.63 3.21 −0.67 | 0.07 | 0.00 |
| Cl56 | 3.52 | −1.46 −3.03 −1.02 | 0.05 | 0.00 |
| Cl51 | 4.18 | −0.14 −3.47 2.33 | 0.09 | 0.00 |
| S1 | 4.19 | 1.62 2.90 2.55 | 0.04 | 0.00 |
| Pd57 | 4.32 | 2.03 −2.74 2.66 | 0.08 | 0.00 |
| Cl13 | 4.44 | −1.49 0.44 4.17 | 0.13 | 0.00 |
| Cl14 | 4.47 | 3.39 2.16 −1.95 | 0.07 | 0.00 |
| Pd60 | 4.57 | 1.53 3.28 −2.80 | 0.07 | 0.00 |
| Cl35 | 5.32 | 4.05 −1.33 −3.18 | 0.31 | 0.00 |
| Cl39 | 5.76 | 1.07 0.57 −5.63 | 0.30 | 0.25 |

These pairs are much closer than any of their kind in the perfect crystal: Cl–Cl at 2.01 Å.

VASP's levels round the last filled one were these, in eV.

```
 spin component 1
 k-point     1 :       0.2300    0.2700    0.3750
  band No.  band energies     occupation
    268       1.3529      1.00000
    269       1.4627      1.00000
    270       1.5121      1.00000
    271       1.5674      1.00000
    272       1.5968      1.00000
    273       1.6900      1.00000
    274       2.8267      0.00000
    275       2.9768      0.00000
    276       3.0300      0.00000
    277       3.0625      0.00000
    278       3.0783      0.00000
    279       3.1197      0.00000
 spin component 2
 k-point     1 :       0.2300    0.2700    0.3750
  band No.  band energies     occupation
    267       1.3617      1.00000
    268       1.3962      1.00000
    269       1.5047      1.00000
    270       1.5546      1.00000
    271       1.5889      1.00000
    272       1.6104      1.00000
    273       2.7324      0.00000
    274       2.8451      0.00000
    275       3.0009      0.00000
    276       3.0331      0.00000
    277       3.0708      0.00000
    278       3.0858      0.00000
```

The mean potential at the atoms differs from the perfect cell's so that +0.019 eV is added to each, and the perfect cell's highest filled level, 1.609 eV, is taken away. The shares are from VASP's projections on the atoms.

| Spin | Band | Level (eV) | Filling | Atoms spanned | Largest shares |
|---|---|---|---|---|---|
| up | 273 | 0.10 | 1.00 | 7.3 | Pd66 22%, Cl39 20%, Cl12 17% |
| up | 274 | 1.24 | 0.00 | 6.9 | Pd70 31%, Cl8 13%, Cl16 13% |
| down | 272 | 0.02 | 1.00 | 8.9 | Pd58 21%, Pd61 17%, Pd60 13% |
| down | 273 | 1.14 | 0.00 | 4.3 | Cl12 42%, Cl39 22%, Pd66 8% |
| down | 274 | 1.25 | 0.00 | 7.3 | Pd70 30%, Cl8 12%, Cl16 12% |

E_defect − E_perfect = −738.7765 − (−742.6386) = 3.862 eV.

With the second sampling of k the same atoms gave this.

```
   1 F= -.73876277E+03 E0= -.73876277E+03  d E =-.328970E-12  mag=     1.0000
```

There the difference is −738.7628 − (−742.6242) = 3.861 eV. The error bar is √(0.001² + 0.003²), which is rounded to 0.01 eV.

Against the pure elements, with E_F = 0, E_f = 3.862 + (−7.876) − (−5.949) = 1.94 ± 0.01 eV. It becomes 1.94 + (−0.02) − (−0.28) = 2.19 eV when fixed by the rival phases. The first start shown for this charge has a formation energy lower by 0.301 eV, and that one counts.

Another start, from the atoms of charge +1, ended at nearly the same energy.

```
1 F= -.73877422E+03 E0= -.73877422E+03  d E =-.143134E-18  mag=     1.0000
```

##### Charge −1, from the atoms of charge 0

VASP printed this energy after each step of the relaxation, in eV, and then these last iterations.

```
   1 F= -.73586991E+03 E0= -.73586957E+03  d E =-.675349E-03
   1 F= -.73611810E+03 E0= -.73611810E+03  d E =-.736118E+03
   2 F= -.73620200E+03 E0= -.73620200E+03  d E =-.736202E+03
   3 F= -.73627509E+03 E0= -.73627509E+03  d E =-.736275E+03
   4 F= -.73639869E+03 E0= -.73639869E+03  d E =-.736399E+03
   5 F= -.73653239E+03 E0= -.73653239E+03  d E =-.736532E+03
   6 F= -.73657343E+03 E0= -.73657343E+03  d E =-.736573E+03
   7 F= -.73674277E+03 E0= -.73674277E+03  d E =-.736743E+03
   8 F= -.73689653E+03 E0= -.73689653E+03  d E =-.736897E+03
   9 F= -.73705652E+03 E0= -.73705652E+03  d E =-.737057E+03
  10 F= -.73717910E+03 E0= -.73717910E+03  d E =-.737179E+03
  11 F= -.73730338E+03 E0= -.73730338E+03  d E =-.737303E+03
  12 F= -.73735642E+03 E0= -.73735642E+03  d E =-.737356E+03
  13 F= -.73739192E+03 E0= -.73739192E+03  d E =-.737392E+03
  14 F= -.73741527E+03 E0= -.73741527E+03  d E =-.737415E+03
  15 F= -.73743102E+03 E0= -.73743102E+03  d E =-.737431E+03
  16 F= -.73744649E+03 E0= -.73744649E+03  d E =-.737446E+03
  17 F= -.73745574E+03 E0= -.73745574E+03  d E =-.737456E+03
  18 F= -.73746104E+03 E0= -.73746104E+03  d E =-.737461E+03
  19 F= -.73746432E+03 E0= -.73746432E+03  d E =-.737464E+03
   1 F= -.73746583E+03 E0= -.73746583E+03  d E =-.932488E-23
   1 F= -.73741057E+03 E0= -.73741057E+03  d E =-.277802E-22
   1 F= -.73746585E+03 E0= -.73746585E+03  d E =-.226838E-22

       N       E                     dE             d eps       ncg     rms          rms(c)
...
DAV:   8    -0.737462578514E+03    0.17742E-02   -0.10827E-01   608   0.902E-01    0.674E-01
DAV:   9    -0.737464797054E+03   -0.22185E-02   -0.27761E-02   776   0.363E-01    0.311E-01
DAV:  10    -0.737465373354E+03   -0.57630E-03   -0.69484E-03   752   0.228E-01    0.195E-01
DAV:  11    -0.737465634610E+03   -0.26126E-03   -0.12635E-03   608   0.108E-01    0.124E-01
DAV:  12    -0.737465805828E+03   -0.17122E-03   -0.55783E-04   440   0.644E-02    0.576E-02
DAV:  13    -0.737465851088E+03   -0.45260E-04   -0.29545E-04   344   0.387E-02
   1 F= -.73746585E+03 E0= -.73746585E+03  d E =-.226838E-22

  free  energy   TOTEN  =      -737.46585109 eV
  energy  without entropy=     -737.46585109  energy(sigma->0) =     -737.46585109
```

It has 2 electrons more than the nominal charges would give. It started from an earlier relaxed structure of charge 0, whose atoms had ended in other places. In 23 steps F fell by 1.60 eV, E0 ended at −737.4659 eV, and the largest force ended at 0.039 eV/Å. Its electrons are even in number, and this run had no unpaired spins.

Its atoms are S 1 to 7, Cl 8 to 56 and Pd 57 to 72. These are the relaxed atoms nearest to the defect, and any others that moved far.

| Atom | From the defect (Å) | Offset x, y, z (Å) | Moved (Å) |
|---|---|---|---|
| Cl8 (the defect's) | 0.00 | 0.00 0.00 0.00 | 1.91 |
| Cl16 | 1.99 | −1.33 0.72 −1.30 | 1.00 |
| Cl19 | 2.89 | 2.11 −0.73 1.84 | 0.17 |
| Cl13 | 3.29 | −0.65 0.28 3.21 | 0.19 |
| Cl12 | 3.35 | 1.48 −0.22 −3.00 | 0.73 |
| Pd70 | 3.57 | 1.72 −2.30 −2.11 | 0.61 |
| Cl17 | 3.75 | 1.48 2.99 −1.70 | 0.07 |
| Cl54 | 3.83 | −2.40 −2.18 2.05 | 0.10 |
| Cl56 | 3.85 | −0.50 −2.85 −2.53 | 0.68 |
| Cl51 | 3.85 | 0.64 −3.63 1.13 | 0.23 |
| S1 | 3.89 | 2.44 2.64 1.49 | 0.07 |
| Cl45 | 4.00 | −3.21 2.28 0.70 | 0.32 |
| Cl15 | 4.20 | −0.18 4.00 1.29 | 0.07 |
| Pd64 | 4.24 | 1.21 −0.88 3.97 | 0.14 |
| Cl37 | 6.33 | 1.37 −3.53 −5.08 | 0.38 |

These pairs are much closer than any of their kind in the perfect crystal: Cl–Cl at 1.99 Å.

VASP's levels round the last filled one were these, in eV.

```
 k-point     1 :       0.2300    0.2700    0.3750
  band No.  band energies     occupation
    268       1.4687      2.00000
    269       1.5909      2.00000
    270       1.6366      2.00000
    271       1.8386      2.00000
    272       1.8718      2.00000
    273       1.9890      2.00000
    274       2.8948      0.00000
    275       2.9150      0.00000
    276       2.9860      0.00000
    277       3.0131      0.00000
    278       3.0546      0.00000
    279       3.1361      0.00000
```

The mean potential at the atoms differs from the perfect cell's so that +0.012 eV is added to each, and the perfect cell's highest filled level, 1.609 eV, is taken away. The shares are from VASP's projections on the atoms.

| Band | Level (eV) | Filling | Atoms spanned | Largest shares |
|---|---|---|---|---|
| 271 | 0.24 | 1.00 | 2.7 | Pd70 59%, Cl12 8%, Cl10 7% |
| 272 | 0.28 | 1.00 | 2.6 | Pd70 60%, Cl12 10%, Cl10 8% |
| 273 | 0.39 | 1.00 | 2.7 | Pd70 50%, Cl12 34%, Cl39 3% |
| 274 | 1.30 | 0.00 | 5 | Pd64 42%, Cl13 7%, Cl26 7% |

VASP's potentials at the atoms were these, in eV.

```
       1 -95.2781       2 -95.1998       3 -95.1970       4 -95.2821       5 -95.0784
       6 -95.2818       7 -95.1689       8 -97.0849       9 -97.8768      10 -95.4008
      11 -97.8589      12 -94.9278      13 -97.1244      14 -97.0636      15 -95.9873
      16 -97.1271      17 -96.9014      18 -96.8933      19 -97.1280      20 -96.8667
      21 -97.8164      22 -95.9656      23 -97.7830      24 -97.8313      25 -97.1835
      26 -97.2032      27 -96.0024      28 -97.8316      29 -97.1045      30 -96.8424
      31 -97.0629      32 -96.9156      33 -97.7197      34 -96.0700      35 -97.6809
      36 -97.8548      37 -96.9882      38 -97.0851      39 -95.6839      40 -97.9044
      41 -97.0547      42 -96.8707      43 -97.0111      44 -96.9165      45 -97.7833
      46 -95.9996      47 -97.7816      48 -97.8660      49 -97.1571      50 -97.1296
      51 -95.8520      52 -97.8788      53 -96.7069      54 -96.8064      55 -96.9570
      56 -96.5070      57 -83.4279      58 -83.4686      59 -83.2867      60 -83.2910
      61 -83.5121      62 -83.5200      63 -83.2931      64 -83.4271      65 -83.4719
      66 -83.4805      67 -83.3679      68 -83.3821      69 -83.3588      70 -82.5018
      71 -83.1849      72 -83.2066
```

The point-charge model gives +0.289 eV for the images. Beyond 5.67 Å the 42 far atoms' potentials differ from the model's by −0.005 V, with a scatter of 0.078 V. So E_corr = 0.289 − (−1)(−0.005) = +0.284 eV.

E_defect − E_perfect = −737.4659 − (−742.6386) = 5.173 eV.

With the second sampling of k the same atoms gave this.

```
   1 F= -.73745987E+03 E0= -.73745987E+03  d E =-.352043E-16
```

There the difference is −737.4599 − (−742.6242) = 5.164 eV. The error bar is √(0.008² + 0.078² + 0.001²), which is rounded to 0.08 eV.

Against the pure elements, with E_F = 0, E_f = 5.173 + (0.284) + (−7.876) − (−5.949) + (−1)(0.901) = 2.63 ± 0.08 eV. It becomes 2.63 + (−0.02) − (−0.28) = 2.88 eV when fixed by the rival phases.

##### Charge −1, another start

VASP printed this energy after each step of the relaxation, in eV, and then these last iterations.

```
   1 F= -.73392946E+03 E0= -.73392944E+03  d E =-.395645E-04  mag=    -0.0031
   1 F= -.73522896E+03 E0= -.73522896E+03  d E =-.735229E+03  mag=     0.0000
   2 F= -.73617543E+03 E0= -.73617543E+03  d E =-.736175E+03  mag=    -0.0001
   3 F= -.73670020E+03 E0= -.73670020E+03  d E =-.736700E+03  mag=    -0.0004
   4 F= -.73685338E+03 E0= -.73685338E+03  d E =-.736853E+03  mag=    -0.0001
   5 F= -.73691845E+03 E0= -.73691845E+03  d E =-.736918E+03  mag=     0.0002
   6 F= -.73696798E+03 E0= -.73696798E+03  d E =-.736968E+03  mag=     0.0000
   7 F= -.73702995E+03 E0= -.73702995E+03  d E =-.737030E+03  mag=    -0.0000
   8 F= -.73706903E+03 E0= -.73706903E+03  d E =-.737069E+03  mag=    -0.0000
   9 F= -.73711507E+03 E0= -.73711507E+03  d E =-.737115E+03  mag=    -0.0001
  10 F= -.73714484E+03 E0= -.73714484E+03  d E =-.737145E+03  mag=     0.0000
  11 F= -.73716097E+03 E0= -.73716097E+03  d E =-.737161E+03  mag=    -0.0000
  12 F= -.73717359E+03 E0= -.73717359E+03  d E =-.737174E+03  mag=    -0.0000
  13 F= -.73718212E+03 E0= -.73718212E+03  d E =-.737182E+03  mag=    -0.0001
  14 F= -.73718792E+03 E0= -.73718792E+03  d E =-.737188E+03  mag=    -0.0000
  15 F= -.73719103E+03 E0= -.73719103E+03  d E =-.737191E+03  mag=     0.0000
  16 F= -.73719288E+03 E0= -.73719288E+03  d E =-.737193E+03  mag=    -0.0000
  17 F= -.73719411E+03 E0= -.73719411E+03  d E =-.737194E+03  mag=    -0.0000
  18 F= -.73719519E+03 E0= -.73719519E+03  d E =-.737195E+03  mag=    -0.0000
   1 F= -.73719585E+03 E0= -.73719585E+03  d E =-.789030E-24  mag=     0.0000

       N       E                     dE             d eps       ncg     rms          rms(c)
...
DAV:   3    -0.737192223327E+03    0.96404E-01   -0.44139E-01  1200   0.117E+00    0.103E+00
DAV:   4    -0.737197308380E+03   -0.50851E-02   -0.10064E-01  1200   0.671E-01    0.916E-01
DAV:   5    -0.737197412476E+03   -0.10410E-03   -0.11943E-02  1328   0.287E-01    0.539E-01
DAV:   6    -0.737196121243E+03    0.12912E-02   -0.44081E-03  1392   0.219E-01    0.150E-01
DAV:   7    -0.737195874634E+03    0.24661E-03   -0.22602E-03  1168   0.113E-01    0.894E-02
DAV:   8    -0.737195846767E+03    0.27867E-04   -0.32870E-04   800   0.461E-02
   1 F= -.73719585E+03 E0= -.73719585E+03  d E =-.789030E-24  mag=     0.0000

  free  energy   TOTEN  =      -737.19584677 eV
  energy  without entropy=     -737.19584677  energy(sigma->0) =     -737.19584677
```

It has 2 electrons more than the nominal charges would give. It started from the perfect crystal's positions, with the bonds round one or two ions bent to hold the extra charge, slightly shaken. In 20 steps F fell by 3.27 eV, E0 ended at −737.1958 eV, and the largest force ended at 0.025 eV/Å. The cell's moment is 0.00 μB.

Its atoms are S 1 to 7, Cl 8 to 56 and Pd 57 to 72. These are the relaxed atoms nearest to the defect, and any others that moved far or hold much spin, with the moments that VASP found in their spheres.

| Atom | From the defect (Å) | Offset x, y, z (Å) | Moved (Å) | Moment (μB) |
|---|---|---|---|---|
| Cl8 (the defect's) | 0.00 | 0.00 0.00 0.00 | 0.82 | 0.00 |
| Cl16 | 2.28 | −1.28 0.02 1.89 | 0.94 | 0.00 |
| Cl12 | 2.30 | 1.05 0.22 −2.03 | 0.57 | 0.00 |
| Pd70 | 2.34 | 1.03 −2.10 0.21 | 0.31 | 0.00 |
| Cl56 | 3.29 | −1.02 −3.12 −0.19 | 0.07 | 0.00 |
| Cl10 | 3.32 | 3.04 −1.13 0.69 | 0.49 | 0.00 |
| Cl17 | 3.42 | 1.11 3.22 0.24 | 0.09 | 0.00 |
| Cl23 | 4.07 | −3.13 −1.31 −2.26 | 0.10 | 0.00 |
| Cl19 | 4.13 | 1.69 −0.57 3.73 | 0.13 | 0.00 |
| Pd59 | 4.18 | −1.71 3.31 −1.91 | 0.08 | 0.00 |
| Pd60 | 4.24 | 1.98 3.23 −1.89 | 0.12 | 0.00 |
| Cl50 | 4.37 | −3.59 2.22 −1.12 | 0.11 | 0.00 |
| Cl46 | 4.37 | −4.07 −1.44 0.67 | 0.11 | 0.00 |
| Cl37 | 4.44 | 0.98 −3.28 −2.83 | 0.07 | 0.00 |
| Cl53 | 4.66 | 2.03 −4.19 0.20 | 0.36 | 0.00 |
| Cl39 | 5.25 | 1.66 0.34 −4.97 | 0.44 | 0.00 |

These pairs are much closer than any of their kind in the perfect crystal: Cl–Cl at 2.28 Å and Cl–Cl at 2.30 Å.

VASP's levels round the last filled one were these, in eV. The second spin's were the same.

```
 spin component 1
 k-point     1 :       0.2300    0.2700    0.3750
  band No.  band energies     occupation
    268       1.4311      1.00000
    269       1.4835      1.00000
    270       1.5593      1.00000
    271       1.6191      1.00000
    272       1.7605      1.00000
    273       1.7789      1.00000
    274       2.9388      0.00000
    275       2.9733      0.00000
    276       3.0255      0.00000
    277       3.0335      0.00000
    278       3.0634      0.00000
    279       3.1341      0.00000
```

The mean potential at the atoms differs from the perfect cell's so that +0.001 eV is added to each, and the perfect cell's highest filled level, 1.609 eV, is taken away. The shares are from VASP's projections on the atoms.

| Band | Level (eV) | Filling | Atoms spanned | Largest shares |
|---|---|---|---|---|
| 272 | 0.15 | 1.00 | 5.6 | Pd70 38%, Cl12 11%, Pd66 8% |
| 273 | 0.17 | 1.00 | 9.1 | Pd66 22%, Cl39 15%, Pd70 12% |
| 274 | 1.33 | 0.00 | 12.2 | Pd72 20%, Pd68 15%, Pd59 6% |

VASP's potentials at the atoms were these, in eV.

```
       1 -95.2380       2 -95.1945       3 -95.2353       4 -95.2944       5 -95.2848
       6 -95.2639       7 -95.0905       8 -97.6842       9 -97.8310      10 -95.4103
      11 -97.8070      12 -95.4073      13 -97.0110      14 -97.0221      15 -95.9926
      16 -95.2896      17 -96.9270      18 -96.8541      19 -96.8018      20 -96.9031
      21 -97.8366      22 -96.0024      23 -97.8228      24 -97.8057      25 -97.1512
      26 -97.1021      27 -95.9756      28 -97.8382      29 -96.9932      30 -96.8705
      31 -97.0558      32 -96.8928      33 -97.8591      34 -96.0363      35 -97.8783
      36 -97.8687      37 -97.1055      38 -97.1598      39 -95.8723      40 -97.8999
      41 -96.9930      42 -96.8782      43 -97.0570      44 -96.8415      45 -97.6945
      46 -95.8858      47 -97.7357      48 -97.8790      49 -97.1090      50 -97.1174
      51 -95.8608      52 -97.8555      53 -97.0735      54 -96.8219      55 -96.9183
      56 -96.7646      57 -83.3548      58 -83.4687      59 -83.3084      60 -83.2094
      61 -83.4733      62 -83.5088      63 -83.2708      64 -83.2888      65 -83.5025
      66 -83.4012      67 -83.2965      68 -83.3730      69 -83.4772      70 -82.8995
      71 -83.2987      72 -83.3503
```

Cl12, 2.3 Å away, lies 1.7 V from the far atoms' median. So the alignment leaves out Pd69.

The point-charge model gives +0.289 eV for the images. Beyond 5.67 Å the 37 remaining far atoms' potentials differ from the model's by −0.001 V, with a scatter of 0.051 V. So E_corr = 0.289 − (−1)(−0.001) = +0.288 eV.

E_defect − E_perfect = −737.1958 − (−742.6386) = 5.443 eV.

With the second sampling of k the same atoms gave this.

```
   1 F= -.73718846E+03 E0= -.73718846E+03  d E =-.105307E-20  mag=    -0.0000
```

There the difference is −737.1885 − (−742.6242) = 5.436 eV. The error bar is √(0.007² + 0.051² + 0.004²), which is rounded to 0.05 eV.

Against the pure elements, with E_F = 0, E_f = 5.443 + (0.288) + (−7.876) − (−5.949) + (−1)(0.901) = 2.90 ± 0.05 eV. It becomes 2.90 + (−0.02) − (−0.28) = 3.15 eV when fixed by the rival phases. The first start shown for this charge has a formation energy lower by 0.274 eV, and that one counts.

##### Its transition levels

Its lowest states cross where E_F = (1.63 − (1.05))/1 = 0.58 eV, from +1 to 0 and E_F = (2.63 − (1.63))/1 = 1.00 eV, from 0 to −1.

### Self-trapping

A carrier can trap itself in the perfect crystal, if the ions' relaxation pays for its confinement. To test that, it's added to the perfect supercell and started on one ion of the kind that makes up its band's edge, which needn't be the best site.

#### An added hole

VASP printed this energy after each step of the relaxation, in eV, and then these last iterations.

```
   1 F= -.74385183E+03 E0= -.74384540E+03  d E =-.128566E-01  mag=     0.9994
   1 F= -.74417395E+03 E0= -.74416775E+03  d E =-.124046E-01  mag=     1.0000
   1 F= -.74424980E+03 E0= -.74424357E+03  d E =-.124460E-01  mag=     1.0012
   1 F= -.74426639E+03 E0= -.74426021E+03  d E =-.123630E-01  mag=     0.9995
   1 F= -.74426933E+03 E0= -.74426318E+03  d E =-.122929E-01  mag=     1.0000
   1 F= -.74427273E+03 E0= -.74426663E+03  d E =-.122025E-01  mag=     1.0000

       N       E                     dE             d eps       ncg     rms          rms(c)
...
DAV:   8    -0.744276244202E+03    0.27854E-01   -0.10883E-01  1276   0.592E-01    0.184E+00
DAV:   9    -0.744274293867E+03    0.19503E-02   -0.20972E-02  1304   0.462E-01    0.146E+00
DAV:  10    -0.744269552515E+03    0.47414E-02   -0.42989E-02  1488   0.439E-01    0.405E-01
DAV:  11    -0.744272498804E+03   -0.29463E-02   -0.63261E-03  1192   0.202E-01    0.216E-01
DAV:  12    -0.744272713764E+03   -0.21496E-03   -0.13130E-03   928   0.821E-02    0.184E-01
DAV:  13    -0.744272732078E+03   -0.18314E-04   -0.85109E-04  1008   0.683E-02
   1 F= -.74427273E+03 E0= -.74426663E+03  d E =-.122025E-01  mag=     1.0000

  free  energy   TOTEN  =      -744.27273208 eV
  energy  without entropy=     -744.26052955  energy(sigma->0) =     -744.26663081
```

It started from the perfect crystal's positions, with the bonds round one or two ions bent to hold the extra charge, slightly shaken. In 6 steps F fell by 0.42 eV, E0 ended at −744.2666 eV, and the largest force ended at 0.043 eV/Å. The cell's moment is 1.00 μB.

Its atoms are S 1 to 8, Cl 9 to 56 and Pd 57 to 72. None ended more than 0.08 Å from its place in the perfect crystal.

VASP's levels round the last filled one were these, in eV.

```
 spin component 1
 k-point     1 :       0.2300    0.2700    0.3750
  band No.  band energies     occupation
    267       1.3099      1.00000
    268       1.3136      1.00000
    269       1.4199      1.00000
    270       1.4681      1.00000
    271       1.4887      1.00000
    272       1.4966      1.00000
    273       3.0078      0.00000
    274       3.0490      0.00000
    275       3.0610      0.00000
    276       3.0824      0.00000
    277       3.0924      0.00000
    278       3.2149      0.00000
 spin component 2
 k-point     1 :       0.2300    0.2700    0.3750
  band No.  band energies     occupation
    266       1.3228      1.00000
    267       1.3431      1.00000
    268       1.3458      1.00000
    269       1.5613      1.00000
    270       1.6103      0.97108
    271       1.6361      0.52867
    272       1.6371      0.50025
    273       3.0134      0.00000
    274       3.0543      0.00000
    275       3.0654      0.00000
    276       3.0924      0.00000
    277       3.1163      0.00000
```

The mean potential at the atoms differs from the perfect cell's so that +0.037 eV is added to each, and the perfect cell's highest filled level, 1.609 eV, is taken away. The shares are from VASP's projections on the atoms.

| Spin | Band | Level (eV) | Filling | Atoms spanned | Largest shares |
|---|---|---|---|---|---|
| up | 272 | −0.07 | 1.00 | 9.8 | Pd65 17%, Pd62 17%, Pd70 13% |
| up | 273 | 1.44 | 0.00 | 18.5 | Pd64 11%, Pd68 10%, Pd72 10% |
| down | 271 | 0.06 | 0.53 | 12.7 | Pd65 13%, Pd62 13%, Pd70 13% |
| down | 272 | 0.07 | 0.50 | 12.4 | Pd69 13%, Pd66 13%, Pd61 13% |

The orbital that holds the hole, or part of it, spans 12.7 atoms and lies near the valence band's edge, so the hole has gone to the band. It didn't trap itself from this one start, though another start might find a trapped state.

#### An added electron

VASP printed this energy after each step of the relaxation, in eV, and then these last iterations.

```
   1 F= -.73932537E+03 E0= -.73932230E+03  d E =-.613708E-02  mag=     0.9972
   1 F= -.73958128E+03 E0= -.73958030E+03  d E =-.739581E+03  mag=     1.0053
   2 F= -.73963240E+03 E0= -.73963088E+03  d E =-.739632E+03  mag=     0.9779
   3 F= -.73965542E+03 E0= -.73965387E+03  d E =-.739655E+03  mag=     0.9991
   4 F= -.73966293E+03 E0= -.73966141E+03  d E =-.739663E+03  mag=     1.0008
   5 F= -.73966377E+03 E0= -.73966221E+03  d E =-.739664E+03  mag=     1.0006
   6 F= -.73966450E+03 E0= -.73966297E+03  d E =-.739664E+03  mag=     1.0008
   7 F= -.73966473E+03 E0= -.73966321E+03  d E =-.739665E+03  mag=     1.0004
   1 F= -.73966484E+03 E0= -.73966333E+03  d E =-.301800E-02  mag=     1.0000

       N       E                     dE             d eps       ncg     rms          rms(c)
...
DAV:   6    -0.739666194018E+03    0.55509E-02   -0.96874E-02  1272   0.743E-01    0.192E+00
DAV:   7    -0.739668172026E+03   -0.19780E-02   -0.12093E-01  1312   0.669E-01    0.242E+00
DAV:   8    -0.739663880511E+03    0.42915E-02   -0.54109E-02  1208   0.459E-01    0.948E-01
DAV:   9    -0.739664977661E+03   -0.10972E-02   -0.47858E-03  1216   0.142E-01    0.719E-01
DAV:  10    -0.739664804099E+03    0.17356E-03   -0.14508E-03  1024   0.958E-02    0.396E-01
DAV:  11    -0.739664841103E+03   -0.37004E-04   -0.72097E-04   840   0.710E-02
   1 F= -.73966484E+03 E0= -.73966333E+03  d E =-.301800E-02  mag=     1.0000

  free  energy   TOTEN  =      -739.66484110 eV
  energy  without entropy=     -739.66182311  energy(sigma->0) =     -739.66333210
```

It started from the perfect crystal's positions, with the bonds round one or two ions bent to hold the extra charge, slightly shaken. In 9 steps F fell by 0.34 eV, E0 ended at −739.6633 eV, and the largest force ended at 0.028 eV/Å. The cell's moment is 1.00 μB.

Its atoms are S 1 to 8, Cl 9 to 56 and Pd 57 to 72. None ended more than 0.04 Å from its place in the perfect crystal.

VASP's levels round the last filled one were these, in eV.

```
 spin component 1
 k-point     1 :       0.2300    0.2700    0.3750
  band No.  band energies     occupation
    268       1.3905      1.00000
    269       1.4960      1.00000
    270       1.5631      1.00000
    271       1.5908      1.00000
    272       1.5998      1.00000
    273       2.9595      0.95176
    274       3.0100      0.02793
    275       3.0119      0.02031
    276       3.0690      0.00000
    277       3.1319      0.00000
    278       3.2440      0.00000
    279       3.2490      0.00000
 spin component 2
 k-point     1 :       0.2300    0.2700    0.3750
  band No.  band energies     occupation
    267       1.3699      1.00000
    268       1.4352      1.00000
    269       1.5014      1.00000
    270       1.5671      1.00000
    271       1.6000      1.00000
    272       1.6105      1.00000
    273       3.1458      0.00000
    274       3.1571      0.00000
    275       3.1951      0.00000
    276       3.2298      0.00000
    277       3.2419      0.00000
    278       3.2782      0.00000
```

The mean potential at the atoms differs from the perfect cell's so that −0.046 eV is added to each, and the perfect cell's highest filled level, 1.609 eV, is taken away. The shares are from VASP's projections on the atoms.

| Spin | Band | Level (eV) | Filling | Atoms spanned | Largest shares |
|---|---|---|---|---|---|
| up | 273 | 1.30 | 0.95 | 17.1 | Pd60 11%, Pd72 11%, Pd64 11% |
| up | 274 | 1.35 | 0.03 | 8.5 | Pd60 25%, Pd72 19%, Pd64 7% |
| down | 272 | −0.05 | 1.00 | 16.7 | Pd70 11%, Pd57 11%, Pd65 10% |
| down | 273 | 1.49 | 0.00 | 21.6 | Pd60 9%, Pd68 8%, Pd64 8% |

The orbital that holds the electron, or part of it, spans 17.1 atoms and lies near the conduction band's edge, so the electron has gone to the band. It didn't trap itself from this one start, though another start might find a trapped state.

### All the formation energies

| Defect | Charge | fixed by the rival phases (eV) | Error bar (eV) |
|---|---|---|---|
| Pd vacancy | −2 | 3.82 | 0.22 |
| Pd vacancy | −3 | 6.74 | 0.42 |
| Pd interstitial | +3 | −0.09 | 1.06 |
| Pd interstitial | +2 | 0.00 | 0.59 |
| Pd interstitial | 0 | 0.99 | 0.01 |
| Pd-on-S antisite | 0 | 1.41 | 0.01 |
| Pd-on-S antisite | −1 | 3.38 | 0.13 |
| S vacancy | 0 | 1.30 | 0.01 |
| S interstitial | 0 | 1.33 | 0.01 |
| S interstitial | −1 | 3.31 | 0.06 |
| S interstitial | −2 | 5.51 | 0.46 |
| S-on-Pd antisite | 0 | 0.80 | 0.01 |
| S-on-Cl antisite | +1 | −0.29 | 0.09 |
| S-on-Cl antisite | 0 | 0.62 | 0.01 |
| S-on-Cl antisite | −1 | 2.34 | 0.04 |
| Cl vacancy | 0 | 0.74 | 0.01 |
| Cl vacancy | −1 | 2.45 | 0.07 |
| Cl interstitial | +1 | 0.94 | 0.13 |
| Cl interstitial | 0 | 1.45 | 0.01 |
| Cl interstitial | −1 | 2.69 | 0.06 |
| Cl-on-S antisite | +1 | 1.31 | 0.17 |
| Cl-on-S antisite | 0 | 1.89 | 0.01 |
| Cl-on-S antisite | −1 | 2.88 | 0.08 |

These are for a Fermi level at the valence band's top, and each grows by its charge times the Fermi level.

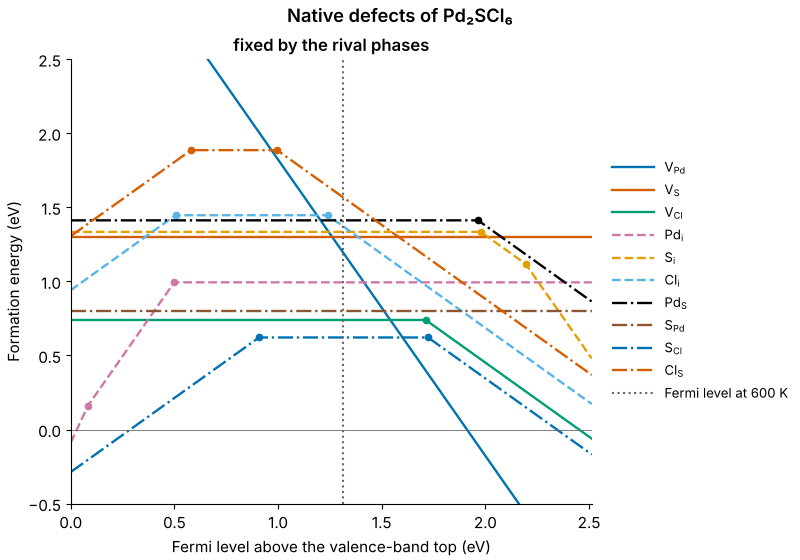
Each defect's formation energy against the Fermi level, in the lowest of the charge states that gave an energy, at the chemical potentials that the neighbouring phases fix. A line's slope is the charge, and a dot is a transition level. Vacancies (V) are solid, interstitials (i) dashed and antisites dash-dotted. The dotted line is the Fermi level at which the undoped crystal is neutral at 600 K. Lines above 2.5 eV or below −0.5 eV are cut off.

| Defect | Transition levels (eV above the valence band's top) |
|---|---|
| Pd vacancy | −2 throughout, of the charges tried |
| Pd interstitial | (+3/+2) at 0.08 ± 1.21; (+2/0) at 0.50 ± 0.29 (at +2 a hole is on a host Pd 4.0 Å away) |
| Pd-on-S antisite | (0/−1) at 1.96 ± 0.13 |
| S vacancy | 0 throughout, of the charges tried |
| S interstitial | (0/−1) at 1.98 ± 0.06; (−1/−2) at 2.19 ± 0.47 |
| S-on-Pd antisite | 0 throughout, of the charges tried |
| S-on-Cl antisite | (+1/0) at 0.91 ± 0.09; (0/−1) at 1.72 ± 0.04 |
| Cl vacancy | (0/−1) at 1.71 ± 0.07 |
| Cl interstitial | (+1/0) at 0.51 ± 0.13; (0/−1) at 1.24 ± 0.06 (doubtful: partly filled orbitals at +1) |
| Cl-on-S antisite | (+1/0) at 0.58 ± 0.16; (0/−1) at 1.00 ± 0.08 (at 0 a hole is on a host Pd 6.6 Å away) (at −1 an electron is on a host Pd 3.6 Å away) |

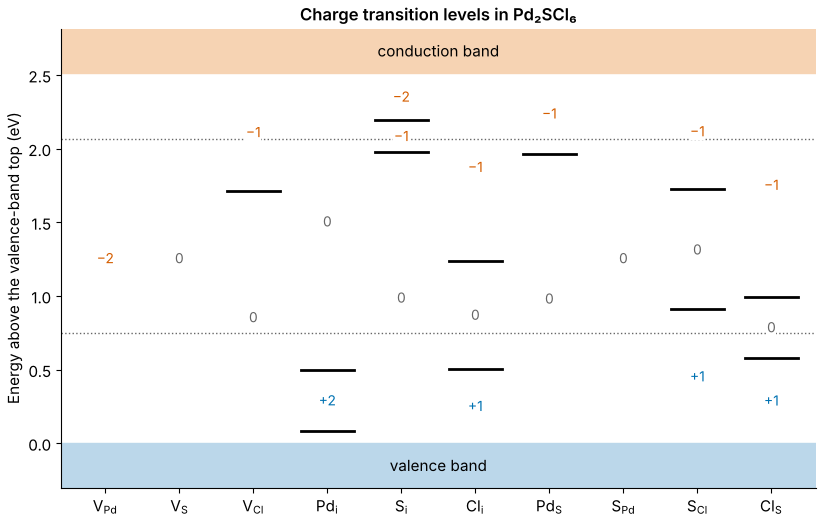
Each defect's transition levels in the gap, as black bars, with the charge that it takes for a Fermi level between them. Only some charges were tried, so a level can be missing, most of all for a dear defect. A defect without a bar keeps one of those charges across the gap, and a range too narrow for a label has none. No error bars are drawn, though for 1 of these levels they exceed 1 eV. The band edges are HSE06's, and the dotted lines are those of r²SCAN+rVV10.

### Disorder that keeps the composition

A set of defects that changes neither the composition nor the charge has an energy that depends on no chemical potential or band edge. Its members are far apart, and take the cheapest of their calculated charges that cancel, one for each kind. Where a charge gave no energy, that can force unlikely ones, and the sum is only an upper bound. In its error bar their changes with k add with their signs.

| Set | Defects | Their E_f against the pure elements (eV) | Sum (eV) | For each defect (eV) |
|---|---|---|---|---|
| Cl Frenkel pair | Cl vacancy at 0, Cl interstitial at 0 | (1.01) + (1.17) | 2.19 ± 0.01 | 1.09 |
| Pd–S exchange | Pd-on-S antisite at 0, S-on-Pd antisite at 0 | (0.34) + (1.88) | 2.21 ± 0.01 | 1.11 |
| S–Cl exchange | S-on-Cl antisite at 0, Cl-on-S antisite at 0 | (0.87) + (1.63) | 2.51 ± 0.01 | 1.25 |
| S Frenkel pair | S vacancy at 0, S interstitial at 0 | (1.32) + (1.31) | 2.63 ± 0.01 | 1.32 |
| Pd Frenkel pair | Pd vacancy at −2, Pd interstitial at +2 | (4.92) + (−1.10) | 3.82 ± 0.63 | 1.91 |

### A larger supercell

The error bars leave out the supercell's size, so the leading defects were relaxed again in 108 atoms, a cell with edges of 14.68, 14.79 and 15.71 Å. Only the directions in which it grew are tested. Each started from the smaller cell's displacements, with the k-point (0.230, 0.270, 0.208).

VASP's last iterations for it, and its energy in eV, were these.

```
       N       E                     dE             d eps       ncg     rms          rms(c)
...
DAV:   3    -0.111395577791E+04    0.16123E-01   -0.63577E-01   896   0.200E+00    0.304E+00
DAV:   4    -0.111396825398E+04   -0.12476E-01   -0.18150E-01  1220   0.855E-01    0.136E+00
DAV:   5    -0.111396702007E+04    0.12339E-02   -0.40579E-02  1064   0.526E-01    0.569E-01
DAV:   6    -0.111396629219E+04    0.72788E-03   -0.11241E-02  1012   0.266E-01    0.258E-01
DAV:   7    -0.111396639015E+04   -0.97970E-04   -0.29276E-03   976   0.117E-01    0.104E-01
DAV:   8    -0.111396633938E+04    0.50777E-04   -0.29986E-04   452   0.434E-02
   1 F= -.11139663E+04 E0= -.11139663E+04  d E =-.164463E-18

  free  energy   TOTEN  =     -1113.96633938 eV
  energy  without entropy=    -1113.96633938  energy(sigma->0) =    -1113.96633938
```

It printed this electrostatic potential at each atom, as an electron's energy in eV. Its atoms are S 1 to 12, Cl 13 to 84 and Pd 85 to 108.

```
       1 -95.1171       2 -95.1170       3 -95.1168       4 -95.1171       5 -95.1174
       6 -95.1173       7 -95.1169       8 -95.1173       9 -95.1172      10 -95.1170
      11 -95.1172      12 -95.1173      13 -97.7153      14 -95.8583      15 -97.6986
      16 -97.6992      17 -97.0434      18 -97.0440      19 -95.8587      20 -97.7161
      21 -96.9147      22 -96.7796      23 -96.9139      24 -96.7807      25 -97.7161
      26 -95.8585      27 -97.6995      28 -97.6982      29 -97.0443      30 -97.0431
      31 -95.8572      32 -97.7151      33 -96.9131      34 -96.7798      35 -96.9149
      36 -96.7797      37 -97.7166      38 -95.8578      39 -97.6988      40 -97.6990
      41 -97.0435      42 -97.0436      43 -95.8584      44 -97.7170      45 -96.9145
      46 -96.7802      47 -96.9143      48 -96.7798      49 -97.7162      50 -95.8578
      51 -97.6990      52 -97.6988      53 -97.0430      54 -97.0438      55 -95.8577
      56 -97.7156      57 -96.9136      58 -96.7797      59 -96.9132      60 -96.7800
      61 -97.7158      62 -95.8579      63 -97.6992      64 -97.6992      65 -97.0433
      66 -97.0434      67 -95.8578      68 -97.7159      69 -96.9142      70 -96.7803
      71 -96.9136      72 -96.7798      73 -97.7168      74 -95.8582      75 -97.6991
      76 -97.6992      77 -97.0440      78 -97.0436      79 -95.8584      80 -97.7165
      81 -96.9154      82 -96.7802      83 -96.9150      84 -96.7807      85 -83.3608
      86 -83.3604      87 -83.2239      88 -83.2650      89 -83.3603      90 -83.3602
      91 -83.2237      92 -83.2645      93 -83.3601      94 -83.3601      95 -83.2235
      96 -83.2646      97 -83.3603      98 -83.3603      99 -83.2239     100 -83.2649
     101 -83.3604     102 -83.3605     103 -83.2233     104 -83.2650     105 -83.3605
     106 -83.3608     107 -83.2246     108 -83.2652
```

#### The S-on-Cl antisite at 0

VASP's energies, step by step, were these.

```
   1 F= -.11148807E+04 E0= -.11148807E+04  d E =-.357508E-14  mag=     1.0000
   1 F= -.11149880E+04 E0= -.11149880E+04  d E =-.111499E+04  mag=     1.0002
   2 F= -.11150071E+04 E0= -.11150071E+04  d E =-.111501E+04  mag=     0.9999
   3 F= -.11150144E+04 E0= -.11150144E+04  d E =-.111501E+04  mag=     0.9998
   4 F= -.11150176E+04 E0= -.11150176E+04  d E =-.111502E+04  mag=     1.0000
   5 F= -.11150205E+04 E0= -.11150205E+04  d E =-.111502E+04  mag=     1.0002
   6 F= -.11150218E+04 E0= -.11150218E+04  d E =-.111502E+04  mag=     1.0000
   1 F= -.11150232E+04 E0= -.11150232E+04  d E =-.206594E-27  mag=     1.0000
   1 F= -.11149429E+04 E0= -.11149429E+04  d E =-.294907E-22  mag=     0.9999
   1 F= -.11150233E+04 E0= -.11150233E+04  d E =-.141070E-25  mag=     0.9980

  free  energy   TOTEN  =     -1115.02328380 eV
  energy  without entropy=    -1115.02328380  energy(sigma->0) =    -1115.02328380
```

The difference from the perfect cell is −1115.0233 − (−1113.9663) = −1.057 eV. So the formation energy changes by (−1.057) − (−1.054) = 0.00 eV.

#### The Cl vacancy at 0

VASP's energies, step by step, were these.

```
   1 F= -.11069537E+04 E0= -.11069537E+04  d E =-.359402E-18  mag=    -1.0000
   1 F= -.11069899E+04 E0= -.11069899E+04  d E =-.110699E+04  mag=    -0.9998
   2 F= -.11069945E+04 E0= -.11069945E+04  d E =-.110699E+04  mag=    -1.0000
   3 F= -.11069980E+04 E0= -.11069980E+04  d E =-.110700E+04  mag=    -1.0000
   4 F= -.11069989E+04 E0= -.11069989E+04  d E =-.110700E+04  mag=    -1.0000
   5 F= -.11069998E+04 E0= -.11069998E+04  d E =-.110700E+04  mag=    -1.0000
   1 F= -.11070002E+04 E0= -.11070002E+04  d E =-.355618E-11  mag=    -1.0000

  free  energy   TOTEN  =     -1107.00023266 eV
  energy  without entropy=    -1107.00023266  energy(sigma->0) =    -1107.00023266
```

The difference from the perfect cell is −1107.0002 − (−1113.9663) = 6.966 eV. So the formation energy changes by (6.966) − (6.964) = 0.00 eV.

The tables and diagrams keep the smaller cell's energies, so that all the defects are treated alike.

### Equilibrium

A charge state's concentration is its sites per cm³ times exp(−E_f/kT), held below the number of sites, which a defect's charges share, and the Fermi level is where all charges cancel. Different defects don't compete for a site. Only the chosen site and its equivalents are counted. The entropy of vibrations and of spins is left out, as are clusters of defects. Free carriers follow Boltzmann's statistics in one parabolic valley, whose mass comes from the curvatures along x, y and z at the band's very edge. Those are taken from the calculation that relaxed the crystal. In a band this undercounts the states, and so the carriers, if there are several valleys, other bands near the edge, or a heavy direction between the axes. For holes the inverse masses along x, y and z are 0.231, 0.115 and 0.367, so the mass is (1² × 4.33 × 8.70 × 2.72)^(1/3) = 4.68, where the first factor is the edge's degeneracy. For electrons the inverse masses along x, y and z are 0.226, 0.173 and 0.688, so the mass is (1² × 4.42 × 5.78 × 1.45)^(1/3) = 3.34, where the first factor is the edge's degeneracy. A band then offers 2(2πmkT/h²)^(3/2) states, which at 600 K is 7.2×10²⁰ cm⁻³ for holes and 4.3×10²⁰ cm⁻³ for electrons. The temperatures are chosen to show the trend, and aren't a recipe for growth. The crystal may not survive the higher ones.

#### fixed by the rival phases

|  | 450 K | 600 K | 750 K | 900 K | E_f at 600 K (eV) |
|---|---|---|---|---|---|
| Fermi level (eV) | 1.31 | 1.31 | 1.31 | 1.30 |  |
| S-on-Cl antisite at 0 (cm⁻³) | 4.9×10¹⁴ | 2.7×10¹⁶ | 3.0×10¹⁷ | 1.5×10¹⁸ | 0.62 |
| Cl vacancy at 0 (cm⁻³) | 2.4×10¹³ | 2.8×10¹⁵ | 4.8×10¹⁶ | 3.3×10¹⁷ | 0.74 |
| S-on-Pd antisite at 0 (cm⁻³) | 4.6×10¹² | 8.1×10¹⁴ | 1.8×10¹⁶ | 1.4×10¹⁷ | 0.80 |
| Pd interstitial at 0 (cm⁻³) | 3.4×10¹⁰ | 2.0×10¹³ | 9.5×10¹⁴ | 1.2×10¹⁶ | 0.99 |
| S-on-Cl antisite at +1 (cm⁻³) | 1.4×10¹⁰ | 1.1×10¹³ | 6.2×10¹⁴ | 9.2×10¹⁵ | 1.02 |
| S-on-Cl antisite at −1 (cm⁻³) | 1.3×10¹⁰ | 9.5×10¹² | 4.9×10¹⁴ | 6.6×10¹⁵ | 1.03 |
| Cl vacancy at −1 (cm⁻³) | 8.3×10⁸ | 1.2×10¹² | 9.3×10¹³ | 1.7×10¹⁵ | 1.14 |
| Pd vacancy at −2 (cm⁻³) | 9.7×10⁷ | 1.9×10¹¹ | 1.8×10¹³ | 3.5×10¹⁴ | 1.20 |
| S vacancy at 0 (cm⁻³) | 1.3×10⁷ | 5.6×10¹⁰ | 8.5×10¹² | 2.4×10¹⁴ | 1.30 |
| S interstitial at 0 (cm⁻³) | 5.2×10⁶ | 2.8×10¹⁰ | 4.9×10¹² | 1.5×10¹⁴ | 1.33 |
| Cl interstitial at −1 (cm⁻³) | 2.0×10⁶ | 1.3×10¹⁰ | 2.5×10¹² | 8.2×10¹³ | 1.37 |
| Pd-on-S antisite at 0 (cm⁻³) | 6.9×10⁵ | 6.2×10⁹ | 1.5×10¹² | 5.6×10¹³ | 1.41 |
| Cl interstitial at 0 (cm⁻³) | 2.8×10⁵ | 3.2×10⁹ | 8.6×10¹¹ | 3.6×10¹³ | 1.45 |
| Cl-on-S antisite at −1 (cm⁻³) | 1.3×10⁴ | 2.9×10⁸ | 1.2×10¹¹ | 6.6×10¹² | 1.57 |
| Free holes (cm⁻³) | 8.9×10⁵ | 6.9×10⁹ | 1.6×10¹² | 6.7×10¹³ |  |
| Free electrons (cm⁻³) | 1.0×10⁷ | 3.5×10¹⁰ | 4.8×10¹² | 1.3×10¹⁴ |  |
| Fermi level after cooling to 300 K (eV) | 1.29 | 1.20 | 1.14 | 1.11 |  |
| Free holes after cooling (cm⁻³) | under 1 | 2.0×10⁰ | 1.7×10¹ | 6.6×10¹ |  |
| Free electrons after cooling (cm⁻³) | under 1 | under 1 | under 1 | under 1 |  |

For example, the S-on-Cl antisite at 0 has 4.5×10²¹ sites per cm³, and at 600 K it costs 0.621 eV, where kT is 0.0517 eV. That gives 2.7×10¹⁶ cm⁻³.

The neutrality was solved again 300 times, with each formation energy drawn independently from its error bar. The middle 68% of those put the Fermi level at 600 K at 1.25 to 1.35 eV and the S-on-Cl antisite at 0 at 2.2×10¹⁶ to 3.2×10¹⁶ cm⁻³, and after cooling gave under 1 to 4.1×10¹ free holes and under 1 free electrons per cm³.

In cooling, each kind of defect keeps the number that it had when hot, and only its charge changes.

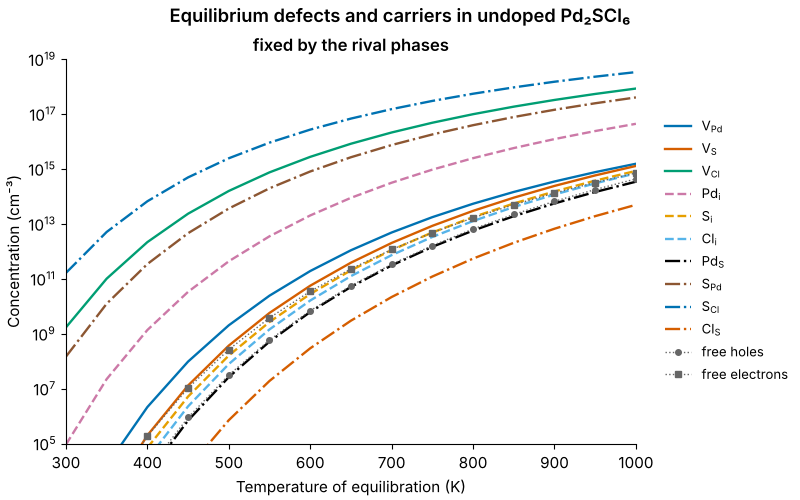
The concentrations of defects, summed over their charge states, and of carriers, if the crystal reaches equilibrium at each temperature. The formation energies and chemical potentials are those at 0 K. Two defects that compensate each other have nearly the same curve, so one can hide the other. What stays below the axis is left out.

#### With the masses of the whole bands

The calculation of the carriers' transport fitted the whole of its own r²SCAN bands, and gave density-of-states masses at 300 K of 9.41 for holes and 7.99 for electrons. Such masses change with the temperature, but held at those values they make 2(2πmkT/h²)^(3/2) at 600 K 2.0×10²¹ and 1.6×10²¹ cm⁻³. Solving the neutrality again with them shows how much the masses matter.

| Condition | Fermi level at 600 K (eV) | Free holes (cm⁻³) | Free electrons (cm⁻³) | Holes after cooling (cm⁻³) | Electrons after cooling (cm⁻³) |
|---|---|---|---|---|---|
| fixed by the rival phases | 1.31 | 2.0×10¹⁰ | 1.3×10¹¹ | 5.7×10⁰ | under 1 |

Everything else here keeps the masses at the edges.

### Limits on doping

Doping moves the Fermi level towards a band, which makes the defects of opposite sign cheaper, and it stops where one of them costs nothing. Each limit is taken at the point of the chemical potentials' region that favours it most, which a linear programme finds, and which can lie between corners. For p-type doping that is Δμ = −1.10 eV for Pd, −0.02 eV for S and −0.28 eV for Cl. For n-type doping that is Δμ = −1.10 eV for Pd, −0.02 eV for S and −0.28 eV for Cl. Even under the best conditions for p-type doping, the S-on-Cl antisite at +1 costs nothing once the Fermi level falls to 0.29 eV, which is 0.29 eV short of the valence band. Even under the best conditions for n-type doping, the Pd vacancy at −2 costs nothing once the Fermi level rises to 1.91 eV, which is 0.60 eV short of the conduction band. This says nothing of whether a suitable dopant exists.

### Limits

The supercell has 72 atoms. In 108 atoms the energy changed by 0.00 eV for the S-on-Cl antisite at 0 and 0.00 eV for the Cl vacancy at 0. Each kind was calculated on one site, from one start for each charge, except for the few that were started again, where the lowest corrected formation energy counts. Clusters and impurities are left out, so the commonest defect is only that among defects of single atoms. The crystal has covalent S–Cl bonds, so a defect of a whole bonded group, which wasn't tried, could be cheaper. In 1 of the states that count the energy had nearly stopped falling, but a force of over 0.1 eV/Å was left. The error bars cover the k-points, the charge correction and the unfinished relaxation, and leave out the cell's size, the functional and any lower minimum that no start found. The two functionals put the valence and conduction edges 0.75 and 0.45 eV apart. A level's distance from an edge depends on the functional by at least that much, and by more for any that gives a wider gap than HSE06. A level outside the semilocal gap is in the gap only by that shift, and may really be shallow. Charges beyond those listed weren't tried. Semilocal DFT tends to bind holes too weakly.

## Dopants and hydrogen in polymorph S2 of Pd₂SCl₆

### The set-up

A dopant is useful if it takes a site as an ion of another charge, and leaves its spare electron or hole in a band. For each of the crystal's ions, the ion of one charge more or less that is nearest to it in tabulated radius, from a list of common dopants, was tried where one was near enough. Hydrogen, which gets into most crystals, was put between the sites.

The supercell of 72 atoms, the settings of VASP's r²SCAN+rVV10, the formation energy and the crystal's chemical potentials are those of the native point defects. There the perfect cell's energy was −742.6386 eV, and HSE06's band edges gave E_v = 0.901 eV and a gap of 2.51 eV.

### The dopants' chemical potentials

Each dopant is as rich as it can be without forming its pure element, or one of a few of its binaries with the crystal's elements. Unlike the crystal's own competing phases, these keep their calculated energies. Its other compounds weren't calculated, and any that form first would raise its formation energy, so these values favour dissolving it. The transition levels don't depend on that. A substitute was tried ionised and neutral, and with one more carrier if the neutral one kept its first, since two carriers together can be cheaper than one.

VASP's last line for each pure dopant is this, with the cell that it's for.

```
Ga4     1 F= -.44131000E+02 E0= -.44128874E+02  d E =-.425191E-02
Nb1     1 F= -.24538030E+02 E0= -.24533870E+02  d E =-.831998E-02
Br4     1 F= -.52246917E+02 E0= -.52246917E+02  d E =-.217037E-35
Se3     1 F= -.42470223E+02 E0= -.42470223E+02  d E =-.333289E-14
P4      1 F= -.35570769E+02 E0= -.35570769E+02  d E =-.110879E-23
H2      1 F= -.67942095E+01 E0= -.67942095E+01  d E =-.125739E-33
```

So for each atom they have −11.0322 eV for Ga, −24.5339 eV for Nb, −13.0617 eV for Br, −14.1567 eV for Se, −8.8927 eV for P and −3.3971 eV for H.

For the binaries it printed these.

```
Ga4S6       1 F= -.99396472E+02 E0= -.99396472E+02  d E =-.236565E-22
Ga4S4       1 F= -.81721142E+02 E0= -.81721142E+02  d E =-.357081E-21
Ga2Cl6      1 F= -.67276082E+02 E0= -.67276082E+02  d E =-.102228E-20
Nb4S12      1 F= -.20719930E+03 E0= -.20719930E+03  d E =-.206331E-21
Nb1S2       1 F= -.43767618E+02 E0= -.43760359E+02  d E =-.145193E-01
Nb2Cl10     1 F= -.12478643E+03 E0= -.12478643E+03  d E =-.112862E-52
Nb2Cl8      1 F= -.11066582E+03 E0= -.11066582E+03  d E =-.427926E-13
Pd2Br8      1 F= -.15250710E+03 E0= -.15250710E+03  d E =-.170183E-20
Br4Pd2      1 F= -.99919562E+02 E0= -.99919562E+02  d E =-.199641E-15
Pd4Se8      1 F= -.20776924E+03 E0= -.20776924E+03  d E =-.281056E-11
Pd8Se8      1 F= -.30092077E+03 E0= -.30091916E+03  d E =-.321878E-02
Pd8Se2      1 F= -.21159698E+03 E0= -.21158642E+03  d E =-.211195E-01
P4Pd2       1 F= -.83980284E+02 E0= -.83980284E+02  d E =-.842618E-15
P4Pd12      1 F= -.31601926E+03 E0= -.31600353E+03  d E =-.314660E-01
H16S8       1 F= -.12162159E+03 E0= -.12162159E+03  d E =-.315912E-20
H2Cl2       1 F= -.20805412E+02 E0= -.20805412E+02  d E =-.170802E-24
```

A binary D_m X_n with a formation energy ΔH from the pure elements allows at most Δμ(D) = (ΔH − n Δμ(X))/m.

| Binary | ΔH (eV for its formula) | Most Δμ of the dopant, fixed by the rival phases (eV) |
|---|---|---|
| Ga₂S₃ | −4.01 | −1.97 |
| GaS | −1.52 | −1.50 |
| GaCl₃ | −4.76 | −3.93 |
| NbS₃ | −3.64 | −3.57 |
| NbS₂ | −3.47 | −3.43 |
| NbCl₅ | −8.11 | −6.74 |
| NbCl₄ | −7.00 | −5.90 |
| PdBr₄ | −1.32 | −0.05 |
| PdBr₂ | −1.15 | −0.02 |
| PdSe₂ | −0.94 | 0.08 |
| PdSe | −0.77 | 0.33 |
| Pd₄Se | −0.87 | 3.52 |
| P₂Pd | −1.51 | −0.21 |
| PPd₃ | −2.04 | 1.26 |
| H₂S | −0.53 | −0.25 |
| HCl | −1.06 | −0.78 |

The lowest limit counts, and the pure element's is 0.

| Dopant | Δμ, fixed by the rival phases (eV) |
|---|---|
| Ga | −3.93, by GaCl₃ |
| Nb | −6.74, by NbCl₅ |
| Br | −0.05, by PdBr₄ |
| Se | 0.00, by Se |
| P | −0.21, by P₂Pd |
| H | −0.78, by HCl |

### Choosing each dopant's site

Each was first relaxed on every distinct site, neutral, in the potential PET-MAD, which returned these energies in eV. A star marks a relaxation that hadn't ended. An element's distinct sites are numbered, and so are the voids between the atoms, the widest first.

| Dopant | Sites |
|---|---|
| Ga-on-Pd substitute | Pd1 −231.175; Pd2 −230.478; Pd3 −230.729* |
| Nb-on-Pd substitute | Pd1 −237.996; Pd2 −238.290*; Pd3 −236.998* |
| Br-on-S substitute | S1 −226.249 |
| Se-on-Cl substitute | Cl1 −230.911; Cl2 −230.297; Cl3 −231.006; Cl4 −230.906; Cl5 −230.528; Cl6 −230.569 |
| P-on-S substitute | S1 −232.440 |
| H interstitial | void 1 −233.524; void 2 −231.001*; void 3 −233.256; void 4 −233.602*; void 5 −230.728*; void 6 −233.483; void 7 −233.525; void 8 −233.142 |

Together these 22 relaxations took 2 min of wall time on 60 CPU cores.

### The dopants, one by one

Each cell's orbitals, correction and error bar are found as for the native defects.

#### The Ga-on-Pd substitute, on site Pd1

##### Charge +1

VASP printed this energy after each step of the relaxation, in eV, and then these last iterations.

```
   1 F= -.73469138E+03 E0= -.73469138E+03  d E =-.105381E-20
   1 F= -.73482345E+03 E0= -.73482345E+03  d E =-.734823E+03
   2 F= -.73484148E+03 E0= -.73484148E+03  d E =-.734841E+03
   3 F= -.73484466E+03 E0= -.73484466E+03  d E =-.734845E+03
   4 F= -.73484880E+03 E0= -.73484880E+03  d E =-.734849E+03
   5 F= -.73484919E+03 E0= -.73484919E+03  d E =-.734849E+03
   6 F= -.73485070E+03 E0= -.73485070E+03  d E =-.734851E+03
   1 F= -.73485101E+03 E0= -.73485101E+03  d E =-.410152E-17

       N       E                     dE             d eps       ncg     rms          rms(c)
...
DAV:   2    -0.734890431767E+03    0.10589E+00   -0.44422E-01   592   0.214E+00    0.171E+00
DAV:   3    -0.734851227292E+03    0.39204E-01   -0.18624E-01   608   0.109E+00    0.701E-01
DAV:   4    -0.734851834268E+03   -0.60698E-03   -0.66830E-02   800   0.681E-01    0.567E-01
DAV:   5    -0.734851688951E+03    0.14532E-03   -0.72016E-03   680   0.235E-01    0.389E-01
DAV:   6    -0.734851140647E+03    0.54830E-03   -0.18492E-03   704   0.151E-01    0.170E-01
DAV:   7    -0.734851012023E+03    0.12862E-03   -0.11962E-03   584   0.889E-02
   1 F= -.73485101E+03 E0= -.73485101E+03  d E =-.410152E-17

  free  energy   TOTEN  =      -734.85101202 eV
  energy  without entropy=     -734.85101202  energy(sigma->0) =     -734.85101202
```

It has 2 holes more than the nominal charges would give. It started from the neutral state's atoms. In 8 steps F fell by 0.16 eV, E0 ended at −734.8510 eV, and the largest force ended at 0.028 eV/Å. Its electrons are even in number, and this run had no unpaired spins.

Its atoms are S 1 to 8, Cl 9 to 56, Ga 57 and Pd 58 to 72. These are the relaxed atoms nearest to the defect, and any others that moved far.

| Atom | From the defect (Å) | Offset x, y, z (Å) | Moved (Å) |
|---|---|---|---|
| Ga57 (the defect's) | 0.00 | 0.00 0.00 0.00 | 0.39 |
| Cl51 | 2.19 | −1.98 −0.93 0.19 | 0.42 |
| Cl18 | 2.25 | 2.03 0.29 0.93 | 0.32 |
| Cl10 | 2.29 | 0.62 0.55 −2.13 | 0.65 |
| Cl19 | 2.33 | −0.80 2.13 0.49 | 0.27 |
| S8 | 2.62 | 0.52 −2.57 −0.08 | 0.37 |
| Pd70 | 3.29 | −1.56 0.09 −2.90 | 0.11 |
| Cl47 | 3.40 | 0.46 −2.77 1.93 | 0.27 |
| Cl26 | 3.49 | −0.05 0.67 3.42 | 0.10 |
| Pd64 | 3.70 | −1.83 1.90 2.59 | 0.06 |
| Pd67 | 3.73 | 1.83 1.80 2.70 | 0.16 |
| Cl45 | 3.86 | 2.42 −2.96 −0.57 | 0.36 |
| Cl53 | 3.89 | −0.87 −2.15 −3.13 | 0.24 |
| S1 | 4.13 | −1.96 2.28 −2.83 | 0.05 |
| Cl28 | 4.71 | 3.50 2.51 −1.91 | 0.34 |
| Cl24 | 4.89 | −3.64 −1.19 3.04 | 0.44 |

VASP's levels round the last filled one were these, in eV.

```
 k-point     1 :       0.2300    0.2700    0.3750
  band No.  band energies     occupation
    268       1.3541      2.00000
    269       1.3971      2.00000
    270       1.4299      2.00000
    271       1.5617      2.00000
    272       1.6390      2.00000
    273       1.7336      2.00000
    274       2.8816      0.00000
    275       2.9339      0.00000
    276       3.0098      0.00000
    277       3.0184      0.00000
    278       3.1067      0.00000
    279       3.1575      0.00000
```

The mean potential at the atoms differs from the perfect cell's so that +0.025 eV is added to each, and the perfect cell's highest filled level, 1.609 eV, is taken away. The shares are from VASP's projections on the atoms.

| Band | Level (eV) | Filling | Atoms spanned | Largest shares |
|---|---|---|---|---|
| 273 | 0.15 | 1.00 | 4.3 | Pd65 33%, Pd62 33%, Cl34 9% |
| 274 | 1.30 | 0.00 | 4.2 | Pd70 46%, S1 10%, Cl56 10% |

VASP's potentials at the atoms were these, in eV.

```
       1 -95.3813       2 -95.0132       3 -95.1680       4 -94.9889       5 -94.9766
       6 -95.2374       7 -95.0251       8 -94.5510       9 -97.6230      10 -97.5430
      11 -97.5840      12 -97.9788      13 -97.0154      14 -96.9867      15 -95.8031
      16 -98.0332      17 -96.8309      18 -97.3798      19 -97.1752      20 -96.7457
      21 -97.5788      22 -95.7064      23 -97.5752      24 -97.7116      25 -97.0385
      26 -97.1657      27 -95.7498      28 -97.6831      29 -96.9262      30 -96.7597
      31 -96.8251      32 -96.6827      33 -97.7672      34 -95.7373      35 -97.7818
      36 -97.5645      37 -97.0571      38 -96.9937      39 -95.8761      40 -97.5845
      41 -96.8361      42 -96.6844      43 -96.8808      44 -96.8587      45 -97.6655
      46 -95.7980      47 -97.6539      48 -97.5977      49 -96.9608      50 -96.9818
      51 -96.5261      52 -97.6260      53 -97.1169      54 -96.7760      55 -96.8272
      56 -97.1126      57 -73.6605      58 -83.3275      59 -83.1571      60 -83.1915
      61 -83.2931      62 -83.2319      63 -83.1630      64 -83.3271      65 -83.2337
      66 -83.3047      67 -83.3612      68 -83.2043      69 -83.4009      70 -83.8199
      71 -83.2412      72 -83.3087
```

The point-charge model gives +0.289 eV for the images. Beyond 5.67 Å the 44 far atoms' potentials differ from the model's by +0.050 V, with a scatter of 0.082 V. So E_corr = 0.289 − (+1)(0.050) = +0.239 eV.

E_defect − E_perfect = −734.8510 − (−742.6386) = 7.788 eV.

With the second sampling of k the same atoms gave this.

```
   1 F= -.73484073E+03 E0= -.73484073E+03  d E =-.144926E-19
```

There the difference is −734.8407 − (−742.6242) = 7.784 eV. The error bar is √(0.004² + 0.082² + 0.001²), which is rounded to 0.08 eV.

Against the pure elements, with E_F = 0, E_f = 7.788 + (0.239) + (−22.691) − (−11.032) + (+1)(0.901) = −2.73 ± 0.08 eV. It becomes −2.73 + (−1.10) − (−3.93) = 0.10 eV when fixed by the rival phases.

##### Charge +1, another start, with two parallel spins

VASP printed this energy after each step of the relaxation, in eV, and then these last iterations.

```
   1 F= -.73355820E+03 E0= -.73355134E+03  d E =-.137060E-01  mag=     2.0000
   1 F= -.73375666E+03 E0= -.73375477E+03  d E =-.733757E+03  mag=     2.0000
   2 F= -.73305455E+03 E0= -.73305441E+03  d E =-.733055E+03  mag=     2.0000
   3 F= -.73380558E+03 E0= -.73380481E+03  d E =-.733806E+03  mag=     2.0000
   4 F= -.73359016E+03 E0= -.73359014E+03  d E =-.733590E+03  mag=     2.0000
   5 F= -.73381154E+03 E0= -.73381149E+03  d E =-.733812E+03  mag=     2.0000
   6 F= -.73382420E+03 E0= -.73382419E+03  d E =-.733824E+03  mag=     2.0000
   7 F= -.73382915E+03 E0= -.73382914E+03  d E =-.733829E+03  mag=     2.0000
   8 F= -.73376720E+03 E0= -.73376719E+03  d E =-.733767E+03  mag=     2.0000
   9 F= -.73354149E+03 E0= -.73354149E+03  d E =-.733541E+03  mag=     2.0000
  10 F= -.73377208E+03 E0= -.73377208E+03  d E =-.733772E+03  mag=     2.0000
  11 F= -.73370123E+03 E0= -.73370121E+03  d E =-.733701E+03  mag=     2.0000
  12 F= -.73379698E+03 E0= -.73379697E+03  d E =-.733797E+03  mag=     2.0000
  13 F= -.73379943E+03 E0= -.73379942E+03  d E =-.733799E+03  mag=     2.0000
   1 F= -.73380282E+03 E0= -.73380281E+03  d E =-.197375E-04  mag=     2.0000
   1 F= -.73383149E+03 E0= -.73383148E+03  d E =-.163623E-04  mag=     2.0000

       N       E                     dE             d eps       ncg     rms          rms(c)
DAV:   1    -0.733832436755E+03   -0.73383E+03   -0.36035E-03   744   0.104E-01    0.884E-01
DAV:   2    -0.733830674335E+03    0.17624E-02   -0.95463E-04   632   0.690E-02    0.307E-01
DAV:   3    -0.733831488869E+03   -0.81453E-03   -0.41431E-04   576   0.359E-02
   1 F= -.73383149E+03 E0= -.73383148E+03  d E =-.163623E-04  mag=     2.0000

  free  energy   TOTEN  =      -733.83148887 eV
  energy  without entropy=     -733.83147251  energy(sigma->0) =     -733.83148069
```

It has 2 holes more than the nominal charges would give. It started from the neutral state's atoms. In 16 steps F fell by 0.27 eV, E0 ended at −733.8315 eV, and the largest force ended at 0.235 eV/Å. The cell's moment was held at 2.00 μB.

Its atoms are S 1 to 8, Cl 9 to 56, Ga 57 and Pd 58 to 72. These are the relaxed atoms nearest to the defect, and any others that moved far or hold much spin, with the moments that VASP found in their spheres.

| Atom | From the defect (Å) | Offset x, y, z (Å) | Moved (Å) | Moment (μB) |
|---|---|---|---|---|
| Ga57 (the defect's) | 0.00 | 0.00 0.00 0.00 | 0.49 | 0.00 |
| Cl51 | 2.20 | −1.97 −0.94 0.24 | 0.51 | 0.01 |
| Cl18 | 2.25 | 2.04 0.17 0.93 | 0.33 | 0.00 |
| Cl19 | 2.26 | −0.75 2.10 0.39 | 0.37 | 0.06 |
| Cl10 | 2.30 | 0.63 0.38 −2.18 | 0.65 | 0.00 |
| S8 | 2.69 | 0.49 −2.64 −0.08 | 0.37 | 0.00 |
| Pd70 | 3.28 | −1.56 −0.05 −2.89 | 0.12 | 0.00 |
| Cl47 | 3.47 | 0.47 −2.86 1.92 | 0.31 | 0.00 |
| Cl26 | 3.49 | 0.03 0.48 3.46 | 0.18 | 0.07 |
| Pd67 | 3.68 | 1.86 1.65 2.72 | 0.20 | 0.01 |
| Pd64 | 3.71 | −1.89 1.78 2.65 | 0.09 | 0.98 |
| Cl45 | 3.92 | 2.37 −3.07 −0.61 | 0.38 | 0.00 |
| Cl53 | 3.99 | −0.89 −2.28 −3.15 | 0.26 | 0.00 |
| S1 | 4.04 | −1.96 2.15 −2.81 | 0.08 | 0.00 |
| Cl28 | 4.64 | 3.47 2.40 −1.92 | 0.32 | 0.00 |
| Cl24 | 4.87 | −3.59 −1.24 3.05 | 0.38 | 0.01 |
| Cl29 | 5.87 | −2.87 1.56 4.87 | 0.25 | 0.10 |
| Pd62 | 7.19 | −3.58 3.78 4.96 | 0.15 | 0.24 |
| Pd65 | 8.76 | 1.82 −4.13 −7.51 | 0.08 | 0.10 |

VASP's levels round the last filled one were these, in eV.

```
 spin component 1
 k-point     1 :       0.2300    0.2700    0.3750
  band No.  band energies     occupation
    269       1.3414      1.00000
    270       1.3637      1.00000
    271       1.4432      1.00000
    272       1.5403      1.00000
    273       1.6103      1.00000
    274       2.1834      1.00000
    275       2.9259      0.00000
    276       2.9561      0.00000
    277       3.0667      0.00000
    278       3.1296      0.00000
    279       3.1468      0.00000
    280       3.2122      0.00000
 spin component 2
 k-point     1 :       0.2300    0.2700    0.3750
  band No.  band energies     occupation
    267       1.3292      1.00000
    268       1.3598      1.00000
    269       1.3810      1.00000
    270       1.5419      1.00000
    271       1.6134      1.00000
    272       1.6775      0.99985
    273       1.7798      0.00015
    274       2.9277      0.00000
    275       2.9582      0.00000
    276       3.0722      0.00000
    277       3.1477      0.00000
    278       3.1773      0.00000
```

The mean potential at the atoms differs from the perfect cell's so that +0.017 eV is added to each, and the perfect cell's highest filled level, 1.609 eV, is taken away. The shares are from VASP's projections on the atoms.

| Spin | Band | Level (eV) | Filling | Atoms spanned | Largest shares |
|---|---|---|---|---|---|
| up | 274 | 0.59 | 1.00 | 3.5 | Pd64 49%, Cl29 11%, Cl26 10% |
| up | 275 | 1.33 | 0.00 | 7.9 | Pd72 24%, Pd70 22%, Cl53 7% |
| down | 272 | 0.09 | 1.00 | 3.9 | Pd64 46%, Pd65 14%, Pd62 12% |
| down | 273 | 0.19 | 0.00 | 4.4 | Pd64 38%, Pd62 25%, Pd65 11% |

VASP's potentials at the atoms were these, in eV.

```
       1 -95.3359       2 -95.0870       3 -95.1558       4 -95.1386       5 -95.1210
       6 -95.2213       7 -95.1329       8 -94.3272       9 -97.6589      10 -97.4249
      11 -97.6572      12 -97.9300      13 -96.4819      14 -96.9303      15 -95.8286
      16 -97.9882      17 -96.8283      18 -97.2545      19 -96.6302      20 -96.7709
      21 -97.7555      22 -95.6884      23 -97.6738      24 -97.7215      25 -96.9713
      26 -96.4787      27 -96.2413      28 -97.6762      29 -96.4865      30 -96.8094
      31 -96.8434      32 -96.7574      33 -97.7534      34 -96.0248      35 -97.7794
      36 -97.7267      37 -97.0956      38 -97.0005      39 -95.8305      40 -97.7324
      41 -96.8294      42 -96.8121      43 -97.0234      44 -96.8184      45 -97.5175
      46 -95.8010      47 -97.5044      48 -97.6835      49 -96.9671      50 -97.0469
      51 -96.4380      52 -97.6942      53 -97.1371      54 -96.7297      55 -96.7941
      56 -97.1068      57 -73.4802      58 -83.3287      59 -83.2070      60 -83.1745
      61 -83.3266      62 -83.8039      63 -83.0840      64 -82.7879      65 -83.5841
      66 -83.3425      67 -83.1917      68 -83.2003      69 -83.3934      70 -83.7958
      71 -83.2698      72 -83.3818
```

The point-charge model gives +0.289 eV for the images. Beyond 5.67 Å the 44 far atoms' potentials differ from the model's by +0.108 V, with a scatter of 0.156 V. So E_corr = 0.289 − (+1)(0.108) = +0.181 eV.

E_defect − E_perfect = −733.8315 − (−742.6386) = 8.807 eV.

With the second sampling of k the same atoms gave this.

```
   1 F= -.73382289E+03 E0= -.73382280E+03  d E =-.183354E-03  mag=     2.0000
```

There the difference is −733.8228 − (−742.6242) = 8.801 eV. The error bar is √(0.006² + 0.156² + 0.006²), which is rounded to 0.16 eV.

Against the pure elements, with E_F = 0, E_f = 8.807 + (0.181) + (−22.691) − (−11.032) + (+1)(0.901) = −1.77 ± 0.16 eV. It becomes −1.77 + (−1.10) − (−3.93) = 1.06 eV when fixed by the rival phases. The first start shown for this charge has a formation energy lower by 0.962 eV, and that one counts.

##### Charge 0

VASP printed this energy after each step of the relaxation, in eV, and then these last iterations.

```
   1 F= -.73151534E+03 E0= -.73151004E+03  d E =-.105964E-01  mag=    -0.3158
   1 F= -.73184990E+03 E0= -.73184437E+03  d E =-.110535E-01  mag=     0.0871
   1 F= -.73191375E+03 E0= -.73190826E+03  d E =-.109660E-01  mag=     0.2473
   1 F= -.73194402E+03 E0= -.73193853E+03  d E =-.109729E-01  mag=     0.2337
   1 F= -.73195560E+03 E0= -.73195070E+03  d E =-.979474E-02  mag=     1.0000
   1 F= -.73196183E+03 E0= -.73195761E+03  d E =-.845804E-02  mag=     1.0000
   1 F= -.73196507E+03 E0= -.73196120E+03  d E =-.773970E-02  mag=     1.0000

       N       E                     dE             d eps       ncg     rms          rms(c)
...
DAV:  11    -0.731965388598E+03   -0.41492E-03   -0.10711E-02  1192   0.151E-01    0.123E+00
DAV:  12    -0.731964491302E+03    0.89730E-03   -0.33382E-03  1008   0.116E-01    0.166E-01
DAV:  13    -0.731965290495E+03   -0.79919E-03   -0.33554E-03   912   0.638E-02    0.915E-01
DAV:  14    -0.731964755087E+03    0.53541E-03   -0.19259E-03   880   0.721E-02    0.125E-01
DAV:  15    -0.731965085590E+03   -0.33050E-03   -0.16327E-04   632   0.331E-02    0.224E-01
DAV:  16    -0.731965072617E+03    0.12973E-04   -0.81138E-05   600   0.180E-02
   1 F= -.73196507E+03 E0= -.73196120E+03  d E =-.773970E-02  mag=     1.0000

  free  energy   TOTEN  =      -731.96507262 eV
  energy  without entropy=     -731.95733292  energy(sigma->0) =     -731.96120277
```

It has 1 hole more than the nominal charges would give. It started from PET-MAD's structure, with the bonds round one or two ions bent to hold the extra charge, slightly shaken. In 7 steps F fell by 0.45 eV, E0 ended at −731.9612 eV, and the largest force ended at 0.050 eV/Å. The cell's moment is 1.00 μB.

Its atoms are S 1 to 8, Cl 9 to 56, Ga 57 and Pd 58 to 72. These are the relaxed atoms nearest to the defect, and any others that moved far or hold much spin, with the moments that VASP found in their spheres.

| Atom | From the defect (Å) | Offset x, y, z (Å) | Moved (Å) | Moment (μB) |
|---|---|---|---|---|
| Ga57 (the defect's) | 0.00 | 0.00 0.00 0.00 | 0.48 | 0.00 |
| Cl51 | 2.20 | −1.95 −0.99 0.27 | 0.45 | 0.00 |
| Cl10 | 2.26 | 0.72 0.48 −2.08 | 0.64 | 0.03 |
| Cl18 | 2.27 | 2.02 0.23 1.00 | 0.32 | 0.00 |
| Cl19 | 2.29 | −0.79 2.09 0.50 | 0.28 | 0.02 |
| S8 | 2.67 | 0.52 −2.62 −0.04 | 0.38 | 0.00 |
| Pd70 | 3.21 | −1.55 0.04 −2.81 | 0.10 | 0.32 |
| Cl47 | 3.47 | 0.49 −2.82 1.97 | 0.31 | 0.00 |
| Cl26 | 3.55 | 0.00 0.59 3.50 | 0.11 | 0.02 |
| Pd64 | 3.71 | −1.82 1.84 2.67 | 0.06 | 0.24 |
| Pd67 | 3.75 | 1.85 1.74 2.76 | 0.16 | 0.01 |
| Cl53 | 3.89 | −0.83 −2.28 −3.04 | 0.25 | 0.03 |
| Cl45 | 3.93 | 2.41 −3.05 −0.53 | 0.40 | 0.00 |
| S1 | 4.05 | −1.95 2.24 −2.75 | 0.03 | 0.05 |
| Cl28 | 4.67 | 3.53 2.45 −1.83 | 0.34 | 0.00 |
| Cl24 | 4.94 | −3.64 −1.24 3.10 | 0.45 | 0.00 |

VASP's levels round the last filled one were these, in eV.

```
 spin component 1
 k-point     1 :       0.2300    0.2700    0.3750
  band No.  band energies     occupation
    269       1.3563      1.00000
    270       1.3961      1.00000
    271       1.5222      1.00000
    272       1.5801      1.00000
    273       1.6610      1.00000
    274       2.8565      0.80740
    275       2.8811      0.19260
    276       2.9963      0.00000
    277       3.0385      0.00000
    278       3.0818      0.00000
    279       3.1302      0.00000
    280       3.2282      0.00000
 spin component 2
 k-point     1 :       0.2300    0.2700    0.3750
  band No.  band energies     occupation
    268       1.3650      1.00000
    269       1.4260      1.00000
    270       1.4820      1.00000
    271       1.5317      1.00000
    272       1.5843      1.00000
    273       1.6669      1.00000
    274       3.0016      0.00000
    275       3.0489      0.00000
    276       3.0902      0.00000
    277       3.1193      0.00000
    278       3.1968      0.00000
    279       3.2555      0.00000
```

The mean potential at the atoms differs from the perfect cell's so that −0.021 eV is added to each, and the perfect cell's highest filled level, 1.609 eV, is taken away. The shares are from VASP's projections on the atoms.

| Spin | Band | Level (eV) | Filling | Atoms spanned | Largest shares |
|---|---|---|---|---|---|
| up | 274 | 1.23 | 0.81 | 6.6 | Pd70 32%, Pd64 18%, S1 7% |
| up | 275 | 1.25 | 0.19 | 6.9 | Pd64 33%, Pd70 13%, Cl29 6% |
| down | 273 | 0.04 | 1.00 | 4.6 | Pd62 34%, Pd65 30%, Cl27 8% |
| down | 274 | 1.37 | 0.00 | 11.1 | Pd68 23%, Pd67 12%, Pd60 9% |

But the nominal charges don't describe this state. The highest filled orbital is led by Pd64, where an electron's potential energy has changed by +0.6 eV, so that ion has been reduced.

Some of these orbitals are only partly filled, so a further distortion or another spin state could lower the energy.

E_defect − E_perfect = −731.9612 − (−742.6386) = 10.677 eV.

With the second sampling of k the same atoms gave this.

```
   1 F= -.73195640E+03 E0= -.73195334E+03  d E =-.611684E-02  mag=     1.0000
```

There the difference is −731.9533 − (−742.6242) = 10.671 eV. The error bar is √(0.006² + 0.002²), which is rounded to 0.01 eV.

Against the pure elements, with E_F = 0, E_f = 10.677 + (−22.691) − (−11.032) = −0.98 ± 0.01 eV. It becomes −0.98 + (−1.10) − (−3.93) = 1.85 eV when fixed by the rival phases.

##### Charge −1

VASP printed this energy after each step of the relaxation, in eV, and then these last iterations.

```
   1 F= -.72737368E+03 E0= -.72737266E+03  d E =-.204014E-02
   1 F= -.72818528E+03 E0= -.72818473E+03  d E =-.728185E+03
   2 F= -.72843025E+03 E0= -.72842906E+03  d E =-.728430E+03
   3 F= -.72847949E+03 E0= -.72847529E+03  d E =-.728479E+03
   4 F= -.72854075E+03 E0= -.72853828E+03  d E =-.728541E+03
   5 F= -.72851207E+03 E0= -.72850920E+03  d E =-.728512E+03
   6 F= -.72860329E+03 E0= -.72860048E+03  d E =-.728603E+03
   7 F= -.72866642E+03 E0= -.72866192E+03  d E =-.728666E+03
   8 F= -.72810171E+03 E0= -.72809462E+03  d E =-.728102E+03
   9 F= -.72858954E+03 E0= -.72858350E+03  d E =-.728590E+03
  10 F= -.72871933E+03 E0= -.72871357E+03  d E =-.728719E+03
  11 F= -.72874874E+03 E0= -.72874138E+03  d E =-.728749E+03
  12 F= -.72867331E+03 E0= -.72866320E+03  d E =-.728673E+03
  13 F= -.72819604E+03 E0= -.72818521E+03  d E =-.728196E+03
  14 F= -.72861768E+03 E0= -.72860715E+03  d E =-.728618E+03
  15 F= -.72872410E+03 E0= -.72871413E+03  d E =-.728724E+03
  16 F= -.72873885E+03 E0= -.72872942E+03  d E =-.728739E+03
  17 F= -.72858836E+03 E0= -.72857953E+03  d E =-.728588E+03
  18 F= -.72782340E+03 E0= -.72781596E+03  d E =-.727823E+03
   1 F= -.72783655E+03 E0= -.72782884E+03  d E =-.154166E-01
   1 F= -.72875396E+03 E0= -.72874684E+03  d E =-.142375E-01

       N       E                     dE             d eps       ncg     rms          rms(c)
DAV:   1    -0.728755617574E+03   -0.72876E+03   -0.30243E-02   392   0.123E-01    0.138E+00
DAV:   2    -0.728754295538E+03    0.13220E-02   -0.26664E-03   320   0.789E-02    0.968E-01
DAV:   3    -0.728753960580E+03    0.33496E-03   -0.11504E-03   312   0.451E-02
   1 F= -.72875396E+03 E0= -.72874684E+03  d E =-.142375E-01

  free  energy   TOTEN  =      -728.75396058 eV
  energy  without entropy=     -728.73972312  energy(sigma->0) =     -728.74684185
```

It started from the perfect crystal's positions, slightly shaken. In 21 steps F fell by 1.38 eV, E0 ended at −728.7468 eV, and the largest force ended at 0.244 eV/Å. Its electrons are even in number, and this run had no unpaired spins.

Its atoms are S 1 to 8, Cl 9 to 56, Ga 57 and Pd 58 to 72. These are the relaxed atoms nearest to the defect, and any others that moved far.

| Atom | From the defect (Å) | Offset x, y, z (Å) | Moved (Å) |
|---|---|---|---|
| Ga57 (the defect's) | 0.00 | 0.00 0.00 0.00 | 0.51 |
| Cl51 | 2.23 | −1.98 −0.99 0.26 | 0.38 |
| Cl18 | 2.26 | 2.02 0.33 0.95 | 0.18 |
| Cl10 | 2.26 | 0.68 0.52 −2.10 | 0.57 |
| Cl19 | 2.32 | −0.88 2.10 0.46 | 0.24 |
| S8 | 2.63 | 0.47 −2.59 0.00 | 0.34 |
| Pd70 | 3.15 | −1.56 −0.01 −2.74 | 0.15 |
| Cl47 | 3.43 | 0.43 −2.75 2.01 | 0.31 |
| Cl26 | 3.48 | −0.07 0.68 3.41 | 0.12 |
| Pd64 | 3.75 | −1.88 1.91 2.62 | 0.13 |
| Pd67 | 3.79 | 1.86 1.83 2.76 | 0.09 |
| Cl53 | 3.81 | −0.80 −2.28 −2.95 | 0.23 |
| Cl45 | 3.86 | 2.37 −3.01 −0.48 | 0.33 |
| S1 | 3.99 | −1.95 2.19 −2.70 | 0.07 |

VASP's levels round the last filled one were these, in eV.

```
 k-point     1 :       0.2300    0.2700    0.3750
  band No.  band energies     occupation
    269       1.4054      2.00000
    270       1.4487      2.00000
    271       1.5320      2.00000
    272       1.5990      2.00000
    273       1.6319      2.00000
    274       3.0581      1.66308
    275       3.0852      0.33678
    276       3.1259      0.00012
    277       3.1338      0.00001
    278       3.1787      0.00000
    279       3.2237      0.00000
    280       3.2774      0.00000
```

The mean potential at the atoms differs from the perfect cell's so that −0.064 eV is added to each, and the perfect cell's highest filled level, 1.609 eV, is taken away. The shares are from VASP's projections on the atoms.

| Band | Level (eV) | Filling | Atoms spanned | Largest shares |
|---|---|---|---|---|
| 274 | 1.38 | 0.83 | 21.2 | Pd70 12%, Pd64 10%, Pd60 8% |
| 275 | 1.41 | 0.17 | 12 | Pd70 20%, Pd72 16%, Pd67 6% |

The defect, or an ion beside it, has given up one or more of the electrons that its nominal charge would keep. The orbital that holds the electron, or part of it, spans 12 atoms and lies near the conduction band's edge, so the electron has gone to the band. From this start the defect doesn't localise that carrier, so this isn't counted as a charge state of its own. The carrier is taken as free, which leaves out any weaker binding.

##### Its transition levels

Its lowest states cross where E_F = (−0.98 − (−2.73))/1 = 1.75 eV, from +1 to 0.

#### The Nb-on-Pd substitute, on site Pd2

##### Charge +1

VASP printed this energy after each step of the relaxation, in eV, and then these last iterations.

```
   1 F= -.74643209E+03 E0= -.74643209E+03  d E =-.614945E-12
   1 F= -.74668783E+03 E0= -.74668783E+03  d E =-.746688E+03
   2 F= -.74689591E+03 E0= -.74689591E+03  d E =-.746896E+03
   3 F= -.74699634E+03 E0= -.74699634E+03  d E =-.746996E+03
   4 F= -.74719391E+03 E0= -.74719391E+03  d E =-.747194E+03
   5 F= -.74737581E+03 E0= -.74737581E+03  d E =-.747376E+03
   6 F= -.74745274E+03 E0= -.74745274E+03  d E =-.747453E+03
   7 F= -.74756437E+03 E0= -.74756437E+03  d E =-.747564E+03
   8 F= -.74760620E+03 E0= -.74760620E+03  d E =-.747606E+03
   9 F= -.74762793E+03 E0= -.74762793E+03  d E =-.747628E+03
  10 F= -.74763859E+03 E0= -.74763859E+03  d E =-.747639E+03
  11 F= -.74764637E+03 E0= -.74764637E+03  d E =-.747646E+03
  12 F= -.74765016E+03 E0= -.74765016E+03  d E =-.747650E+03
  13 F= -.74765234E+03 E0= -.74765234E+03  d E =-.747652E+03
  14 F= -.74765416E+03 E0= -.74765416E+03  d E =-.747654E+03
  15 F= -.74765617E+03 E0= -.74765617E+03  d E =-.747656E+03
  16 F= -.74765825E+03 E0= -.74765825E+03  d E =-.747658E+03
  17 F= -.74766053E+03 E0= -.74766053E+03  d E =-.747661E+03
  18 F= -.74766304E+03 E0= -.74766304E+03  d E =-.747663E+03
  19 F= -.74766422E+03 E0= -.74766422E+03  d E =-.747664E+03
  20 F= -.74766648E+03 E0= -.74766648E+03  d E =-.747666E+03
   1 F= -.74766694E+03 E0= -.74766694E+03  d E =-.142309E-16

       N       E                     dE             d eps       ncg     rms          rms(c)
...
DAV:   5    -0.747670952146E+03    0.89880E-01   -0.13182E-01   720   0.131E+00    0.206E+00
DAV:   6    -0.747667669480E+03    0.32827E-02   -0.50880E-02   744   0.595E-01    0.116E+00
DAV:   7    -0.747667134171E+03    0.53531E-03   -0.19426E-02   760   0.341E-01    0.520E-01
DAV:   8    -0.747667209255E+03   -0.75084E-04   -0.30814E-03   672   0.173E-01    0.368E-01
DAV:   9    -0.747666910609E+03    0.29865E-03   -0.11036E-03   656   0.107E-01    0.123E-01
DAV:  10    -0.747666935981E+03   -0.25372E-04   -0.35008E-04   352   0.615E-02
   1 F= -.74766694E+03 E0= -.74766694E+03  d E =-.142309E-16

  free  energy   TOTEN  =      -747.66693598 eV
  energy  without entropy=     -747.66693598  energy(sigma->0) =     -747.66693598
```

At this charge every ion could keep its nominal one. It started from the perfect crystal's positions, slightly shaken. In 22 steps F fell by 1.23 eV, E0 ended at −747.6669 eV, and the largest force ended at 0.020 eV/Å. Its electrons are even in number, and this run had no unpaired spins.

Its atoms are S 1 to 8, Cl 9 to 56, Nb 57 and Pd 58 to 72. These are the relaxed atoms nearest to the defect, and any others that moved far.

| Atom | From the defect (Å) | Offset x, y, z (Å) | Moved (Å) |
|---|---|---|---|
| Nb57 (the defect's) | 0.00 | 0.00 0.00 0.00 | 0.01 |
| Cl50 | 2.36 | −1.44 −1.47 1.15 | 0.63 |
| Cl49 | 2.36 | 1.45 1.47 −1.15 | 0.62 |
| Cl42 | 2.48 | 0.51 −1.71 −1.71 | 0.53 |
| Cl20 | 2.48 | −0.50 1.72 1.71 | 0.52 |
| Cl43 | 2.58 | −1.95 0.27 −1.66 | 1.03 |
| Cl17 | 2.58 | 1.95 −0.26 1.67 | 1.02 |
| Pd72 | 3.25 | −3.24 −0.03 0.32 | 0.57 |
| Pd60 | 3.26 | 3.24 0.03 −0.31 | 0.56 |
| Pd65 | 3.53 | −1.73 −2.09 −2.27 | 0.29 |
| Pd59 | 3.54 | 1.74 2.09 2.26 | 0.28 |
| Cl12 | 4.12 | 2.33 −3.38 0.42 | 0.26 |
| Cl35 | 4.13 | −2.33 3.38 −0.42 | 0.25 |
| Cl16 | 4.66 | 0.53 −3.48 3.06 | 0.31 |
| Cl33 | 4.66 | −0.52 3.49 −3.05 | 0.31 |
| Cl55 | 4.91 | 4.30 0.17 −2.37 | 0.36 |
| Cl53 | 4.91 | −4.30 −0.17 2.37 | 0.36 |
| Cl27 | 5.30 | −3.99 −2.42 −2.52 | 0.55 |
| Cl22 | 5.31 | 4.00 2.41 2.51 | 0.57 |
| Cl37 | 5.32 | −5.19 0.91 −0.70 | 0.45 |
| Cl14 | 5.32 | 5.20 −0.90 0.69 | 0.44 |
| Cl56 | 6.96 | 0.90 −6.63 1.93 | 0.31 |
| Cl54 | 6.97 | −0.90 6.63 −1.93 | 0.31 |

VASP's levels round the last filled one were these, in eV.

```
 k-point     1 :       0.2300    0.2700    0.3750
  band No.  band energies     occupation
    267       1.4470      2.00000
    268       1.6056      2.00000
    269       1.6492      2.00000
    270       1.6861      2.00000
    271       1.6942      2.00000
    272       2.3169      2.00000
    273       2.5536      0.00000
    274       2.6317      0.00000
    275       2.7288      0.00000
    276       2.9489      0.00000
    277       2.9891      0.00000
    278       3.0847      0.00000
```

The mean potential at the atoms differs from the perfect cell's so that +0.004 eV is added to each, and the perfect cell's highest filled level, 1.609 eV, is taken away. The shares are from VASP's projections on the atoms.

| Band | Level (eV) | Filling | Atoms spanned | Largest shares |
|---|---|---|---|---|
| 272 | 0.71 | 1.00 | 4.1 | Nb57 45%, Pd60 13%, Pd72 13% |
| 273 | 0.95 | 0.00 | 5.8 | Pd60 28%, Pd72 28%, Cl14 5% |
| 274 | 1.03 | 0.00 | 3.3 | Nb57 53%, Pd72 9%, Pd60 9% |
| 275 | 1.12 | 0.00 | 2.2 | Nb57 67%, Pd60 4%, Cl49 4% |

VASP's potentials at the atoms were these, in eV.

```
       1 -95.0714       2 -95.0837       3 -95.3117       4 -95.3162       5 -95.0851
       6 -95.0654       7 -94.9699       8 -94.9691       9 -97.6601      10 -95.8037
      11 -97.6607      12 -97.6204      13 -96.9079      14 -96.7464      15 -95.8271
      16 -97.6148      17 -97.9894      18 -96.6785      19 -96.7871      20 -97.1527
      21 -97.8603      22 -96.0120      23 -97.8088      24 -97.8050      25 -96.9259
      26 -96.9247      27 -96.0103      28 -97.8560      29 -96.8184      30 -96.6881
      31 -96.8222      32 -96.6926      33 -97.6119      34 -95.8285      35 -97.6175
      36 -97.6630      37 -96.7380      38 -96.9092      39 -95.7990      40 -97.6616
      41 -96.7876      42 -97.1571      43 -97.9911      44 -96.6800      45 -97.5927
      46 -95.8032      47 -97.5697      48 -97.5700      49 -97.6544      50 -97.6564
      51 -95.8061      52 -97.5909      53 -96.8904      54 -96.6778      55 -96.8963
      56 -96.6813      57 -44.8831      58 -83.2656      59 -83.5559      60 -83.0895
      61 -83.2826      62 -83.2858      63 -83.1050      64 -83.1561      65 -83.5584
      66 -83.2654      67 -83.1014      68 -83.1536      69 -83.2753      70 -83.2752
      71 -83.1057      72 -83.0821
```

The point-charge model gives +0.289 eV for the images. Beyond 5.67 Å the 39 far atoms' potentials differ from the model's by +0.020 V, with a scatter of 0.076 V. So E_corr = 0.289 − (+1)(0.020) = +0.269 eV.

E_defect − E_perfect = −747.6669 − (−742.6386) = −5.028 eV.

With the second sampling of k the same atoms gave this.

```
   1 F= -.74765191E+03 E0= -.74765191E+03  d E =-.112592E-14
```

There the difference is −747.6519 − (−742.6242) = −5.028 eV. The error bar is √(0.001² + 0.076² + 0.000²), which is rounded to 0.08 eV.

Against the pure elements, with E_F = 0, E_f = −5.028 + (0.269) + (−22.691) − (−24.534) + (+1)(0.901) = −2.02 ± 0.08 eV. It becomes −2.02 + (−1.10) − (−6.74) = 3.62 eV when fixed by the rival phases.

##### Charge 0

VASP printed this energy after each step of the relaxation, in eV, and then these last iterations.

```
   1 F= -.74581027E+03 E0= -.74581027E+03  d E =-.472542E-11  mag=    -1.0016
   1 F= -.74632668E+03 E0= -.74632668E+03  d E =-.148282E-22  mag=    -0.9999
   1 F= -.74644419E+03 E0= -.74644419E+03  d E =-.590584E-11  mag=    -1.0000
   1 F= -.74649422E+03 E0= -.74649422E+03  d E =-.982708E-15  mag=    -1.0000
   1 F= -.74651516E+03 E0= -.74651516E+03  d E =-.694781E-14  mag=    -1.0000
   1 F= -.74652720E+03 E0= -.74652720E+03  d E =-.274936E-15  mag=    -1.0021
   1 F= -.74653426E+03 E0= -.74653426E+03  d E =-.188438E-19  mag=    -1.0000
   1 F= -.74653844E+03 E0= -.74653844E+03  d E =-.264794E-21  mag=    -1.0000
   1 F= -.74654019E+03 E0= -.74654019E+03  d E =-.186830E-11  mag=    -1.0000
   1 F= -.74654299E+03 E0= -.74654299E+03  d E =-.527999E-22  mag=    -1.0000

       N       E                     dE             d eps       ncg     rms          rms(c)
...
DAV:   4    -0.746560771777E+03    0.52234E-01   -0.56961E-01  1824   0.172E+00    0.204E+00
DAV:   5    -0.746547060628E+03    0.13711E-01   -0.24442E-01  1544   0.114E+00    0.118E+00
DAV:   6    -0.746544809152E+03    0.22515E-02   -0.31143E-02  1376   0.539E-01    0.611E-01
DAV:   7    -0.746543258695E+03    0.15505E-02   -0.11869E-02  1616   0.273E-01    0.275E-01
DAV:   8    -0.746542994308E+03    0.26439E-03   -0.43172E-03  1344   0.199E-01    0.139E-01
DAV:   9    -0.746542985873E+03    0.84350E-05   -0.11395E-03  1192   0.889E-02
   1 F= -.74654299E+03 E0= -.74654299E+03  d E =-.527999E-22  mag=    -1.0000

  free  energy   TOTEN  =      -746.54298587 eV
  energy  without entropy=     -746.54298587  energy(sigma->0) =     -746.54298587
```

It has 1 electron more than the nominal charges would give. It started from PET-MAD's structure, with the bonds round one or two ions bent to hold the extra charge, slightly shaken. In 10 steps F fell by 0.73 eV, E0 ended at −746.5430 eV, and the largest force ended at 0.036 eV/Å. The cell's moment is −1.00 μB.

Its atoms are S 1 to 8, Cl 9 to 56, Nb 57 and Pd 58 to 72. These are the relaxed atoms nearest to the defect, and any others that moved far or hold much spin, with the moments that VASP found in their spheres.

| Atom | From the defect (Å) | Offset x, y, z (Å) | Moved (Å) | Moment (μB) |
|---|---|---|---|---|
| Nb57 (the defect's) | 0.00 | 0.00 0.00 0.00 | 0.75 | −0.88 |
| Cl12 | 2.29 | 0.57 −2.22 0.14 | 1.28 | 0.06 |
| Cl49 | 2.43 | 1.22 1.78 −1.11 | 0.26 | −0.04 |
| Cl42 | 2.45 | −0.52 −0.48 −2.34 | 0.56 | 0.01 |
| Cl50 | 2.51 | −2.36 −0.69 0.49 | 0.22 | 0.00 |
| Cl20 | 2.52 | −0.83 1.80 1.54 | 0.27 | 0.00 |
| Cl17 | 2.60 | 1.85 0.20 1.81 | 0.54 | −0.02 |
| Pd60 | 3.08 | 3.04 0.46 −0.27 | 0.22 | −0.43 |
| Pd59 | 3.56 | 1.33 2.53 2.12 | 0.19 | 0.00 |
| Pd65 | 3.97 | −2.62 −1.54 −2.55 | 0.17 | −0.02 |
| Pd72 | 4.29 | −4.24 0.57 −0.23 | 0.14 | −0.02 |
| Cl43 | 4.32 | −3.52 0.64 −2.42 | 0.23 | 0.00 |
| Cl16 | 4.41 | 0.03 −2.86 3.35 | 0.55 | 0.05 |
| S1 | 4.47 | 1.91 −3.01 2.69 | 0.44 | 0.29 |
| Cl22 | 5.30 | 3.53 3.12 2.42 | 0.35 | 0.00 |
| Pd70 | 6.05 | 2.37 −5.10 2.23 | 0.10 | 0.10 |

VASP's levels round the last filled one were these, in eV.

```
 spin component 1
 k-point     1 :       0.2300    0.2700    0.3750
  band No.  band energies     occupation
    267       1.4163      1.00000
    268       1.5246      1.00000
    269       1.5694      1.00000
    270       1.6370      1.00000
    271       1.6728      1.00000
    272       1.7084      1.00000
    273       2.8699      0.00000
    274       3.0126      0.00000
    275       3.0398      0.00000
    276       3.0995      0.00000
    277       3.1335      0.00000
    278       3.1748      0.00000
 spin component 2
 k-point     1 :       0.2300    0.2700    0.3750
  band No.  band energies     occupation
    268       1.5231      1.00000
    269       1.5707      1.00000
    270       1.6573      1.00000
    271       1.6819      1.00000
    272       2.0905      1.00000
    273       2.2694      1.00000
    274       2.5900      0.00000
    275       2.7369      0.00000
    276       3.0010      0.00000
    277       3.0323      0.00000
    278       3.0683      0.00000
    279       3.1384      0.00000
```

The mean potential at the atoms differs from the perfect cell's so that −0.037 eV is added to each, and the perfect cell's highest filled level, 1.609 eV, is taken away. The shares are from VASP's projections on the atoms.

| Spin | Band | Level (eV) | Filling | Atoms spanned | Largest shares |
|---|---|---|---|---|---|
| up | 272 | 0.06 | 1.00 | 9.4 | S1 17%, Pd69 16%, Pd66 15% |
| up | 273 | 1.22 | 0.00 | 4.3 | Pd72 45%, Cl37 8%, Nb57 8% |
| down | 272 | 0.44 | 1.00 | 2.6 | Nb57 61%, S1 9%, Pd70 6% |
| down | 273 | 0.62 | 1.00 | 5.4 | Pd60 35%, Nb57 21%, Cl55 7% |
| down | 274 | 0.94 | 0.00 | 8.9 | Nb57 21%, S1 21%, Pd70 8% |
| down | 275 | 1.09 | 0.00 | 8.5 | Nb57 27%, Pd72 16%, Pd60 11% |

E_defect − E_perfect = −746.5430 − (−742.6386) = −3.904 eV.

With the second sampling of k the same atoms gave this.

```
   1 F= -.74652931E+03 E0= -.74652931E+03  d E =-.155681E-17  mag=    -1.0000
```

There the difference is −746.5293 − (−742.6242) = −3.905 eV. The error bar is √(0.001² + 0.003²), which is rounded to 0.01 eV.

Against the pure elements, with E_F = 0, E_f = −3.904 + (−22.691) − (−24.534) = −2.06 ± 0.01 eV. It becomes −2.06 + (−1.10) − (−6.74) = 3.58 eV when fixed by the rival phases.

##### Charge −1, with two parallel spins

VASP printed this energy after each step of the relaxation, in eV, and then these last iterations.

```
   1 F= -.74386709E+03 E0= -.74386708E+03  d E =-.615859E-07  mag=     2.0000
   1 F= -.74395660E+03 E0= -.74395660E+03  d E =-.743957E+03  mag=     2.0000
   2 F= -.74397138E+03 E0= -.74397138E+03  d E =-.743971E+03  mag=     2.0000
   3 F= -.74398351E+03 E0= -.74398351E+03  d E =-.743984E+03  mag=     2.0000
   4 F= -.74398817E+03 E0= -.74398817E+03  d E =-.743988E+03  mag=     2.0000
   5 F= -.74399214E+03 E0= -.74399214E+03  d E =-.743992E+03  mag=     2.0000
   6 F= -.74399322E+03 E0= -.74399322E+03  d E =-.743993E+03  mag=     2.0000
   7 F= -.74399401E+03 E0= -.74399401E+03  d E =-.743994E+03  mag=     2.0000
   8 F= -.74399432E+03 E0= -.74399432E+03  d E =-.743994E+03  mag=     2.0000
   1 F= -.74399457E+03 E0= -.74399457E+03  d E =-.112104E-25  mag=     2.0000

       N       E                     dE             d eps       ncg     rms          rms(c)
...
DAV:   3    -0.743992657272E+03    0.41224E-01   -0.18764E-01  1232   0.925E-01    0.673E-01
DAV:   4    -0.743995729948E+03   -0.30727E-02   -0.67070E-02  1584   0.728E-01    0.670E-01
DAV:   5    -0.743995104271E+03    0.62568E-03   -0.93073E-03  1280   0.319E-01    0.395E-01
DAV:   6    -0.743994765309E+03    0.33896E-03   -0.19542E-03  1448   0.135E-01    0.201E-01
DAV:   7    -0.743994603037E+03    0.16227E-03   -0.13924E-03  1240   0.106E-01    0.825E-02
DAV:   8    -0.743994571221E+03    0.31816E-04   -0.22602E-04   648   0.569E-02
   1 F= -.74399457E+03 E0= -.74399457E+03  d E =-.112104E-25  mag=     2.0000

  free  energy   TOTEN  =      -743.99457122 eV
  energy  without entropy=     -743.99457122  energy(sigma->0) =     -743.99457122
```

It has 2 electrons more than the nominal charges would give. It started from the neutral state's atoms. In 10 steps F fell by 0.13 eV, E0 ended at −743.9946 eV, and the largest force ended at 0.031 eV/Å. The cell's moment was held at 2.00 μB.

Its atoms are S 1 to 8, Cl 9 to 56, Nb 57 and Pd 58 to 72. These are the relaxed atoms nearest to the defect, and any others that moved far or hold much spin, with the moments that VASP found in their spheres.

| Atom | From the defect (Å) | Offset x, y, z (Å) | Moved (Å) | Moment (μB) |
|---|---|---|---|---|
| Nb57 (the defect's) | 0.00 | 0.00 0.00 0.00 | 0.75 | 0.90 |
| Cl12 | 2.28 | 0.71 −2.16 0.08 | 1.19 | −0.02 |
| Cl42 | 2.42 | −0.60 −0.42 −2.30 | 0.63 | −0.01 |
| Cl49 | 2.43 | 1.20 1.84 −1.02 | 0.29 | 0.06 |
| Cl50 | 2.51 | −2.35 −0.67 0.58 | 0.20 | 0.00 |
| Cl20 | 2.54 | −0.79 1.83 1.58 | 0.27 | 0.00 |
| Cl17 | 2.70 | 1.85 0.20 1.96 | 0.51 | 0.05 |
| Pd60 | 3.05 | 3.01 0.44 −0.18 | 0.21 | 0.62 |
| Pd59 | 3.60 | 1.37 2.53 2.17 | 0.19 | 0.00 |
| Pd65 | 3.97 | −2.69 −1.52 −2.49 | 0.21 | 0.05 |
| Pd72 | 4.30 | −4.26 0.57 −0.18 | 0.15 | 0.04 |
| Cl16 | 4.33 | 0.16 −2.74 3.35 | 0.52 | −0.01 |
| Cl43 | 4.35 | −3.58 0.67 −2.39 | 0.29 | 0.01 |
| Cl39 | 4.49 | 2.67 −2.42 −2.68 | 0.09 | 0.00 |
| S1 | 4.57 | 2.09 −2.97 2.78 | 0.53 | −0.04 |
| Cl22 | 5.35 | 3.58 3.10 2.50 | 0.36 | 0.00 |

VASP's levels round the last filled one were these, in eV.

```
 spin component 1
 k-point     1 :       0.2300    0.2700    0.3750
  band No.  band energies     occupation
    269       1.5536      1.00000
    270       1.6484      1.00000
    271       1.8134      1.00000
    272       2.1384      1.00000
    273       2.3510      1.00000
    274       2.5100      1.00000
    275       2.8113      0.00000
    276       2.9465      0.00000
    277       3.0444      0.00000
    278       3.1175      0.00000
    279       3.1724      0.00000
    280       3.2122      0.00000
 spin component 2
 k-point     1 :       0.2300    0.2700    0.3750
  band No.  band energies     occupation
    267       1.5435      1.00000
    268       1.5525      1.00000
    269       1.5956      1.00000
    270       1.6872      1.00000
    271       1.8133      1.00000
    272       2.3548      1.00000
    273       2.9128      0.00000
    274       2.9523      0.00000
    275       3.0786      0.00000
    276       3.1229      0.00000
    277       3.1777      0.00000
    278       3.2369      0.00000
```

The mean potential at the atoms differs from the perfect cell's so that −0.077 eV is added to each, and the perfect cell's highest filled level, 1.609 eV, is taken away. The shares are from VASP's projections on the atoms.

| Spin | Band | Level (eV) | Filling | Atoms spanned | Largest shares |
|---|---|---|---|---|---|
| up | 271 | 0.13 | 1.00 | 3 | Pd70 54%, Pd58 17%, Cl10 7% |
| up | 272 | 0.45 | 1.00 | 2.7 | Nb57 60%, Pd60 7%, Cl49 5% |
| up | 273 | 0.66 | 1.00 | 5.8 | Pd60 37%, Nb57 11%, S1 8% |
| up | 274 | 0.82 | 1.00 | 9.7 | S1 21%, Nb57 15%, Pd60 11% |
| up | 275 | 1.12 | 0.00 | 6.6 | Pd72 32%, Nb57 20%, Cl37 6% |
| up | 276 | 1.26 | 0.00 | 5.2 | Pd68 41%, Cl38 7%, Cl25 7% |
| down | 271 | 0.13 | 1.00 | 3.3 | Pd70 51%, Pd58 17%, Cl10 7% |
| down | 272 | 0.67 | 1.00 | 4.3 | S1 40%, Pd70 23%, Cl16 11% |
| down | 273 | 1.23 | 0.00 | 6.2 | Pd72 35%, Pd68 15%, Cl37 6% |
| down | 274 | 1.27 | 0.00 | 8.3 | Pd68 29%, Pd72 12%, Pd71 8% |

VASP's potentials at the atoms were these, in eV.

```
       1 -92.4554       2 -95.2074       3 -95.2218       4 -95.0847       5 -95.2294
       6 -95.0260       7 -95.1406       8 -95.1805       9 -97.8450      10 -95.6095
      11 -97.8281      12 -96.7177      13 -96.8430      14 -96.3939      15 -96.0135
      16 -96.7762      17 -97.3405      18 -96.8577      19 -96.8431      20 -96.9187
      21 -97.7564      22 -96.0269      23 -97.6827      24 -97.8164      25 -97.1108
      26 -97.0021      27 -95.9870      28 -97.8624      29 -96.8533      30 -96.8086
      31 -97.0329      32 -96.8196      33 -97.6779      34 -96.0274      35 -97.6436
      36 -97.8121      37 -97.0807      38 -97.0835      39 -95.7241      40 -97.8392
      41 -97.0115      42 -97.1252      43 -96.9915      44 -96.8346      45 -97.7849
      46 -95.8659      47 -97.7781      48 -97.6931      49 -96.8706      50 -96.9886
      51 -95.9046      52 -97.7605      53 -96.7156      54 -96.7000      55 -96.4113
      56 -96.5621      57 -44.3456      58 -83.4044      59 -83.4753      60 -82.2921
      61 -83.4582      62 -83.4761      63 -83.0695      64 -82.9707      65 -83.3906
      66 -83.3697      67 -83.2636      68 -83.3517      69 -83.2845      70 -82.7826
      71 -83.2232      72 -83.1531
```

S1, 4.6 Å away, lies 2.6 V from the far atoms' median. So the alignment leaves out Pd70.

The point-charge model gives +0.289 eV for the images. Beyond 5.67 Å the 38 remaining far atoms' potentials differ from the model's by −0.079 V, with a scatter of 0.105 V. So E_corr = 0.289 − (−1)(−0.079) = +0.210 eV.

E_defect − E_perfect = −743.9946 − (−742.6386) = −1.356 eV.

With the second sampling of k the same atoms gave this.

```
   1 F= -.74398099E+03 E0= -.74398099E+03  d E =-.293766E-11  mag=     2.0000
```

There the difference is −743.9810 − (−742.6242) = −1.357 eV. The error bar is √(0.001² + 0.105² + 0.000²), which is rounded to 0.11 eV.

Against the pure elements, with E_F = 0, E_f = −1.356 + (0.210) + (−22.691) − (−24.534) + (−1)(0.901) = −0.20 ± 0.11 eV. It becomes −0.20 + (−1.10) − (−6.74) = 5.43 eV when fixed by the rival phases.

##### Charge −1, another start

VASP printed this energy after each step of the relaxation, in eV, and then these last iterations.

```
   1 F= -.74353159E+03 E0= -.74353157E+03  d E =-.385553E-04
   1 F= -.74359931E+03 E0= -.74359931E+03  d E =-.743599E+03
   2 F= -.74359444E+03 E0= -.74359444E+03  d E =-.743594E+03
   3 F= -.74362012E+03 E0= -.74362012E+03  d E =-.743620E+03
   4 F= -.74359035E+03 E0= -.74359035E+03  d E =-.743590E+03
   5 F= -.74362380E+03 E0= -.74362380E+03  d E =-.743624E+03
   6 F= -.74362079E+03 E0= -.74362079E+03  d E =-.743621E+03
   7 F= -.74348937E+03 E0= -.74348937E+03  d E =-.743489E+03
   8 F= -.74361046E+03 E0= -.74361046E+03  d E =-.743610E+03
   9 F= -.74363146E+03 E0= -.74363146E+03  d E =-.743631E+03
  10 F= -.74357083E+03 E0= -.74357083E+03  d E =-.743571E+03
  11 F= -.74312282E+03 E0= -.74312282E+03  d E =-.743123E+03
  12 F= -.74352422E+03 E0= -.74352422E+03  d E =-.743524E+03
  13 F= -.74359797E+03 E0= -.74359797E+03  d E =-.743598E+03
  14 F= -.74357870E+03 E0= -.74357870E+03  d E =-.743579E+03
  15 F= -.74359460E+03 E0= -.74359460E+03  d E =-.743595E+03
  16 F= -.74353911E+03 E0= -.74353911E+03  d E =-.743539E+03
   1 F= -.74354169E+03 E0= -.74354169E+03  d E =-.105846E-12
   1 F= -.74363290E+03 E0= -.74363290E+03  d E =-.774330E-12

       N       E                     dE             d eps       ncg     rms          rms(c)
DAV:   1    -0.743632905250E+03   -0.74363E+03   -0.18469E-03   336   0.849E-02    0.134E-01
DAV:   2    -0.743632902606E+03    0.26441E-05   -0.30881E-04   320   0.652E-02    0.904E-02
DAV:   3    -0.743632904533E+03   -0.19272E-05   -0.13156E-04   288   0.303E-02
   1 F= -.74363290E+03 E0= -.74363290E+03  d E =-.774330E-12

  free  energy   TOTEN  =      -743.63290453 eV
  energy  without entropy=     -743.63290453  energy(sigma->0) =     -743.63290453
```

It has 2 electrons more than the nominal charges would give. It started from the neutral state's atoms. In 19 steps F fell by 0.10 eV, E0 ended at −743.6329 eV, and the largest force ended at 0.196 eV/Å. Its electrons are even in number, and this run had no unpaired spins.

Its atoms are S 1 to 8, Cl 9 to 56, Nb 57 and Pd 58 to 72. These are the relaxed atoms nearest to the defect, and any others that moved far.

| Atom | From the defect (Å) | Offset x, y, z (Å) | Moved (Å) |
|---|---|---|---|
| Nb57 (the defect's) | 0.00 | 0.00 0.00 0.00 | 0.74 |
| Cl12 | 2.27 | 0.59 −2.18 0.14 | 1.31 |
| Cl42 | 2.41 | −0.51 −0.47 −2.31 | 0.58 |
| Cl49 | 2.43 | 1.19 1.85 −1.04 | 0.31 |
| Cl50 | 2.45 | −2.28 −0.63 0.63 | 0.15 |
| Cl20 | 2.58 | −0.79 1.90 1.55 | 0.30 |
| Cl17 | 2.60 | 1.80 0.21 1.87 | 0.62 |
| Pd60 | 3.04 | 3.00 0.46 −0.17 | 0.23 |
| Pd59 | 3.62 | 1.37 2.56 2.16 | 0.19 |
| Pd65 | 3.95 | −2.63 −1.51 −2.53 | 0.23 |
| Pd72 | 4.25 | −4.21 0.54 −0.18 | 0.14 |
| Cl43 | 4.29 | −3.50 0.67 −2.39 | 0.26 |
| Cl16 | 4.35 | 0.15 −2.76 3.36 | 0.52 |
| Cl39 | 4.46 | 2.68 −2.43 −2.61 | 0.04 |
| S1 | 4.53 | 2.06 −2.96 2.73 | 0.46 |
| Cl22 | 5.37 | 3.59 3.12 2.49 | 0.36 |

VASP's levels round the last filled one were these, in eV.

```
 k-point     1 :       0.2300    0.2700    0.3750
  band No.  band energies     occupation
    268       1.5582      2.00000
    269       1.5851      2.00000
    270       1.6320      2.00000
    271       1.8298      2.00000
    272       2.3527      2.00000
    273       2.6896      2.00000
    274       2.9162      0.00000
    275       2.9409      0.00000
    276       3.0044      0.00000
    277       3.0824      0.00000
    278       3.1011      0.00000
    279       3.1965      0.00000
```

The mean potential at the atoms differs from the perfect cell's so that −0.076 eV is added to each, and the perfect cell's highest filled level, 1.609 eV, is taken away. The shares are from VASP's projections on the atoms.

| Band | Level (eV) | Filling | Atoms spanned | Largest shares |
|---|---|---|---|---|
| 271 | 0.15 | 1.00 | 2.9 | Pd70 55%, Pd58 16%, Cl51 6% |
| 272 | 0.67 | 1.00 | 4.8 | S1 37%, Pd70 23%, Cl16 10% |
| 273 | 1.01 | 1.00 | 5.6 | Nb57 30%, Pd60 27%, Pd72 8% |
| 274 | 1.23 | 0.00 | 11.7 | Pd68 18%, Pd60 15%, Nb57 14% |
| 275 | 1.26 | 0.00 | 10 | Pd68 22%, Nb57 18%, Pd72 7% |

VASP's potentials at the atoms were these, in eV.

```
       1 -92.5017       2 -95.2107       3 -95.2918       4 -94.9759       5 -95.2503
       6 -95.0158       7 -95.1081       8 -95.1820       9 -97.8490      10 -95.5779
      11 -97.8354      12 -96.8618      13 -96.8788      14 -96.5806      15 -96.0042
      16 -96.8189      17 -97.7702      18 -96.8557      19 -96.8658      20 -96.8862
      21 -97.6711      22 -96.0342      23 -97.6377      24 -97.8639      25 -97.1099
      26 -97.0245      27 -95.9164      28 -97.9261      29 -96.8842      30 -96.7991
      31 -97.0100      32 -96.8345      33 -97.6588      34 -96.0418      35 -97.6248
      36 -97.8061      37 -96.9039      38 -97.0481      39 -95.7165      40 -97.8439
      41 -97.0014      42 -97.1184      43 -96.8495      44 -96.8322      45 -97.7903
      46 -95.8731      47 -97.7622      48 -97.6635      49 -97.0274      50 -97.0778
      51 -95.9142      52 -97.7309      53 -96.5279      54 -96.6995      55 -96.4933
      56 -96.5514      57 -44.5958      58 -83.4133      59 -83.5168      60 -82.4270
      61 -83.4534      62 -83.4875      63 -83.0809      64 -83.0449      65 -83.2508
      66 -83.3607      67 -83.2677      68 -83.3297      69 -83.2821      70 -82.7418
      71 -83.1715      72 -82.8274
```

S1, 4.5 Å away, lies 2.5 V from the far atoms' median. So the alignment leaves out Pd70.

The point-charge model gives +0.289 eV for the images. Beyond 5.67 Å the 38 remaining far atoms' potentials differ from the model's by −0.083 V, with a scatter of 0.098 V. So E_corr = 0.289 − (−1)(−0.083) = +0.206 eV.

E_defect − E_perfect = −743.6329 − (−742.6386) = −0.994 eV.

With the second sampling of k the same atoms gave this.

```
   1 F= -.74361774E+03 E0= -.74361774E+03  d E =-.736033E-11
```

There the difference is −743.6177 − (−742.6242) = −0.993 eV. The error bar is √(0.001² + 0.098² + 0.006²), which is rounded to 0.10 eV.

Against the pure elements, with E_F = 0, E_f = −0.994 + (0.206) + (−22.691) − (−24.534) + (−1)(0.901) = 0.15 ± 0.10 eV. It becomes 0.15 + (−1.10) − (−6.74) = 5.79 eV when fixed by the rival phases. The first start shown for this charge has a formation energy lower by 0.358 eV, and that one counts.

##### Its transition levels

Its lowest states cross where E_F = (−0.20 − (−2.06))/1 = 1.86 eV, from 0 to −1.

#### The Br-on-S substitute, on site S1

##### Charge +1

VASP printed this energy after each step of the relaxation, in eV, and then these last iterations.

```
   1 F= -.74646471E+03 E0= -.74646471E+03  d E =-.975053E-14
   1 F= -.74733357E+03 E0= -.74733357E+03  d E =-.747334E+03
   2 F= -.74759188E+03 E0= -.74759188E+03  d E =-.747592E+03
   3 F= -.74765937E+03 E0= -.74765937E+03  d E =-.747659E+03
   4 F= -.74776918E+03 E0= -.74776918E+03  d E =-.747769E+03
   5 F= -.74784026E+03 E0= -.74784026E+03  d E =-.747840E+03
   6 F= -.74790278E+03 E0= -.74790278E+03  d E =-.747903E+03
   7 F= -.74793114E+03 E0= -.74793114E+03  d E =-.747931E+03
   8 F= -.74794272E+03 E0= -.74794272E+03  d E =-.747943E+03
   9 F= -.74795257E+03 E0= -.74795257E+03  d E =-.747953E+03
  10 F= -.74795923E+03 E0= -.74795923E+03  d E =-.747959E+03
  11 F= -.74796366E+03 E0= -.74796366E+03  d E =-.747964E+03
  12 F= -.74796644E+03 E0= -.74796644E+03  d E =-.747966E+03
  13 F= -.74796827E+03 E0= -.74796827E+03  d E =-.747968E+03
   1 F= -.74796948E+03 E0= -.74796948E+03  d E =-.107461E-24
   1 F= -.74789923E+03 E0= -.74789923E+03  d E =-.438359E-23
   1 F= -.74796904E+03 E0= -.74796904E+03  d E =-.519630E-24

       N       E                     dE             d eps       ncg     rms          rms(c)
DAV:   1    -0.747969017239E+03   -0.74797E+03   -0.49380E-04   320   0.473E-02    0.414E-02
DAV:   2    -0.747969029282E+03   -0.12043E-04   -0.15060E-04   308   0.231E-02    0.308E-02
DAV:   3    -0.747969036223E+03   -0.69413E-05   -0.71170E-05   320   0.131E-02
   1 F= -.74796904E+03 E0= -.74796904E+03  d E =-.519630E-24

  free  energy   TOTEN  =      -747.96903622 eV
  energy  without entropy=     -747.96903622  energy(sigma->0) =     -747.96903622
```

At this charge every ion could keep its nominal one. It started from the perfect crystal's positions, slightly shaken. In 17 steps F fell by 1.50 eV, E0 ended at −747.9690 eV, and the largest force ended at 0.064 eV/Å. Its electrons are even in number, and this run had no unpaired spins.

Its atoms are S 1 to 7, Cl 8 to 55, Br 56 and Pd 57 to 72. These are the relaxed atoms nearest to the defect, and any others that moved far.

| Atom | From the defect (Å) | Offset x, y, z (Å) | Moved (Å) |
|---|---|---|---|
| Br56 (the defect's) | 0.00 | 0.00 0.00 0.00 | 0.18 |
| Cl15 | 2.19 | −2.12 0.52 0.06 | 0.69 |
| Pd70 | 2.39 | 0.36 −2.37 −0.11 | 0.11 |
| Cl9 | 2.73 | 2.39 −1.30 0.15 | 0.27 |
| Cl11 | 3.12 | 0.35 0.20 −3.10 | 1.22 |
| Cl16 | 3.31 | 0.40 3.28 −0.22 | 0.05 |
| Cl18 | 3.47 | 0.90 −0.54 3.31 | 0.06 |
| Cl55 | 3.64 | −1.78 −3.13 −0.51 | 0.06 |
| Cl13 | 4.10 | 3.13 2.18 −1.50 | 0.03 |
| Pd60 | 4.30 | 1.32 3.37 −2.33 | 0.06 |
| S1 | 4.37 | 1.35 2.86 3.02 | 0.04 |
| Pd57 | 4.48 | 1.73 −2.74 3.10 | 0.02 |
| Cl50 | 4.54 | −0.40 −3.55 2.80 | 0.03 |
| Cl36 | 4.64 | 0.15 −3.34 −3.21 | 0.12 |
| Cl34 | 4.99 | 3.93 −1.28 −2.80 | 0.49 |
| Cl38 | 5.29 | 0.85 0.74 −5.17 | 0.46 |
| Cl32 | 6.41 | −3.29 −5.08 2.09 | 0.37 |

These pairs are much closer than any of their kind in the perfect crystal: Cl–Cl at 2.20 Å.

VASP's levels round the last filled one were these, in eV.

```
 k-point     1 :       0.2300    0.2700    0.3750
  band No.  band energies     occupation
    267       1.3787      2.00000
    268       1.4037      2.00000
    269       1.4392      2.00000
    270       1.5512      2.00000
    271       1.6666      2.00000
    272       1.7156      2.00000
    273       2.4283      0.00000
    274       2.8123      0.00000
    275       2.8558      0.00000
    276       2.9641      0.00000
    277       3.0231      0.00000
    278       3.0561      0.00000
```

The mean potential at the atoms differs from the perfect cell's so that +0.038 eV is added to each, and the perfect cell's highest filled level, 1.609 eV, is taken away. The shares are from VASP's projections on the atoms.

| Band | Level (eV) | Filling | Atoms spanned | Largest shares |
|---|---|---|---|---|
| 272 | 0.15 | 1.00 | 4.9 | Pd61 32%, Pd58 30%, Cl14 9% |
| 273 | 0.86 | 0.00 | 4.2 | Cl11 34%, Cl38 29%, Pd66 17% |
| 274 | 1.24 | 0.00 | 12.8 | Pd66 18%, Pd70 13%, Pd69 9% |

VASP's potentials at the atoms were these, in eV.

```
       1 -94.9846       2 -94.9974       3 -95.1022       4 -94.9911       5 -95.4649
       6 -95.3883       7 -94.9814       8 -97.5780       9 -96.3435      10 -97.5658
      11 -97.1471      12 -96.9510      13 -97.0159      14 -95.7002      15 -97.2641
      16 -96.8707      17 -96.7576      18 -96.7420      19 -96.7120      20 -97.6457
      21 -95.7360      22 -97.6492      23 -97.5835      24 -97.0931      25 -96.9783
      26 -95.8140      27 -97.5994      28 -96.7830      29 -96.6840      30 -96.8298
      31 -96.7270      32 -98.0231      33 -95.7593      34 -98.0123      35 -97.5737
      36 -96.9577      37 -97.0042      38 -98.6167      39 -97.6038      40 -97.1549
      41 -96.7072      42 -96.8560      43 -97.0842      44 -97.5871      45 -96.1793
      46 -97.5774      47 -97.9309      48 -96.9614      49 -97.0156      50 -95.7524
      51 -97.9808      52 -97.1106      53 -97.0640      54 -97.0560      55 -96.8663
      56 -70.3057      57 -83.2815      58 -83.2446      59 -83.1439      60 -83.2478
      61 -83.2188      62 -83.2649      63 -83.2101      64 -83.1504      65 -83.2959
      66 -84.2332      67 -83.2508      68 -83.3030      69 -83.8474      70 -83.2120
      71 -83.1763      72 -83.2549
```

Cl38, 5.3 Å away, lies 2.7 V from the far atoms' median. So the alignment leaves out Pd66 and Pd69.

The point-charge model gives +0.289 eV for the images. Beyond 5.67 Å the 35 remaining far atoms' potentials differ from the model's by +0.111 V, with a scatter of 0.149 V. So E_corr = 0.289 − (+1)(0.111) = +0.178 eV.

E_defect − E_perfect = −747.9690 − (−742.6386) = −5.330 eV.

With the second sampling of k the same atoms gave this.

```
   1 F= -.74795448E+03 E0= -.74795448E+03  d E =-.260271E-28
```

There the difference is −747.9545 − (−742.6242) = −5.330 eV. The error bar is √(0.000² + 0.149² + 0.002²), which is rounded to 0.15 eV.

Against the pure elements, with E_F = 0, E_f = −5.330 + (0.178) + (−7.876) − (−13.062) + (+1)(0.901) = 0.93 ± 0.15 eV. It becomes 0.93 + (−0.02) − (−0.05) = 0.96 eV when fixed by the rival phases.

##### Charge 0

VASP printed this energy after each step of the relaxation, in eV, and then these last iterations.

```
   1 F= -.74587141E+03 E0= -.74586767E+03  d E =-.746665E-02  mag=     0.9995
   1 F= -.74614687E+03 E0= -.74614679E+03  d E =-.746147E+03  mag=     1.0063
   2 F= -.74630027E+03 E0= -.74630002E+03  d E =-.746300E+03  mag=     0.9995
   3 F= -.74633185E+03 E0= -.74633159E+03  d E =-.746332E+03  mag=     0.9986
   4 F= -.74637739E+03 E0= -.74637739E+03  d E =-.746377E+03  mag=     0.9937
   5 F= -.74639539E+03 E0= -.74639539E+03  d E =-.746395E+03  mag=     1.0014
   6 F= -.74640933E+03 E0= -.74640933E+03  d E =-.746409E+03  mag=     0.9996
   7 F= -.74641614E+03 E0= -.74641614E+03  d E =-.746416E+03  mag=     0.9999
   8 F= -.74642183E+03 E0= -.74642183E+03  d E =-.746422E+03  mag=     1.0001
   9 F= -.74642552E+03 E0= -.74642552E+03  d E =-.746426E+03  mag=     0.9996
  10 F= -.74642794E+03 E0= -.74642794E+03  d E =-.746428E+03  mag=     0.9999
  11 F= -.74642993E+03 E0= -.74642993E+03  d E =-.746430E+03  mag=     1.0000
  12 F= -.74643157E+03 E0= -.74643157E+03  d E =-.746432E+03  mag=     1.0001
  13 F= -.74643305E+03 E0= -.74643305E+03  d E =-.746433E+03  mag=     0.9996
  14 F= -.74643375E+03 E0= -.74643375E+03  d E =-.746434E+03  mag=     1.0003
   1 F= -.74643381E+03 E0= -.74643381E+03  d E =-.413107E-13  mag=     1.0000

       N       E                     dE             d eps       ncg     rms          rms(c)
...
DAV:   2    -0.746464680799E+03    0.80296E-01   -0.28209E-01  1152   0.145E+00    0.163E+00
DAV:   3    -0.746435562403E+03    0.29118E-01   -0.14973E-01  1192   0.112E+00    0.763E-01
DAV:   4    -0.746434529330E+03    0.10331E-02   -0.54162E-02  1200   0.838E-01    0.637E-01
DAV:   5    -0.746434082735E+03    0.44660E-03   -0.83639E-03  1200   0.331E-01    0.339E-01
DAV:   6    -0.746433936825E+03    0.14591E-03   -0.13167E-03  1232   0.103E-01    0.217E-01
DAV:   7    -0.746433806273E+03    0.13055E-03   -0.10129E-03  1168   0.878E-02
   1 F= -.74643381E+03 E0= -.74643381E+03  d E =-.413107E-13  mag=     1.0000

  free  energy   TOTEN  =      -746.43380627 eV
  energy  without entropy=     -746.43380627  energy(sigma->0) =     -746.43380627
```

It has 1 electron more than the nominal charges would give. It started from PET-MAD's structure, with the bonds round one or two ions bent to hold the extra charge, slightly shaken. In 16 steps F fell by 0.56 eV, E0 ended at −746.4338 eV, and the largest force ended at 0.018 eV/Å. The cell's moment is 1.00 μB.

Its atoms are S 1 to 7, Cl 8 to 55, Br 56 and Pd 57 to 72. These are the relaxed atoms nearest to the defect, and any others that moved far or hold much spin, with the moments that VASP found in their spheres.

| Atom | From the defect (Å) | Offset x, y, z (Å) | Moved (Å) | Moment (μB) |
|---|---|---|---|---|
| Br56 (the defect's) | 0.00 | 0.00 0.00 0.00 | 0.95 | 0.01 |
| Cl15 | 2.32 | −1.33 0.06 1.90 | 0.78 | 0.02 |
| Pd70 | 2.44 | 1.05 −2.18 0.36 | 0.25 | 0.04 |
| Cl11 | 2.46 | 1.32 0.15 −2.07 | 0.89 | 0.08 |
| Cl55 | 3.36 | −1.00 −3.20 0.02 | 0.17 | 0.00 |
| Cl9 | 3.38 | 3.06 −1.19 0.80 | 0.41 | 0.01 |
| Cl16 | 3.46 | 1.14 3.24 0.41 | 0.10 | 0.00 |
| Cl22 | 3.88 | −2.95 −1.34 −2.14 | 0.18 | 0.00 |
| Pd59 | 4.11 | −1.62 3.35 −1.75 | 0.04 | 0.00 |
| Cl18 | 4.22 | 1.67 −0.50 3.85 | 0.08 | 0.00 |
| Cl49 | 4.27 | −3.49 2.26 −0.95 | 0.06 | 0.00 |
| Pd60 | 4.28 | 2.10 3.33 −1.68 | 0.11 | 0.00 |
| Cl41 | 4.37 | −1.48 1.98 −3.60 | 0.05 | 0.00 |
| Cl36 | 4.38 | 0.99 −3.36 −2.64 | 0.10 | 0.00 |
| Cl38 | 5.23 | 1.67 0.86 −4.88 | 0.69 | 0.23 |
| Cl34 | 5.23 | 4.58 −1.32 −2.14 | 0.31 | 0.00 |
| Cl53 | 5.54 | −2.69 −2.10 4.36 | 0.34 | 0.00 |
| Cl32 | 6.38 | −2.65 −5.12 2.72 | 0.32 | 0.00 |
| Pd66 | 6.64 | −6.21 −2.30 0.49 | 0.04 | 0.36 |

VASP's levels round the last filled one were these, in eV.

```
 spin component 1
 k-point     1 :       0.2300    0.2700    0.3750
  band No.  band energies     occupation
    268       1.3704      1.00000
    269       1.4606      1.00000
    270       1.4912      1.00000
    271       1.5559      1.00000
    272       1.6174      1.00000
    273       1.7183      1.00000
    274       2.7162      0.00000
    275       2.9179      0.00000
    276       3.0057      0.00000
    277       3.0175      0.00000
    278       3.0757      0.00000
    279       3.0953      0.00000
 spin component 2
 k-point     1 :       0.2300    0.2700    0.3750
  band No.  band energies     occupation
    267       1.3448      1.00000
    268       1.4497      1.00000
    269       1.4870      1.00000
    270       1.5720      1.00000
    271       1.6182      1.00000
    272       1.7421      1.00000
    273       1.9687      0.00000
    274       2.8654      0.00000
    275       2.9321      0.00000
    276       3.0121      0.00000
    277       3.0311      0.00000
    278       3.0881      0.00000
```

The mean potential at the atoms differs from the perfect cell's so that +0.019 eV is added to each, and the perfect cell's highest filled level, 1.609 eV, is taken away. The shares are from VASP's projections on the atoms.

| Spin | Band | Level (eV) | Filling | Atoms spanned | Largest shares |
|---|---|---|---|---|---|
| up | 273 | 0.13 | 1.00 | 4.6 | Pd70 32%, Pd57 28%, Cl9 17% |
| up | 274 | 1.13 | 0.00 | 4.2 | Pd66 44%, S6 12%, Cl45 12% |
| down | 272 | 0.15 | 1.00 | 4.5 | Pd70 36%, Pd57 25%, Cl9 15% |
| down | 273 | 0.38 | 0.00 | 4.8 | Pd66 39%, Cl38 21%, Cl11 8% |
| down | 274 | 1.27 | 0.00 | 5.5 | Pd66 38%, S6 10%, Cl45 9% |

But the nominal charges don't describe this state. The lowest empty orbital is led by Pd66, where an electron's potential energy has changed by −1.0 eV, so that ion has been oxidised.

E_defect − E_perfect = −746.4338 − (−742.6386) = −3.795 eV.

With the second sampling of k the same atoms gave this.

```
   1 F= -.74641350E+03 E0= -.74641350E+03  d E =-.186995E-11  mag=     1.0000
```

There the difference is −746.4135 − (−742.6242) = −3.789 eV. The error bar is √(0.006² + 0.000²), which is rounded to 0.01 eV.

Against the pure elements, with E_F = 0, E_f = −3.795 + (−7.876) − (−13.062) = 1.39 ± 0.01 eV. It becomes 1.39 + (−0.02) − (−0.05) = 1.42 eV when fixed by the rival phases.

##### Charge −1

VASP printed this energy after each step of the relaxation, in eV, and then these last iterations.

```
   1 F= -.74422221E+03 E0= -.74422221E+03  d E =-.570928E-11
   1 F= -.74441669E+03 E0= -.74441669E+03  d E =-.744417E+03
   2 F= -.74446053E+03 E0= -.74446053E+03  d E =-.744461E+03
   3 F= -.74448093E+03 E0= -.74448093E+03  d E =-.744481E+03
   4 F= -.74449231E+03 E0= -.74449231E+03  d E =-.744492E+03
   5 F= -.74450032E+03 E0= -.74450032E+03  d E =-.744500E+03
   6 F= -.74450636E+03 E0= -.74450636E+03  d E =-.744506E+03
   7 F= -.74450989E+03 E0= -.74450989E+03  d E =-.744510E+03
   8 F= -.74451159E+03 E0= -.74451159E+03  d E =-.744512E+03
   1 F= -.74451270E+03 E0= -.74451270E+03  d E =-.162390E-14
   1 F= -.74444670E+03 E0= -.74444670E+03  d E =-.687868E-27
   1 F= -.74451300E+03 E0= -.74451300E+03  d E =-.156164E-19

       N       E                     dE             d eps       ncg     rms          rms(c)
...
DAV:  38    -0.744516550778E+03    0.17552E-02   -0.57716E-03   680   0.194E-01    0.582E-01
DAV:  39    -0.744516146178E+03    0.40460E-03   -0.10603E-03   592   0.759E-02    0.523E-01
DAV:  40    -0.744515591317E+03    0.55486E-03   -0.74307E-04   520   0.991E-02    0.487E-01
DAV:  41    -0.744513816025E+03    0.17753E-02   -0.16911E-03   688   0.204E-01    0.328E-01
DAV:  42    -0.744513097288E+03    0.71874E-03   -0.15759E-03   648   0.120E-01    0.228E-01
DAV:  43    -0.744512996009E+03    0.10128E-03   -0.39060E-04   416   0.431E-02
   1 F= -.74451300E+03 E0= -.74451300E+03  d E =-.156164E-19

  free  energy   TOTEN  =      -744.51299601 eV
  energy  without entropy=     -744.51299601  energy(sigma->0) =     -744.51299601
```

It has 2 electrons more than the nominal charges would give. It started from the neutral state's atoms. In 12 steps F fell by 0.29 eV, E0 ended at −744.5130 eV, and the largest force ended at 0.043 eV/Å. Its electrons are even in number, and this run had no unpaired spins.

Its atoms are S 1 to 7, Cl 8 to 55, Br 56 and Pd 57 to 72. These are the relaxed atoms nearest to the defect, and any others that moved far.

| Atom | From the defect (Å) | Offset x, y, z (Å) | Moved (Å) |
|---|---|---|---|
| Br56 (the defect's) | 0.00 | 0.00 0.00 0.00 | 0.85 |
| Cl15 | 2.36 | −1.34 0.03 1.94 | 1.00 |
| Cl11 | 2.39 | 1.16 0.19 −2.08 | 0.66 |
| Pd70 | 2.45 | 1.05 −2.20 0.24 | 0.23 |
| Cl55 | 3.37 | −1.00 −3.21 −0.16 | 0.11 |
| Cl9 | 3.39 | 3.07 −1.24 0.69 | 0.42 |
| Cl16 | 3.43 | 1.13 3.23 0.26 | 0.10 |
| Cl22 | 4.06 | −3.10 −1.35 −2.24 | 0.12 |
| Pd59 | 4.15 | −1.68 3.28 −1.90 | 0.08 |
| Cl18 | 4.16 | 1.71 −0.59 3.74 | 0.15 |
| Pd60 | 4.23 | 2.00 3.21 −1.88 | 0.13 |
| Cl49 | 4.30 | −3.54 2.17 −1.11 | 0.09 |
| Cl45 | 4.36 | −4.05 −1.48 0.69 | 0.12 |
| Cl36 | 4.48 | 1.02 −3.34 −2.81 | 0.02 |
| Cl38 | 5.33 | 1.70 0.27 −5.04 | 0.51 |
| Cl53 | 5.44 | −2.79 −2.16 4.14 | 0.31 |

VASP's levels round the last filled one were these, in eV.

```
 k-point     1 :       0.2300    0.2700    0.3750
  band No.  band energies     occupation
    268       1.4480      2.00000
    269       1.4983      2.00000
    270       1.6067      2.00000
    271       1.6406      2.00000
    272       1.7709      2.00000
    273       1.8238      2.00000
    274       2.9496      0.00000
    275       2.9942      0.00000
    276       3.0398      0.00000
    277       3.0597      0.00000
    278       3.0824      0.00000
    279       3.1428      0.00000
```

The mean potential at the atoms differs from the perfect cell's so that −0.017 eV is added to each, and the perfect cell's highest filled level, 1.609 eV, is taken away. The shares are from VASP's projections on the atoms.

| Band | Level (eV) | Filling | Atoms spanned | Largest shares |
|---|---|---|---|---|
| 272 | 0.14 | 1.00 | 4.4 | Pd70 45%, Pd57 10%, Cl11 7% |
| 273 | 0.20 | 1.00 | 8.4 | Pd66 24%, Cl38 16%, Cl11 12% |
| 274 | 1.32 | 0.00 | 8.1 | Pd72 31%, Pd71 7%, Pd59 6% |

VASP's potentials at the atoms were these, in eV.

```
       1 -95.2258       2 -95.1684       3 -95.2238       4 -95.2775       5 -95.2767
       6 -95.2388       7 -95.0493       8 -97.8124       9 -95.3950      10 -97.7977
      11 -95.3664      12 -96.9639      13 -96.9967      14 -95.9695      15 -95.3042
      16 -96.9535      17 -96.8205      18 -96.7720      19 -96.8936      20 -97.8298
      21 -95.9907      22 -97.8202      23 -97.7795      24 -97.1173      25 -97.0550
      26 -95.9637      27 -97.8179      28 -96.9548      29 -96.8730      30 -97.0347
      31 -96.8498      32 -97.8418      33 -96.0095      34 -97.8669      35 -97.8586
      36 -97.1109      37 -97.1640      38 -95.8455      39 -97.8697      40 -96.9648
      41 -96.8756      42 -97.0513      43 -96.8192      44 -97.6686      45 -95.8649
      46 -97.6964      47 -97.8601      48 -97.1046      49 -97.1237      50 -95.8565
      51 -97.8275      52 -97.0216      53 -96.7833      54 -96.8873      55 -96.7913
      56 -69.1252      57 -83.3183      58 -83.4557      59 -83.3126      60 -83.1975
      61 -83.4570      62 -83.4771      63 -83.2325      64 -83.2436      65 -83.4886
      66 -83.3813      67 -83.2611      68 -83.3451      69 -83.4659      70 -82.8415
      71 -83.3309      72 -83.3578
```

Cl11, 2.4 Å away, lies 1.7 V from the far atoms' median. So the alignment leaves out Pd69.

The point-charge model gives +0.289 eV for the images. Beyond 5.67 Å the 37 remaining far atoms' potentials differ from the model's by −0.025 V, with a scatter of 0.058 V. So E_corr = 0.289 − (−1)(−0.025) = +0.264 eV.

E_defect − E_perfect = −744.5130 − (−742.6386) = −1.874 eV.

With the second sampling of k the same atoms gave this.

```
   1 F= -.74450368E+03 E0= -.74450368E+03  d E =-.347853E-14
```

There the difference is −744.5037 − (−742.6242) = −1.879 eV. The error bar is √(0.005² + 0.058² + 0.001²), which is rounded to 0.06 eV.

Against the pure elements, with E_F = 0, E_f = −1.874 + (0.264) + (−7.876) − (−13.062) + (−1)(0.901) = 2.67 ± 0.06 eV. It becomes 2.67 + (−0.02) − (−0.05) = 2.70 eV when fixed by the rival phases.

##### Charge −1, another start, with two parallel spins

VASP printed this energy after each step of the relaxation, in eV, and then these last iterations.

```
   1 F= -.74359081E+03 E0= -.74358799E+03  d E =-.562520E-02  mag=     2.0000
   1 F= -.74385792E+03 E0= -.74385792E+03  d E =-.743858E+03  mag=     2.0000
   2 F= -.74389479E+03 E0= -.74389479E+03  d E =-.743895E+03  mag=     2.0000
   3 F= -.74391095E+03 E0= -.74391095E+03  d E =-.743911E+03  mag=     2.0000
   4 F= -.74391545E+03 E0= -.74391545E+03  d E =-.743915E+03  mag=     2.0000
   5 F= -.74392078E+03 E0= -.74392078E+03  d E =-.743921E+03  mag=     2.0000
   6 F= -.74392361E+03 E0= -.74392361E+03  d E =-.743924E+03  mag=     2.0000
   7 F= -.74392563E+03 E0= -.74392563E+03  d E =-.743926E+03  mag=     2.0000
   8 F= -.74392650E+03 E0= -.74392650E+03  d E =-.743927E+03  mag=     2.0000
   9 F= -.74392707E+03 E0= -.74392707E+03  d E =-.743927E+03  mag=     2.0000
   1 F= -.74392737E+03 E0= -.74392737E+03  d E =-.661125E-15  mag=     2.0000

       N       E                     dE             d eps       ncg     rms          rms(c)
...
DAV:   2    -0.743951438502E+03    0.65233E-01   -0.21175E-01  1168   0.115E+00    0.139E+00
DAV:   3    -0.743926315923E+03    0.25123E-01   -0.11500E-01  1208   0.678E-01    0.416E-01
DAV:   4    -0.743927657983E+03   -0.13421E-02   -0.29200E-02  1360   0.380E-01    0.481E-01
DAV:   5    -0.743927640158E+03    0.17825E-04   -0.25343E-03  1256   0.158E-01    0.313E-01
DAV:   6    -0.743927400410E+03    0.23975E-03   -0.10988E-03  1176   0.891E-02    0.991E-02
DAV:   7    -0.743927369488E+03    0.30922E-04   -0.52835E-04   800   0.558E-02
   1 F= -.74392737E+03 E0= -.74392737E+03  d E =-.661125E-15  mag=     2.0000

  free  energy   TOTEN  =      -743.92736949 eV
  energy  without entropy=     -743.92736949  energy(sigma->0) =     -743.92736949
```

It has 2 electrons more than the nominal charges would give. It started from the neutral state's atoms. In 11 steps F fell by 0.34 eV, E0 ended at −743.9274 eV, and the largest force ended at 0.020 eV/Å. The cell's moment was held at 2.00 μB.

Its atoms are S 1 to 7, Cl 8 to 55, Br 56 and Pd 57 to 72. These are the relaxed atoms nearest to the defect, and any others that moved far or hold much spin, with the moments that VASP found in their spheres.

| Atom | From the defect (Å) | Offset x, y, z (Å) | Moved (Å) | Moment (μB) |
|---|---|---|---|---|
| Br56 (the defect's) | 0.00 | 0.00 0.00 0.00 | 0.86 | 0.00 |
| Cl15 | 2.34 | −1.26 0.20 1.96 | 0.87 | 0.02 |
| Cl11 | 2.44 | 1.19 0.11 −2.12 | 0.88 | 0.01 |
| Pd70 | 2.45 | 1.02 −2.20 0.32 | 0.24 | 0.01 |
| Cl55 | 3.37 | −1.05 −3.21 −0.05 | 0.11 | 0.00 |
| Cl9 | 3.38 | 3.05 −1.25 0.76 | 0.37 | 0.00 |
| Cl16 | 3.38 | 1.06 3.19 0.35 | 0.06 | 0.00 |
| Cl22 | 4.06 | −3.17 −1.37 −2.13 | 0.09 | 0.00 |
| Pd59 | 4.13 | −1.71 3.29 −1.81 | 0.03 | 0.00 |
| Cl18 | 4.20 | 1.61 −0.60 3.83 | 0.09 | 0.00 |
| Pd60 | 4.21 | 2.00 3.26 −1.76 | 0.08 | 0.00 |
| Cl49 | 4.31 | −3.57 2.19 −1.00 | 0.05 | 0.00 |
| Cl41 | 4.42 | −1.57 1.92 −3.66 | 0.03 | 0.00 |
| Cl36 | 4.44 | 0.94 −3.39 −2.70 | 0.07 | 0.00 |
| Cl45 | 4.45 | −4.12 −1.51 0.75 | 0.04 | 0.12 |
| Cl38 | 5.34 | 1.61 0.81 −5.03 | 0.79 | 0.17 |
| Cl32 | 6.41 | −2.70 −5.17 2.64 | 0.33 | 0.00 |
| Pd66 | 6.79 | −6.35 −2.36 0.45 | 0.08 | 1.06 |
| S6 | 6.81 | −6.78 −0.02 0.66 | 0.23 | 0.13 |
| Cl51 | 7.39 | −0.47 −7.29 1.11 | 0.41 | 0.03 |

VASP's levels round the last filled one were these, in eV.

```
 spin component 1
 k-point     1 :       0.2300    0.2700    0.3750
  band No.  band energies     occupation
    269       1.4848      1.00000
    270       1.5066      1.00000
    271       1.5638      1.00000
    272       1.6562      1.00000
    273       1.7242      1.00000
    274       2.3614      1.00000
    275       2.9371      0.00000
    276       2.9864      0.00000
    277       3.0096      0.00000
    278       3.0344      0.00000
    279       3.0882      0.00000
    280       3.1372      0.00000
 spin component 2
 k-point     1 :       0.2300    0.2700    0.3750
  band No.  band energies     occupation
    267       1.3864      1.00000
    268       1.4532      1.00000
    269       1.5023      1.00000
    270       1.5391      1.00000
    271       1.5976      1.00000
    272       1.7230      1.00000
    273       2.7571      0.00000
    274       2.9398      0.00000
    275       2.9909      0.00000
    276       3.0235      0.00000
    277       3.0419      0.00000
    278       3.0929      0.00000
```

The mean potential at the atoms differs from the perfect cell's so that −0.023 eV is added to each, and the perfect cell's highest filled level, 1.609 eV, is taken away. The shares are from VASP's projections on the atoms.

| Spin | Band | Level (eV) | Filling | Atoms spanned | Largest shares |
|---|---|---|---|---|---|
| up | 274 | 0.73 | 1.00 | 4.4 | Pd66 42%, S6 14%, Cl45 12% |
| up | 275 | 1.30 | 0.00 | 8.5 | Pd60 30%, Pd59 9%, Pd72 8% |
| down | 272 | 0.09 | 1.00 | 3.9 | Pd70 45%, Pd57 19%, Cl9 11% |
| down | 273 | 1.12 | 0.00 | 2.7 | Pd66 59%, Cl38 15%, Cl45 3% |

An extra carrier sits on Pd66, 6.8 Å away, so this state is a polaron at a distance from the defect, and a nearer ion might bind it more strongly.

VASP's potentials at the atoms were these, in eV.

```
       1 -95.2059       2 -95.2078       3 -95.1986       4 -95.2406       5 -95.3733
       6 -94.6601       7 -95.0812       8 -97.7799       9 -95.3941      10 -97.7763
      11 -95.3610      12 -97.0435      13 -97.0777      14 -95.9416      15 -95.5294
      16 -96.9954      17 -96.7790      18 -96.7727      19 -96.9213      20 -97.7942
      21 -95.9875      22 -97.7777      23 -97.8152      24 -97.1308      25 -97.0811
      26 -95.9522      27 -97.8477      28 -96.9497      29 -96.8331      30 -96.9752
      31 -96.9119      32 -97.9368      33 -95.9716      34 -97.9303      35 -97.8031
      36 -97.0711      37 -97.1088      38 -96.8260      39 -97.8254      40 -96.5414
      41 -96.8803      42 -97.0193      43 -96.4658      44 -97.6818      45 -95.4014
      46 -97.7110      47 -97.7831      48 -97.1200      49 -97.1110      50 -95.8407
      51 -97.5790      52 -96.9938      53 -96.9644      54 -97.0529      55 -96.7330
      56 -69.2272      57 -83.3335      58 -83.4754      59 -83.3305      60 -83.2901
      61 -83.4256      62 -83.4577      63 -83.3195      64 -83.2714      65 -83.4668
      66 -83.3594      67 -83.1999      68 -83.2913      69 -83.6711      70 -82.8643
      71 -83.2494      72 -83.3276
```

Cl11, 2.4 Å away, lies 1.7 V from the far atoms' median. So the alignment leaves out S5 and Pd69.

The point-charge model gives +0.289 eV for the images. Beyond 5.67 Å the 35 remaining far atoms' potentials differ from the model's by −0.081 V, with a scatter of 0.145 V. So E_corr = 0.289 − (−1)(−0.081) = +0.208 eV.

E_defect − E_perfect = −743.9274 − (−742.6386) = −1.289 eV.

With the second sampling of k the same atoms gave this.

```
   1 F= -.74391562E+03 E0= -.74391562E+03  d E =-.373625E-18  mag=     2.0000
```

There the difference is −743.9156 − (−742.6242) = −1.291 eV. The error bar is √(0.003² + 0.145² + 0.001²), which is rounded to 0.15 eV.

Against the pure elements, with E_F = 0, E_f = −1.289 + (0.208) + (−7.876) − (−13.062) + (−1)(0.901) = 3.20 ± 0.15 eV. It becomes 3.20 + (−0.02) − (−0.05) = 3.24 eV when fixed by the rival phases. The first start shown for this charge has a formation energy lower by 0.530 eV, and that one counts.

##### Its transition levels

Its lowest states cross where E_F = (1.39 − (0.93))/1 = 0.46 eV, from +1 to 0 and E_F = (2.67 − (1.39))/1 = 1.28 eV, from 0 to −1.

#### The Se-on-Cl substitute, on site Cl3

##### Charge +1

VASP printed this energy after each step of the relaxation, in eV, and then these last iterations.

```
   1 F= -.75166249E+03 E0= -.75165984E+03  d E =-.529800E-02
   1 F= -.75173875E+03 E0= -.75173774E+03  d E =-.751739E+03
   2 F= -.75178745E+03 E0= -.75178745E+03  d E =-.751787E+03
   3 F= -.75182742E+03 E0= -.75182742E+03  d E =-.751827E+03
   4 F= -.75188032E+03 E0= -.75188032E+03  d E =-.751880E+03
   5 F= -.75191264E+03 E0= -.75191264E+03  d E =-.751913E+03
   6 F= -.75196975E+03 E0= -.75196975E+03  d E =-.751970E+03
   7 F= -.75201879E+03 E0= -.75201879E+03  d E =-.752019E+03
   8 F= -.75204698E+03 E0= -.75204698E+03  d E =-.752047E+03
   9 F= -.75205158E+03 E0= -.75205158E+03  d E =-.752052E+03
  10 F= -.75208127E+03 E0= -.75208127E+03  d E =-.752081E+03
  11 F= -.75209211E+03 E0= -.75209211E+03  d E =-.752092E+03
  12 F= -.75210063E+03 E0= -.75210063E+03  d E =-.752101E+03
  13 F= -.75210741E+03 E0= -.75210741E+03  d E =-.752107E+03
  14 F= -.75211157E+03 E0= -.75211157E+03  d E =-.752112E+03
  15 F= -.75211391E+03 E0= -.75211391E+03  d E =-.752114E+03
  16 F= -.75211560E+03 E0= -.75211560E+03  d E =-.752116E+03
  17 F= -.75211677E+03 E0= -.75211677E+03  d E =-.752117E+03
  18 F= -.75211750E+03 E0= -.75211750E+03  d E =-.752118E+03
   1 F= -.75211752E+03 E0= -.75211752E+03  d E =-.184116E-12
   1 F= -.75195409E+03 E0= -.75195409E+03  d E =-.411813E-12
   1 F= -.75211661E+03 E0= -.75211661E+03  d E =-.964302E-14

       N       E                     dE             d eps       ncg     rms          rms(c)
...
DAV:   7    -0.752138154409E+03    0.23420E+00   -0.17012E+00   592   0.364E+00    0.387E+00
DAV:   8    -0.752116794686E+03    0.21360E-01   -0.50749E-01   656   0.211E+00    0.151E+00
DAV:   9    -0.752115483463E+03    0.13112E-02   -0.72487E-02   640   0.803E-01    0.881E-01
DAV:  10    -0.752116522216E+03   -0.10388E-02   -0.30465E-02   808   0.425E-01    0.373E-01
DAV:  11    -0.752116613126E+03   -0.90910E-04   -0.84155E-03   616   0.265E-01    0.211E-01
DAV:  12    -0.752116613906E+03   -0.77995E-06   -0.11693E-03   584   0.108E-01
   1 F= -.75211661E+03 E0= -.75211661E+03  d E =-.964302E-14

  free  energy   TOTEN  =      -752.11661391 eV
  energy  without entropy=     -752.11661391  energy(sigma->0) =     -752.11661391
```

It has 2 holes more than the nominal charges would give. It started from the neutral state's atoms. In 22 steps F fell by 0.45 eV, E0 ended at −752.1166 eV, and the largest force ended at 0.034 eV/Å. Its electrons are even in number, and this run had no unpaired spins.

Its atoms are S 1 to 8, Cl 9 to 55, Se 56 and Pd 57 to 72. These are the relaxed atoms nearest to the defect, and any others that moved far.

| Atom | From the defect (Å) | Offset x, y, z (Å) | Moved (Å) |
|---|---|---|---|
| Se56 (the defect's) | 0.00 | 0.00 0.00 0.00 | 0.75 |
| S2 | 2.15 | 0.36 −0.58 −2.04 | 0.31 |
| Pd61 | 2.52 | −0.08 1.69 −1.87 | 0.21 |
| Cl33 | 3.02 | −0.67 −0.74 2.84 | 0.20 |
| Cl37 | 3.13 | −0.03 2.76 1.47 | 0.24 |
| Cl14 | 3.38 | −2.25 1.01 −2.30 | 0.20 |
| Cl29 | 3.41 | 2.05 2.42 −1.24 | 0.27 |
| Cl9 | 3.45 | 2.33 −0.90 −2.37 | 0.35 |
| Cl35 | 3.81 | −3.60 0.91 0.84 | 0.33 |
| Pd64 | 3.93 | −1.08 −3.75 0.45 | 0.07 |
| Cl12 | 3.99 | −2.96 −2.65 −0.34 | 0.05 |
| Cl18 | 4.08 | −0.23 −3.71 −1.70 | 0.04 |
| Cl43 | 4.12 | 2.48 −2.37 2.28 | 0.08 |
| Cl51 | 4.17 | 2.35 0.82 3.35 | 0.12 |
| Cl21 | 4.95 | 0.49 2.63 −4.16 | 0.73 |
| Cl16 | 5.41 | −0.94 −0.04 −5.32 | 0.30 |
| Cl19 | 7.04 | −3.75 1.69 −5.72 | 0.34 |

VASP's levels round the last filled one were these, in eV.

```
 k-point     1 :       0.2300    0.2700    0.3750
  band No.  band energies     occupation
    266       1.4042      2.00000
    267       1.4090      2.00000
    268       1.4401      2.00000
    269       1.5331      2.00000
    270       1.6202      2.00000
    271       1.7724      2.00000
    272       2.4211      0.00000
    273       2.5891      0.00000
    274       2.9940      0.00000
    275       3.0484      0.00000
    276       3.0832      0.00000
    277       3.1333      0.00000
```

The mean potential at the atoms differs from the perfect cell's so that +0.015 eV is added to each, and the perfect cell's highest filled level, 1.609 eV, is taken away. The shares are from VASP's projections on the atoms.

| Band | Level (eV) | Filling | Atoms spanned | Largest shares |
|---|---|---|---|---|
| 271 | 0.18 | 1.00 | 4.3 | Pd69 34%, Pd66 32%, Cl45 9% |
| 272 | 0.83 | 0.00 | 4.2 | Pd61 44%, Cl14 14%, Cl29 11% |
| 273 | 0.99 | 0.00 | 5.4 | Pd61 32%, Se56 20%, S2 19% |

VASP's potentials at the atoms were these, in eV.

```
       1 -94.9812       2 -95.0326       3 -95.1548       4 -95.0157       5 -95.2247
       6 -94.9314       7 -94.9871       8 -95.2342       9 -97.8120      10 -95.7689
      11 -97.5579      12 -97.0000      13 -96.9114      14 -96.1890      15 -97.5787
      16 -96.8818      17 -96.7720      18 -96.9630      19 -96.8506      20 -97.6181
      21 -96.7396      22 -97.5923      23 -97.7722      24 -97.0343      25 -97.0359
      26 -95.7928      27 -97.8110      28 -96.8938      29 -97.1759      30 -97.0840
      31 -96.7746      32 -97.5392      33 -96.0270      34 -97.5130      35 -97.7834
      36 -97.0429      37 -97.3144      38 -95.7163      39 -97.7782      40 -96.8759
      41 -96.6931      42 -96.8107      43 -96.6990      44 -97.7518      45 -95.7319
      46 -97.7614      47 -97.5683      48 -96.9287      49 -96.9372      50 -95.8472
      51 -97.5788      52 -96.7952      53 -96.6521      54 -96.8013      55 -96.8012
      56 -61.3081      57 -83.4042      58 -83.5163      59 -83.1313      60 -83.1827
      61 -84.8779      62 -83.4247      63 -83.1357      64 -83.3317      65 -83.2922
      66 -83.2227      67 -83.2119      68 -83.3730      69 -83.1894      70 -83.2702
      71 -83.3536      72 -83.1762
```

The point-charge model gives +0.289 eV for the images. Beyond 5.67 Å the 43 far atoms' potentials differ from the model's by +0.045 V, with a scatter of 0.082 V. So E_corr = 0.289 − (+1)(0.045) = +0.244 eV.

E_defect − E_perfect = −752.1166 − (−742.6386) = −9.478 eV.

With the second sampling of k the same atoms gave this.

```
   1 F= -.75210546E+03 E0= -.75210546E+03  d E =-.174532E-28
```

There the difference is −752.1055 − (−742.6242) = −9.481 eV. The error bar is √(0.003² + 0.082² + 0.001²), which is rounded to 0.08 eV.

Against the pure elements, with E_F = 0, E_f = −9.478 + (0.244) + (−5.949) − (−14.157) + (+1)(0.901) = −0.12 ± 0.08 eV. It becomes −0.12 + (−0.28) − (0.00) = −0.40 eV when fixed by the rival phases.

##### Charge +1, another start, with two parallel spins

VASP printed this energy after each step of the relaxation, in eV, and then these last iterations.

```
   1 F= -.75155314E+03 E0= -.75154789E+03  d E =-.104883E-01  mag=     2.0000
   1 F= -.75159057E+03 E0= -.75158576E+03  d E =-.751591E+03  mag=     2.0000
   2 F= -.75160814E+03 E0= -.75160460E+03  d E =-.751608E+03  mag=     2.0000
   3 F= -.75162147E+03 E0= -.75161953E+03  d E =-.751621E+03  mag=     2.0000
   4 F= -.75163554E+03 E0= -.75163426E+03  d E =-.751636E+03  mag=     2.0000
   5 F= -.75164634E+03 E0= -.75164504E+03  d E =-.751646E+03  mag=     2.0000
   6 F= -.75165041E+03 E0= -.75164910E+03  d E =-.751650E+03  mag=     2.0000
   7 F= -.75165461E+03 E0= -.75165333E+03  d E =-.751655E+03  mag=     2.0000
   8 F= -.75165644E+03 E0= -.75165514E+03  d E =-.751656E+03  mag=     2.0000
   9 F= -.75165911E+03 E0= -.75165786E+03  d E =-.751659E+03  mag=     2.0000
  10 F= -.75165996E+03 E0= -.75165873E+03  d E =-.751660E+03  mag=     2.0000
   1 F= -.75166090E+03 E0= -.75165974E+03  d E =-.231293E-02  mag=     2.0000
   1 F= -.75164136E+03 E0= -.75164082E+03  d E =-.108593E-02  mag=     2.0000
   1 F= -.75166168E+03 E0= -.75166064E+03  d E =-.207601E-02  mag=     2.0000

       N       E                     dE             d eps       ncg     rms          rms(c)
...
DAV:  14    -0.751659352018E+03   -0.29817E-02   -0.41649E-02  1280   0.470E-01    0.356E-01
DAV:  15    -0.751662605673E+03   -0.32537E-02   -0.21406E-02  1408   0.225E-01    0.958E-01
DAV:  16    -0.751660600375E+03    0.20053E-02   -0.61850E-03  1184   0.162E-01    0.359E-01
DAV:  17    -0.751661431403E+03   -0.83103E-03   -0.18037E-03  1216   0.812E-02    0.113E-01
DAV:  18    -0.751661627651E+03   -0.19625E-03   -0.25460E-04   656   0.382E-02    0.466E-02
DAV:  19    -0.751661675193E+03   -0.47542E-04   -0.26330E-04   640   0.292E-02
   1 F= -.75166168E+03 E0= -.75166064E+03  d E =-.207601E-02  mag=     2.0000

  free  energy   TOTEN  =      -751.66167519 eV
  energy  without entropy=     -751.65959918  energy(sigma->0) =     -751.66063719
```

It started from the neutral state's atoms. In 14 steps F fell by 0.11 eV, E0 ended at −751.6606 eV, and the largest force ended at 0.023 eV/Å. The cell's moment was held at 2.00 μB.

Its atoms are S 1 to 8, Cl 9 to 55, Se 56 and Pd 57 to 72. These are the relaxed atoms nearest to the defect, and any others that moved far or hold much spin, with the moments that VASP found in their spheres.

| Atom | From the defect (Å) | Offset x, y, z (Å) | Moved (Å) | Moment (μB) |
|---|---|---|---|---|
| Se56 (the defect's) | 0.00 | 0.00 0.00 0.00 | 0.30 | 0.35 |
| S2 | 2.13 | 0.20 0.34 −2.10 | 0.18 | 0.01 |
| Cl33 | 3.00 | −0.71 0.16 2.91 | 0.23 | 0.01 |
| Pd64 | 3.05 | −1.08 −2.84 0.27 | 0.20 | 0.14 |
| Pd61 | 3.22 | −0.20 2.58 −1.92 | 0.07 | 0.26 |
| Cl9 | 3.46 | 2.16 0.06 −2.70 | 0.18 | −0.01 |
| Cl18 | 3.52 | −0.32 −2.94 −1.92 | 0.16 | 0.01 |
| Cl12 | 3.55 | −3.02 −1.80 −0.49 | 0.11 | 0.01 |
| Cl43 | 3.67 | 2.49 −1.61 2.16 | 0.08 | 0.00 |
| Cl37 | 3.77 | −0.07 3.54 1.30 | 0.16 | 0.01 |
| Pd62 | 3.93 | −2.82 −0.76 2.63 | 0.13 | 0.00 |
| Cl29 | 3.93 | 1.97 3.15 −1.28 | 0.32 | 0.03 |
| Pd67 | 3.96 | 2.63 −2.94 0.28 | 0.12 | 0.01 |
| Cl14 | 4.05 | −2.36 2.09 −2.54 | 0.42 | 0.15 |
| Cl35 | 4.10 | −3.65 1.73 0.70 | 0.38 | 0.00 |
| Cl21 | 5.89 | 0.56 3.63 −4.60 | 0.32 | 0.06 |
| Pd58 | 6.03 | −1.61 2.98 −5.00 | 0.12 | 0.29 |

VASP's levels round the last filled one were these, in eV.

```
 spin component 1
 k-point     1 :       0.2300    0.2700    0.3750
  band No.  band energies     occupation
    267       1.3521      1.00000
    268       1.3719      1.00000
    269       1.4872      1.00000
    270       1.5533      1.00000
    271       1.5707      1.00000
    272       1.7296      1.00000
    273       2.8131      0.00000
    274       2.9055      0.00000
    275       3.0300      0.00000
    276       3.0576      0.00000
    277       3.1065      0.00000
    278       3.1433      0.00000
 spin component 2
 k-point     1 :       0.2300    0.2700    0.3750
  band No.  band energies     occupation
    265       1.3444      1.00000
    266       1.3750      1.00000
    267       1.4339      1.00000
    268       1.5172      1.00000
    269       1.5776      1.00000
    270       1.7047      0.96712
    271       1.7567      0.03288
    272       2.4668      0.00000
    273       2.8903      0.00000
    274       3.0144      0.00000
    275       3.0548      0.00000
    276       3.0726      0.00000
```

The mean potential at the atoms differs from the perfect cell's so that +0.025 eV is added to each, and the perfect cell's highest filled level, 1.609 eV, is taken away. The shares are from VASP's projections on the atoms.

| Spin | Band | Level (eV) | Filling | Atoms spanned | Largest shares |
|---|---|---|---|---|---|
| up | 272 | 0.15 | 1.00 | 8 | Se56 24%, Pd61 19%, Pd64 16% |
| up | 273 | 1.23 | 0.00 | 4 | Pd64 47%, Cl25 9%, Cl12 8% |
| down | 270 | 0.12 | 0.97 | 7.1 | Pd66 25%, Pd69 23%, Pd58 10% |
| down | 271 | 0.17 | 0.03 | 6.9 | Pd58 31%, Cl14 13%, Pd61 11% |
| down | 272 | 0.88 | 0.00 | 5.4 | Se56 32%, Pd61 24%, Pd64 15% |

The orbital that holds the hole, or part of it, spans 6.9 atoms and lies near the valence band's edge, so the hole has gone to the band. Another start for this charge left no carrier in a band, and that one counts as the defect's own state. Its cell's energy is 0.46 eV lower than this.

##### Charge 0

VASP printed this energy after each step of the relaxation, in eV, and then these last iterations.

```
   1 F= -.74986786E+03 E0= -.74986786E+03  d E =-.262190E-20  mag=     1.0000
   1 F= -.74993851E+03 E0= -.74993851E+03  d E =-.749939E+03  mag=     0.9999
   2 F= -.74995343E+03 E0= -.74995343E+03  d E =-.749953E+03  mag=     0.9999
   3 F= -.74996529E+03 E0= -.74996529E+03  d E =-.749965E+03  mag=     1.0000
   4 F= -.74996965E+03 E0= -.74996965E+03  d E =-.749970E+03  mag=     1.0001
   5 F= -.74997425E+03 E0= -.74997425E+03  d E =-.749974E+03  mag=     1.0001
   6 F= -.74997685E+03 E0= -.74997685E+03  d E =-.749977E+03  mag=     1.0001
   7 F= -.74997890E+03 E0= -.74997890E+03  d E =-.749979E+03  mag=     1.0000
   8 F= -.74997979E+03 E0= -.74997979E+03  d E =-.749980E+03  mag=     1.0000
   1 F= -.74998022E+03 E0= -.74998022E+03  d E =-.232359E-24  mag=     1.0000
   1 F= -.74994801E+03 E0= -.74994801E+03  d E =-.136210E-12  mag=     1.0000
   1 F= -.74998064E+03 E0= -.74998064E+03  d E =-.468630E-23  mag=     1.0000
   1 F= -.74996272E+03 E0= -.74996272E+03  d E =-.890522E-14  mag=     1.0000
   1 F= -.74998055E+03 E0= -.74998055E+03  d E =-.215156E-21  mag=     1.0000

       N       E                     dE             d eps       ncg     rms          rms(c)
...
DAV:   6    -0.749995785361E+03    0.62215E-01   -0.26039E-01  1376   0.150E+00    0.165E+00
DAV:   7    -0.749981640787E+03    0.14145E-01   -0.13793E-01  1332   0.102E+00    0.767E-01
DAV:   8    -0.749981119761E+03    0.52103E-03   -0.16296E-02  1208   0.356E-01    0.467E-01
DAV:   9    -0.749980262280E+03    0.85748E-03   -0.59746E-03  1544   0.179E-01    0.279E-01
DAV:  10    -0.749980563529E+03   -0.30125E-03   -0.39048E-03  1544   0.137E-01    0.132E-01
DAV:  11    -0.749980550280E+03    0.13249E-04   -0.46283E-04   792   0.709E-02
   1 F= -.74998055E+03 E0= -.74998055E+03  d E =-.215156E-21  mag=     1.0000

  free  energy   TOTEN  =      -749.98055028 eV
  energy  without entropy=     -749.98055028  energy(sigma->0) =     -749.98055028
```

It has 1 hole more than the nominal charges would give. It started from PET-MAD's structure, with the bonds round one or two ions bent to hold the extra charge, slightly shaken. In 14 steps F fell by 0.11 eV, E0 ended at −749.9805 eV, and the largest force ended at 0.026 eV/Å. The cell's moment is 1.00 μB.

Its atoms are S 1 to 8, Cl 9 to 55, Se 56 and Pd 57 to 72. These are the relaxed atoms nearest to the defect, and any others that moved far or hold much spin, with the moments that VASP found in their spheres.

| Atom | From the defect (Å) | Offset x, y, z (Å) | Moved (Å) | Moment (μB) |
|---|---|---|---|---|
| Se56 (the defect's) | 0.00 | 0.00 0.00 0.00 | 0.20 | 0.35 |
| S2 | 2.13 | 0.15 0.26 −2.11 | 0.21 | 0.01 |
| Cl33 | 3.04 | −0.78 0.08 2.94 | 0.18 | 0.01 |
| Pd61 | 3.12 | −0.33 2.46 −1.89 | 0.17 | 0.18 |
| Pd64 | 3.15 | −1.17 −2.91 0.29 | 0.14 | 0.10 |
| Cl9 | 3.45 | 2.11 0.03 −2.72 | 0.19 | −0.01 |
| Cl18 | 3.55 | −0.38 −2.98 −1.89 | 0.09 | 0.01 |
| Cl12 | 3.61 | −3.07 −1.83 −0.51 | 0.08 | 0.01 |
| Cl43 | 3.68 | 2.39 −1.69 2.23 | 0.04 | 0.00 |
| Cl37 | 3.75 | −0.16 3.53 1.26 | 0.13 | 0.00 |
| Cl14 | 3.82 | −2.49 1.77 −2.30 | 0.08 | 0.02 |
| Cl29 | 3.93 | 1.84 3.18 −1.39 | 0.23 | 0.02 |
| Pd67 | 3.94 | 2.52 −3.01 0.33 | 0.04 | 0.01 |
| Cl35 | 3.95 | −3.51 1.67 0.66 | 0.14 | 0.00 |

VASP's levels round the last filled one were these, in eV.

```
 spin component 1
 k-point     1 :       0.2300    0.2700    0.3750
  band No.  band energies     occupation
    267       1.3732      1.00000
    268       1.4754      1.00000
    269       1.5130      1.00000
    270       1.5535      1.00000
    271       1.6142      1.00000
    272       1.8095      1.00000
    273       2.8483      0.00000
    274       3.0420      0.00000
    275       3.0608      0.00000
    276       3.0830      0.00000
    277       3.1372      0.00000
    278       3.2113      0.00000
 spin component 2
 k-point     1 :       0.2300    0.2700    0.3750
  band No.  band energies     occupation
    266       1.3646      1.00000
    267       1.4528      1.00000
    268       1.4976      1.00000
    269       1.5571      1.00000
    270       1.5702      1.00000
    271       1.6232      1.00000
    272       2.5520      0.00000
    273       2.9024      0.00000
    274       3.0506      0.00000
    275       3.0645      0.00000
    276       3.0872      0.00000
    277       3.1546      0.00000
```

The mean potential at the atoms differs from the perfect cell's so that −0.012 eV is added to each, and the perfect cell's highest filled level, 1.609 eV, is taken away. The shares are from VASP's projections on the atoms.

| Spin | Band | Level (eV) | Filling | Atoms spanned | Largest shares |
|---|---|---|---|---|---|
| up | 272 | 0.19 | 1.00 | 6.6 | Pd61 27%, Se56 23%, Pd64 13% |
| up | 273 | 1.23 | 0.00 | 3.9 | Pd64 48%, Cl12 8%, Cl25 8% |
| down | 271 | 0.00 | 1.00 | 7.2 | Pd66 25%, Pd69 24%, Pd58 8% |
| down | 272 | 0.93 | 0.00 | 4.9 | Se56 34%, Pd61 26%, Pd64 12% |

E_defect − E_perfect = −749.9805 − (−742.6386) = −7.342 eV.

With the second sampling of k the same atoms gave this.

```
   1 F= -.74997121E+03 E0= -.74997121E+03  d E =-.213961E-18  mag=     1.0000
```

There the difference is −749.9712 − (−742.6242) = −7.347 eV. The error bar is √(0.005² + 0.001²), which is rounded to 0.01 eV.

Against the pure elements, with E_F = 0, E_f = −7.342 + (−5.949) − (−14.157) = 0.87 ± 0.01 eV. It becomes 0.87 + (−0.28) − (0.00) = 0.59 eV when fixed by the rival phases.

##### Charge −1

VASP printed this energy after each step of the relaxation, in eV, and then these last iterations.

```
   1 F= -.74709529E+03 E0= -.74709529E+03  d E =-.513105E-15
   1 F= -.74734976E+03 E0= -.74734976E+03  d E =-.679713E-12
   1 F= -.74739940E+03 E0= -.74739940E+03  d E =-.439964E-17
   1 F= -.74741303E+03 E0= -.74741303E+03  d E =-.834090E-19
   1 F= -.74741931E+03 E0= -.74741931E+03  d E =-.122908E-18
   1 F= -.74740277E+03 E0= -.74740277E+03  d E =-.863558E-15
   1 F= -.74742526E+03 E0= -.74742526E+03  d E =-.111573E-24
   1 F= -.74742766E+03 E0= -.74742766E+03  d E =-.560257E-24
   1 F= -.74738058E+03 E0= -.74738058E+03  d E =-.175329E-23
   1 F= -.74742865E+03 E0= -.74742865E+03  d E =-.135402E-23

       N       E                     dE             d eps       ncg     rms          rms(c)
...
DAV:   6    -0.747454691889E+03    0.89823E-01   -0.41261E-01   704   0.190E+00    0.227E+00
DAV:   7    -0.747430019640E+03    0.24672E-01   -0.24293E-01   648   0.122E+00    0.114E+00
DAV:   8    -0.747428486762E+03    0.15329E-02   -0.56361E-02   608   0.715E-01    0.571E-01
DAV:   9    -0.747427764543E+03    0.72222E-03   -0.11099E-02   776   0.286E-01    0.301E-01
DAV:  10    -0.747428562777E+03   -0.79823E-03   -0.67479E-03   808   0.189E-01    0.148E-01
DAV:  11    -0.747428652969E+03   -0.90192E-04   -0.13868E-03   624   0.112E-01
   1 F= -.74742865E+03 E0= -.74742865E+03  d E =-.135402E-23

  free  energy   TOTEN  =      -747.42865297 eV
  energy  without entropy=     -747.42865297  energy(sigma->0) =     -747.42865297
```

At this charge every ion could keep its nominal one. It started from the perfect crystal's positions, slightly shaken. In 10 steps F fell by 0.33 eV, E0 ended at −747.4286 eV, and the largest force ended at 0.043 eV/Å. Its electrons are even in number, and this run had no unpaired spins.

Its atoms are S 1 to 8, Cl 9 to 55, Se 56 and Pd 57 to 72. These are the relaxed atoms nearest to the defect, and any others that moved far.

| Atom | From the defect (Å) | Offset x, y, z (Å) | Moved (Å) |
|---|---|---|---|
| Se56 (the defect's) | 0.00 | 0.00 0.00 0.00 | 0.21 |
| S2 | 2.09 | −0.17 0.38 −2.05 | 0.14 |
| Cl33 | 3.16 | −1.08 0.02 2.97 | 0.18 |
| Pd64 | 3.30 | −1.49 −2.94 0.21 | 0.07 |
| Pd61 | 3.34 | −0.66 2.56 −2.05 | 0.10 |
| Cl9 | 3.47 | 1.76 0.17 −2.98 | 0.30 |
| Cl43 | 3.48 | 2.08 −1.73 2.18 | 0.12 |
| Cl18 | 3.64 | −0.70 −2.98 −1.97 | 0.11 |
| Pd67 | 3.72 | 2.18 −3.00 0.24 | 0.02 |
| Cl37 | 3.79 | −0.48 3.61 1.04 | 0.04 |
| Cl12 | 3.87 | −3.36 −1.83 −0.60 | 0.04 |
| Cl51 | 3.97 | 1.82 1.55 3.17 | 0.03 |
| Cl29 | 3.99 | 1.52 3.33 −1.58 | 0.09 |
| Cl35 | 4.04 | −3.64 1.67 0.49 | 0.13 |

VASP's levels round the last filled one were these, in eV.

```
 k-point     1 :       0.2300    0.2700    0.3750
  band No.  band energies     occupation
    267       1.4937      2.00000
    268       1.5652      2.00000
    269       1.6416      2.00000
    270       1.7588      2.00000
    271       1.9515      2.00000
    272       2.5783      2.00000
    273       2.9531      0.00000
    274       3.0030      0.00000
    275       3.0131      0.00000
    276       3.0844      0.00000
    277       3.1234      0.00000
    278       3.1835      0.00000
```

The mean potential at the atoms differs from the perfect cell's so that −0.030 eV is added to each, and the perfect cell's highest filled level, 1.609 eV, is taken away. The shares are from VASP's projections on the atoms.

| Band | Level (eV) | Filling | Atoms spanned | Largest shares |
|---|---|---|---|---|
| 270 | 0.12 | 1.00 | 6.2 | Pd61 31%, Cl14 17%, Pd58 16% |
| 271 | 0.31 | 1.00 | 5.3 | Se56 33%, Pd61 25%, Cl9 10% |
| 272 | 0.94 | 1.00 | 4.8 | Se56 34%, Pd61 28%, Pd64 9% |
| 273 | 1.31 | 0.00 | 13.7 | Pd72 16%, Pd64 16%, Pd59 8% |

VASP's potentials at the atoms were these, in eV.

```
       1 -95.2161       2 -93.5773       3 -95.1440       4 -95.1936       5 -95.1036
       6 -95.2504       7 -95.1663       8 -95.1278       9 -96.1786      10 -95.9702
      11 -97.8169      12 -97.0737      13 -97.0576      14 -95.3976      15 -97.8229
      16 -96.8812      17 -96.7858      18 -96.9273      19 -96.8333      20 -97.7944
      21 -95.8667      22 -97.7897      23 -97.7266      24 -96.9560      25 -97.0753
      26 -95.8893      27 -97.7414      28 -96.9572      29 -96.4282      30 -96.5326
      31 -96.8305      32 -97.8625      33 -95.8839      34 -97.8428      35 -97.6981
      36 -97.0677      37 -96.9475      38 -96.0198      39 -97.7741      40 -96.9095
      41 -96.8478      42 -96.9812      43 -96.8196      44 -97.7742      45 -95.9530
      46 -97.7645      47 -97.7610      48 -97.1248      49 -97.1305      50 -95.9213
      51 -97.7805      52 -97.0191      53 -96.8820      54 -97.0207      55 -96.7855
      56 -59.2880      57 -83.4077      58 -83.3572      59 -83.3095      60 -83.3271
      61 -82.4772      62 -83.4160      63 -83.2654      64 -83.2750      65 -83.3872
      66 -83.4282      67 -83.2028      68 -83.0934      69 -83.4936      70 -83.4561
      71 -83.1437      72 -83.3388
```

The point-charge model gives +0.289 eV for the images. Beyond 5.67 Å the 42 far atoms' potentials differ from the model's by −0.034 V, with a scatter of 0.040 V. So E_corr = 0.289 − (−1)(−0.034) = +0.255 eV.

E_defect − E_perfect = −747.4286 − (−742.6386) = −4.790 eV.

With the second sampling of k the same atoms gave this.

```
   1 F= -.74741608E+03 E0= -.74741608E+03  d E =-.241292E-18
```

There the difference is −747.4161 − (−742.6242) = −4.792 eV. The error bar is √(0.002² + 0.040² + 0.001²), which is rounded to 0.04 eV.

Against the pure elements, with E_F = 0, E_f = −4.790 + (0.255) + (−5.949) − (−14.157) + (−1)(0.901) = 2.77 ± 0.04 eV. It becomes 2.77 + (−0.28) − (0.00) = 2.50 eV when fixed by the rival phases.

##### Its transition levels

Its lowest states cross where E_F = (0.87 − (−0.12))/1 = 0.99 eV, from +1 to 0 and E_F = (2.77 − (0.87))/1 = 1.91 eV, from 0 to −1.

#### The P-on-S substitute, on site S1

##### Charge +1, with two parallel spins

VASP printed this energy after each step of the relaxation, in eV, and then these last iterations.

```
   1 F= -.74603877E+03 E0= -.74603481E+03  d E =-.790959E-02  mag=     2.0000
   1 F= -.74608082E+03 E0= -.74607694E+03  d E =-.746081E+03  mag=     2.0000
   2 F= -.74609630E+03 E0= -.74609211E+03  d E =-.746096E+03  mag=     2.0000
   3 F= -.74610446E+03 E0= -.74609991E+03  d E =-.746104E+03  mag=     2.0000
   4 F= -.74611285E+03 E0= -.74610834E+03  d E =-.746113E+03  mag=     2.0000
   5 F= -.74611830E+03 E0= -.74611373E+03  d E =-.746118E+03  mag=     2.0000
   6 F= -.74612149E+03 E0= -.74611732E+03  d E =-.746121E+03  mag=     2.0000
   7 F= -.74612379E+03 E0= -.74611982E+03  d E =-.746124E+03  mag=     2.0000
   1 F= -.74612612E+03 E0= -.74612267E+03  d E =-.690588E-02  mag=     2.0000

       N       E                     dE             d eps       ncg     rms          rms(c)
...
DAV:   8    -0.746127113300E+03    0.75319E-02   -0.62434E-02  1328   0.767E-01    0.569E-01
DAV:   9    -0.746128051442E+03   -0.93814E-03   -0.27719E-02  1304   0.350E-01    0.133E+00
DAV:  10    -0.746124842779E+03    0.32087E-02   -0.29363E-02  1284   0.292E-01    0.559E-01
DAV:  11    -0.746125978368E+03   -0.11356E-02   -0.70849E-03  1192   0.193E-01    0.263E-01
DAV:  12    -0.746126084235E+03   -0.10587E-03   -0.17525E-03  1100   0.127E-01    0.127E-01
DAV:  13    -0.746126119226E+03   -0.34991E-04   -0.76450E-04   688   0.661E-02
   1 F= -.74612612E+03 E0= -.74612267E+03  d E =-.690588E-02  mag=     2.0000

  free  energy   TOTEN  =      -746.12611923 eV
  energy  without entropy=     -746.11921335  energy(sigma->0) =     -746.12266629
```

It has 2 holes more than the nominal charges would give. It started from the neutral state's atoms. In 9 steps F fell by 0.09 eV, E0 ended at −746.1227 eV, and the largest force ended at 0.047 eV/Å. The cell's moment was held at 2.00 μB.

Its atoms are P 1, S 2 to 8, Cl 9 to 56 and Pd 57 to 72. These are the relaxed atoms nearest to the defect, and any others that moved far or hold much spin, with the moments that VASP found in their spheres.

| Atom | From the defect (Å) | Offset x, y, z (Å) | Moved (Å) | Moment (μB) |
|---|---|---|---|---|
| P1 (the defect's) | 0.00 | 0.00 0.00 0.00 | 0.17 | 0.01 |
| Cl16 | 2.04 | −1.95 0.23 0.53 | 0.15 | 0.00 |
| Cl12 | 2.05 | −0.08 0.25 −2.04 | 0.15 | 0.03 |
| Pd70 | 2.30 | 0.43 −2.25 −0.13 | 0.13 | 0.55 |
| Cl10 | 3.05 | 2.65 −1.52 0.06 | 0.11 | 0.06 |
| Cl17 | 3.39 | 0.56 3.32 −0.36 | 0.04 | 0.00 |
| Cl19 | 3.43 | 1.21 −0.31 3.19 | 0.24 | 0.00 |
| Cl56 | 3.49 | −1.75 −2.93 −0.73 | 0.18 | 0.05 |
| Cl51 | 3.76 | −0.23 −3.03 2.22 | 0.64 | 0.14 |
| Pd57 | 4.28 | 1.92 −2.54 2.86 | 0.15 | 0.04 |
| Cl14 | 4.34 | 3.28 2.27 −1.70 | 0.03 | 0.00 |
| S2 | 4.45 | 1.54 3.03 2.88 | 0.07 | 0.00 |
| Pd60 | 4.49 | 1.44 3.44 −2.50 | 0.05 | 0.01 |
| Cl37 | 4.55 | 0.40 −3.19 −3.22 | 0.09 | 0.01 |
| Cl39 | 5.43 | 0.99 0.71 −5.29 | 0.35 | 0.11 |
| Pd69 | 5.95 | 3.14 1.39 −4.86 | 0.14 | 0.13 |
| Pd66 | 7.29 | −6.91 −2.32 −0.14 | 0.13 | 0.25 |

VASP's levels round the last filled one were these, in eV.

```
 spin component 1
 k-point     1 :       0.2300    0.2700    0.3750
  band No.  band energies     occupation
    267       1.3286      1.00000
    268       1.3620      1.00000
    269       1.4061      1.00000
    270       1.5596      1.00000
    271       1.5860      1.00000
    272       1.6441      1.00000
    273       2.9419      0.00000
    274       3.0007      0.00000
    275       3.0384      0.00000
    276       3.0541      0.00000
    277       3.0856      0.00000
    278       3.1587      0.00000
 spin component 2
 k-point     1 :       0.2300    0.2700    0.3750
  band No.  band energies     occupation
    265       1.3213      1.00000
    266       1.3771      1.00000
    267       1.3903      1.00000
    268       1.4805      1.00000
    269       1.6166      1.00000
    270       1.6772      0.83915
    271       1.7053      0.16085
    272       2.4332      0.00000
    273       3.0101      0.00000
    274       3.0258      0.00000
    275       3.0566      0.00000
    276       3.0782      0.00000
```

The mean potential at the atoms differs from the perfect cell's so that +0.035 eV is added to each, and the perfect cell's highest filled level, 1.609 eV, is taken away. The shares are from VASP's projections on the atoms.

| Spin | Band | Level (eV) | Filling | Atoms spanned | Largest shares |
|---|---|---|---|---|---|
| up | 272 | 0.07 | 1.00 | 7.4 | Pd70 30%, Pd57 10%, Cl10 10% |
| up | 273 | 1.37 | 0.00 | 6.8 | Pd66 34%, S7 9%, Cl46 8% |
| down | 270 | 0.10 | 0.84 | 6.3 | Pd65 29%, Pd62 24%, Cl34 8% |
| down | 271 | 0.13 | 0.16 | 6.8 | Pd66 31%, Pd69 16%, Cl39 12% |
| down | 272 | 0.86 | 0.00 | 2.8 | Pd70 58%, Cl51 13%, Cl10 6% |

Some of these orbitals are only partly filled, so a further distortion or another spin state could lower the energy.

VASP's potentials at the atoms were these, in eV.

```
       1 -90.3446       2 -95.0726       3 -95.1779       4 -95.1706       5 -95.1143
       6 -95.3070       7 -95.3686       8 -95.1688       9 -97.6445      10 -95.7053
      11 -97.6369      12 -96.9892      13 -96.9741      14 -97.0320      15 -95.7938
      16 -96.9197      17 -96.8782      18 -96.8986      19 -96.9019      20 -96.7203
      21 -97.7249      22 -95.8153      23 -97.7255      24 -97.7361      25 -97.0903
      26 -97.0259      27 -95.9109      28 -97.7084      29 -96.8983      30 -96.7034
      31 -96.8653      32 -96.7901      33 -97.9255      34 -95.9371      35 -97.8627
      36 -97.6795      37 -97.0034      38 -97.0177      39 -96.4722      40 -97.7186
      41 -97.0192      42 -96.7509      43 -96.8295      44 -96.9545      45 -97.7809
      46 -96.2684      47 -97.7265      48 -97.9051      49 -97.0034      50 -96.9349
      51 -96.6536      52 -97.9376      53 -96.3450      54 -96.9246      55 -97.0062
      56 -96.6833      57 -83.5547      58 -83.3878      59 -83.1514      60 -83.2745
      61 -83.3472      62 -83.4485      63 -83.2172      64 -83.2549      65 -83.4694
      66 -84.0427      67 -83.2653      68 -83.3063      69 -83.8097      70 -83.6253
      71 -83.1557      72 -83.1391
```

The point-charge model gives +0.289 eV for the images. Beyond 5.67 Å the 38 far atoms' potentials differ from the model's by +0.184 V, with a scatter of 0.139 V. So E_corr = 0.289 − (+1)(0.184) = +0.105 eV.

E_defect − E_perfect = −746.1227 − (−742.6386) = −3.484 eV.

With the second sampling of k the same atoms gave this.

```
   1 F= -.74612613E+03 E0= -.74612467E+03  d E =-.291833E-02  mag=     2.0000
```

There the difference is −746.1247 − (−742.6242) = −3.500 eV. The error bar is √(0.016² + 0.139² + 0.002²), which is rounded to 0.14 eV.

Against the pure elements, with E_F = 0, E_f = −3.484 + (0.105) + (−7.876) − (−8.893) + (+1)(0.901) = −1.46 ± 0.14 eV. It becomes −1.46 + (−0.02) − (−0.21) = −1.28 eV when fixed by the rival phases.

##### Charge +1, another start

VASP printed this energy after each step of the relaxation, in eV, and then these last iterations.

```
   1 F= -.74598617E+03 E0= -.74598098E+03  d E =-.103754E-01
   1 F= -.74603892E+03 E0= -.74603572E+03  d E =-.746039E+03
   2 F= -.74605162E+03 E0= -.74604852E+03  d E =-.746052E+03
   3 F= -.74605776E+03 E0= -.74605520E+03  d E =-.746058E+03
   4 F= -.74606244E+03 E0= -.74605981E+03  d E =-.746062E+03
   5 F= -.74606597E+03 E0= -.74606245E+03  d E =-.746066E+03
   6 F= -.74606755E+03 E0= -.74606511E+03  d E =-.746068E+03
   7 F= -.74606879E+03 E0= -.74606649E+03  d E =-.746069E+03
   8 F= -.74606989E+03 E0= -.74606762E+03  d E =-.746070E+03
   9 F= -.74607066E+03 E0= -.74606851E+03  d E =-.746071E+03
   1 F= -.74607103E+03 E0= -.74606842E+03  d E =-.520537E-02

       N       E                     dE             d eps       ncg     rms          rms(c)
...
DAV:   8    -0.746072095702E+03    0.47565E-02   -0.72328E-02   632   0.654E-01    0.694E-01
DAV:   9    -0.746071772392E+03    0.32331E-03   -0.17861E-02   648   0.263E-01    0.513E-01
DAV:  10    -0.746074807553E+03   -0.30352E-02   -0.35204E-02   704   0.339E-01    0.875E-01
DAV:  11    -0.746070670720E+03    0.41368E-02   -0.12411E-02   640   0.232E-01    0.146E-01
DAV:  12    -0.746071031195E+03   -0.36048E-03   -0.94787E-04   544   0.874E-02    0.134E-01
DAV:  13    -0.746071027439E+03    0.37559E-05   -0.32677E-04   320   0.405E-02
   1 F= -.74607103E+03 E0= -.74606842E+03  d E =-.520537E-02

  free  energy   TOTEN  =      -746.07102744 eV
  energy  without entropy=     -746.06582206  energy(sigma->0) =     -746.06842475
```

It has 2 holes more than the nominal charges would give. It started from the neutral state's atoms. In 11 steps F fell by 0.08 eV, E0 ended at −746.0684 eV, and the largest force ended at 0.019 eV/Å. Its electrons are even in number, and this run had no unpaired spins.

Its atoms are P 1, S 2 to 8, Cl 9 to 56 and Pd 57 to 72. These are the relaxed atoms nearest to the defect, and any others that moved far.

| Atom | From the defect (Å) | Offset x, y, z (Å) | Moved (Å) |
|---|---|---|---|
| P1 (the defect's) | 0.00 | 0.00 0.00 0.00 | 0.28 |
| Cl16 | 2.02 | −1.95 0.25 0.46 | 0.19 |
| Cl12 | 2.03 | 0.02 0.19 −2.02 | 0.22 |
| Pd70 | 2.34 | 0.43 −2.29 −0.20 | 0.16 |
| Cl10 | 3.09 | 2.62 −1.63 0.08 | 0.22 |
| Cl17 | 3.37 | 0.58 3.29 −0.44 | 0.03 |
| Cl19 | 3.39 | 1.27 −0.31 3.13 | 0.31 |
| Cl56 | 3.49 | −1.73 −2.92 −0.84 | 0.20 |
| Cl51 | 3.59 | −0.27 −2.93 2.06 | 0.77 |
| Pd57 | 4.21 | 1.90 −2.55 2.75 | 0.17 |
| Cl14 | 4.38 | 3.30 2.24 −1.80 | 0.05 |
| S2 | 4.39 | 1.55 3.00 2.81 | 0.09 |
| Pd60 | 4.47 | 1.43 3.36 −2.59 | 0.03 |
| Cl37 | 4.62 | 0.42 −3.18 −3.33 | 0.12 |

VASP's levels round the last filled one were these, in eV.

```
 k-point     1 :       0.2300    0.2700    0.3750
  band No.  band energies     occupation
    266       1.3354      2.00000
    267       1.3739      2.00000
    268       1.3962      2.00000
    269       1.5748      2.00000
    270       1.6330      2.00000
    271       1.6942      1.91325
    272       1.7426      0.08675
    273       2.9589      0.00000
    274       3.0282      0.00000
    275       3.0569      0.00000
    276       3.0928      0.00000
    277       3.1062      0.00000
```

The mean potential at the atoms differs from the perfect cell's so that +0.031 eV is added to each, and the perfect cell's highest filled level, 1.609 eV, is taken away. The shares are from VASP's projections on the atoms.

| Band | Level (eV) | Filling | Atoms spanned | Largest shares |
|---|---|---|---|---|
| 271 | 0.12 | 0.96 | 4.7 | Pd65 32%, Pd62 30%, Cl34 9% |
| 272 | 0.17 | 0.04 | 5.7 | Pd70 38%, Cl51 12%, Pd57 7% |

VASP's potentials at the atoms were these, in eV.

```
       1 -90.8062       2 -95.0282       3 -95.2247       4 -95.0566       5 -95.0375
       6 -95.2200       7 -95.0645       8 -95.3262       9 -97.6171      10 -96.2814
      11 -97.5953      12 -97.4677      13 -96.9688      14 -97.0046      15 -95.7814
      16 -97.3274      17 -96.8977      18 -96.9944      19 -97.0590      20 -96.7488
      21 -97.6331      22 -95.8345      23 -97.6286      24 -97.7632      25 -96.9815
      26 -97.0178      27 -95.8116      28 -97.7451      29 -96.8763      30 -96.7682
      31 -96.8197      32 -96.7214      33 -97.7563      34 -95.8123      35 -97.7616
      36 -97.6082      37 -97.1279      38 -97.0279      39 -95.8057      40 -97.6289
      41 -96.8422      42 -96.6986      43 -96.8094      44 -96.7572      45 -97.9617
      46 -95.9152      47 -97.8841      48 -97.6346      49 -97.0031      50 -96.9682
      51 -97.3179      52 -97.6690      53 -96.5295      54 -96.8126      55 -96.8814
      56 -97.1444      57 -83.9079      58 -83.3902      59 -83.1748      60 -83.2661
      61 -83.2992      62 -83.3330      63 -83.1903      64 -83.2854      65 -83.3367
      66 -83.3970      67 -83.2106      68 -83.2105      69 -83.4641      70 -84.2641
      71 -83.3329      72 -83.2267
```

The point-charge model gives +0.289 eV for the images. Beyond 5.67 Å the 38 far atoms' potentials differ from the model's by +0.092 V, with a scatter of 0.068 V. So E_corr = 0.289 − (+1)(0.092) = +0.197 eV.

E_defect − E_perfect = −746.0684 − (−742.6386) = −3.430 eV.

With the second sampling of k the same atoms gave this.

```
   1 F= -.74607468E+03 E0= -.74607249E+03  d E =-.437536E-02
```

There the difference is −746.0725 − (−742.6242) = −3.448 eV. The error bar is √(0.018² + 0.068² + 0.001²), which is rounded to 0.07 eV.

Against the pure elements, with E_F = 0, E_f = −3.430 + (0.197) + (−7.876) − (−8.893) + (+1)(0.901) = −1.32 ± 0.07 eV. It becomes −1.32 + (−0.02) − (−0.21) = −1.13 eV when fixed by the rival phases. The first start shown for this charge has a formation energy lower by 0.146 eV, and that one counts.

##### Charge 0

VASP printed this energy after each step of the relaxation, in eV, and then these last iterations.

```
   1 F= -.74384599E+03 E0= -.74384599E+03  d E =-.963693E-11  mag=     0.9999
   1 F= -.74430380E+03 E0= -.74430380E+03  d E =-.744304E+03  mag=     0.9971
   2 F= -.74434545E+03 E0= -.74434545E+03  d E =-.744345E+03  mag=     1.0017
   3 F= -.74435965E+03 E0= -.74435965E+03  d E =-.744360E+03  mag=     1.0005
   4 F= -.74436497E+03 E0= -.74436497E+03  d E =-.744365E+03  mag=     0.9993
   5 F= -.74437249E+03 E0= -.74437249E+03  d E =-.744372E+03  mag=     0.9998
   6 F= -.74441001E+03 E0= -.74441001E+03  d E =-.744410E+03  mag=     1.0007
   7 F= -.74442512E+03 E0= -.74442512E+03  d E =-.744425E+03  mag=     1.0003
   8 F= -.74440756E+03 E0= -.74440756E+03  d E =-.744408E+03  mag=     0.9995
   9 F= -.74444241E+03 E0= -.74444241E+03  d E =-.744442E+03  mag=     1.0002
  10 F= -.74444393E+03 E0= -.74444393E+03  d E =-.744444E+03  mag=     1.0002
  11 F= -.74444650E+03 E0= -.74444650E+03  d E =-.744446E+03  mag=     0.9999
   1 F= -.74444740E+03 E0= -.74444740E+03  d E =-.927409E-13  mag=     1.0000
   1 F= -.74443069E+03 E0= -.74443069E+03  d E =-.177825E-11  mag=     1.0000
   1 F= -.74444867E+03 E0= -.74444867E+03  d E =-.459098E-13  mag=     1.0000

       N       E                     dE             d eps       ncg     rms          rms(c)
...
DAV:   6    -0.744458303087E+03    0.44705E-01   -0.20931E-01  1280   0.136E+00    0.136E+00
DAV:   7    -0.744449671285E+03    0.86318E-02   -0.87395E-02  1320   0.732E-01    0.645E-01
DAV:   8    -0.744449052612E+03    0.61867E-03   -0.12379E-02  1336   0.304E-01    0.366E-01
DAV:   9    -0.744448512207E+03    0.54040E-03   -0.54288E-03  1504   0.208E-01    0.182E-01
DAV:  10    -0.744448701763E+03   -0.18956E-03   -0.26845E-03  1440   0.124E-01    0.102E-01
DAV:  11    -0.744448667005E+03    0.34758E-04   -0.35925E-04   712   0.754E-02
   1 F= -.74444867E+03 E0= -.74444867E+03  d E =-.459098E-13  mag=     1.0000

  free  energy   TOTEN  =      -744.44866700 eV
  energy  without entropy=     -744.44866700  energy(sigma->0) =     -744.44866700
```

It has 1 hole more than the nominal charges would give. It started from PET-MAD's structure, with the bonds round one or two ions bent to hold the extra charge, slightly shaken. In 15 steps F fell by 0.60 eV, E0 ended at −744.4487 eV, and the largest force ended at 0.043 eV/Å. The cell's moment is 1.00 μB.

Its atoms are P 1, S 2 to 8, Cl 9 to 56 and Pd 57 to 72. These are the relaxed atoms nearest to the defect, and any others that moved far or hold much spin, with the moments that VASP found in their spheres.

| Atom | From the defect (Å) | Offset x, y, z (Å) | Moved (Å) | Moment (μB) |
|---|---|---|---|---|
| P1 (the defect's) | 0.00 | 0.00 0.00 0.00 | 0.25 | 0.01 |
| Cl16 | 2.04 | −1.95 0.20 0.57 | 0.24 | 0.00 |
| Cl12 | 2.05 | −0.14 0.23 −2.03 | 0.26 | 0.03 |
| Pd70 | 2.30 | 0.43 −2.25 −0.17 | 0.16 | 0.54 |
| Cl10 | 3.05 | 2.65 −1.51 0.04 | 0.11 | 0.06 |
| Cl19 | 3.38 | 1.23 −0.33 3.13 | 0.26 | 0.00 |
| Cl17 | 3.41 | 0.57 3.34 −0.43 | 0.03 | 0.00 |
| Cl56 | 3.51 | −1.74 −2.94 −0.79 | 0.17 | 0.05 |
| Cl51 | 3.75 | −0.24 −3.05 2.18 | 0.60 | 0.14 |
| Pd57 | 4.26 | 1.93 −2.56 2.80 | 0.14 | 0.04 |
| Cl14 | 4.36 | 3.28 2.26 −1.77 | 0.02 | 0.00 |
| S2 | 4.39 | 1.53 3.00 2.80 | 0.05 | 0.00 |
| Pd60 | 4.49 | 1.42 3.39 −2.58 | 0.02 | 0.00 |
| Cl37 | 4.61 | 0.40 −3.20 −3.29 | 0.10 | 0.01 |

VASP's levels round the last filled one were these, in eV.

```
 spin component 1
 k-point     1 :       0.2300    0.2700    0.3750
  band No.  band energies     occupation
    267       1.3545      1.00000
    268       1.3928      1.00000
    269       1.5187      1.00000
    270       1.5753      1.00000
    271       1.6231      1.00000
    272       1.6723      1.00000
    273       2.9913      0.00000
    274       3.0212      0.00000
    275       3.0609      0.00000
    276       3.0976      0.00000
    277       3.1186      0.00000
    278       3.1879      0.00000
 spin component 2
 k-point     1 :       0.2300    0.2700    0.3750
  band No.  band energies     occupation
    266       1.3571      1.00000
    267       1.3640      1.00000
    268       1.4386      1.00000
    269       1.5230      1.00000
    270       1.6216      1.00000
    271       1.6651      1.00000
    272       2.3527      0.00000
    273       2.9925      0.00000
    274       3.0244      0.00000
    275       3.0689      0.00000
    276       3.1092      0.00000
    277       3.1254      0.00000
```

The mean potential at the atoms differs from the perfect cell's so that −0.002 eV is added to each, and the perfect cell's highest filled level, 1.609 eV, is taken away. The shares are from VASP's projections on the atoms.

| Spin | Band | Level (eV) | Filling | Atoms spanned | Largest shares |
|---|---|---|---|---|---|
| up | 272 | 0.06 | 1.00 | 6.5 | Pd66 29%, Pd69 22%, Cl39 9% |
| up | 273 | 1.38 | 0.00 | 9.3 | Pd64 27%, Pd63 11%, Pd60 9% |
| down | 271 | 0.05 | 1.00 | 6.1 | Pd66 30%, Pd69 23%, Cl39 10% |
| down | 272 | 0.74 | 0.00 | 2.8 | Pd70 58%, Cl51 13%, Cl10 6% |

E_defect − E_perfect = −744.4487 − (−742.6386) = −1.810 eV.

With the second sampling of k the same atoms gave this.

```
   1 F= -.74444108E+03 E0= -.74444108E+03  d E =-.122679E-12  mag=     1.0000
```

There the difference is −744.4411 − (−742.6242) = −1.817 eV. The error bar is √(0.007² + 0.002²), which is rounded to 0.01 eV.

Against the pure elements, with E_F = 0, E_f = −1.810 + (−7.876) − (−8.893) = −0.79 ± 0.01 eV. It becomes −0.79 + (−0.02) − (−0.21) = −0.61 eV when fixed by the rival phases.

##### Charge −1

VASP printed this energy after each step of the relaxation, in eV, and then these last iterations.

```
   1 F= -.74197469E+03 E0= -.74197469E+03  d E =-.243018E-11
   1 F= -.74213555E+03 E0= -.74213555E+03  d E =-.742136E+03
   2 F= -.74216898E+03 E0= -.74216898E+03  d E =-.742169E+03
   3 F= -.74218100E+03 E0= -.74218100E+03  d E =-.742181E+03
   4 F= -.74218609E+03 E0= -.74218609E+03  d E =-.742186E+03
   5 F= -.74219084E+03 E0= -.74219084E+03  d E =-.742191E+03
   6 F= -.74219481E+03 E0= -.74219481E+03  d E =-.742195E+03
   7 F= -.74219659E+03 E0= -.74219659E+03  d E =-.742197E+03
   1 F= -.74219774E+03 E0= -.74219774E+03  d E =-.108551E-17
   1 F= -.74214074E+03 E0= -.74214074E+03  d E =-.752141E-23
   1 F= -.74219804E+03 E0= -.74219804E+03  d E =-.664373E-17

       N       E                     dE             d eps       ncg     rms          rms(c)
...
DAV:  18    -0.742206500745E+03    0.65074E-02   -0.86948E-03   712   0.270E-01    0.117E+00
DAV:  19    -0.742197488453E+03    0.90123E-02   -0.84108E-02   800   0.115E+00    0.596E-01
DAV:  20    -0.742198682182E+03   -0.11937E-02   -0.27888E-02   600   0.364E-01    0.400E-01
DAV:  21    -0.742198079351E+03    0.60283E-03   -0.29195E-03   744   0.179E-01    0.209E-01
DAV:  22    -0.742198043785E+03    0.35566E-04   -0.14795E-03   600   0.861E-02    0.775E-02
DAV:  23    -0.742198041917E+03    0.18675E-05   -0.18854E-04   336   0.480E-02
   1 F= -.74219804E+03 E0= -.74219804E+03  d E =-.664373E-17

  free  energy   TOTEN  =      -742.19804192 eV
  energy  without entropy=     -742.19804192  energy(sigma->0) =     -742.19804192
```

At this charge every ion could keep its nominal one. It started from the perfect crystal's positions, slightly shaken. In 11 steps F fell by 0.22 eV, E0 ended at −742.1980 eV, and the largest force ended at 0.047 eV/Å. Its electrons are even in number, and this run had no unpaired spins.

Its atoms are P 1, S 2 to 8, Cl 9 to 56 and Pd 57 to 72. These are the relaxed atoms nearest to the defect, and any others that moved far.

| Atom | From the defect (Å) | Offset x, y, z (Å) | Moved (Å) |
|---|---|---|---|
| P1 (the defect's) | 0.00 | 0.00 0.00 0.00 | 0.14 |
| Cl16 | 2.07 | −1.94 0.18 0.72 | 0.21 |
| Cl12 | 2.07 | −0.34 0.34 −2.02 | 0.32 |
| Pd70 | 2.23 | 0.49 −2.17 −0.11 | 0.11 |
| Cl10 | 3.07 | 2.70 −1.46 0.16 | 0.08 |
| Cl19 | 3.36 | 0.97 −0.50 3.17 | 0.02 |
| Cl17 | 3.38 | 0.50 3.34 −0.25 | 0.05 |
| Cl56 | 3.42 | −1.68 −2.92 −0.60 | 0.12 |
| Cl14 | 4.19 | 3.19 2.21 −1.58 | 0.04 |
| Pd60 | 4.34 | 1.34 3.36 −2.40 | 0.03 |
| Pd57 | 4.37 | 1.78 −2.71 2.93 | 0.06 |
| S2 | 4.41 | 1.42 2.95 2.95 | 0.03 |
| Cl51 | 4.47 | −0.36 −3.53 2.71 | 0.03 |
| Cl35 | 4.51 | 3.40 −1.27 −2.68 | 0.17 |

VASP's levels round the last filled one were these, in eV.

```
 k-point     1 :       0.2300    0.2700    0.3750
  band No.  band energies     occupation
    267       1.4542      2.00000
    268       1.4923      2.00000
    269       1.5929      2.00000
    270       1.7406      2.00000
    271       1.8673      2.00000
    272       2.3144      2.00000
    273       2.9420      0.00000
    274       2.9795      0.00000
    275       3.0060      0.00000
    276       3.0799      0.00000
    277       3.1159      0.00000
    278       3.1546      0.00000
```

The mean potential at the atoms differs from the perfect cell's so that −0.025 eV is added to each, and the perfect cell's highest filled level, 1.609 eV, is taken away. The shares are from VASP's projections on the atoms.

| Band | Level (eV) | Filling | Atoms spanned | Largest shares |
|---|---|---|---|---|
| 270 | 0.11 | 1.00 | 4.7 | Pd70 43%, P1 10%, Pd57 6% |
| 271 | 0.23 | 1.00 | 2.9 | Pd70 55%, Cl10 18%, Pd57 6% |
| 272 | 0.68 | 1.00 | 2.9 | Pd70 57%, P1 10%, Cl12 6% |
| 273 | 1.31 | 0.00 | 14.5 | Pd64 16%, Pd68 11%, Pd60 11% |

VASP's potentials at the atoms were these, in eV.

```
       1 -89.5971       2 -95.2356       3 -95.1225       4 -95.1919       5 -95.2842
       6 -95.0305       7 -95.1780       8 -95.1827       9 -97.8419      10 -95.3299
      11 -97.8307      12 -96.3862      13 -97.1153      14 -97.1146      15 -95.9794
      16 -96.3592      17 -96.9653      18 -96.8518      19 -96.9441      20 -96.8111
      21 -97.8042      22 -95.9242      23 -97.7779      24 -97.7582      25 -97.1361
      26 -97.1521      27 -95.9779      28 -97.7669      29 -97.0383      30 -96.7720
      31 -97.0202      32 -96.9151      33 -97.7207      34 -96.0360      35 -97.6216
      36 -97.8687      37 -96.9357      38 -97.0605      39 -95.7753      40 -97.8910
      41 -96.9768      42 -96.8299      43 -96.9187      44 -96.8553      45 -97.7642
      46 -95.9039      47 -97.7487      48 -97.7682      49 -97.1110      50 -96.9998
      51 -95.8914      52 -97.7832      53 -96.2891      54 -96.8363      55 -96.9522
      56 -96.3866      57 -83.3843      58 -83.4011      59 -83.2336      60 -83.3068
      61 -83.4678      62 -83.5149      63 -83.3181      64 -83.3519      65 -83.4521
      66 -83.3763      67 -83.3200      68 -83.3375      69 -83.3566      70 -82.1708
      71 -83.1157      72 -83.1319
```

The point-charge model gives +0.289 eV for the images. Beyond 5.67 Å the 37 far atoms' potentials differ from the model's by −0.029 V, with a scatter of 0.051 V. So E_corr = 0.289 − (−1)(−0.029) = +0.260 eV.

E_defect − E_perfect = −742.1980 − (−742.6386) = 0.441 eV.

With the second sampling of k the same atoms gave this.

```
   1 F= -.74218783E+03 E0= -.74218783E+03  d E =-.721097E-22
```

There the difference is −742.1878 − (−742.6242) = 0.436 eV. The error bar is √(0.004² + 0.051² + 0.001²), which is rounded to 0.05 eV.

Against the pure elements, with E_F = 0, E_f = 0.441 + (0.260) + (−7.876) − (−8.893) + (−1)(0.901) = 0.82 ± 0.05 eV. It becomes 0.82 + (−0.02) − (−0.21) = 1.00 eV when fixed by the rival phases.

##### Its transition levels

Its lowest states cross where E_F = (−0.79 − (−1.46))/1 = 0.67 eV, from +1 to 0 and E_F = (0.82 − (−0.79))/1 = 1.61 eV, from 0 to −1.

#### The H interstitial, from void 4

##### Charge +1

VASP printed this energy after each step of the relaxation, in eV, and then these last iterations.

```
   1 F= -.74794043E+03 E0= -.74794043E+03  d E =-.819648E-17
   1 F= -.74797368E+03 E0= -.74797368E+03  d E =-.747974E+03
   2 F= -.74802436E+03 E0= -.74802436E+03  d E =-.748024E+03
   3 F= -.74802894E+03 E0= -.74802894E+03  d E =-.748029E+03
   4 F= -.74804181E+03 E0= -.74804181E+03  d E =-.748042E+03
   5 F= -.74805104E+03 E0= -.74805104E+03  d E =-.748051E+03
   6 F= -.74806045E+03 E0= -.74806045E+03  d E =-.748060E+03
   7 F= -.74806925E+03 E0= -.74806925E+03  d E =-.748069E+03
   8 F= -.74807439E+03 E0= -.74807439E+03  d E =-.748074E+03
   9 F= -.74807851E+03 E0= -.74807851E+03  d E =-.748079E+03
  10 F= -.74808110E+03 E0= -.74808110E+03  d E =-.748081E+03
  11 F= -.74808222E+03 E0= -.74808222E+03  d E =-.748082E+03
  12 F= -.74808306E+03 E0= -.74808306E+03  d E =-.748083E+03
  13 F= -.74808360E+03 E0= -.74808360E+03  d E =-.748084E+03
  14 F= -.74808407E+03 E0= -.74808407E+03  d E =-.748084E+03
   1 F= -.74808439E+03 E0= -.74808439E+03  d E =-.172498E-13
   1 F= -.74793481E+03 E0= -.74793481E+03  d E =-.453743E-14
   1 F= -.74808757E+03 E0= -.74808757E+03  d E =-.280920E-11

       N       E                     dE             d eps       ncg     rms          rms(c)
...
DAV:  50    -0.748090158426E+03    0.16574E-02   -0.12716E-03   632   0.166E-01    0.458E-01
DAV:  51    -0.748089389009E+03    0.76942E-03   -0.94748E-04   568   0.839E-02    0.401E-01
DAV:  52    -0.748088656564E+03    0.73245E-03   -0.45511E-04   440   0.954E-02    0.333E-01
DAV:  53    -0.748088171178E+03    0.48539E-03   -0.57079E-04   456   0.114E-01    0.305E-01
DAV:  54    -0.748087629751E+03    0.54143E-03   -0.10202E-03   616   0.118E-01    0.323E-01
DAV:  55    -0.748087574371E+03    0.55380E-04   -0.29809E-04   352   0.460E-02
   1 F= -.74808757E+03 E0= -.74808757E+03  d E =-.280920E-11

  free  energy   TOTEN  =      -748.08757437 eV
  energy  without entropy=     -748.08757437  energy(sigma->0) =     -748.08757437
```

At this charge every ion could keep its nominal one. It started from PET-MAD's structure, slightly shaken. In 18 steps F fell by 0.15 eV, E0 ended at −748.0876 eV, and the largest force ended at 0.027 eV/Å. Its electrons are even in number, and this run had no unpaired spins.

Its atoms are H 1, S 2 to 9, Cl 10 to 57 and Pd 58 to 73. These are the relaxed atoms nearest to the defect, and any others that moved far.

| Atom | From the defect (Å) | Offset x, y, z (Å) | Moved (Å) |
|---|---|---|---|
| H1 (the defect's) | 0.00 | 0.00 0.00 0.00 |  |
| Cl52 | 1.33 | 0.90 −0.93 −0.26 | 0.23 |
| Cl55 | 2.18 | −1.96 0.83 0.44 | 0.08 |
| Cl25 | 3.04 | −0.38 −0.89 2.88 | 0.56 |
| Pd58 | 3.13 | 3.13 0.01 0.02 | 0.08 |
| Cl20 | 3.18 | 2.29 2.20 0.18 | 0.12 |
| Cl34 | 3.27 | −1.95 −2.54 −0.67 | 0.22 |
| Pd65 | 3.55 | 1.50 2.19 2.37 | 0.03 |
| Cl57 | 3.57 | −0.26 −0.24 −3.56 | 0.05 |
| Pd71 | 3.70 | 1.90 0.50 −3.13 | 0.07 |
| Cl14 | 3.74 | −0.32 3.39 1.56 | 0.06 |
| Pd64 | 3.86 | −2.14 2.21 2.34 | 0.04 |
| Cl17 | 3.93 | −0.49 2.96 −2.53 | 0.10 |
| Pd70 | 4.17 | −4.17 0.06 −0.02 | 0.05 |
| Cl29 | 6.05 | −1.69 −1.19 5.69 | 0.45 |

VASP's levels round the last filled one were these, in eV.

```
 k-point     1 :       0.2300    0.2700    0.3750
  band No.  band energies     occupation
    267       1.3751      2.00000
    268       1.4325      2.00000
    269       1.4653      2.00000
    270       1.6138      2.00000
    271       1.6688      2.00000
    272       1.7517      2.00000
    273       2.6995      0.00000
    274       3.0188      0.00000
    275       3.0718      0.00000
    276       3.1080      0.00000
    277       3.1370      0.00000
    278       3.1651      0.00000
```

The mean potential at the atoms differs from the perfect cell's so that +0.005 eV is added to each, and the perfect cell's highest filled level, 1.609 eV, is taken away. The shares are from VASP's projections on the atoms.

| Band | Level (eV) | Filling | Atoms spanned | Largest shares |
|---|---|---|---|---|
| 272 | 0.15 | 1.00 | 4.4 | Pd66 33%, Pd63 31%, Cl35 9% |
| 273 | 1.10 | 0.00 | 3.7 | Pd58 49%, Cl19 11%, S9 10% |

VASP's potentials at the atoms were these, in eV.

```
       1 -39.8695       2 -95.0891       3 -94.9681       4 -95.1927       5 -94.9324
       6 -94.9643       7 -95.1873       8 -94.9694       9 -95.4563      10 -97.5749
      11 -95.8565      12 -97.5506      13 -97.6862      14 -97.0622      15 -97.0055
      16 -95.7517      17 -97.7014      18 -96.8384      19 -97.1204      20 -97.1425
      21 -96.6893      22 -97.5301      23 -95.7838      24 -97.5150      25 -97.7452
      26 -96.9425      27 -97.0428      28 -95.6879      29 -97.7085      30 -96.8272
      31 -96.6553      32 -96.7873      33 -96.7606      34 -97.7633      35 -95.7078
      36 -97.7308      37 -97.5548      38 -96.9346      39 -96.9041      40 -95.9873
      41 -97.5679      42 -96.7982      43 -96.6301      44 -96.7887      45 -96.7164
      46 -98.1172      47 -95.7674      48 -98.0219      49 -97.5625      50 -96.9776
      51 -96.9331      52 -98.3756      53 -97.5939      54 -96.8851      55 -97.1042
      56 -96.9105      57 -96.7658      58 -83.7895      59 -83.3662      60 -83.1203
      61 -83.2673      62 -83.2400      63 -83.2150      64 -83.2487      65 -83.2275
      66 -83.1799      67 -83.2456      68 -83.2343      69 -83.1346      70 -83.4211
      71 -83.4219      72 -83.1116      73 -83.1636
```

The point-charge model gives +0.289 eV for the images. Beyond 5.67 Å the 42 far atoms' potentials differ from the model's by +0.011 V, with a scatter of 0.080 V. So E_corr = 0.289 − (+1)(0.011) = +0.278 eV.

E_defect − E_perfect = −748.0876 − (−742.6386) = −5.449 eV.

With the second sampling of k the same atoms gave this.

```
   1 F= -.74807207E+03 E0= -.74807207E+03  d E =-.355164E-26
```

There the difference is −748.0721 − (−742.6242) = −5.448 eV. The error bar is √(0.001² + 0.080² + 0.000²), which is rounded to 0.08 eV.

Against the pure elements, with E_F = 0, E_f = −5.449 + (0.278) − (−3.397) + (+1)(0.901) = −0.87 ± 0.08 eV. It becomes −0.87 − (−0.78) = −0.09 eV when fixed by the rival phases.

##### Charge 0

VASP printed this energy after each step of the relaxation, in eV, and then these last iterations.

```
   1 F= -.74504475E+03 E0= -.74504428E+03  d E =-.930923E-03  mag=     1.0001
   1 F= -.74499311E+03 E0= -.74499311E+03  d E =-.787722E-10  mag=     1.0000
   1 F= -.74517023E+03 E0= -.74517022E+03  d E =-.266956E-04  mag=     0.9996
   1 F= -.74531252E+03 E0= -.74531252E+03  d E =-.408650E-11  mag=     1.0000
   1 F= -.74532825E+03 E0= -.74532825E+03  d E =-.613712E-21  mag=     0.9960
   1 F= -.74534198E+03 E0= -.74534198E+03  d E =-.330466E-21  mag=     1.0000
   1 F= -.74535660E+03 E0= -.74535660E+03  d E =-.200248E-12  mag=     0.9998
   1 F= -.74536443E+03 E0= -.74536443E+03  d E =-.298701E-11  mag=     1.0000
   1 F= -.74536941E+03 E0= -.74536941E+03  d E =-.390970E-11  mag=     1.0000
   1 F= -.74537231E+03 E0= -.74537231E+03  d E =-.227215E-12  mag=     1.0000
   1 F= -.74536047E+03 E0= -.74536047E+03  d E =-.429136E-18  mag=     1.0000
   1 F= -.74537520E+03 E0= -.74537520E+03  d E =-.372568E-12  mag=     1.0000

       N       E                     dE             d eps       ncg     rms          rms(c)
...
DAV:   6    -0.745397328649E+03    0.30057E-01   -0.20863E-01  1392   0.103E+00    0.188E+00
DAV:   7    -0.745377262038E+03    0.20067E-01   -0.11452E-01  1328   0.752E-01    0.853E-01
DAV:   8    -0.745376129376E+03    0.11327E-02   -0.29650E-02  1272   0.530E-01    0.409E-01
DAV:   9    -0.745375296341E+03    0.83303E-03   -0.56043E-03  1456   0.229E-01    0.211E-01
DAV:  10    -0.745375200149E+03    0.96192E-04   -0.29978E-03  1616   0.163E-01    0.963E-02
DAV:  11    -0.745375197553E+03    0.25964E-05   -0.10197E-03  1208   0.815E-02
   1 F= -.74537520E+03 E0= -.74537520E+03  d E =-.372568E-12  mag=     1.0000

  free  energy   TOTEN  =      -745.37519755 eV
  energy  without entropy=     -745.37519755  energy(sigma->0) =     -745.37519755
```

It has 1 electron more than the nominal charges would give. It started from PET-MAD's structure, with the bonds round one or two ions bent to hold the extra charge, slightly shaken. In 12 steps F fell by 0.33 eV, E0 ended at −745.3752 eV, and the largest force ended at 0.041 eV/Å. The cell's moment is 1.00 μB.

Its atoms are H 1, S 2 to 9, Cl 10 to 57 and Pd 58 to 73. These are the relaxed atoms nearest to the defect, and any others that moved far or hold much spin, with the moments that VASP found in their spheres.

| Atom | From the defect (Å) | Offset x, y, z (Å) | Moved (Å) | Moment (μB) |
|---|---|---|---|---|
| H1 (the defect's) | 0.00 | 0.00 0.00 0.00 |  | 0.00 |
| Cl52 | 1.31 | 0.92 −0.92 −0.12 | 0.41 | 0.04 |
| Cl55 | 2.25 | −1.95 0.96 0.58 | 0.06 | 0.00 |
| Cl25 | 3.07 | −0.06 −0.73 2.99 | 0.35 | 0.00 |
| Cl34 | 3.13 | −1.95 −2.39 −0.53 | 0.31 | 0.00 |
| Cl20 | 3.38 | 2.38 2.38 0.25 | 0.16 | 0.04 |
| Cl57 | 3.38 | −0.17 −0.08 −3.38 | 0.03 | 0.00 |
| Pd58 | 3.40 | 3.40 0.16 −0.06 | 0.27 | 0.57 |
| Pd71 | 3.61 | 2.00 0.68 −2.93 | 0.03 | 0.00 |
| Pd65 | 3.75 | 1.62 2.35 2.43 | 0.06 | 0.01 |
| Cl14 | 3.87 | −0.25 3.49 1.67 | 0.03 | 0.00 |
| Cl17 | 3.89 | −0.40 3.13 −2.28 | 0.03 | 0.00 |
| Pd64 | 3.98 | −2.07 2.33 2.47 | 0.03 | 0.01 |
| Pd70 | 4.17 | −4.16 0.22 0.15 | 0.07 | 0.01 |
| Cl29 | 6.01 | −1.61 −0.93 5.71 | 0.31 | 0.00 |

VASP's levels round the last filled one were these, in eV.

```
 spin component 1
 k-point     1 :       0.2300    0.2700    0.3750
  band No.  band energies     occupation
    268       1.4994      1.00000
    269       1.5529      1.00000
    270       1.6077      1.00000
    271       1.6561      1.00000
    272       1.7727      1.00000
    273       2.6671      1.00000
    274       2.9880      0.00000
    275       3.0289      0.00000
    276       3.0816      0.00000
    277       3.1102      0.00000
    278       3.1699      0.00000
    279       3.2141      0.00000
 spin component 2
 k-point     1 :       0.2300    0.2700    0.3750
  band No.  band energies     occupation
    267       1.4074      1.00000
    268       1.5587      1.00000
    269       1.6092      1.00000
    270       1.6524      1.00000
    271       1.6892      1.00000
    272       2.0585      1.00000
    273       2.9897      0.00000
    274       3.0347      0.00000
    275       3.0856      0.00000
    276       3.1136      0.00000
    277       3.1647      0.00000
    278       3.2165      0.00000
```

The mean potential at the atoms differs from the perfect cell's so that −0.040 eV is added to each, and the perfect cell's highest filled level, 1.609 eV, is taken away. The shares are from VASP's projections on the atoms.

| Spin | Band | Level (eV) | Filling | Atoms spanned | Largest shares |
|---|---|---|---|---|---|
| up | 272 | 0.12 | 1.00 | 2.6 | Pd58 60%, Cl11 8%, Cl19 7% |
| up | 273 | 1.02 | 1.00 | 3.6 | Pd58 50%, S9 11%, Cl19 10% |
| up | 274 | 1.34 | 0.00 | 12.9 | Pd73 21%, Pd61 11%, Pd64 7% |
| down | 272 | 0.41 | 1.00 | 1.8 | Pd58 74%, Cl11 7%, Cl19 4% |
| down | 273 | 1.34 | 0.00 | 12.4 | Pd73 21%, Pd61 11%, Pd64 7% |

E_defect − E_perfect = −745.3752 − (−742.6386) = −2.737 eV.

With the second sampling of k the same atoms gave this.

```
   1 F= -.74536148E+03 E0= -.74536148E+03  d E =-.738369E-23  mag=     1.0000
```

There the difference is −745.3615 − (−742.6242) = −2.737 eV. The error bar is √(0.001² + 0.002²), which is rounded to 0.01 eV.

Against the pure elements, with E_F = 0, E_f = −2.737 − (−3.397) = 0.66 ± 0.01 eV. It becomes 0.66 − (−0.78) = 1.44 eV when fixed by the rival phases.

##### Charge −1, started in void 1, away from the host's anions

VASP printed this energy after each step of the relaxation, in eV, and then these last iterations.

```
   1 F= -.74013254E+03 E0= -.74013190E+03  d E =-.128380E-02
   1 F= -.74053015E+03 E0= -.74053015E+03  d E =-.740530E+03
   2 F= -.74081605E+03 E0= -.74081605E+03  d E =-.740816E+03
   3 F= -.74113228E+03 E0= -.74113228E+03  d E =-.741132E+03
   4 F= -.74142056E+03 E0= -.74142056E+03  d E =-.741421E+03
   5 F= -.74151905E+03 E0= -.74151905E+03  d E =-.741519E+03
   6 F= -.74176346E+03 E0= -.74176346E+03  d E =-.741763E+03
   7 F= -.74205210E+03 E0= -.74205210E+03  d E =-.742052E+03
   8 F= -.74240226E+03 E0= -.74240226E+03  d E =-.742402E+03
   9 F= -.74266625E+03 E0= -.74266625E+03  d E =-.742666E+03
  10 F= -.74278779E+03 E0= -.74278779E+03  d E =-.742788E+03
  11 F= -.74286664E+03 E0= -.74286664E+03  d E =-.742867E+03
  12 F= -.74292893E+03 E0= -.74292893E+03  d E =-.742929E+03
  13 F= -.74296685E+03 E0= -.74296685E+03  d E =-.742967E+03
  14 F= -.74300218E+03 E0= -.74300218E+03  d E =-.743002E+03
  15 F= -.74303363E+03 E0= -.74303363E+03  d E =-.743034E+03
  16 F= -.74305616E+03 E0= -.74305616E+03  d E =-.743056E+03
  17 F= -.74306967E+03 E0= -.74306967E+03  d E =-.743070E+03
  18 F= -.74307518E+03 E0= -.74307518E+03  d E =-.743075E+03
  19 F= -.74307875E+03 E0= -.74307875E+03  d E =-.743079E+03
  20 F= -.74308126E+03 E0= -.74308126E+03  d E =-.743081E+03
  21 F= -.74308380E+03 E0= -.74308380E+03  d E =-.743084E+03
   1 F= -.74308556E+03 E0= -.74308556E+03  d E =-.399018E-21
   1 F= -.74304211E+03 E0= -.74304211E+03  d E =-.639822E-19
   1 F= -.74308689E+03 E0= -.74308689E+03  d E =-.712667E-26

       N       E                     dE             d eps       ncg     rms          rms(c)
...
DAV:  18    -0.743088889335E+03    0.38185E-02   -0.94958E-03   736   0.417E-01    0.519E-01
DAV:  19    -0.743088461529E+03    0.42781E-03   -0.77939E-03   632   0.204E-01    0.434E-01
DAV:  20    -0.743088253845E+03    0.20768E-03   -0.16329E-03   608   0.937E-02    0.370E-01
DAV:  21    -0.743087740690E+03    0.51316E-03   -0.30803E-04   360   0.522E-02    0.305E-01
DAV:  22    -0.743086974485E+03    0.76621E-03   -0.11951E-03   552   0.104E-01    0.175E-01
DAV:  23    -0.743086894359E+03    0.80127E-04   -0.52528E-04   424   0.544E-02
   1 F= -.74308689E+03 E0= -.74308689E+03  d E =-.712667E-26

  free  energy   TOTEN  =      -743.08689436 eV
  energy  without entropy=     -743.08689436  energy(sigma->0) =     -743.08689436
```

It has 2 electrons more than the nominal charges would give. It started from the perfect crystal's positions, slightly shaken. In 25 steps F fell by 2.95 eV, E0 ended at −743.0869 eV, and the largest force ended at 0.043 eV/Å. Its electrons are even in number, and this run had no unpaired spins.

Its atoms are H 1, S 2 to 9, Cl 10 to 57 and Pd 58 to 73. These are the relaxed atoms nearest to the defect, and any others that moved far.

| Atom | From the defect (Å) | Offset x, y, z (Å) | Moved (Å) |
|---|---|---|---|
| H1 (the defect's) | 0.00 | 0.00 0.00 0.00 |  |
| S3 | 1.36 | 1.23 0.33 −0.48 | 0.31 |
| Cl12 | 2.52 | 2.20 −0.12 1.23 | 0.71 |
| Cl16 | 2.54 | −1.32 1.97 −0.90 | 0.29 |
| Pd62 | 2.71 | 0.86 2.53 −0.47 | 0.19 |
| Cl14 | 2.73 | −1.71 −1.93 0.90 | 0.01 |
| Cl20 | 3.22 | 0.96 −3.04 −0.46 | 0.07 |
| Cl37 | 3.31 | −2.08 1.59 2.02 | 0.06 |
| Pd65 | 3.52 | 0.14 −3.09 1.70 | 0.01 |
| Cl18 | 4.01 | 0.42 0.76 −3.92 | 0.10 |
| Cl46 | 4.21 | −4.05 0.08 −1.13 | 0.13 |
| Cl10 | 4.24 | 3.82 −0.86 −1.65 | 1.15 |
| Cl17 | 4.31 | −1.82 −2.34 −3.13 | 0.07 |
| Cl35 | 4.32 | 0.57 −0.02 4.28 | 0.12 |
| Cl29 | 6.67 | 5.73 −1.98 −2.80 | 0.50 |

These pairs are much closer than any of their kind in the perfect crystal: Cl–Cl at 2.50 Å.

VASP's levels round the last filled one were these, in eV.

```
 k-point     1 :       0.2300    0.2700    0.3750
  band No.  band energies     occupation
    268       1.4861      2.00000
    269       1.5226      2.00000
    270       1.6441      2.00000
    271       1.6686      2.00000
    272       1.7437      2.00000
    273       1.8224      2.00000
    274       2.9304      0.00000
    275       2.9794      0.00000
    276       3.0073      0.00000
    277       3.0394      0.00000
    278       3.0901      0.00000
    279       3.1641      0.00000
```

The mean potential at the atoms differs from the perfect cell's so that −0.049 eV is added to each, and the perfect cell's highest filled level, 1.609 eV, is taken away. The shares are from VASP's projections on the atoms.

| Band | Level (eV) | Filling | Atoms spanned | Largest shares |
|---|---|---|---|---|
| 273 | 0.16 | 1.00 | 4.1 | Cl10 45%, Pd59 18%, Pd62 8% |
| 274 | 1.27 | 0.00 | 9.1 | Pd73 28%, Pd65 13%, Cl51 5% |

VASP's potentials at the atoms were these, in eV.

```
       1 -38.4863       2 -95.2245       3 -94.2686       4 -94.0175       5 -95.2076
       6 -95.1740       7 -95.2238       8 -95.2322       9 -95.1707      10 -94.2012
      11 -95.9071      12 -97.4503      13 -97.8233      14 -97.2100      15 -97.0258
      16 -95.9076      17 -97.8342      18 -96.7109      19 -96.8166      20 -96.9582
      21 -96.6717      22 -97.8037      23 -95.6411      24 -97.8015      25 -97.2913
      26 -96.9953      27 -97.1264      28 -95.9222      29 -96.8073      30 -96.9428
      31 -96.7495      32 -96.8165      33 -96.8039      34 -97.8576      35 -95.8105
      36 -97.8121      37 -97.7986      38 -97.1305      39 -97.0484      40 -96.0388
      41 -97.8032      42 -97.0216      43 -96.8225      44 -97.0384      45 -96.9463
      46 -97.8250      47 -96.0315      48 -97.7790      49 -97.8170      50 -97.0747
      51 -97.1289      52 -95.8802      53 -97.8665      54 -97.0349      55 -96.8974
      56 -97.0227      57 -96.8561      58 -83.4541      59 -83.0117      60 -83.2555
      61 -83.2701      62 -83.1797      63 -83.4372      64 -83.2881      65 -83.3378
      66 -83.4245      67 -83.5049      68 -83.2589      69 -83.2276      70 -83.4974
      71 -83.4570      72 -83.2707      73 -83.3607
```

Cl10, 4.2 Å away, lies 3.4 V from the far atoms' median. So the alignment leaves out Cl29.

The point-charge model gives +0.289 eV for the images. Beyond 5.67 Å the 39 remaining far atoms' potentials differ from the model's by −0.064 V, with a scatter of 0.196 V. So E_corr = 0.289 − (−1)(−0.064) = +0.225 eV.

E_defect − E_perfect = −743.0869 − (−742.6386) = −0.448 eV.

With the second sampling of k the same atoms gave this.

```
   1 F= -.74307613E+03 E0= -.74307613E+03  d E =-.235479E-20
```

There the difference is −743.0761 − (−742.6242) = −0.452 eV. The error bar is √(0.004² + 0.196² + 0.001²), which is rounded to 0.20 eV.

Against the pure elements, with E_F = 0, E_f = −0.448 + (0.225) − (−3.397) + (−1)(0.901) = 2.27 ± 0.20 eV. It becomes 2.27 − (−0.78) = 3.05 eV when fixed by the rival phases.

##### Charge −1, another start

VASP printed this energy after each step of the relaxation, in eV, and then these last iterations.

```
   1 F= -.74206083E+03 E0= -.74205987E+03  d E =-.191441E-02  mag=    -0.0000
   1 F= -.74214733E+03 E0= -.74214619E+03  d E =-.742147E+03  mag=     0.0000
   2 F= -.74225495E+03 E0= -.74225370E+03  d E =-.742255E+03  mag=    -0.0000
   3 F= -.74222113E+03 E0= -.74221919E+03  d E =-.742221E+03  mag=     0.0000
   4 F= -.74229184E+03 E0= -.74229013E+03  d E =-.742292E+03  mag=    -0.0000
   5 F= -.74233401E+03 E0= -.74233233E+03  d E =-.742334E+03  mag=    -0.0000
   6 F= -.74231640E+03 E0= -.74231480E+03  d E =-.742316E+03  mag=     0.0000
   7 F= -.74194200E+03 E0= -.74194086E+03  d E =-.741942E+03  mag=    -0.0000
   8 F= -.74228830E+03 E0= -.74228731E+03  d E =-.742288E+03  mag=    -0.0000
   9 F= -.74233762E+03 E0= -.74233634E+03  d E =-.742338E+03  mag=     0.0000
  10 F= -.74233908E+03 E0= -.74233826E+03  d E =-.742339E+03  mag=    -0.0000
  11 F= -.74213091E+03 E0= -.74213053E+03  d E =-.742131E+03  mag=     0.0000
  12 F= -.74233310E+03 E0= -.74233248E+03  d E =-.742333E+03  mag=    -0.0000
   1 F= -.74233838E+03 E0= -.74233774E+03  d E =-.126067E-02  mag=    -0.0000

       N       E                     dE             d eps       ncg     rms          rms(c)
DAV:   1    -0.742338414170E+03   -0.74234E+03   -0.13707E-03   672   0.462E-02    0.316E-01
DAV:   2    -0.742338382166E+03    0.32005E-04   -0.21152E-04   576   0.240E-02    0.270E-01
DAV:   3    -0.742338375205E+03    0.69605E-05   -0.10675E-04   576   0.130E-02
   1 F= -.74233838E+03 E0= -.74233774E+03  d E =-.126067E-02  mag=    -0.0000

  free  energy   TOTEN  =      -742.33837521 eV
  energy  without entropy=     -742.33711454  energy(sigma->0) =     -742.33774487
```

It started from PET-MAD's structure, with the bonds round one or two ions bent to hold the extra charge, slightly shaken. In 14 steps F fell by 0.28 eV, E0 ended at −742.3377 eV, and the largest force ended at 0.235 eV/Å. The cell's moment is 0.00 μB.

Its atoms are H 1, S 2 to 9, Cl 10 to 57 and Pd 58 to 73. These are the relaxed atoms nearest to the defect, and any others that moved far or hold much spin, with the moments that VASP found in their spheres.

| Atom | From the defect (Å) | Offset x, y, z (Å) | Moved (Å) | Moment (μB) |
|---|---|---|---|---|
| H1 (the defect's) | 0.00 | 0.00 0.00 0.00 |  | 0.00 |
| Cl52 | 1.32 | 1.01 −0.84 −0.18 | 0.36 | 0.03 |
| Cl55 | 2.14 | −1.84 0.96 0.50 | 0.09 | −0.01 |
| Cl25 | 3.04 | 0.23 −0.75 2.94 | 0.20 | 0.00 |
| Cl34 | 3.14 | −1.84 −2.47 −0.60 | 0.35 | 0.00 |
| Cl57 | 3.46 | −0.08 −0.04 −3.46 | 0.09 | 0.00 |
| Pd58 | 3.53 | 3.53 0.16 −0.11 | 0.28 | 0.58 |
| Cl20 | 3.55 | 2.59 2.42 0.24 | 0.07 | 0.04 |
| Pd71 | 3.69 | 2.10 0.67 −2.95 | 0.04 | 0.00 |
| Cl17 | 3.83 | −0.28 3.11 −2.23 | 0.12 | 0.00 |
| Cl14 | 3.85 | −0.06 3.49 1.64 | 0.06 | −0.02 |
| Pd65 | 3.85 | 1.82 2.38 2.42 | 0.09 | −0.01 |
| Pd64 | 3.87 | −1.92 2.32 2.42 | 0.05 | −0.14 |
| Pd70 | 4.05 | −4.04 0.18 0.07 | 0.10 | −0.01 |
| Cl46 | 5.85 | −2.34 5.31 −0.71 | 0.34 | 0.01 |
| Pd61 | 6.51 | 2.55 −5.49 2.39 | 0.05 | −0.16 |
| Pd73 | 6.68 | 3.77 −1.43 −5.33 | 0.08 | −0.23 |

VASP's levels round the last filled one were these, in eV.

```
 spin component 1
 k-point     1 :       0.2300    0.2700    0.3750
  band No.  band energies     occupation
    268       1.5319      1.00000
    269       1.5619      1.00000
    270       1.6243      1.00000
    271       1.6373      1.00000
    272       1.7050      1.00000
    273       2.5844      1.00000
    274       3.0739      0.00000
    275       3.1429      0.00000
    276       3.1830      0.00000
    277       3.1929      0.00000
    278       3.2631      0.00000
    279       3.2939      0.00000
 spin component 2
 k-point     1 :       0.2300    0.2700    0.3750
  band No.  band energies     occupation
    268       1.5379      1.00000
    269       1.6054      1.00000
    270       1.6280      1.00000
    271       1.6491      1.00000
    272       1.9814      1.00000
    273       2.9252      0.98186
    274       2.9844      0.01814
    275       3.0531      0.00000
    276       3.0770      0.00000
    277       3.1399      0.00000
    278       3.2127      0.00000
    279       3.2418      0.00000
```

The mean potential at the atoms differs from the perfect cell's so that −0.084 eV is added to each, and the perfect cell's highest filled level, 1.609 eV, is taken away. The shares are from VASP's projections on the atoms.

| Spin | Band | Level (eV) | Filling | Atoms spanned | Largest shares |
|---|---|---|---|---|---|
| up | 273 | 0.89 | 1.00 | 3.5 | Pd58 50%, S9 12%, Cl19 10% |
| up | 274 | 1.38 | 0.00 | 4.9 | Pd69 43%, Cl39 7%, Cl26 7% |
| down | 272 | 0.29 | 1.00 | 1.8 | Pd58 73%, Cl11 7%, Cl19 4% |
| down | 273 | 1.23 | 0.98 | 11.8 | Pd73 19%, Pd61 14%, Pd64 13% |
| down | 274 | 1.29 | 0.02 | 10.2 | Pd73 25%, Pd61 10%, Pd69 9% |

The orbital that holds the electron, or part of it, spans 11.8 atoms and lies near the conduction band's edge, so the electron has gone to the band. Another start for this charge left no carrier in a band, and that one counts as the defect's own state. Its cell's energy is 0.75 eV lower than this.

##### Its transition levels

Its lowest states cross where E_F = (0.66 − (−0.87))/1 = 1.53 eV, from +1 to 0 and E_F = (2.27 − (0.66))/1 = 1.61 eV, from 0 to −1.

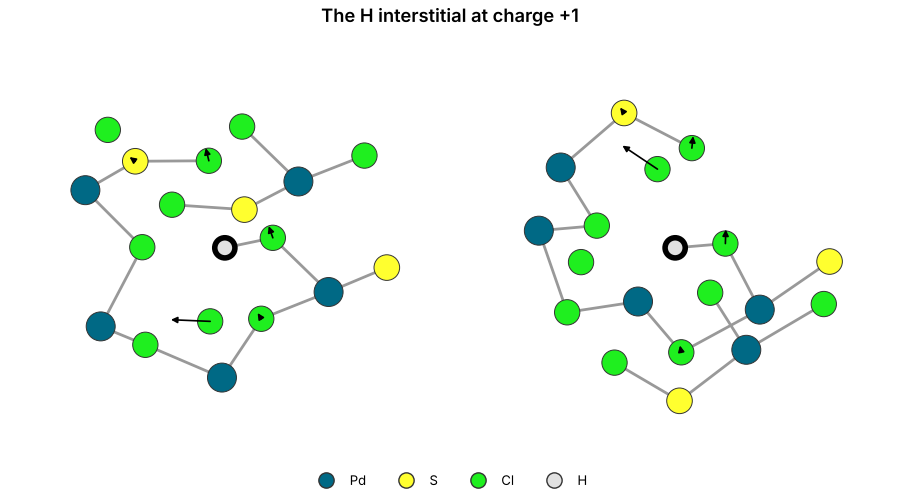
The relaxed atoms within 4.6 Å of the H interstitial at charge +1, in two views. The defect's own atom has a thick black ring. An arrow starts at an atom's new place and shows the move that brought it there, 2 times enlarged, where that is over 0.1 Å.

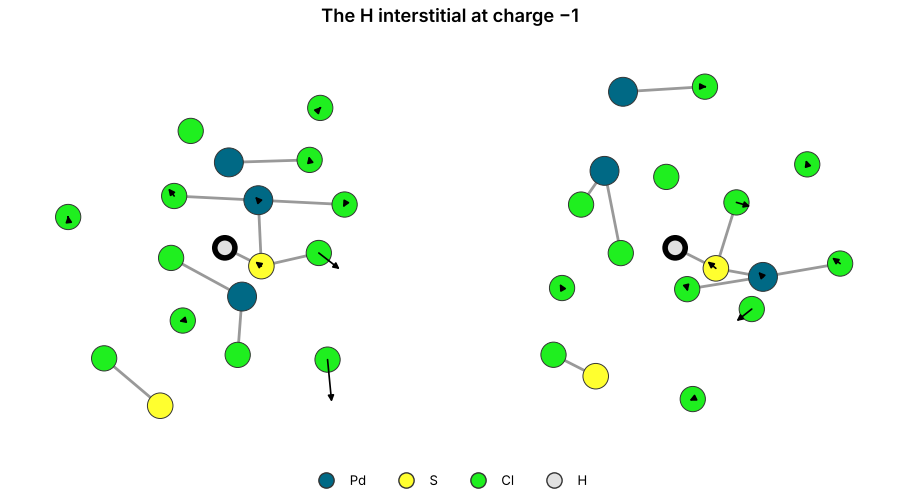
The relaxed atoms within 4.6 Å of the H interstitial at charge −1, in two views. The defect's own atom has a thick black ring. An arrow starts at an atom's new place and shows the move that brought it there, at true scale, where that is over 0.1 Å.

### All the dopants' energies

| Dopant | Charge | fixed by the rival phases (eV) | Error bar (eV) |
|---|---|---|---|
| Ga-on-Pd substitute | +1 | 0.10 | 0.08 |
| Ga-on-Pd substitute | 0 | 1.85 | 0.01 |
| Nb-on-Pd substitute | +1 | 3.62 | 0.08 |
| Nb-on-Pd substitute | 0 | 3.58 | 0.01 |
| Nb-on-Pd substitute | −1 | 5.43 | 0.11 |
| Br-on-S substitute | +1 | 0.96 | 0.15 |
| Br-on-S substitute | 0 | 1.42 | 0.01 |
| Br-on-S substitute | −1 | 2.70 | 0.06 |
| Se-on-Cl substitute | +1 | −0.40 | 0.08 |
| Se-on-Cl substitute | 0 | 0.59 | 0.01 |
| Se-on-Cl substitute | −1 | 2.50 | 0.04 |
| P-on-S substitute | +1 | −1.28 | 0.14 |
| P-on-S substitute | 0 | −0.61 | 0.01 |
| P-on-S substitute | −1 | 1.00 | 0.05 |
| H interstitial | +1 | −0.09 | 0.08 |
| H interstitial | 0 | 1.44 | 0.01 |
| H interstitial | −1 | 3.05 | 0.20 |

These are for a Fermi level at the valence band's top. A value that stays negative at the crystal's own Fermi level means that the dopant would alloy with it, or form a compound that wasn't counted.

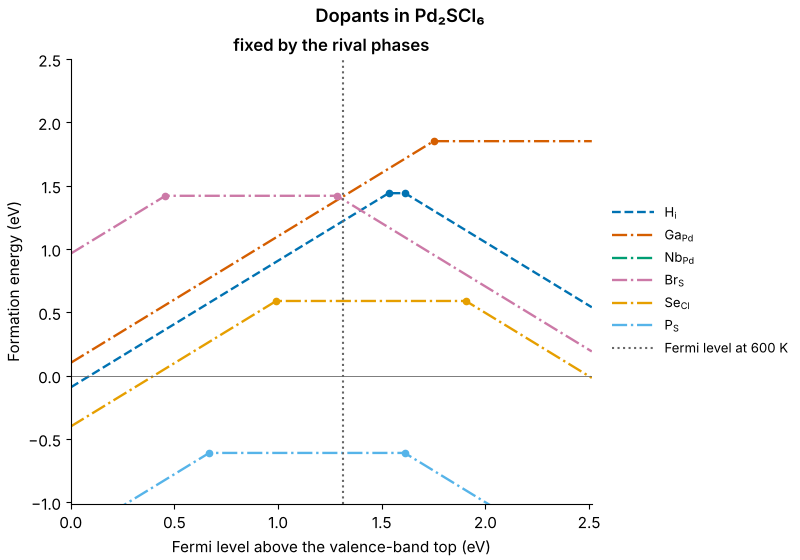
Each dopant's formation energy against the Fermi level, in the lowest of the charge states that gave an energy, at the chemical potentials that the neighbouring phases fix. A line's slope is the charge, and a dot is a transition level. Each dopant is as rich as its element and the binaries that were calculated allow, and its subscript is the site that it takes, or i between the sites. The dotted line is the Fermi level at which the undoped crystal is neutral at 600 K. Lines above 2.5 eV or below −1.0 eV are cut off.

| Dopant | Transition levels (eV above the valence band's top) |
|---|---|
| Ga-on-Pd substitute | (+1/0) at 1.75 ± 0.08 (doubtful: partly filled orbitals at 0); at 0 an electron is mainly on a host Pd |
| Nb-on-Pd substitute | (0/−1) at 1.86 ± 0.10; at 0 the electron is mainly on a host Pd |
| Br-on-S substitute | (+1/0) at 0.46 ± 0.15; (0/−1) at 1.28 ± 0.06; at 0 a hole is mainly on a host Pd |
| Se-on-Cl substitute | (+1/0) at 0.99 ± 0.08; (0/−1) at 1.91 ± 0.04; at +1 a hole is mainly on a host Pd |
| P-on-S substitute | (+1/0) at 0.67 ± 0.14; (0/−1) at 1.61 ± 0.05 (doubtful: partly filled orbitals at +1); at 0 the hole is mainly on a host Pd |
| H interstitial | (+1/0) at 1.53 ± 0.08; (0/−1) at 1.61 ± 0.20; at 0 the electron is mainly on a host Pd |

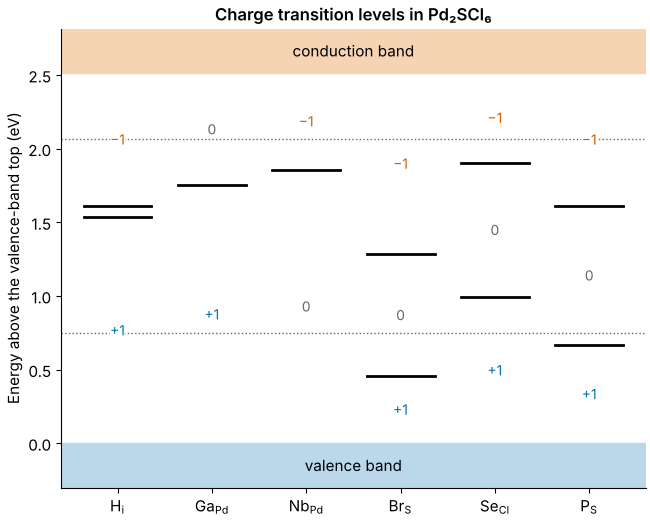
Each dopant's transition levels in the gap, as black bars, with the charge that it takes for a Fermi level between them. Only some charges were tried, so a level can be missing, most of all for a dear defect. One without a bar keeps one of those charges across the gap, and a range too narrow for a label has none. The band edges are HSE06's, and the dotted lines are those of r²SCAN+rVV10.

### What doping would give

For each dopant the neutrality of the crystal was solved again, with 1.0×10¹⁸ of its atoms per cm³ put in whether or not they would dissolve. The native defects reach equilibrium with them at 600 K, and all are then frozen and cooled to 300 K. Where native defects are cheap they take up a dopant's charge, and the carriers stay near the undoped crystal's, which has 2.0×10⁰ holes and under 1 electrons per cm³ when fixed by the rival phases.

| Dopant | Condition | Fermi level at 600 K (eV) | Commonest native defect (cm⁻³) | Fermi level at 300 K (eV) | Free holes (cm⁻³) | Free electrons (cm⁻³) | Self-trapped carriers (cm⁻³) | The sought free carrier, middle 68% of 150 draws from the error bars |
|---|---|---|---|---|---|---|---|---|
| Ga-on-Pd substitute | fixed by the rival phases | 1.69 | Pd vacancy, 3.8×10¹⁷ | 1.72 | under 1 | 6.6×10⁶ | under 1 | electrons, 2.0×10⁵ to 3.9×10⁷ |
| Nb-on-Pd substitute | fixed by the rival phases | 1.28 | S-on-Cl antisite, 2.7×10¹⁶ | 1.23 | under 1 | under 1 | under 1 | holes, under 1 to 3.6×10¹ |
| Br-on-S substitute | fixed by the rival phases | 1.00 | S-on-Cl antisite, 3.1×10¹⁶ | 1.05 | 5.6×10² | under 1 | under 1 | holes, 3.8×10¹ to 2.5×10³ |
| Se-on-Cl substitute | fixed by the rival phases | 1.43 | S-on-Cl antisite, 2.7×10¹⁶ | 1.26 | under 1 | under 1 | under 1 | holes, under 1 to 4.0×10⁰ |
| P-on-S substitute | fixed by the rival phases | 1.17 | S-on-Cl antisite, 2.7×10¹⁶ | 1.21 | 1.1×10⁰ | under 1 | under 1 | holes, under 1 to 8.6×10⁰ |
| H interstitial | fixed by the rival phases | 1.57 | S-on-Cl antisite, 2.9×10¹⁶ | 1.57 | under 1 | 2.4×10⁴ | under 1 | electrons, 6.3×10² to 1.7×10⁵ |

### Limits

Each dopant was tried on one site, from one start for each charge, or from two spin states for a second carrier on an anion or in a d shell, and all of hydrogen's charges started from its neutral structure, and −1 was also started in the void furthest from the anions, where it may have bonded to a cation. One that would rather sit elsewhere, or pair with a native defect, could compensate itself, and that wasn't tested. The error bars leave out the cell's size and the functional.

For the P-on-S substitute at +1 the last hole's orbital lies largely on two host Pd, 6.6 and 7.9 Å away, so the host may be trapping it rather than the defect; a level that involves such a charge is doubtful, as the charge correction puts the carrier at the defect.

